# Simulated properties of Be3V3Cu2IO12, polymorph S1 (part 1 of 2)

The nominal charges in Be3V3Cu2IO12 are Be +2, V +5, Cu +2, I -1 and O -2. A structure search gave the polymorphs and their orderings their names. “The learned potential” is the interatomic potential of that search. PET-MAD and PET-OMat are open learned potentials, and are named wherever they're used. Our DFT code, like VASP, is a plane-wave DFT code. These logs supplement a report on the compound, whose other calculations supply the inputs that aren't derived here.

S1, an ordered state, as relaxed in r²SCAN+rVV10 with no U, in fractional coordinates:
P42; a 7.835, b 7.835, c 9.222, α 90.0, β 90.0, γ 90.0
Be 4d 0.772 0.095 0.492
Be 2b 0.500 0.500 0.747
V 4d 0.275 0.601 0.996
V 2a 0.000 0.000 0.242
Cu 4d 0.379 0.213 0.837
I 2c 0.500 0.000 0.018
O 4d 0.355 0.415 0.352
O 4d 0.127 0.118 0.137
O 4d 0.280 0.101 0.488
O 4d 0.608 0.226 0.486
O 4d 0.147 0.123 0.845
O 4d 0.368 0.375 0.664
Be has 4 O at 1.59–1.64 Å; V has 4 O at 1.66–1.78 Å; Cu has 4 I/O at 1.95–2.55 Å (uncounted ones from 2.30).
By those neighbours, no two Be share an anion; no two V share an anion; the Cu polyhedra share corners with one another and form isolated groups. All the bonds between cations and anions together form a three-dimensional network.

A calculation below may use another cell or other axes, or relax the structure again.

## Magnetism of Be3V3Cu2IO12, polymorph S1

The report has this polymorph's magnetic study, which fixed its Hubbard U as follows.

Our DFT code, linear response in r²SCAN+U, polymorph S1, in a first state, with U in = Cu 4.0 eV, cell repeated 1×1×1
Crystal: 42 atoms, lattice volume = 566.107 Å³
Cu (atom 36 and its equivalents): n₀ = 9.3531, χ₀ = -0.1255 eV⁻¹, χ = -0.0869 eV⁻¹, U = 3.540 eV

Our DFT code, linear response in r²SCAN+U, polymorph S1, in the lowest state of that study, with U in = Cu 3.54 eV, cell repeated 1×1×1
Crystal: 42 atoms, lattice volume = 566.107 Å³
Cu (atom 36 and its equivalents): n₀ = 9.3564, χ₀ = -0.1285 eV⁻¹, χ = -0.0877 eV⁻¹, U = 3.617 eV
Cu (atom 38 and its equivalents): n₀ = 9.3564, χ₀ = -0.1285 eV⁻¹, χ = -0.0877 eV⁻¹, U = 3.617 eV

U by element, polymorph S1. The U used comes from the state before the last search, as the mean over that element's sites, and the last column is how far it moves when recalculated in that search's lowest state
element  U used (eV)  from             change (eV)
Cu       3.54         linear response  0.08

## The Hubbard U of Be3V3Cu2IO12, polymorph S1

Semilocal functionals spread the electrons of a partly filled d or f shell too far, because each electron partly repels itself. DFT+U adds a penalty on fractional occupations of that shell, and its strength U has to come from somewhere. Here it is calculated in two ways, in VASP 6.6.1 with r²SCAN.

The structure is polymorph S1. These are its lattice vectors in Å, and its atoms with their fractional coordinates:

```
   7.8349    0.0000    0.0000
   0.0000    7.8349    0.0000
   0.0000    0.0000    9.2222
1 Be 0.7718 0.0954 0.4925
2 Be 0.2282 0.9046 0.4925
3 Be 0.5000 0.5000 0.7467
4 Be 0.0954 0.2282 0.9925
5 Be 0.9046 0.7718 0.9925
6 Be 0.5000 0.5000 0.2467
7 O 0.3548 0.4150 0.3523
8 O 0.6452 0.5850 0.3523
9 O 0.1267 0.1179 0.1375
10 O 0.8733 0.8821 0.1375
11 O 0.2803 0.1012 0.4876
12 O 0.7197 0.8988 0.4876
13 O 0.6083 0.2261 0.4862
14 O 0.3917 0.7739 0.4862
15 O 0.1471 0.1232 0.8447
16 O 0.8529 0.8768 0.8447
17 O 0.3675 0.3749 0.6639
18 O 0.6325 0.6251 0.6639
19 O 0.5850 0.3548 0.8523
20 O 0.4150 0.6452 0.8523
21 O 0.1179 0.8733 0.6375
22 O 0.8821 0.1267 0.6375
23 O 0.8988 0.2803 0.9876
24 O 0.1012 0.7197 0.9876
25 O 0.2261 0.3917 0.9862
26 O 0.7739 0.6083 0.9862
27 O 0.8768 0.1471 0.3447
28 O 0.1232 0.8529 0.3447
29 O 0.3749 0.6325 0.1639
30 O 0.6251 0.3675 0.1639
31 V 0.2755 0.6005 0.9962
32 V 0.7245 0.3995 0.9962
33 V 0.0000 0.0000 0.2423
34 V 0.6005 0.7245 0.4962
35 V 0.3995 0.2755 0.4962
36 V 0.0000 0.0000 0.7423
37 Cu 0.3787 0.2133 0.8366
38 Cu 0.6213 0.7867 0.8366
39 Cu 0.7867 0.3787 0.3366
40 Cu 0.2133 0.6213 0.3366
41 I 0.5000 0.0000 0.0175
42 I 0.0000 0.5000 0.5175
```

### The U that matches a hybrid functional

A hybrid functional removes part of the same self-interaction error as a U does, with no parameter for each element. So one way to fix U is to ask at which value r²SCAN+U leaves the same moment on the open shell as HSE06 does. That moment measures how far the shell's electrons are shared with its neighbours. All these runs have the cell of 42 atoms, a 2×2×2 k-mesh and a cutoff of 500 eV, so that they can be compared directly. The U has Dudarev's form, in which it stands for U − J. Every run starts from the orbitals at U = 4 eV, directly or through its neighbours in U, and is restarted if it doesn't settle, sometimes from free atoms. The inputs shown are excerpts, and the cycles shown are the last start's last. HSE06 has PRECFOCK = Fast. In the tables of moments, ion 37 is Cu, ion 38 is Cu, ion 39 is Cu, ion 40 is Cu.

#### r²SCAN+U at U = 0 eV

```
DAV:  10    -0.450996072408E+03   -0.94819E-04   -0.30332E-04  5856   0.200E-01    0.400E-02
DAV:  11    -0.450996070067E+03    0.23412E-05   -0.28049E-05  2912   0.100E-01
   1 F= -.45099607E+03 E0= -.45099607E+03  d E =-.510910E-15  mag=     4.0000

 magnetization (x)
# of ion       s       p       d       f       tot
   37       -0.006  -0.005   0.598  -0.000   0.587
   38       -0.006  -0.005   0.598  -0.000   0.587
   39       -0.006  -0.005   0.598  -0.000   0.587
   40       -0.006  -0.005   0.598  -0.000   0.587
```

| Spin | Highest filled level (eV) | Lowest empty level (eV) |
| --- | --- | --- |
| 1 | 2.1595 | 4.6371 |
| 2 | 2.1260 | 2.9823 |

The gap is 2.9823 − (2.1595) = 0.8228 eV.

#### r²SCAN+U at U = 2 eV

```
DAV:  10    -0.448238312201E+03   -0.80364E-04   -0.75095E-04  7008   0.337E-01    0.512E-02
DAV:  11    -0.448238342751E+03   -0.30551E-04   -0.60409E-05  3056   0.162E-01
   1 F= -.44823834E+03 E0= -.44823834E+03  d E =-.125463E-17  mag=     4.0000

 magnetization (x)
# of ion       s       p       d       f       tot
   37       -0.005  -0.005   0.652  -0.000   0.643
   38       -0.005  -0.005   0.652  -0.000   0.643
   39       -0.005  -0.005   0.652  -0.000   0.643
   40       -0.005  -0.005   0.652  -0.000   0.643
```

| Spin | Highest filled level (eV) | Lowest empty level (eV) |
| --- | --- | --- |
| 1 | 2.1062 | 4.6152 |
| 2 | 2.1498 | 3.2442 |

The gap is 3.2442 − (2.1498) = 1.0944 eV.

#### r²SCAN+U at U = 4 eV

```
ENCUT = 500
LASPH = True
LMAXMIX = 6
EDIFF = 4.2e-05
ISMEAR = 0
SIGMA = 0.03
ISPIN = 2
LDAU = True
LDAUTYPE = 2
LDAUL = -1 -1 -1 2 -1
LDAUU = 0 0 0 4 0
LDAUJ = 0 0 0 0 0
METAGGA = R2SCAN
ISTART = 0
ICHARG = 2
```

```
DAV:  43    -0.445741995791E+03    0.12431E-03   -0.40390E-04  6392   0.252E-01    0.508E-02
DAV:  44    -0.445742008175E+03   -0.12384E-04   -0.34557E-04  4864   0.120E-01
   1 F= -.44574201E+03 E0= -.44574201E+03  d E =-.419574E-33  mag=     4.0000

 magnetization (x)
# of ion       s       p       d       f       tot
   37       -0.003  -0.004   0.714  -0.000   0.706
   38       -0.003  -0.004   0.714  -0.000   0.706
   39       -0.003  -0.004   0.714  -0.000   0.706
   40       -0.003  -0.004   0.714  -0.000   0.706
```

| Spin | Highest filled level (eV) | Lowest empty level (eV) |
| --- | --- | --- |
| 1 | 2.1323 | 4.5981 |
| 2 | 2.1874 | 3.5973 |

The gap is 3.5973 − (2.1874) = 1.4099 eV.

#### r²SCAN+U at U = 6 eV

```
DAV:  16    -0.443523652278E+03   -0.78611E-04   -0.26528E-04  4656   0.302E-01    0.268E-02
DAV:  17    -0.443523654921E+03   -0.26432E-05   -0.29426E-05  2704   0.134E-01
   1 F= -.44352365E+03 E0= -.44352365E+03  d E =-.281735E-20  mag=     4.0000

 magnetization (x)
# of ion       s       p       d       f       tot
   37       -0.002  -0.002   0.777  -0.000   0.773
   38       -0.002  -0.002   0.777  -0.000   0.773
   39       -0.002  -0.002   0.777  -0.000   0.773
   40       -0.002  -0.002   0.777  -0.000   0.773
```

| Spin | Highest filled level (eV) | Lowest empty level (eV) |
| --- | --- | --- |
| 1 | 2.1802 | 4.5867 |
| 2 | 2.2276 | 4.0228 |

The gap is 4.0228 − (2.2276) = 1.7952 eV.

#### r²SCAN+U at U = 8 eV

```
DAV:  18    -0.441584344869E+03   -0.16109E-03   -0.35724E-04  4832   0.292E-01    0.400E-02
DAV:  19    -0.441584344004E+03    0.86507E-06   -0.29327E-04  3944   0.110E-01
   1 F= -.44158434E+03 E0= -.44158434E+03  d E =-.106662E-11  mag=     4.0000

 magnetization (x)
# of ion       s       p       d       f       tot
   37       -0.000  -0.001   0.833   0.000   0.832
   38       -0.000  -0.001   0.833   0.000   0.832
   39       -0.000  -0.001   0.833   0.000   0.832
   40       -0.000  -0.001   0.833   0.000   0.832
```

| Spin | Highest filled level (eV) | Lowest empty level (eV) |
| --- | --- | --- |
| 1 | 2.2249 | 4.5806 |
| 2 | 2.2606 | 4.3891 |

The gap is 4.3891 − (2.2606) = 2.1285 eV.

#### r²SCAN+U at U = 10 eV

```
DAV:  21    -0.439895670813E+03   -0.86421E-04   -0.55027E-04  4328   0.155E-01    0.210E-02
DAV:  22    -0.439895664172E+03    0.66412E-05   -0.10744E-04  3720   0.763E-02
   1 F= -.43989566E+03 E0= -.43989566E+03  d E =-.770572E-97  mag=     4.0000

 magnetization (x)
# of ion       s       p       d       f       tot
   37        0.001   0.001   0.875   0.000   0.877
   38        0.001   0.001   0.875   0.000   0.877
   39        0.001   0.001   0.875   0.000   0.877
   40        0.001   0.001   0.875   0.000   0.877
```

| Spin | Highest filled level (eV) | Lowest empty level (eV) |
| --- | --- | --- |
| 1 | 2.2571 | 4.5811 |
| 2 | 2.2825 | 4.5547 |

The gap is 4.5547 − (2.2825) = 2.2722 eV.

#### HSE06

```
ENCUT = 500
LASPH = True
LMAXMIX = 6
EDIFF = 0.000168
ISMEAR = 0
SIGMA = 0.03
ISPIN = 2
GGA = PE
LHFCALC = True
HFSCREEN = 0.20787
PRECFOCK = Fast
ISTART = 1
ICHARG = 0
```

```
DAV:   4    -0.374722197669E+03    0.52647E-04   -0.19049E-04  3200   0.221E-01    0.357E-02
DAV:   5    -0.374722194035E+03    0.36338E-05   -0.15244E-04  3168   0.114E-01
   1 F= -.37472219E+03 E0= -.37472219E+03  d E =-.524738E-69  mag=     4.0000

 magnetization (x)
# of ion       s       p       d       f       tot
   37       -0.005  -0.005   0.694   0.000   0.684
   38       -0.005  -0.005   0.694   0.000   0.684
   39       -0.005  -0.005   0.694   0.000   0.684
   40       -0.005  -0.005   0.694   0.000   0.684
```

| Spin | Highest filled level (eV) | Lowest empty level (eV) |
| --- | --- | --- |
| 1 | 1.6471 | 5.0889 |
| 2 | 1.7169 | 3.8302 |

The gap is 3.8302 − (1.7169) = 2.1133 eV.

#### Matching

The gap matches HSE06's at U = 6 + 2 × (2.1133 − 1.7952) / (2.1285 − 1.7952) = 7.91 eV. Between those runs, 0.1 eV of gap is worth 0.60 eV of U.

The gap reaches half of HSE06's at U = 0 + 2 × (1.0567 − 0.8228) / (1.0944 − 0.8228) = 1.72 eV. No shell that gets a U is given a lower one, so that the crystal stays clearly an insulator, as it is in HSE06.

Cu's mean moment is 0.6940 μB in HSE06, and 0.6520 and 0.7140 at U = 2 and 4 eV. So U = 2 + 2 × (0.6940 − 0.6520) / (0.7140 − 0.6520) = 3.35 eV. Atom by atom the same working gives 3.35, 3.35, 3.35, 3.35, and those that match have a standard deviation of 0.00 eV. The moment changes by 0.0310 μB per eV there, so its last printed digit is worth 0.03 eV. In quadrature these give ± 0.03 eV, which is numerical only.

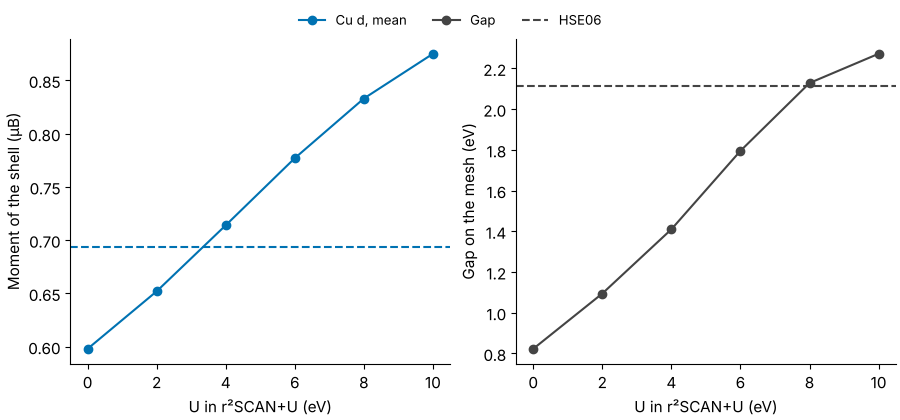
The open shell's moment (left) and the gap (right) in r²SCAN+U against U. The dashed lines are HSE06's values on the same cell and k-mesh.

### Linear response

The exact energy is straight between whole numbers of electrons, and a semilocal functional's is curved. DFT+U assumes that the same should hold for one shell. Linear response measures that curvature. The levels of one atom's shell are lowered by a small amount α, and the shell's electrons N are counted. With the density held the answer is χ₀ = dN/dα, which comes from the orbitals mixing anew, and in a metal also from their refilling. Once the density is self-consistent it is χ, which the electrons' repulsion has made smaller. Then U = 1/χ − 1/χ₀. In VASP the shift is LDAUTYPE = 3, whose LDAUU and LDAUJ lower the two spins' levels. It can't be joined with a U, so the state that answers is plain r²SCAN's. A meta-GGA's potential depends on the kinetic-energy density too, so that is held along with the density. The occupation matrices are held with them, which is why the bare count is read from the table of charges. Only the shifted atom's own answer is inverted, and not the matrix over all sites.

#### Cu (atom 37), in a cell of 42 atoms

The cell is the primitive one, which puts the shifted atom's nearest image 7.83 Å away, and the k-mesh is 2×2×2. The shifted atom is made a species of its own, so these outputs number the ions anew, with it as ion 1. Of the other Cu, ion 40 lies 3.85 Å from it, ion 41 lies 5.76 Å from it, ion 42 lies 5.76 Å from it.

The main lines of the ground state's input and its cycles, both from its last start if it needed several, the shell's occupation matrix for each spin, and the charges and moments:

```
ENCUT = 500
LASPH = True
LMAXMIX = 6
EDIFF = 8.4e-07
ISMEAR = 0
SIGMA = 0.03
ISPIN = 2
METAGGA = R2SCAN
LDAU = True
LDAUTYPE = 3
LDAUL = 2 -1 -1 -1 -1 2
LDAUU = 0 0 0 0 0 0
LDAUJ = 0 0 0 0 0 0
ISTART = 0
ICHARG = 2
```

```
       N       E                     dE             d eps       ncg     rms          rms(c)
DAV:   1     0.899274021673E+04    0.89927E+04   -0.13910E+05  7200   0.206E+03
DAV:   2     0.184521318688E+04   -0.71475E+04   -0.67622E+04  8488   0.108E+03
DAV:   3    -0.864677143194E+02   -0.19317E+04   -0.17809E+04 11752   0.715E+02
DAV:   4    -0.585421216020E+03   -0.49895E+03   -0.46602E+03 12384   0.476E+02
DAV:   5    -0.660535957310E+03   -0.75115E+02   -0.73662E+02 11664   0.219E+02
DAV:   6    -0.670631266669E+03   -0.10095E+02   -0.99662E+01 12328   0.634E+01    0.691E+01
DAV:   7    -0.463173325699E+03    0.20746E+03   -0.14198E+02 11424   0.150E+02    0.383E+01
DAV:   8    -0.456971827002E+03    0.62015E+01   -0.13292E+02 12288   0.967E+01    0.382E+01
DAV:   9    -0.450950553187E+03    0.60213E+01   -0.26611E+01 11872   0.699E+01    0.270E+01
DAV:  10    -0.450785965806E+03    0.16459E+00   -0.28901E+00 11496   0.130E+01    0.239E+01
DAV:  11    -0.452969102581E+03   -0.21831E+01   -0.55314E+00 12080   0.236E+01    0.144E+01
DAV:  12    -0.450978281122E+03    0.19908E+01   -0.20579E+00 12216   0.297E+01    0.420E+00
DAV:  13    -0.450995177819E+03   -0.16897E-01   -0.55171E-01 12088   0.461E+00    0.247E+00
DAV:  14    -0.450983777064E+03    0.11401E-01   -0.16974E-01 12432   0.442E+00    0.111E+00
DAV:  15    -0.450994011647E+03   -0.10235E-01   -0.22975E-02 12288   0.176E+00    0.642E-01
DAV:  16    -0.450997811637E+03   -0.38000E-02   -0.90848E-03 10992   0.994E-01    0.539E-01
DAV:  17    -0.450995032534E+03    0.27791E-02   -0.82993E-03 12152   0.169E+00    0.182E-01
DAV:  18    -0.450995099591E+03   -0.67057E-04   -0.15905E-03 11912   0.471E-01    0.123E-01
DAV:  19    -0.450995221481E+03   -0.12189E-03   -0.20015E-04 11248   0.167E-01    0.794E-02
DAV:  20    -0.450995236306E+03   -0.14826E-04   -0.21888E-04 12232   0.190E-01    0.276E-02
DAV:  21    -0.450995270907E+03   -0.34601E-04   -0.24090E-05 11536   0.108E-01    0.296E-02
DAV:  22    -0.450995255307E+03    0.15600E-04   -0.32816E-06  6152   0.407E-02    0.189E-02
DAV:  23    -0.450995247684E+03    0.76236E-05   -0.63781E-06  7296   0.420E-02    0.691E-03
DAV:  24    -0.450995247935E+03   -0.25166E-06   -0.13685E-05  9304   0.185E-02    0.377E-03
DAV:  25    -0.450995250687E+03   -0.27518E-05   -0.26693E-07  4968   0.848E-03    0.214E-03
DAV:  26    -0.450995247202E+03    0.34856E-05   -0.41518E-07  4832   0.800E-03    0.978E-04
DAV:  27    -0.450995246162E+03    0.10397E-05   -0.19941E-07  4696   0.925E-03    0.141E-03
DAV:  28    -0.450995246151E+03    0.10368E-07   -0.11708E-07  4528   0.624E-03
   1 F= -.45099525E+03 E0= -.45099525E+03  d E =-.383709E-36  mag=     4.0000
```

```
spin component  1
  0.9548  0.0083 -0.0066 -0.0021  0.0045
  0.0083  0.9436 -0.0055  0.0027  0.0051
 -0.0066 -0.0055  0.9479  0.0017 -0.0058
 -0.0021  0.0027  0.0017  0.9476 -0.0005
  0.0045  0.0051 -0.0058 -0.0005  0.9513
spin component  2
  0.7124 -0.1266  0.1555  0.0215 -0.1690
 -0.1266  0.8521  0.0939  0.0218 -0.0938
  0.1555  0.0939  0.8203 -0.0170  0.1130
  0.0215  0.0218 -0.0170  0.9399  0.0188
 -0.1690 -0.0938  0.1130  0.0188  0.8226
```

```
 total charge
# of ion       s       p       d       f       tot
    1        2.215   6.356   8.867   0.009  17.447
   40        2.215   6.356   8.867   0.009  17.447
   41        2.215   6.356   8.867   0.009  17.447
   42        2.215   6.356   8.867   0.009  17.447

 magnetization (x)
# of ion       s       p       d       f       tot
    1       -0.006  -0.005   0.598  -0.000   0.587
   40       -0.006  -0.005   0.598  -0.000   0.587
   41       -0.006  -0.005   0.598  -0.000   0.587
   42       -0.006  -0.005   0.598  -0.000   0.587
```

The two traces add to 4.7452 + 4.1473 = 8.8925 d electrons. The table of charges is a slightly different projection, and has 8.867. A run with the density held has this input, and a self-consistent one ICHARG = 1 in place of 11:

```
ENCUT = 500
LASPH = True
LMAXMIX = 6
EDIFF = 8.4e-07
ISMEAR = 0
SIGMA = 0.03
ISPIN = 2
METAGGA = R2SCAN
LDAU = True
LDAUTYPE = 3
LDAUL = 2 -1 -1 -1 -1 2
LDAUU = 0.2 0.0 0.0 0.0 0.0 0.0
LDAUJ = 0.2 0.0 0.0 0.0 0.0 0.0
ISTART = 1
ICHARG = 11
```

With the density held, and LDAUU = 0 and LDAUJ = 0, which should give back the ground state:

```
DAV:   5    -0.450995246452E+03   -0.42346E-08   -0.41866E-08  3712   0.211E-03
DAV:   6    -0.450995246456E+03   -0.33469E-08   -0.32629E-08  3712   0.244E-03
   1 F= -.45099525E+03 E0= -.45099525E+03  d E =-.253005E-20  mag=     4.0000

 total charge
# of ion       s       p       d       f       tot
    1        2.215   6.356   8.867   0.009  17.447
   40        2.215   6.356   8.867   0.009  17.447
   41        2.215   6.356   8.867   0.009  17.447
   42        2.215   6.356   8.867   0.009  17.447

 magnetization (x)
# of ion       s       p       d       f       tot
    1       -0.006  -0.005   0.598  -0.000   0.587
   40       -0.006  -0.005   0.598  -0.000   0.587
   41       -0.006  -0.005   0.598  -0.000   0.587
   42       -0.006  -0.005   0.598  -0.000   0.587
```

With the density held, and LDAUU = 0.2 and LDAUJ = 0.2:

```
DAV:   5    -0.452777578806E+03   -0.17547E-06   -0.17543E-06  3720   0.146E-02
DAV:   6    -0.452777578910E+03   -0.10341E-06   -0.10330E-06  3712   0.884E-03
   1 F= -.45277758E+03 E0= -.45277758E+03  d E =-.889956E-22  mag=     4.0000

 total charge
# of ion       s       p       d       f       tot
    1        2.214   6.356   8.905   0.009  17.485
   40        2.215   6.356   8.865   0.009  17.445
   41        2.215   6.356   8.867   0.009  17.447
   42        2.215   6.356   8.867   0.009  17.447

 magnetization (x)
# of ion       s       p       d       f       tot
    1       -0.006  -0.005   0.573  -0.000   0.563
   40       -0.006  -0.005   0.600  -0.000   0.589
   41       -0.006  -0.005   0.598  -0.000   0.587
   42       -0.006  -0.005   0.598  -0.000   0.587
```

With the density held, and LDAUU = -0.2 and LDAUJ = -0.2:

```
DAV:   5    -0.449220573070E+03   -0.18223E-06   -0.18198E-06  3744   0.154E-02
DAV:   6    -0.449220573183E+03   -0.11214E-06   -0.11216E-06  3712   0.879E-03
   1 F= -.44922057E+03 E0= -.44922057E+03  d E =-.205380E-18  mag=     4.0000

 total charge
# of ion       s       p       d       f       tot
    1        2.215   6.357   8.829   0.009  17.410
   40        2.215   6.357   8.870   0.009  17.450
   41        2.215   6.356   8.867   0.009  17.447
   42        2.215   6.356   8.867   0.009  17.447

 magnetization (x)
# of ion       s       p       d       f       tot
    1       -0.006  -0.006   0.622  -0.000   0.610
   40       -0.006  -0.005   0.595  -0.000   0.584
   41       -0.006  -0.005   0.598  -0.000   0.587
   42       -0.006  -0.005   0.598  -0.000   0.587
```

Self-consistent, with LDAUU = 0.2 and LDAUJ = 0.2:

```
DAV:   9    -0.452775094836E+03    0.54351E-08   -0.38614E-07  3712   0.135E-02    0.956E-04
DAV:  10    -0.452775095528E+03   -0.69190E-06   -0.47443E-07  3712   0.682E-03
   1 F= -.45277510E+03 E0= -.45277510E+03  d E =-.232510E-20  mag=     4.0000

spin component  1
  0.9550  0.0082 -0.0066 -0.0021  0.0045
  0.0082  0.9441 -0.0055  0.0026  0.0050
 -0.0066 -0.0055  0.9481  0.0016 -0.0058
 -0.0021  0.0026  0.0016  0.9478 -0.0005
  0.0045  0.0050 -0.0058 -0.0005  0.9515
spin component  2
  0.7172 -0.1250  0.1525  0.0217 -0.1657
 -0.1250  0.8537  0.0924  0.0216 -0.0924
  0.1525  0.0924  0.8234 -0.0170  0.1106
  0.0217  0.0216 -0.0170  0.9403  0.0188
 -0.1657 -0.0924  0.1106  0.0188  0.8254
```

The traces are 4.7465 + 4.1600 = 8.9065.

Self-consistent, with LDAUU = -0.2 and LDAUJ = -0.2:

```
DAV:  10    -0.449218232219E+03    0.11009E-05   -0.33947E-07  3712   0.683E-03    0.701E-04
DAV:  11    -0.449218232172E+03    0.47337E-07   -0.21900E-07  3712   0.673E-03
   1 F= -.44921823E+03 E0= -.44921823E+03  d E =-.716099E-17  mag=     4.0000

spin component  1
  0.9545  0.0085 -0.0067 -0.0022  0.0046
  0.0085  0.9432 -0.0056  0.0028  0.0052
 -0.0067 -0.0056  0.9476  0.0017 -0.0058
 -0.0022  0.0028  0.0017  0.9473 -0.0005
  0.0046  0.0052 -0.0058 -0.0005  0.9511
spin component  2
  0.7077 -0.1282  0.1586  0.0213 -0.1724
 -0.1282  0.8505  0.0955  0.0220 -0.0951
  0.1586  0.0955  0.8172 -0.0170  0.1153
  0.0213  0.0220 -0.0170  0.9396  0.0188
 -0.1724 -0.0951  0.1153  0.0188  0.8198
```

The traces are 4.7437 + 4.1348 = 8.8785.

With the density held, and LDAUU = 0.1 and LDAUJ = 0.1:

```
DAV:   5    -0.451885455714E+03   -0.15956E-06   -0.15972E-06  3720   0.137E-02
DAV:   6    -0.451885455820E+03   -0.10632E-06   -0.10614E-06  3712   0.785E-03
   1 F= -.45188546E+03 E0= -.45188546E+03  d E =-.424795E-21  mag=     4.0000

 total charge
# of ion       s       p       d       f       tot
    1        2.215   6.356   8.886   0.009  17.466
   40        2.215   6.356   8.866   0.009  17.446
   41        2.215   6.356   8.867   0.009  17.447
   42        2.215   6.356   8.867   0.009  17.447

 magnetization (x)
# of ion       s       p       d       f       tot
    1       -0.006  -0.005   0.586  -0.000   0.575
   40       -0.006  -0.005   0.599  -0.000   0.588
   41       -0.006  -0.005   0.598  -0.000   0.587
   42       -0.006  -0.005   0.598  -0.000   0.587
```

With the density held, and LDAUU = -0.1 and LDAUJ = -0.1:

```
DAV:   5    -0.450106950819E+03   -0.16554E-06   -0.16552E-06  3720   0.134E-02
DAV:   6    -0.450106950931E+03   -0.11163E-06   -0.11179E-06  3712   0.855E-03
   1 F= -.45010695E+03 E0= -.45010695E+03  d E =-.195711E-19  mag=     4.0000

 total charge
# of ion       s       p       d       f       tot
    1        2.215   6.357   8.848   0.009  17.428
   40        2.215   6.356   8.868   0.009  17.448
   41        2.215   6.356   8.867   0.009  17.447
   42        2.215   6.356   8.867   0.009  17.447

 magnetization (x)
# of ion       s       p       d       f       tot
    1       -0.006  -0.006   0.610  -0.000   0.599
   40       -0.006  -0.005   0.597  -0.000   0.586
   41       -0.006  -0.005   0.598  -0.000   0.587
   42       -0.006  -0.005   0.598  -0.000   0.587
```

Self-consistent, with LDAUU = 0.1 and LDAUJ = 0.1:

```
DAV:   9    -0.451884812872E+03    0.62155E-06   -0.27033E-07  3712   0.112E-02    0.579E-04
DAV:  10    -0.451884812951E+03   -0.79170E-07   -0.35311E-07  3728   0.487E-03
   1 F= -.45188481E+03 E0= -.45188481E+03  d E =-.500652E-20  mag=     4.0000

spin component  1
  0.9549  0.0082 -0.0066 -0.0021  0.0045
  0.0082  0.9439 -0.0055  0.0027  0.0051
 -0.0066 -0.0055  0.9480  0.0017 -0.0058
 -0.0021  0.0027  0.0017  0.9477 -0.0005
  0.0045  0.0051 -0.0058 -0.0005  0.9514
spin component  2
  0.7148 -0.1258  0.1540  0.0216 -0.1674
 -0.1258  0.8529  0.0932  0.0217 -0.0931
  0.1540  0.0932  0.8218 -0.0170  0.1118
  0.0216  0.0217 -0.0170  0.9401  0.0188
 -0.1674 -0.0931  0.1118  0.0188  0.8240
```

The traces are 4.7459 + 4.1536 = 8.8995.

Self-consistent, with LDAUU = -0.1 and LDAUJ = -0.1:

```
DAV:   9    -0.450106389634E+03   -0.57904E-06   -0.26283E-07  3712   0.115E-02    0.600E-04
DAV:  10    -0.450106389574E+03    0.59968E-07   -0.31317E-07  3712   0.468E-03
   1 F= -.45010639E+03 E0= -.45010639E+03  d E =-.254366E-18  mag=     4.0000

spin component  1
  0.9546  0.0084 -0.0066 -0.0022  0.0045
  0.0084  0.9434 -0.0056  0.0028  0.0051
 -0.0066 -0.0056  0.9477  0.0017 -0.0058
 -0.0022  0.0028  0.0017  0.9475 -0.0005
  0.0045  0.0051 -0.0058 -0.0005  0.9512
spin component  2
  0.7101 -0.1274  0.1571  0.0214 -0.1707
 -0.1274  0.8513  0.0947  0.0219 -0.0945
  0.1571  0.0947  0.8187 -0.0170  0.1142
  0.0214  0.0219 -0.0170  0.9398  0.0188
 -0.1707 -0.0945  0.1142  0.0188  0.8212
```

The traces are 4.7444 + 4.1411 = 8.8855.

With the density held, and LDAUU = 0.2 and LDAUJ = -0.2:

```
DAV:   5    -0.451118609327E+03   -0.17474E-06   -0.17448E-06  3744   0.147E-02
DAV:   6    -0.451118609431E+03   -0.10405E-06   -0.10401E-06  3712   0.883E-03
   1 F= -.45111861E+03 E0= -.45111861E+03  d E =-.572489E-22  mag=     4.0000

 total charge
# of ion       s       p       d       f       tot
    1        2.215   6.357   8.843   0.009  17.423
   40        2.215   6.356   8.869   0.009  17.450
   41        2.215   6.356   8.867   0.009  17.447
   42        2.215   6.356   8.867   0.009  17.447

 magnetization (x)
# of ion       s       p       d       f       tot
    1       -0.006  -0.006   0.636  -0.000   0.624
   40       -0.006  -0.005   0.595  -0.000   0.584
   41       -0.006  -0.005   0.598  -0.000   0.587
   42       -0.006  -0.005   0.598  -0.000   0.587
```

With the density held, and LDAUU = -0.2 and LDAUJ = 0.2:

```
DAV:   5    -0.450879542550E+03   -0.18296E-06   -0.18293E-06  3720   0.153E-02
DAV:   6    -0.450879542662E+03   -0.11151E-06   -0.11144E-06  3712   0.879E-03
   1 F= -.45087954E+03 E0= -.45087954E+03  d E =-.305878E-18  mag=     4.0000

 total charge
# of ion       s       p       d       f       tot
    1        2.215   6.356   8.891   0.009  17.471
   40        2.215   6.356   8.865   0.009  17.445
   41        2.215   6.356   8.867   0.009  17.447
   42        2.215   6.356   8.867   0.009  17.447

 magnetization (x)
# of ion       s       p       d       f       tot
    1       -0.005  -0.005   0.559  -0.000   0.549
   40       -0.006  -0.005   0.600  -0.000   0.589
   41       -0.006  -0.005   0.598  -0.000   0.587
   42       -0.006  -0.005   0.598  -0.000   0.587
```

Self-consistent, with LDAUU = 0.2 and LDAUJ = -0.2:

```
DAV:   9    -0.451118276637E+03    0.76809E-05   -0.71584E-07  4000   0.149E-02    0.238E-03
DAV:  10    -0.451118277159E+03   -0.52106E-06   -0.56339E-07  3872   0.174E-02
   1 F= -.45111828E+03 E0= -.45111828E+03  d E =-.187317E-19  mag=     4.0000

spin component  1
  0.9572  0.0079 -0.0069 -0.0019  0.0048
  0.0079  0.9466 -0.0055  0.0024  0.0051
 -0.0069 -0.0055  0.9502  0.0015 -0.0060
 -0.0019  0.0024  0.0015  0.9497 -0.0005
  0.0048  0.0051 -0.0060 -0.0005  0.9535
spin component  2
  0.7039 -0.1290  0.1608  0.0210 -0.1748
 -0.1290  0.8491  0.0965  0.0221 -0.0959
  0.1608  0.0965  0.8146 -0.0169  0.1170
  0.0210  0.0221 -0.0169  0.9391  0.0187
 -0.1748 -0.0959  0.1170  0.0187  0.8175
```

The traces are 4.7572 + 4.1242 = 8.8814.

Self-consistent, with LDAUU = -0.2 and LDAUJ = 0.2:

```
DAV:   9    -0.450879486667E+03   -0.55109E-05   -0.71378E-07  3976   0.176E-02    0.201E-03
DAV:  10    -0.450879486863E+03   -0.19554E-06   -0.52160E-07  3760   0.132E-02
   1 F= -.45087949E+03 E0= -.45087949E+03  d E =-.241597E-16  mag=     4.0000

spin component  1
  0.9521  0.0088 -0.0063 -0.0024  0.0042
  0.0088  0.9404 -0.0055  0.0031  0.0051
 -0.0063 -0.0055  0.9453  0.0018 -0.0056
 -0.0024  0.0031  0.0018  0.9453 -0.0006
  0.0042  0.0051 -0.0056 -0.0006  0.9489
spin component  2
  0.7214 -0.1239  0.1499  0.0220 -0.1629
 -0.1239  0.8553  0.0912  0.0214 -0.0915
  0.1499  0.0912  0.8262 -0.0171  0.1087
  0.0220  0.0214 -0.0171  0.9408  0.0189
 -0.1629 -0.0915  0.1087  0.0189  0.8280
```

The traces are 4.7320 + 4.1717 = 8.9037.

For shifts of ±0.2 eV, χ₀ = (8.905 − 8.829) / 0.4 = 0.19000 and χ = (8.9065 − 8.8785) / 0.4 = 0.07000 electrons per eV. So U = 1/χ − 1/χ₀ = 14.29 − 5.26 = 9.02 eV, which the rounding of the printed numbers leaves uncertain by 0.07.

The energy falls by Nα + χα²/2, so the last cycles' energies give the same quantities by another road: χ₀ = (2 × (-450.9952465) − (-452.7775789) − (-449.2205732)) / 0.2² = 0.19148, and χ = (2 × (-450.9952462) − (-452.7750955) − (-449.2182322)) / 0.2² = 0.07088. From these U = 8.88 eV.

For shifts of ±0.1 eV, χ₀ = (8.886 − 8.848) / 0.2 = 0.19000 and χ = (8.8995 − 8.8855) / 0.2 = 0.07000 electrons per eV. So U = 1/χ − 1/χ₀ = 14.29 − 5.26 = 9.02 eV, which the rounding of the printed numbers leaves uncertain by 0.14.

The energy falls by Nα + χα²/2, so the last cycles' energies give the same quantities by another road: χ₀ = (2 × (-450.9952465) − (-451.8854558) − (-450.1069509)) / 0.1² = 0.19138, and χ = (2 × (-450.9952462) − (-451.8848130) − (-450.1063896)) / 0.1² = 0.07102. From these U = 8.85 eV.

For Hund's J the two spins are counted apart. With the density held they are half the sum and half the difference of the charge and the moment.

| Run | Lowering of ↑ (eV) | Of ↓ (eV) | ↑ electrons | ↓ electrons |
| --- | --- | --- | --- | --- |
| bare | 0.2 | 0.2 | 4.7390 | 4.1660 |
| bare | -0.2 | -0.2 | 4.7255 | 4.1035 |
| bare | 0.2 | -0.2 | 4.7395 | 4.1035 |
| bare | -0.2 | 0.2 | 4.7250 | 4.1660 |
| screened | 0.2 | 0.2 | 4.7465 | 4.1600 |
| screened | -0.2 | -0.2 | 4.7437 | 4.1348 |
| screened | 0.2 | -0.2 | 4.7572 | 4.1242 |
| screened | -0.2 | 0.2 | 4.7320 | 4.1717 |

Half the sum of the two kinds of shift's slopes is the answer to ↑ alone, and half their difference that to ↓ alone. With a row for each spin that answers and a column for each that is shifted, χ₀ = [[0.0350, -0.0013], [0.0000, 0.1562]] and χ = [[0.0350, -0.0280], [-0.0279, 0.0909]]. Then f = χ⁻¹ − χ₀⁻¹ = [[9.29, 11.44], [11.61, 8.18]] eV, and J = (f↑↓ + f↓↑ − f↑↑ − f↓↓) / 4 = 1.39 eV. With no numerical error f↑↓ and f↓↑ would be equal. That formula weighs the two spins equally. Under opposite shifts they really change by a = 0.0630 and b = -0.1188 per eV, and with those weights J = −((f↑↑ − f↓↑)a + (f↑↓ − f↓↓)b) / (2(a − b)) = 1.47 eV. The latter is the one quoted, and moving the printed numbers at random by their rounding moves it by 0.080 eV.

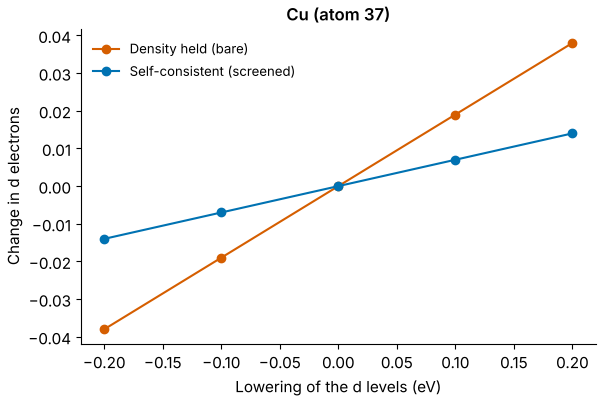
The electrons that one atom's shell gains as its levels are lowered, in the cell of 42 atoms. U is the inverse slope of the screened line less that of the bare one.

#### Results of the linear response

Cu (atom 37) has U = 9.02 eV in the cell of 42 atoms, from the counts. Its errors are 0.07 eV from the printed digits, 0.14 eV from the difference between counts and energies, 0.03 eV from halving the shift (by the energies), or 0.16 eV in quadrature. Its J is 1.47 ± 0.11 eV, with 0.08 from the printed digits, 0.07 from the weighting of the spins.

### The U that is adopted

All of this crystal's polymorphs share one U for each element, so that their results can be compared. It was fixed on polymorph S1, and is rounded to 0.1 eV. Cu takes the U that matches HSE06's moment, since a d shell's sharing of electrons with its neighbours sets bond lengths and magnetic couplings.

| Element | U (eV) | Fixed by |
| --- | --- | --- |
| Cu | 3.4 | HSE06's moment |


```
```

### Limits

The open shells' moments start parallel. That need not be the lowest spin order, so gaps in another order or on another k-mesh will differ. There is no spin–orbit coupling, and the atoms are held where r²SCAN+rVV10 put them. The runs leave out rVV10. A U belongs to the projectors on which it acts, here those of VASP's Cu_sv_GW, and doesn't carry over to another code or another PAW file. The structure was relaxed with Cu_GW. Only the atoms named were shifted. Any other kind of site may answer differently, which the errors leave out. A matched U is a fit to HSE06, and the linear response's is a curvature of r²SCAN's energy, so the two need not agree, and neither's error covers their difference. The response is from one cell only, whose size is untested, for Cu (atom 37).

## Charges and bonding of Be3V3Cu2IO12 in polymorph S1

It is one ordered structure, in space group P42.

Bader's analysis divides space at the surfaces across which the electron density has no gradient, so that each nucleus has a basin. The basins were found in the density of all electrons, rebuilt from the projector-augmented waves, with the weights of Yu and Trinkle in critic2. The smooth valence density was then added up in them, since a grid can't resolve the cusps at the nuclei.

The cell has 42 atoms, and these vectors in Å, which fix the axes x, y and z and all fractional coordinates: a₁ = (7.8349, 0.0000, 0.0000); a₂ = (0.0000, 7.8349, 0.0000); a₃ = (0.0000, 0.0000, 9.2222). The density is that of r²SCAN+rVV10 in VASP at 600 eV, on a 2×2×2 mesh of k-points, and is tabulated on a grid of 120×120×144 points. A Hubbard U − J of 3.4 eV on the d shell of Cu is added, as calculated in VASP for this composition, chosen within the range tried to match HSE06's moment, and the structure is kept as it was relaxed, without a U and with the relaxation's own spins. The spins are in the lowest collinear order that was found for a cell of 42 atoms, with opposed sublattices.

```
       N       E                     dE             d eps       ncg     rms          rms(c)
DAV:   1     0.101674240103E+05    0.10167E+05   -0.14611E+05  7112   0.261E+03
DAV:   2     0.239944839182E+04   -0.77680E+04   -0.73409E+04  7952   0.124E+03
DAV:   3     0.153841144698E+03   -0.22456E+04   -0.20957E+04 11696   0.860E+02
DAV:   4    -0.470816628629E+03   -0.62466E+03   -0.56180E+03 12736   0.583E+02
DAV:   5    -0.623169165049E+03   -0.15235E+03   -0.14663E+03 12800   0.360E+02
DAV:   6    -0.648200484065E+03   -0.25031E+02   -0.24743E+02 12744   0.157E+02    0.673E+01
DAV:   7    -0.447948897892E+03    0.20025E+03   -0.12635E+02 11464   0.172E+02    0.383E+01
DAV:   8    -0.450313259850E+03   -0.23644E+01   -0.19750E+02 12384   0.131E+02    0.477E+01
DAV:   9    -0.438167182211E+03    0.12146E+02   -0.43872E+01 12272   0.970E+01    0.317E+01
DAV:  10    -0.437864169897E+03    0.30301E+00   -0.51133E+00 12640   0.179E+01    0.304E+01
DAV:  11    -0.438288762796E+03   -0.42459E+00   -0.60366E-01 12672   0.740E+00    0.329E+01
DAV:  12    -0.455321391194E+03   -0.17033E+02   -0.11368E+02 12176   0.846E+01    0.470E+01
DAV:  13    -0.437275510501E+03    0.18046E+02   -0.40246E+01 12408   0.580E+01    0.255E+01
DAV:  14    -0.436740142134E+03    0.53537E+00   -0.96630E+00 12768   0.214E+01    0.126E+01
DAV:  15    -0.437188500132E+03   -0.44836E+00   -0.51825E-01  9840   0.160E+01    0.130E+01
DAV:  16    -0.436807717233E+03    0.38078E+00   -0.65323E-01 12368   0.956E+00    0.928E+00
DAV:  17    -0.436539357416E+03    0.26836E+00   -0.15409E+00 12008   0.742E+00    0.186E+00
DAV:  18    -0.436542109072E+03   -0.27517E-02   -0.16778E-01 11888   0.557E+00    0.405E-01
DAV:  19    -0.436546984264E+03   -0.48752E-02   -0.49938E-02 12448   0.198E+00    0.577E-01
DAV:  20    -0.436544432091E+03    0.25522E-02   -0.88315E-03 12176   0.117E+00    0.280E-01
DAV:  21    -0.436544521652E+03   -0.89561E-04   -0.58992E-03 11800   0.110E+00    0.174E-01
DAV:  22    -0.436544499236E+03    0.22416E-04   -0.13899E-03 11848   0.445E-01    0.115E-01
DAV:  23    -0.436544386482E+03    0.11275E-03   -0.61339E-04 11904   0.426E-01    0.528E-02
DAV:  24    -0.436544342594E+03    0.43887E-04   -0.20191E-04 10072   0.138E-01    0.220E-02
DAV:  25    -0.436544317884E+03    0.24710E-04   -0.13853E-05  5072   0.140E-01    0.230E-02
DAV:  26    -0.436544327561E+03   -0.96765E-05   -0.14777E-05  5104   0.903E-02
   1 F= -.43654433E+03 E0= -.43654433E+03  d E =-.287748E-36  mag=    -0.0000
```

This is critic2's table, with the atoms in order of atomic number. Volumes are in bohr³, each of 0.14818 Å³. The last column has the valence electrons in each basin, and the columns cp, ncp and mult, which label the sites, aren't used. Nor are Pop and Lap, the sums of the whole density and its Laplacian, which the cusps spoil.

```
* Integrated atomic properties
# Integrable properties 1 to 4
# Id   cp   ncp   Name  Z   mult     Volume            Pop             Lap          electrons
  1    1    1      Be   4   --   9.46361695E+00  2.23755650E+00  4.07014687E-02  2.55838427E-01
  2    2    1      Be   4   --   9.46361916E+00  2.23755650E+00  4.06994501E-02  2.55838310E-01
  3    3    2      Be   4   --   9.48453687E+00  2.24674663E+00  1.35383365E-02  2.61910845E-01
  4    4    1      Be   4   --   9.46360070E+00  2.23755634E+00  4.07005959E-02  2.55838057E-01
  5    5    1      Be   4   --   9.46362771E+00  2.23755721E+00  4.07004051E-02  2.55838585E-01
  6    6    2      Be   4   --   9.48453661E+00  2.24674649E+00  1.35383363E-02  2.61910656E-01
  7    7    3      O    8   --   9.95577116E+01  9.19385483E+00  1.05325194E-02  7.21302462E+00
  8    8    3      O    8   --   9.95572430E+01  9.19386131E+00  1.05591610E-02  7.21302702E+00
  9    9    4      O    8   --   1.14082056E+02  9.13240190E+00  2.28912370E-01  7.09437628E+00
  10   10   4      O    8   --   1.14082031E+02  9.13240385E+00  2.28845427E-01  7.09437779E+00
  11   11   5      O    8   --   1.18799699E+02  9.11826731E+00  1.15136322E-02  7.11784856E+00
  12   12   5      O    8   --   1.18799859E+02  9.11826815E+00  1.15260472E-02  7.11784997E+00
  13   13   6      O    8   --   1.09693004E+02  9.30436362E+00 -4.79726813E-01  7.14990219E+00
  14   14   6      O    8   --   1.09693336E+02  9.30436634E+00 -4.79683795E-01  7.14990227E+00
  15   15   7      O    8   --   1.01434863E+02  9.20442442E+00 -2.30335765E-01  7.22802858E+00
  16   16   7      O    8   --   1.01434961E+02  9.20442531E+00 -2.30350702E-01  7.22802871E+00
  17   17   8      O    8   --   1.00563349E+02  9.24538632E+00 -4.41469487E-03  7.22379738E+00
  18   18   8      O    8   --   1.00563280E+02  9.24539348E+00 -4.41608230E-03  7.22380071E+00
  19   19   3      O    8   --   9.95574604E+01  9.19384896E+00  1.05488824E-02  7.21302674E+00
  20   20   3      O    8   --   9.95575412E+01  9.19386048E+00  1.05445673E-02  7.21302842E+00
  21   21   4      O    8   --   1.14082013E+02  9.13240628E+00  2.28814949E-01  7.09437329E+00
  22   22   4      O    8   --   1.14082160E+02  9.13240006E+00  2.28945929E-01  7.09437529E+00
  23   23   5      O    8   --   1.18800127E+02  9.11827817E+00  1.15255956E-02  7.11785034E+00
  24   24   5      O    8   --   1.18799596E+02  9.11826665E+00  1.15151878E-02  7.11784515E+00
  25   25   6      O    8   --   1.09693417E+02  9.30436951E+00 -4.79727724E-01  7.14990225E+00
  26   26   6      O    8   --   1.09692833E+02  9.30435582E+00 -4.79684575E-01  7.14989913E+00
  27   27   7      O    8   --   1.01434898E+02  9.20442652E+00 -2.30377960E-01  7.22803354E+00
  28   28   7      O    8   --   1.01434968E+02  9.20441697E+00 -2.30302023E-01  7.22802963E+00
  29   29   8      O    8   --   1.00563159E+02  9.24538283E+00 -4.42387326E-03  7.22379809E+00
  30   30   8      O    8   --   1.00563560E+02  9.24539826E+00 -4.40653648E-03  7.22380334E+00
  31   31   9      V    23  --   5.18974260E+01  2.07209197E+01  4.59900753E-01  1.07357333E+01
  32   32   9      V    23  --   5.18977086E+01  2.07209138E+01  4.59911202E-01  1.07357365E+01
  33   33   10     V    23  --   5.17584189E+01  2.76343000E+01 -5.99407944E-02  1.07340124E+01
  34   34   9      V    23  --   5.18974414E+01  2.07209111E+01  4.59907373E-01  1.07357353E+01
  35   35   9      V    23  --   5.18977401E+01  2.07209204E+01  4.59904078E-01  1.07357378E+01
  36   36   10     V    23  --   5.17583739E+01  2.76342980E+01 -5.99405351E-02  1.07340146E+01
  37   37   11     Cu   29  --   8.18719165E+01  2.64086657E+01  1.13755580E-02  1.78815349E+01
  38   38   11     Cu   29  --   8.18714580E+01  2.64086566E+01  1.13826969E-02  1.78815303E+01
  39   39   11     Cu   29  --   8.18712860E+01  2.64086322E+01  1.13824070E-02  1.78815147E+01
  40   40   11     Cu   29  --   8.18720466E+01  2.64086886E+01  1.13678298E-02  1.78815432E+01
  41   41   12     I    53  --   2.74170732E+02  5.20229986E+01 -5.05313817E-02  7.20390472E+00
  42   42   12     I    53  --   2.74171059E+02  5.20229985E+01 -5.05315020E-02  7.20391695E+00
------------------------------------------------------------------------------------------------
  Sum                            3.82028227E+03  5.82071450E+02 -6.45233242E-11  3.24000019E+02
```

critic2 took 5.2 s, reading the grids included, with 16 threads (AMD EPYC).

The basins hold 323.999 of the cell's 324 valence electrons, and fill 566.11 of its 566.11 Å³. An atom's charge is the valence count that the calculation gives it, less the electrons N in its basin. Its radius is that of a sphere of the basin's volume.

The moments are sums of VASP's spin density in soft-edged spheres round the atoms, as large as can be without overlapping (radii Cu 0.88 Å, I 1.16 Å). They miss the spin between the spheres, so they can lie below VASP's projected moments.

| Site | Atoms | Fractional position | Valence | N | Charge (e) | Volume (Å³) | Radius (Å) | Moment in a sphere (μB) |
| --- | --- | --- | --- | --- | --- | --- | --- | --- |
| Be1 | 4 | 0.772 0.095 0.492 | 2 | 0.256 | +1.744 | 1.40 | 0.69 | 0.00, 0.00, 0.00, 0.00 |
| Be2 | 2 | 0.500 0.500 0.747 | 2 | 0.262 | +1.738 | 1.41 | 0.69 | 0.00, 0.00 |
| V1 | 4 | 0.275 0.601 0.996 | 13 | 10.736 | +2.264 | 7.69 | 1.22 | +0.01, +0.01, -0.01, -0.01 |
| V2 | 2 | 0.000 0.000 0.242 | 13 | 10.734 | +2.266 | 7.67 | 1.22 | -0.01, +0.01 |
| Cu | 4 | 0.379 0.213 0.837 | 19 | 17.881 | +1.119 | 12.13 | 1.43 | +0.68, +0.68, -0.68, -0.68 |
| I | 2 | 0.500 0.000 0.018 | 7 | 7.204 | -0.204 | 40.63 | 2.13 | +0.13, -0.13 |
| O1 | 4 | 0.355 0.415 0.352 | 6 | 7.213 | -1.213 | 14.75 | 1.52 | -0.05, -0.05, +0.05, +0.05 |
| O2 | 4 | 0.127 0.118 0.137 | 6 | 7.094 | -1.094 | 16.91 | 1.59 | -0.01, -0.01, +0.01, +0.01 |
| O3 | 4 | 0.280 0.101 0.488 | 6 | 7.118 | -1.118 | 17.60 | 1.61 | 0.00, 0.00, 0.00, 0.00 |
| O4 | 4 | 0.608 0.226 0.486 | 6 | 7.150 | -1.150 | 16.25 | 1.57 | 0.00, 0.00, 0.00, 0.00 |
| O5 | 4 | 0.147 0.123 0.845 | 6 | 7.228 | -1.228 | 15.03 | 1.53 | +0.05, +0.05, -0.05, -0.05 |
| O6 | 4 | 0.368 0.375 0.664 | 6 | 7.224 | -1.224 | 14.90 | 1.53 | +0.03, +0.03, -0.03, -0.03 |

For an error bar the charges were found again in r²SCAN+U with lighter settings: 500 eV, a 2×2×1 mesh, a grid of 96×96×120 points and no rVV10.

```
* Integrated atomic properties
# Integrable properties 1 to 4
# Id   cp   ncp   Name  Z   mult     Volume            Pop             Lap          electrons
  1    1    1      Be   4   --   9.59778994E+00  2.25636791E+00 -9.35294204E-03  2.58858831E-01
  2    2    1      Be   4   --   9.59778994E+00  2.25636791E+00 -9.35294205E-03  2.58858831E-01
  3    3    2      Be   4   --   9.57807063E+00  2.25298096E+00  6.53601679E-03  2.64356494E-01
  4    4    1      Be   4   --   9.59778994E+00  2.25636791E+00 -9.35294207E-03  2.58858831E-01
  5    5    1      Be   4   --   9.59778994E+00  2.25636791E+00 -9.35294207E-03  2.58858831E-01
  6    6    2      Be   4   --   9.57807063E+00  2.25298096E+00  6.53601680E-03  2.64356494E-01
  7    7    3      O    8   --   9.93950033E+01  9.29893743E+00  1.15823499E-01  7.20690194E+00
  8    8    3      O    8   --   9.93950033E+01  9.29893743E+00  1.15823499E-01  7.20690194E+00
  9    9    4      O    8   --   1.14120238E+02  9.04067723E+00 -4.43899130E-01  7.08861450E+00
  10   10   4      O    8   --   1.14120238E+02  9.04067723E+00 -4.43899129E-01  7.08861450E+00
  11   11   5      O    8   --   1.18483569E+02  9.08353974E+00  2.50789692E-01  7.11141558E+00
  12   12   5      O    8   --   1.18483569E+02  9.08353974E+00  2.50789692E-01  7.11141558E+00
  13   13   6      O    8   --   1.09383562E+02  9.06934117E+00  2.60579175E-02  7.14449407E+00
  14   14   6      O    8   --   1.09383562E+02  9.06934117E+00  2.60579167E-02  7.14449407E+00
  15   15   7      O    8   --   1.01415016E+02  9.24948399E+00  9.97817879E-01  7.22325025E+00
  16   16   7      O    8   --   1.01415016E+02  9.24948399E+00  9.97817878E-01  7.22325025E+00
  17   17   8      O    8   --   1.00882299E+02  9.22912592E+00 -1.82507286E-02  7.21990126E+00
  18   18   8      O    8   --   1.00882299E+02  9.22912592E+00 -1.82507279E-02  7.21990126E+00
  19   19   3      O    8   --   9.93950033E+01  9.29893743E+00  1.15823500E-01  7.20690194E+00
  20   20   3      O    8   --   9.93950033E+01  9.29893743E+00  1.15823500E-01  7.20690194E+00
  21   21   4      O    8   --   1.14120238E+02  9.04067723E+00 -4.43899130E-01  7.08861450E+00
  22   22   4      O    8   --   1.14120238E+02  9.04067723E+00 -4.43899130E-01  7.08861450E+00
  23   23   5      O    8   --   1.18483569E+02  9.08353974E+00  2.50789678E-01  7.11141558E+00
  24   24   5      O    8   --   1.18483569E+02  9.08353974E+00  2.50789684E-01  7.11141558E+00
  25   25   6      O    8   --   1.09383562E+02  9.06934117E+00  2.60579178E-02  7.14449407E+00
  26   26   6      O    8   --   1.09383562E+02  9.06934117E+00  2.60579172E-02  7.14449407E+00
  27   27   7      O    8   --   1.01415016E+02  9.24948399E+00  9.97817879E-01  7.22325025E+00
  28   28   7      O    8   --   1.01415016E+02  9.24948399E+00  9.97817879E-01  7.22325025E+00
  29   29   8      O    8   --   1.00882299E+02  9.22912592E+00 -1.82507278E-02  7.21990126E+00
  30   30   8      O    8   --   1.00882299E+02  9.22912592E+00 -1.82507277E-02  7.21990126E+00
  31   31   9      V    23  --   5.22596371E+01  1.93541358E+01  2.26570604E-01  1.07537947E+01
  32   32   9      V    23  --   5.22596371E+01  1.93541358E+01  2.26570603E-01  1.07537947E+01
  33   33   10     V    23  --   5.21666421E+01  3.62686006E+01 -8.66920211E-01  1.07517455E+01
  34   34   9      V    23  --   5.22596371E+01  1.93541358E+01  2.26570605E-01  1.07537947E+01
  35   35   9      V    23  --   5.22596371E+01  1.93541358E+01  2.26570604E-01  1.07537947E+01
  36   36   10     V    23  --   5.21666421E+01  3.62686006E+01 -8.66920211E-01  1.07517455E+01
  37   37   11     Cu   29  --   8.19033996E+01  2.62867685E+01 -2.25283909E-01  1.78818271E+01
  38   38   11     Cu   29  --   8.19033996E+01  2.62867685E+01 -2.25283901E-01  1.78818271E+01
  39   39   11     Cu   29  --   8.19033996E+01  2.62867685E+01 -2.25283913E-01  1.78818271E+01
  40   40   11     Cu   29  --   8.19033996E+01  2.62867685E+01 -2.25283914E-01  1.78818271E+01
  41   41   12     I    53  --   2.73515395E+02  1.29309808E+02 -9.80161578E-01  7.20580288E+00
  42   42   12     I    53  --   2.73515395E+02  1.29309808E+02 -9.80161540E-01  7.20580288E+00
------------------------------------------------------------------------------------------------
  Sum                            3.82028227E+03  7.47136290E+02 -5.37062617E-11  3.24000043E+02
```

critic2 took 4.2 s, reading the grids included, with 16 threads (AMD EPYC).

Then they were found with those settings in the hybrid HSE06, with no U.

```
       N       E                     dE             d eps       ncg     rms          rms(c)
DAV:   1    -0.375116170095E+03   -0.37512E+03   -0.57087E+00  4240   0.344E+01    0.451E+00
DAV:   2    -0.374710474254E+03    0.40570E+00   -0.71361E-01  4320   0.135E+01    0.178E+00
DAV:   3    -0.374771541658E+03   -0.61067E-01   -0.34408E-01  4320   0.787E+00    0.214E+00
DAV:   4    -0.374752445334E+03    0.19096E-01   -0.47331E-02  4128   0.264E+00    0.144E+00
DAV:   5    -0.374752855429E+03   -0.41010E-03   -0.38022E-02  4080   0.232E+00    0.841E-01
DAV:   6    -0.374752774046E+03    0.81383E-04   -0.14004E-03  1728   0.140E+00    0.610E-01
DAV:   7    -0.374752229562E+03    0.54448E-03   -0.11947E-03  1728   0.804E-01    0.444E-01
DAV:   8    -0.374752587631E+03   -0.35807E-03   -0.43443E-03  2384   0.556E-01    0.352E-01
DAV:   9    -0.374752611224E+03   -0.23593E-04   -0.13376E-03  1600   0.437E-01    0.272E-01
DAV:  10    -0.374752602822E+03    0.84024E-05   -0.43117E-04  1440   0.337E-01    0.206E-01
DAV:  11    -0.374752606189E+03   -0.33675E-05   -0.37915E-04  1440   0.235E-01    0.155E-01
DAV:  12    -0.374752615689E+03   -0.94998E-05   -0.24946E-04  1440   0.245E-01    0.117E-01
DAV:  13    -0.374752632404E+03   -0.16715E-04   -0.22601E-04  1440   0.188E-01    0.886E-02
DAV:  14    -0.374752647372E+03   -0.14968E-04   -0.15268E-04  1440   0.221E-01
   1 F= -.37475265E+03 E0= -.37475265E+03  d E =-.175064E-67  mag=    -0.0000
```

```
* Integrated atomic properties
# Integrable properties 1 to 4
# Id   cp   ncp   Name  Z   mult     Volume            Pop             Lap          electrons
  1    1    1      Be   4   --   9.74081407E+00  2.26510960E+00 -9.76179793E-03  2.67549690E-01
  2    2    1      Be   4   --   9.74081368E+00  2.26510953E+00 -9.76179415E-03  2.67549661E-01
  3    3    2      Be   4   --   9.72889232E+00  2.26217491E+00  5.43301355E-03  2.73434321E-01
  4    4    1      Be   4   --   9.74081398E+00  2.26510958E+00 -9.76179134E-03  2.67549690E-01
  5    5    1      Be   4   --   9.74081388E+00  2.26510962E+00 -9.76170676E-03  2.67549720E-01
  6    6    2      Be   4   --   9.72889267E+00  2.26217497E+00  5.43301210E-03  2.73434379E-01
  7    7    3      O    8   --   9.94943711E+01  9.31691613E+00  7.87456952E-02  7.22439571E+00
  8    8    3      O    8   --   9.94943771E+01  9.31691618E+00  7.87423023E-02  7.22439594E+00
  9    9    4      O    8   --   1.14327955E+02  9.05643818E+00 -4.17949784E-01  7.10376114E+00
  10   10   4      O    8   --   1.14327954E+02  9.05643820E+00 -4.17963143E-01  7.10376123E+00
  11   11   5      O    8   --   1.18580221E+02  9.09816246E+00  4.51214535E-01  7.12547675E+00
  12   12   5      O    8   --   1.18580223E+02  9.09816251E+00  4.51216717E-01  7.12547684E+00
  13   13   6      O    8   --   1.09490048E+02  9.08509215E+00  1.64649303E-01  7.15966921E+00
  14   14   6      O    8   --   1.09490053E+02  9.08509228E+00  1.64649306E-01  7.15966939E+00
  15   15   7      O    8   --   1.01459970E+02  9.26822539E+00  1.00980555E+00  7.24152953E+00
  16   16   7      O    8   --   1.01459968E+02  9.26822530E+00  1.00980818E+00  7.24152945E+00
  17   17   8      O    8   --   1.00964049E+02  9.24675287E+00 -2.02461127E-02  7.23707644E+00
  18   18   8      O    8   --   1.00964053E+02  9.24675292E+00 -2.02492544E-02  7.23707665E+00
  19   19   3      O    8   --   9.94943740E+01  9.31691616E+00  7.87444485E-02  7.22439574E+00
  20   20   3      O    8   --   9.94943766E+01  9.31691615E+00  7.87439523E-02  7.22439587E+00
  21   21   4      O    8   --   1.14327955E+02  9.05643829E+00 -4.17948035E-01  7.10376122E+00
  22   22   4      O    8   --   1.14327956E+02  9.05643835E+00 -4.17946842E-01  7.10376110E+00
  23   23   5      O    8   --   1.18580228E+02  9.09816251E+00  4.51217727E-01  7.12547683E+00
  24   24   5      O    8   --   1.18580225E+02  9.09816238E+00  4.51217295E-01  7.12547679E+00
  25   25   6      O    8   --   1.09490051E+02  9.08509222E+00  1.64649547E-01  7.15966940E+00
  26   26   6      O    8   --   1.09490050E+02  9.08509220E+00  1.64649257E-01  7.15966933E+00
  27   27   7      O    8   --   1.01459970E+02  9.26822533E+00  1.00979952E+00  7.24152947E+00
  28   28   7      O    8   --   1.01459962E+02  9.26822524E+00  1.00979678E+00  7.24152940E+00
  29   29   8      O    8   --   1.00964052E+02  9.24675272E+00 -2.02478308E-02  7.23707646E+00
  30   30   8      O    8   --   1.00964053E+02  9.24675278E+00 -2.02479859E-02  7.23707658E+00
  31   31   9      V    23  --   5.18253754E+01  1.92866506E+01  2.19512072E-01  1.06879164E+01
  32   32   9      V    23  --   5.18253726E+01  1.92866500E+01  2.19512233E-01  1.06879164E+01
  33   33   10     V    23  --   5.17532660E+01  3.62032307E+01 -9.62794981E-01  1.06866873E+01
  34   34   9      V    23  --   5.18253696E+01  1.92866504E+01  2.19510157E-01  1.06879162E+01
  35   35   9      V    23  --   5.18253791E+01  1.92866501E+01  2.19513295E-01  1.06879169E+01
  36   36   10     V    23  --   5.17532609E+01  3.62032309E+01 -9.62792608E-01  1.06866872E+01
  37   37   11     Cu   29  --   8.21455615E+01  2.62793144E+01 -1.43972410E-01  1.78748527E+01
  38   38   11     Cu   29  --   8.21455578E+01  2.62793147E+01 -1.43971145E-01  1.78748528E+01
  39   39   11     Cu   29  --   8.21455532E+01  2.62793146E+01 -1.43975031E-01  1.78748527E+01
  40   40   11     Cu   29  --   8.21455583E+01  2.62793148E+01 -1.43975678E-01  1.78748527E+01
  41   41   12     I    53  --   2.72602229E+02  1.29299056E+02 -1.70661883E+00  7.19544389E+00
  42   42   12     I    53  --   2.72602252E+02  1.29299055E+02 -1.70661713E+00  7.19544378E+00
------------------------------------------------------------------------------------------------
  Sum                            3.82028227E+03  7.47139569E+02 -5.71636072E-11  3.24000043E+02
```

The error bar is the root of the sum of the squares of the two changes in each element's mean. It covers the settings and the choice between these two functionals, and not the choice of how to divide space.

| Element | First run (e) | Lighter settings (e) | HSE06 (e) | ± |
| --- | --- | --- | --- | --- |
| Be | +1.742 | +1.739 | +1.731 | 0.009 |
| V | +2.265 | +2.247 | +2.312 | 0.068 |
| Cu | +1.119 | +1.118 | +1.125 | 0.007 |
| I | -0.204 | -0.206 | -0.195 | 0.011 |
| O | -1.171 | -1.166 | -1.182 | 0.017 |

Hirshfeld's rule divides space otherwise. It shares the density at each point among the atoms in proportion to their free, neutral densities, and usually gives smaller charges. Here it was applied to the smooth valence density of the first run.

```
* Integrated atomic properties
# Integrable properties 1 to 4
# Id   cp   ncp   Name  Z   mult     Volume            Pop             Lap          electrons
  1    1    1      Be   4   --   8.41713819E+01  3.78459252E+00  3.98624276E+00  1.83464591E+00
  2    2    1      Be   4   --   8.41713819E+01  3.78459342E+00  3.98624360E+00  1.83464702E+00
  3    3    2      Be   4   --   7.45320465E+01  3.80811800E+00  3.97916251E+00  1.85888389E+00
  4    4    1      Be   4   --   8.41713819E+01  3.78459556E+00  3.98624544E+00  1.83464805E+00
  5    5    1      Be   4   --   8.41713819E+01  3.78459507E+00  3.98624313E+00  1.83464578E+00
  6    6    2      Be   4   --   7.45320465E+01  3.80811748E+00  3.97916337E+00  1.85888378E+00
  7    7    3      O    8   --   5.84295829E+01  8.28344713E+00 -2.22990192E+00  6.30213933E+00
  8    8    3      O    8   --   5.84295829E+01  8.28345654E+00 -2.22991363E+00  6.30214563E+00
  9    9    4      O    8   --   6.74294613E+01  8.31697437E+00 -2.02868278E+00  6.27394068E+00
  10   10   4      O    8   --   6.74294613E+01  8.31697546E+00 -2.02868580E+00  6.27394106E+00
  11   11   5      O    8   --   6.47382208E+01  8.26385278E+00 -2.15532162E+00  6.25804564E+00
  12   12   5      O    8   --   6.47382208E+01  8.26385317E+00 -2.15532107E+00  6.25804885E+00
  13   13   6      O    8   --   6.09456300E+01  8.42998112E+00 -2.22516200E+00  6.27235410E+00
  14   14   6      O    8   --   6.09456300E+01  8.42998030E+00 -2.22515901E+00  6.27235283E+00
  15   15   7      O    8   --   5.85536754E+01  8.28646068E+00 -2.22469753E+00  6.30984246E+00
  16   16   7      O    8   --   5.85536754E+01  8.28645929E+00 -2.22469877E+00  6.30984190E+00
  17   17   8      O    8   --   5.92510827E+01  8.32143496E+00 -2.23910780E+00  6.29792376E+00
  18   18   8      O    8   --   5.92510827E+01  8.32144243E+00 -2.23911168E+00  6.29792575E+00
  19   19   3      O    8   --   5.84295829E+01  8.28344438E+00 -2.22990122E+00  6.30214411E+00
  20   20   3      O    8   --   5.84295829E+01  8.28345148E+00 -2.22990806E+00  6.30214333E+00
  21   21   4      O    8   --   6.74294613E+01  8.31697836E+00 -2.02868721E+00  6.27393759E+00
  22   22   4      O    8   --   6.74294613E+01  8.31697257E+00 -2.02868322E+00  6.27393888E+00
  23   23   5      O    8   --   6.47382208E+01  8.26385803E+00 -2.15532749E+00  6.25804588E+00
  24   24   5      O    8   --   6.47382208E+01  8.26385142E+00 -2.15532072E+00  6.25804652E+00
  25   25   6      O    8   --   6.09456300E+01  8.42998179E+00 -2.22516097E+00  6.27234930E+00
  26   26   6      O    8   --   6.09456300E+01  8.42997517E+00 -2.22515720E+00  6.27235454E+00
  27   27   7      O    8   --   5.85536754E+01  8.28646120E+00 -2.22470414E+00  6.30984669E+00
  28   28   7      O    8   --   5.85536754E+01  8.28645354E+00 -2.22469110E+00  6.30984436E+00
  29   29   8      O    8   --   5.92510827E+01  8.32143335E+00 -2.23910487E+00  6.29792519E+00
  30   30   8      O    8   --   5.92510827E+01  8.32144369E+00 -2.23911720E+00  6.29792609E+00
  31   31   9      V    23  --   1.55384685E+02  2.24063479E+01  4.13652171E+00  1.24100086E+01
  32   32   9      V    23  --   1.55384685E+02  2.24063396E+01  4.13652453E+00  1.24100110E+01
  33   33   10     V    23  --   1.57051761E+02  2.93010404E+01  4.10509902E+00  1.23888676E+01
  34   34   9      V    23  --   1.55384685E+02  2.24063382E+01  4.13652812E+00  1.24100109E+01
  35   35   9      V    23  --   1.55384685E+02  2.24063428E+01  4.13652083E+00  1.24100103E+01
  36   36   10     V    23  --   1.57051761E+02  2.93010397E+01  4.10510289E+00  1.23888709E+01
  37   37   11     Cu   29  --   1.10891660E+02  2.70147898E+01  8.36471826E-01  1.84530663E+01
  38   38   11     Cu   29  --   1.10891660E+02  2.70147855E+01  8.36474886E-01  1.84530661E+01
  39   39   11     Cu   29  --   1.10891660E+02  2.70147661E+01  8.36496012E-01  1.84530548E+01
  40   40   11     Cu   29  --   1.10891660E+02  2.70148106E+01  8.36460602E-01  1.84530727E+01
  41   41   12     I    53  --   2.38966568E+02  5.17108086E+01  2.03015058E-01  6.92830659E+00
  42   42   12     I    53  --   2.38966568E+02  5.17108059E+01  2.03010718E-01  6.92831430E+00
------------------------------------------------------------------------------------------------
  Sum                            3.82028227E+03  5.82071450E+02 -1.73524917E-10  3.24000019E+02
```

critic2 took 13.4 s, reading the grids included, with 16 threads (AMD EPYC).

| Element | Valence | Mean N | Hirshfeld charge (e) | Bader charge (e) |
| --- | --- | --- | --- | --- |
| Be | 2 | 1.843 | +0.157 | +1.742 |
| V | 13 | 12.403 | +0.597 | +2.265 |
| Cu | 19 | 18.453 | +0.547 | +1.119 |
| I | 7 | 6.928 | +0.072 | -0.204 |
| O | 6 | 6.286 | -0.286 | -1.171 |

The nominal charges are oxidation states that were assumed with the composition, and not calculated, so they need not be this structure's. Against them the mean Bader charges are Be +1.74 for +2 (87%), V +2.26 for +5 (45%), Cu +1.12 for +2 (56%), I -0.20 for -1 (20%) and O -1.17 for -2 (59%).

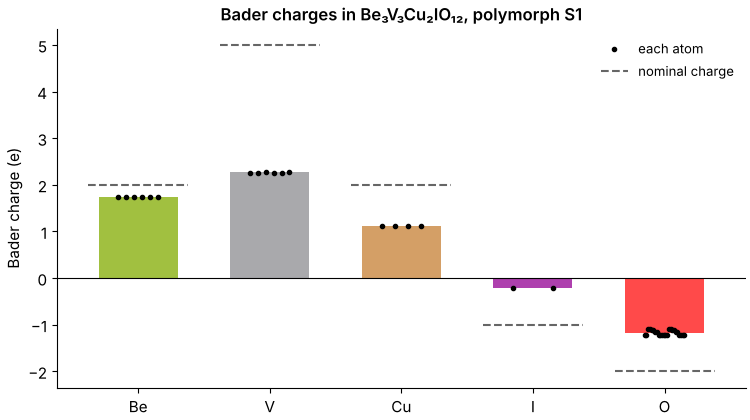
The Bader charge of each atom (dots) and each element's mean (bars), with the assumed nominal charges (dashed).

Neighbours are pairs with no third atom in the sphere that they span, and within 1.2 times either atom's nearest distance, with each distance scaled by the two covalent radii. A contact with under a fifth of the density of the densest one between the same elements is left out, as is one whose line dips twice. Along each pair's straight line the density of all electrons was interpolated, and its least value found. That lies close to the bond critical point of an unbent bond. It is low where closed shells touch, and higher where electrons are shared. Its place divides the distance into two radii.

| Pair | Distance (Å) | In the cell | Least density (e/Å³) | First radius (Å) | Second radius (Å) |
| --- | --- | --- | --- | --- | --- |
| V1–O3 | 1.656 | 4 | 1.540 | 0.84 | 0.81 |
| V2–O2 | 1.666 | 4 | 1.530 | 0.85 | 0.82 |
| V1–O4 | 1.683 | 4 | 1.435 | 0.86 | 0.82 |
| V1–O6 | 1.750 | 4 | 1.218 | 0.89 | 0.86 |
| V1–O1 | 1.755 | 4 | 1.200 | 0.90 | 0.86 |
| V2–O5 | 1.775 | 4 | 1.124 | 0.91 | 0.87 |
| Cu–O5 | 1.949 | 4 | 0.597 | 0.94 | 1.01 |
| Cu–O1 | 1.965 | 4 | 0.570 | 0.94 | 1.02 |
| Cu–O6 | 2.036 | 4 | 0.494 | 1.00 | 1.04 |
| Be1–O3 | 1.594 | 4 | 0.557 | 0.56 | 1.04 |
| Be1–O2 | 1.611 | 4 | 0.544 | 0.56 | 1.05 |
| Be2–O6 | 1.619 | 4 | 0.545 | 0.57 | 1.05 |
| Be2–O1 | 1.639 | 4 | 0.512 | 0.56 | 1.08 |
| Be1–O4 | 1.641 | 4 | 0.489 | 0.57 | 1.07 |
| Be1–O5 | 1.642 | 4 | 0.508 | 0.56 | 1.08 |
| Cu–I | 2.546 | 4 | 0.433 | 1.09 | 1.45 |

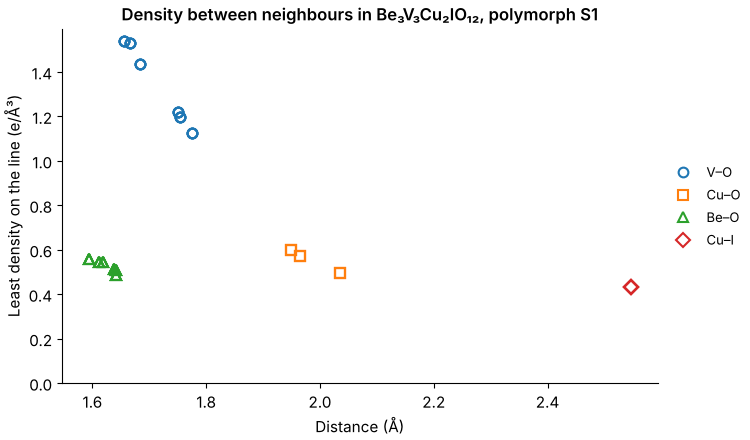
The least electron density on the straight line between each pair of neighbours, against their distance.

This is the density in e/Å³ along the densest contact of each pair of elements, against the share of the way from the first atom to the second.

| Share | V–O, 1.66 Å | Cu–O, 1.95 Å | Be–O, 1.59 Å | Cu–I, 2.55 Å |
| --- | --- | --- | --- | --- |
| 0.15 | 23 | 35.8 | 7.59 | 19.9 |
| 0.20 | 12.7 | 18.1 | 2.71 | 6.83 |
| 0.25 | 9.57 | 7.87 | 1.13 | 2.42 |
| 0.30 | 6.38 | 3.39 | 0.649 | 1.03 |
| 0.35 | 3.98 | 1.58 | 0.557 | 0.58 |
| 0.40 | 2.54 | 0.88 | 0.621 | 0.446 |
| 0.45 | 1.81 | 0.633 | 0.771 | 0.439 |
| 0.50 | 1.55 | 0.604 | 1 | 0.492 |
| 0.55 | 1.62 | 0.717 | 1.35 | 0.595 |
| 0.60 | 1.95 | 0.971 | 1.85 | 0.761 |
| 0.65 | 2.53 | 1.41 | 2.54 | 1.04 |
| 0.70 | 3.4 | 2.1 | 3.51 | 1.7 |
| 0.75 | 4.57 | 3.16 | 4.76 | 3.81 |
| 0.80 | 5.99 | 4.64 | 6.24 | 11.1 |
| 0.85 | 8.15 | 6.5 | 8.66 | 29.1 |

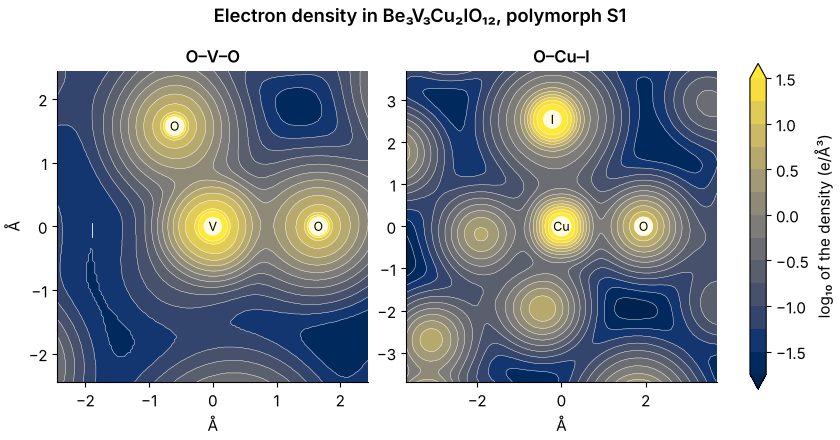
The density of all electrons in planes through O–V–O and O–Cu–I, with contours a quarter of a decade apart. Atoms within 0.35 Å of a plane are labelled.

The electron localisation function, ELF, is near 1 where electrons pair, 0.5 in a uniform gas, and near 0 between closed shells. It was found from the smooth valence orbitals, as the mean of the two spins', on a grid of 48×48×56 points, so it is only qualitative near a nucleus, and means nothing inside the cores. These are its values along the same lines.

| Share | V–O | Cu–O | Be–O | Cu–I |
| --- | --- | --- | --- | --- |
| 0.25 | 0.72 | 0.43 | 0.23 | 0.26 |
| 0.30 | 0.70 | 0.28 | 0.44 | 0.16 |
| 0.35 | 0.59 | 0.17 | 0.65 | 0.13 |
| 0.40 | 0.43 | 0.10 | 0.79 | 0.23 |
| 0.45 | 0.30 | 0.09 | 0.84 | 0.47 |
| 0.50 | 0.29 | 0.22 | 0.87 | 0.70 |
| 0.55 | 0.45 | 0.46 | 0.88 | 0.82 |
| 0.60 | 0.65 | 0.69 | 0.88 | 0.86 |
| 0.65 | 0.77 | 0.81 | 0.88 | 0.86 |
| 0.70 | 0.80 | 0.84 | 0.85 | 0.83 |
| 0.75 | 0.76 | 0.81 | 0.80 | 0.78 |

| Pair | Mean ELF where the density is least |
| --- | --- |
| V–O | 0.32 |
| Cu–O | 0.14 |
| Be–O | 0.64 |
| Cu–I | 0.37 |

Only the outer shell of Be counts in this ELF, which raises it beside that element even where a bond is ionic. A high value there doesn't show covalent bonding.

Its maxima above 0.6 that lie over 0.45 Å from every nucleus mark bonding pairs, lone pairs, or the closed outer shell of an anion or a cation. One this close to a heavy atom can lie inside its core. In a void with almost no density the function is unreliable. Those over 0.5 Å beyond the nearest atom's covalent radius aren't listed. This is the highest beside each site.

| Nearest site | ELF | Fractional position | Distance (Å) | Next nearest | Its distance (Å) |
| --- | --- | --- | --- | --- | --- |
| I | 0.93 | 0.396 0.938 0.036 | 0.97 | O6 | 2.67 |
| O3 | 0.88 | 0.729 0.979 0.482 | 0.64 | Be1 | 0.97 |
| O4 | 0.88 | 0.333 0.833 0.500 | 0.67 | Be1 | 1.00 |
| O6 | 0.88 | 0.438 0.583 0.196 | 0.69 | Be2 | 0.94 |
| O2 | 0.88 | 0.125 0.167 0.071 | 0.72 | Be1 | 0.90 |
| O1 | 0.88 | 0.583 0.562 0.304 | 0.68 | Be2 | 0.97 |
| O5 | 0.88 | 0.875 0.833 0.911 | 0.72 | Be1 | 0.92 |
| V1 | 0.83 | 0.333 0.292 0.500 | 0.53 | O3 | 1.55 |
| V2 | 0.83 | 0.042 0.042 0.268 | 0.52 | O2 | 1.50 |

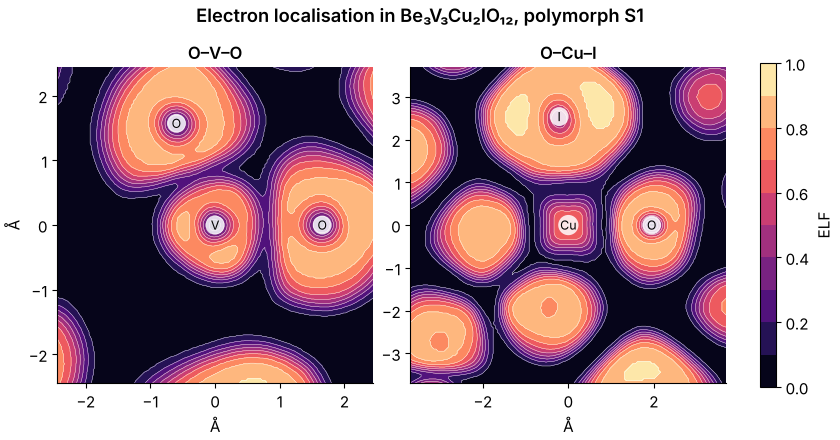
The electron localisation function of the valence electrons in planes through O–V–O and O–Cu–I. Atoms within 0.35 Å of a plane are labelled, and values inside their cores mean nothing. Any specks or ragged edges where the density is low are numerical noise.

VASP averages an electron's electrostatic energy in the smooth density over a small sphere round each nucleus. Between atoms of one element, a lower energy tends to bind the core electrons more tightly. It isn't a core level, which also feels exchange and correlation, and the true shape of the atom's own shells inside its sphere. So calculated core levels can split by more or less. These are VASP's values in eV, with the atoms in order of atomic number.

```
 average (electrostatic) potential at core
       1 -35.8322       2 -35.8322       3 -36.1122       4 -35.8322       5 -35.8322
       6 -36.1122       7-121.3792       8-121.3790       9-120.9848      10-120.9848
      11-121.3422      12-121.3420      13-121.4688      14-121.4687      15-121.0979
      16-121.0980      17-121.4321      18-121.4320      19-121.3791      20-121.3792
      21-120.9849      22-120.9848      23-121.3422      24-121.3421      25-121.4688
      26-121.4687      27-121.0978      28-121.0979      29-121.4321      30-121.4321
      31-105.2634      32-105.2634      33-104.9675      34-105.2633      35-105.2634
      36-104.9675      37-100.0564      38-100.0564      39-100.0564      40-100.0565
      41 -97.1907      42 -97.1907
```

| Site | Energy at the core (eV) | Below the element's mean (eV) | Madelung potential of the Bader charges (V) | Of the nominal charges (V) |
| --- | --- | --- | --- | --- |
| Be1 | -35.832 | -0.09 | -23.09 | -32.66 |
| Be2 | -36.112 | +0.19 | -22.41 | -28.66 |
| V1 | -105.263 | +0.10 | -25.49 | -51.31 |
| V2 | -104.968 | -0.20 | -25.96 | -53.48 |
| Cu | -100.056 | 0.00 | -12.07 | -21.93 |
| I | -97.191 | 0.00 | +1.07 | +5.58 |
| O1 | -121.379 | +0.09 | +17.52 | +30.31 |
| O2 | -120.985 | -0.30 | +15.30 | +26.64 |
| O3 | -121.342 | +0.06 | +16.41 | +29.34 |
| O4 | -121.469 | +0.18 | +16.79 | +29.05 |
| O5 | -121.098 | -0.19 | +17.08 | +27.86 |
| O6 | -121.432 | +0.15 | +17.43 | +29.89 |

The Madelung potentials are Ewald sums over point charges at the other nuclei. A higher one binds electrons more tightly, but it leaves out the atom's own charge and the shapes of its neighbours, so it need not follow small shifts. Their energy, E = ½ Σ qV, is -13.26 eV per atom with the Bader charges and -41.77 with the nominal ones.

## Elastic constants of Be3V3Cu2IO12, polymorph S1

The elastic tensor says how hard the crystal is to deform in each way, and so whether it is mechanically stable, how stiff a polycrystal or a film of it would be, and how fast sound travels in it. It is found here by straining the cell a little, relaxing the atoms and reading the stress.

### The set-up

The calculations are in VASP, with the projector augmented-wave method, plane waves up to 600 eV and r²SCAN+rVV10 with a Hubbard U of 3.4 eV on Cu's d shell (fitted to HSE06's moment). The cell has 42 atoms, and its k-mesh is 3×3×2, centred on Γ. There is no spin–orbit coupling. Every distorted cell keeps that mesh and the same Fourier grids, of which the finer is 160×160×192, so that the errors of the grids cancel between cells. VASP calculates one fixed geometry at a time, which is called a point, and a quasi-Newton optimiser outside it moves the atoms between points, with a first guess at the curvatures that it corrects as it goes. The U comes from a separate calculation on this compound, and is held fixed as the cell is strained. No error bar here covers its uncertainty. The spins are in the lowest collinear order that was found for this structure. The cell's moment is 0.00 μB, and the moments within the atoms' spheres are 0.69, 0.69, -0.69, -0.69 μB on Cu.

The U and these settings move the minimum a little, so the cell was relaxed again, from where an earlier relaxation had ended, and then the atoms alone. The points' volumes were 566.11, 577.50, 572.04, 572.32, 570.57, 571.04, 571.04, 571.04, 571.04, 571.04, 571.04, 571.04, 571.04, 571.04, 571.04, 571.04, 571.04, 571.04 and 571.04 Å³. The second is a deliberate change, which tests the stress against the energy. A soft crystal's stress depends strongly on where its atoms sit, so the limit on forces is 3 meV/Å, or 6 after eight points. A relaxation that never meets its limits ends by calculating its best geometry again. VASP's input for the last of these points was:

```
ENCUT = 600
PREC = Normal
LASPH = True
GGA_COMPAT = False
LMAXMIX = 6
LREAL = False
ISIF = 2
ALGO = Normal
EDIFF = 2.1e-06
NELM = 100
NELMIN = 14
NBANDS = 200
ISMEAR = 0
SIGMA = 0.03
NGXF = 160
NGYF = 160
NGZF = 192
NGX = 50
NGY = 50
NGZ = 60
AMIX = 0.2
AMIX_MAG = 0.6
BMIX_MAG = 0.3
AMIN = 0.03
ISPIN = 2
MAGMOM = 0.0 0.0 0.0 0.0 0.0 0.0 0.0 0.0 0.0 0.0 0.0 0.0 0.0 0.0 0.0 0.0 0.0 0.0 0.0 0.0 0.0 0.0 0.0 0.0 0.0 0.0 0.0 0.0 0.0 0.0 0.0 0.0 0.0 0.0 0.0 0.0 0.548 0.548 -0.548 -0.548 0.0 0.0
LDAU = True
LDAUTYPE = 2
LDAUL = -1 -1 -1 2 -1
LDAUU = 0.0 0.0 0.0 3.4 0.0
LDAUJ = 0 0 0 0 0
METAGGA = R2SCAN
LUSE_VDW = True
IVDW_NL = 2
BPARAM = 11.95
CPARAM = 0.0093
```

At the first point the electrons settled in these cycles, whose columns are the step, the energy in eV, its change, the change of the band energy, the number of evaluations, and the residuals of the orbitals and of the density:

```
DAV:   1     0.101395211593E+05    0.10140E+05   -0.14680E+05  5336   0.261E+03
DAV:   2     0.237243146843E+04   -0.77671E+04   -0.73463E+04  5992   0.124E+03
DAV:   3     0.145177379107E+03   -0.22273E+04   -0.20788E+04  8808   0.858E+02
DAV:   4    -0.477014023984E+03   -0.62219E+03   -0.56112E+03  9520   0.582E+02
DAV:   5    -0.624548816268E+03   -0.14753E+03   -0.14204E+03  9600   0.358E+02
DAV:   6    -0.648312405541E+03   -0.23764E+02   -0.23486E+02  9552   0.151E+02    0.674E+01
DAV:   7    -0.447955572863E+03    0.20036E+03   -0.12511E+02  8640   0.169E+02    0.381E+01
DAV:   8    -0.450356075638E+03   -0.24005E+01   -0.19606E+02  9232   0.131E+02    0.478E+01
DAV:   9    -0.438672733346E+03    0.11683E+02   -0.43502E+01  9200   0.937E+01    0.323E+01
DAV:  10    -0.438245917113E+03    0.42682E+00   -0.49852E+00  9504   0.177E+01    0.312E+01
DAV:  11    -0.437820763388E+03    0.42515E+00   -0.10298E+00  9328   0.900E+00    0.268E+01
DAV:  12    -0.441579410318E+03   -0.37586E+01   -0.33173E+01  9120   0.568E+01    0.308E+01
DAV:  13    -0.436809610058E+03    0.47698E+01   -0.12948E+01  9328   0.305E+01    0.141E+01
DAV:  14    -0.436759667278E+03    0.49943E-01   -0.18991E+00  9520   0.128E+01    0.103E+01
DAV:  15    -0.436793098817E+03   -0.33432E-01   -0.21137E-01  9320   0.466E+00    0.926E+00
DAV:  16    -0.436774328162E+03    0.18771E-01   -0.16155E-01  9160   0.355E+00    0.639E+00
DAV:  17    -0.436547508812E+03    0.22682E+00   -0.15950E+00  9248   0.934E+00    0.119E+00
DAV:  18    -0.436559395755E+03   -0.11887E-01   -0.15604E-01  9248   0.487E+00    0.107E+00
DAV:  19    -0.436561446044E+03   -0.20503E-02   -0.13465E-02  9592   0.152E+00    0.969E-01
DAV:  20    -0.436555977822E+03    0.54682E-02   -0.41794E-03  9288   0.104E+00    0.616E-01
DAV:  21    -0.436554456698E+03    0.15211E-02   -0.64589E-03  9200   0.557E-01    0.300E-01
DAV:  22    -0.436553627294E+03    0.82940E-03   -0.26648E-03  9008   0.602E-01    0.124E-01
DAV:  23    -0.436553696787E+03   -0.69494E-04   -0.80433E-04  9600   0.227E-01    0.603E-02
DAV:  24    -0.436553732443E+03   -0.35656E-04   -0.11007E-04  7888   0.119E-01    0.729E-02
DAV:  25    -0.436553717255E+03    0.15188E-04   -0.65273E-05  8256   0.127E-01    0.259E-02
DAV:  26    -0.436553743084E+03   -0.25829E-04   -0.88901E-05  8360   0.110E-01    0.218E-02
DAV:  27    -0.436553745016E+03   -0.19318E-05   -0.14068E-05  5936   0.650E-02
```

For each point the next listing has VASP's last cycle, its energy in eV and its stress, and then the largest force. The stress is in kbar, in the order xx, yy, zz, xy, yz, zx, and is positive in compression. Below, stresses are multiplied by −0.1, to be in GPa and positive in tension, and are put in the order xx, yy, zz, yz, xz, xy.

```
point 1
DAV:  27    -0.436553745016E+03   -0.19318E-05   -0.14068E-05  5936   0.650E-02
   1 F= -.43655375E+03 E0= -.43655375E+03  d E =-.170590E-31  mag=    -0.0000
  in kB      -4.44613    -4.44613    -6.64120     0.00219     0.00000     0.00000
  largest force 171.0 meV/Å
point 2
DAV:  18    -0.436542197981E+03   -0.21530E-06   -0.22325E-06  3160   0.258E-02
   1 F= -.43654220E+03 E0= -.43654220E+03  d E =-.592721E-16  mag=    -0.0000
  in kB     -16.01996   -16.01996   -17.51271     0.00097     0.00000     0.00000
  largest force 193.0 meV/Å
point 3
DAV:  17    -0.436558636771E+03    0.13566E-06   -0.14542E-06  3440   0.231E-02
   1 F= -.43655864E+03 E0= -.43655864E+03  d E =-.206036E-24  mag=     0.0000
  in kB     -11.38324   -11.38324    -9.87861     0.00072     0.00000     0.00000
  largest force 148.6 meV/Å
point 4
DAV:  20    -0.436572328384E+03    0.78430E-06   -0.93890E-07  3008   0.208E-02
   1 F= -.43657233E+03 E0= -.43657233E+03  d E =-.282621E-89  mag=    -0.0000
  in kB      -7.79670    -7.79670    -8.05898     0.00100     0.00000     0.00000
  largest force 68.3 meV/Å
point 5
DAV:  12    -0.436577494945E+03   -0.60908E-06   -0.66601E-06  4112   0.342E-02
   1 F= -.43657749E+03 E0= -.43657749E+03  d E =-.332080-102  mag=    -0.0000
  in kB      -7.57037    -7.57037    -8.06612     0.00130     0.00000     0.00000
  largest force 32.7 meV/Å
point 6
DAV:   9    -0.436577586519E+03   -0.49433E-07   -0.75090E-06  4824   0.580E-02
   1 F= -.43657759E+03 E0= -.43657759E+03  d E =-.206872-102  mag=     0.0000
  in kB      -7.56908    -7.56908    -7.55454     0.00121     0.00000     0.00000
  largest force 10.8 meV/Å
point 7
DAV:   5    -0.436577594348E+03   -0.56956E-07   -0.11752E-06  2760   0.142E-02
   1 F= -.43657759E+03 E0= -.43657759E+03  d E =-.376243-102  mag=     0.0000
  in kB      -7.64975    -7.64975    -7.60949     0.00121     0.00000     0.00000
  largest force 9.0 meV/Å
point 8
DAV:  11    -0.436577615345E+03   -0.64913E-06   -0.19302E-06  2752   0.230E-02
   1 F= -.43657762E+03 E0= -.43657762E+03  d E =-.311201-102  mag=    -0.0000
  in kB      -8.37866    -8.37866    -8.17864     0.00120     0.00000     0.00000
  largest force 16.9 meV/Å
point 9
DAV:   8    -0.436577607923E+03   -0.13459E-05   -0.23492E-06  3424   0.305E-02
   1 F= -.43657761E+03 E0= -.43657761E+03  d E =-.429813-101  mag=     0.0000
  in kB      -8.15719    -8.15719    -8.04876     0.00121     0.00000     0.00000
  largest force 5.0 meV/Å
point 10
DAV:  15    -0.436577253763E+03   -0.13735E-05   -0.12318E-06  2688   0.201E-02
   1 F= -.43657725E+03 E0= -.43657725E+03  d E =-.106515E-97  mag=     0.0000
  in kB      -7.91250    -7.91250    -7.79577     0.00126     0.00000     0.00000
  largest force 7.7 meV/Å
point 11
DAV:  14    -0.436577583073E+03    0.11811E-05   -0.13996E-06  2736   0.185E-02
   1 F= -.43657758E+03 E0= -.43657758E+03  d E =-.249222-100  mag=    -0.0000
  in kB      -7.83950    -7.83950    -7.67598     0.00123     0.00000     0.00000
  largest force 9.0 meV/Å
point 12
DAV:  14    -0.436577613008E+03    0.10163E-06   -0.11642E-06  2688   0.173E-02
   1 F= -.43657761E+03 E0= -.43657761E+03  d E =-.527924-101  mag=     0.0000
  in kB      -7.93039    -7.93039    -7.78822     0.00122     0.00000     0.00000
  largest force 6.8 meV/Å
point 13
DAV:  14    -0.436577574685E+03    0.15794E-06   -0.67963E-07  2640   0.114E-02
   1 F= -.43657757E+03 E0= -.43657757E+03  d E =-.320686-100  mag=    -0.0000
  in kB      -8.03146    -8.03146    -7.88492     0.00120     0.00000     0.00000
  largest force 9.5 meV/Å
point 14
DAV:  14    -0.436577619834E+03    0.92456E-07   -0.43103E-07  2520   0.102E-02
   1 F= -.43657762E+03 E0= -.43657762E+03  d E =-.191117-100  mag=    -0.0000
  in kB      -7.97041    -7.97041    -7.84201     0.00121     0.00000     0.00000
  largest force 7.0 meV/Å
point 15
DAV:  14    -0.436577620246E+03    0.47639E-06   -0.44129E-07  2640   0.103E-02
   1 F= -.43657762E+03 E0= -.43657762E+03  d E =-.123186-100  mag=     0.0000
  in kB      -7.97146    -7.97146    -7.79309     0.00120     0.00000     0.00000
  largest force 8.0 meV/Å
point 16
DAV:  14    -0.436577619291E+03   -0.24389E-07   -0.32606E-07  2592   0.898E-03
   1 F= -.43657762E+03 E0= -.43657762E+03  d E =-.122898-100  mag=    -0.0000
  in kB      -7.99192    -7.99192    -7.83494     0.00120     0.00000     0.00000
  largest force 6.8 meV/Å
point 17
DAV:  14    -0.436577626676E+03   -0.34524E-07   -0.39909E-07  2496   0.101E-02
   1 F= -.43657763E+03 E0= -.43657763E+03  d E =-.137498-100  mag=     0.0000
  in kB      -8.19930    -8.19930    -8.05976     0.00120     0.00000     0.00000
  largest force 4.2 meV/Å
point 18
DAV:  14    -0.436577626682E+03   -0.18539E-07   -0.81414E-08  2472   0.445E-03
   1 F= -.43657763E+03 E0= -.43657763E+03  d E =-.137584-100  mag=     0.0000
  in kB      -8.02278    -8.02278    -7.86800     0.00120     0.00000     0.00000
  largest force 3.5 meV/Å
point 19
DAV:  14    -0.436577626718E+03    0.29948E-07   -0.25738E-08  2448   0.194E-03
   1 F= -.43657763E+03 E0= -.43657763E+03  d E =-.137851-100  mag=     0.0000
  in kB      -8.10295    -8.10295    -7.94817     0.00120     0.00000     0.00000
  largest force 2.5 meV/Å
```

The last point's cell, and its atoms' positions in Å and forces in eV/Å, follow. The atoms are in the order 6 Be, 24 O, 6 V, 4 Cu and 2 I.

```
  volume of cell :      571.04
      direct lattice vectors                 reciprocal lattice vectors
     7.864952703  0.000000000  0.000000000     0.127146346  0.000000000  0.000000000
     0.000000000  7.864952703  0.000000000     0.000000000  0.127146346  0.000000000
     0.000000000  0.000000000  9.231613880     0.000000000  0.000000000  0.108323421

 POSITION                                       TOTAL-FORCE (eV/Angst)
 -----------------------------------------------------------------------------------
      6.06409      0.74213      4.53892         0.000005     -0.000007      0.000176
      1.80086      7.12282      4.53892        -0.000005      0.000007      0.000176
      3.93248      3.93248      6.89359         0.000000     -0.000000      0.000102
      0.74213      1.80086      9.15473        -0.000007     -0.000005      0.000176
      7.12282      6.06409      9.15473         0.000007      0.000005      0.000176
      3.93248      3.93248      2.27778         0.000000      0.000000      0.000102
      2.80048      3.26499      3.26039         0.000232     -0.000267     -0.000191
      5.06447      4.59997      3.26039        -0.000232      0.000267     -0.000191
      0.97389      0.93931      1.26377        -0.000384      0.000130     -0.000251
      6.89107      6.92564      1.26377         0.000384     -0.000130     -0.000251
      2.25405      0.78657      4.50088         0.001442     -0.000670      0.000355
      5.61090      7.07838      4.50088        -0.001442      0.000670      0.000355
      4.80305      1.79806      4.48063         0.000668      0.001416      0.000725
      3.06191      6.06689      4.48063        -0.000668     -0.001416      0.000725
      1.14059      0.97982      7.79369         0.000108      0.000656      0.000043
      6.72436      6.88514      7.79369        -0.000108     -0.000656      0.000043
      2.90856      2.93448      6.13067        -0.000211      0.000222      0.000040
      4.95639      4.93048      6.13067         0.000211     -0.000222      0.000040
      4.59997      2.80048      7.87620         0.000267      0.000232     -0.000191
      3.26499      5.06447      7.87620        -0.000267     -0.000232     -0.000191
      0.93931      6.89107      5.87957         0.000130      0.000384     -0.000251
      6.92564      0.97389      5.87957        -0.000130     -0.000384     -0.000251
      7.07838      2.25405      9.11669         0.000670      0.001442      0.000355
      0.78657      5.61090      9.11669        -0.000670     -0.001442      0.000355
      1.79806      3.06191      9.09644         0.001416     -0.000668      0.000725
      6.06689      4.80305      9.09644        -0.001416      0.000668      0.000725
      6.88514      1.14059      3.17788        -0.000656      0.000108      0.000043
      0.97982      6.72436      3.17788         0.000656     -0.000108      0.000043
      2.93448      4.95639      1.51487         0.000222      0.000211      0.000040
      4.93048      2.90856      1.51487        -0.000222     -0.000211      0.000040
      2.16878      4.70452      9.19293         0.000819     -0.000527      0.000936
      5.69618      3.16043      9.19293        -0.000819      0.000527      0.000936
      0.00000      0.00000      2.23328         0.000000      0.000000      0.001345
      4.70452      5.69618      4.57712        -0.000527     -0.000819      0.000936
      3.16043      2.16878      4.57712         0.000527      0.000819      0.000936
      0.00000      0.00000      6.84909         0.000000      0.000000      0.001345
      2.96752      1.68973      7.73630        -0.000321     -0.001207     -0.002201
      4.89743      6.17522      7.73630         0.000321      0.001207     -0.002201
      6.17522      2.96752      3.12049         0.001207     -0.000321     -0.002201
      1.68973      4.89743      3.12049        -0.001207      0.000321     -0.002201
      3.93248      0.00000      0.17559         0.000000     -0.000000     -0.000711
      0.00000      3.93248      4.79139         0.000000     -0.000000     -0.000711
 -----------------------------------------------------------------------------------
    total drift:                                0.000000     -0.000000     -0.015228
```

This is the unstrained structure of polymorph S1. Reduced by its symmetry, with the conventional cell in Å and degrees and one atom of each site, it is:

```
P42; a 7.865, b 7.865, c 9.232, α 90.0, β 90.0, γ 90.0
Be 4d 0.771 0.094 0.492
Be 2b 0.500 0.500 0.747
V 4d 0.276 0.598 0.996
V 2a 0.000 0.000 0.242
Cu 4d 0.377 0.215 0.838
I 2c 0.500 0.000 0.019
O 4d 0.356 0.415 0.353
O 4d 0.124 0.119 0.137
O 4d 0.287 0.100 0.488
O 4d 0.611 0.229 0.485
O 4d 0.145 0.125 0.844
O 4d 0.370 0.373 0.664
Be has 4 O at 1.59–1.65 Å; V has 4 O at 1.65–1.78 Å; Cu has 4 I/O at 1.96–2.56 Å.
```

Tensors and directions refer to the frame that has x along a, y along b and z along c. In it the conventional cell's vectors, in Å, are:

```
a = 7.8650 0.0000 0.0000
b = 0.0000 7.8650 0.0000
c = 0.0000 0.0000 9.2316
```

### The strained cells

Hooke's law in Voigt's notation is σ = C ε, where the indices 1 to 6 stand for xx, yy, zz, yz, xz and xy, and a shear is the engineering strain, twice the tensor's entry. The symmetry of this cell leaves 7 independent constants. Each strain gives six stresses, and 2 strains fix them all. Each is taken with both signs, and half the difference of the two stresses is used, which cancels the stress at rest and the term of second order. In each run the first point has the atoms carried along by the strain, and the later ones relax them at a fixed cell. The last geometry is calculated again, from its own orbitals, since the stress settles later than the energy. The forces' change between such repeats is their noise, and can take them a little over the limit.

Strain 1 is ε₁ = 1%.

```
point 1
DAV:  31    -0.436532481812E+03    0.70053E-07   -0.23447E-06  5752   0.241E-02
   1 F= -.43653248E+03 E0= -.43653248E+03  d E =-.566141E-21  mag=     0.0000
  in kB     -33.15766   -18.58252   -16.85993     2.01039     0.00000     0.00000
  largest force 438.6 meV/Å
point 2
DAV:  12    -0.436555998278E+03    0.17912E-05   -0.41162E-06  6856   0.512E-02
   1 F= -.43655600E+03 E0= -.43655600E+03  d E =-.894508E-15  mag=    -0.0000
  in kB     -19.93537   -12.70569   -12.14571     0.72187     0.00000     0.00000
  largest force 42.9 meV/Å
point 3
DAV:  18    -0.436555801820E+03   -0.15116E-05   -0.28306E-06  5040   0.194E-02
   1 F= -.43655580E+03 E0= -.43655580E+03  d E =-.434628-105  mag=    -0.0000
  in kB     -19.27733   -11.63412   -11.62725     0.60629     0.00000     0.00000
  largest force 57.4 meV/Å
point 4
DAV:  17    -0.436557026687E+03   -0.92922E-06   -0.15943E-06  4768   0.264E-02
   1 F= -.43655703E+03 E0= -.43655703E+03  d E =-.133717E-96  mag=    -0.0000
  in kB     -19.53817   -12.10680   -11.89505     0.73376     0.00000     0.00000
  largest force 9.0 meV/Å
point 5
DAV:  14    -0.436557003203E+03   -0.24037E-06   -0.24744E-06  5328   0.213E-02
   1 F= -.43655700E+03 E0= -.43655700E+03  d E =-.224287E-91  mag=    -0.0000
  in kB     -19.03993   -11.46442   -11.24914     0.74853     0.00000     0.00000
  largest force 15.8 meV/Å
point 6
DAV:  14    -0.436557130235E+03   -0.52113E-06   -0.99639E-07  4600   0.170E-02
   1 F= -.43655713E+03 E0= -.43655713E+03  d E =-.285852E-89  mag=    -0.0000
  in kB     -19.58743   -12.11605   -11.86183     0.71862     0.00000     0.00000
  largest force 6.4 meV/Å
point 7
DAV:  14    -0.436557147064E+03   -0.18812E-06   -0.51324E-07  4432   0.111E-02
   1 F= -.43655715E+03 E0= -.43655715E+03  d E =-.442176E-89  mag=    -0.0000
  in kB     -19.40542   -11.94361   -11.71887     0.71821     0.00000     0.00000
  largest force 19.3 meV/Å
point 8
DAV:  14    -0.436557140833E+03    0.12846E-06   -0.60729E-07  4384   0.122E-02
   1 F= -.43655714E+03 E0= -.43655714E+03  d E =-.424755E-89  mag=    -0.0000
  in kB     -19.58618   -12.11790   -11.85576     0.70965     0.00000     0.00000
  largest force 20.8 meV/Å
point 9
DAV:  14    -0.436557145720E+03   -0.33397E-08   -0.39579E-07  4312   0.112E-02
   1 F= -.43655715E+03 E0= -.43655715E+03  d E =-.595748E-89  mag=    -0.0000
  in kB     -19.46305   -12.04547   -11.77669     0.71402     0.00000     0.00000
  largest force 15.3 meV/Å
point 10
DAV:  14    -0.436557145151E+03    0.33402E-06   -0.41224E-07  4384   0.864E-03
   1 F= -.43655715E+03 E0= -.43655715E+03  d E =-.534200E-89  mag=    -0.0000
  in kB     -19.48497   -12.05130   -11.79799     0.71793     0.00000     0.00000
  largest force 9.1 meV/Å
point 11
DAV:  14    -0.436557147690E+03   -0.31412E-06   -0.39126E-07  4288   0.104E-02
   1 F= -.43655715E+03 E0= -.43655715E+03  d E =-.620199E-89  mag=    -0.0000
  in kB     -19.62575   -12.15803   -11.89130     0.71704     0.00000     0.00000
  largest force 5.5 meV/Å
point 12
DAV:  14    -0.436557147899E+03   -0.58426E-08   -0.60341E-08  4288   0.327E-03
   1 F= -.43655715E+03 E0= -.43655715E+03  d E =-.626894E-89  mag=    -0.0000
  in kB     -19.50876   -12.04265   -11.77691     0.71626     0.00000     0.00000
  largest force 3.2 meV/Å
point 13
DAV:  14    -0.436557147963E+03    0.75524E-08   -0.16769E-08  4240   0.197E-03
   1 F= -.43655715E+03 E0= -.43655715E+03  d E =-.635556E-89  mag=    -0.0000
  in kB     -19.56180   -12.09688   -11.83266     0.71615     0.00000     0.00000
  largest force 2.5 meV/Å
```

The last point's cell, positions and forces are:

```
  volume of cell :      576.75
      direct lattice vectors                 reciprocal lattice vectors
     7.943602200 -0.000000000  0.000000000     0.125887472  0.000000000 -0.000000000
    -0.000000000  7.864952700  0.000000000     0.000000000  0.127146346 -0.000000000
     0.000000000  0.000000000  9.231613900    -0.000000000 -0.000000000  0.108323421

 POSITION                                       TOTAL-FORCE (eV/Angst)
 -----------------------------------------------------------------------------------
      6.11702      0.73794      4.53934         0.000026     -0.000043     -0.000056
      1.82658      7.12702      4.53934        -0.000026      0.000043     -0.000056
      3.97180      3.93248      6.90131        -0.000000     -0.000000     -0.000071
      0.73289      1.80928      9.14647        -0.000047      0.000006     -0.000166
      7.21072      6.05567      9.14647         0.000047     -0.000006     -0.000166
      3.97180      3.93248      2.27910         0.000000     -0.000000     -0.000026
      2.84177      3.26476      3.26882         0.000603      0.000061      0.000472
      5.10183      4.60019      3.26882        -0.000603     -0.000061      0.000472
      0.95952      0.95217      1.26222         0.000111     -0.000644     -0.000246
      6.98409      6.91278      1.26222        -0.000111      0.000644     -0.000246
      2.31068      0.78292      4.50824         0.000455      0.000312     -0.000138
      5.63292      7.08204      4.50824        -0.000455     -0.000312     -0.000138
      4.85988      1.80672      4.48508         0.000287      0.000018     -0.000171
      3.08372      6.05823      4.48508        -0.000287     -0.000018     -0.000171
      1.14164      0.98599      7.78980         0.000053      0.000016     -0.000450
      6.80196      6.87896      7.78980        -0.000053     -0.000016     -0.000450
      2.94823      2.93501      6.13444         0.000423      0.000132      0.000256
      4.99538      4.92994      6.13444        -0.000423     -0.000132      0.000256
      4.63742      2.80148      7.88838        -0.000193      0.000131      0.000386
      3.30618      5.06348      7.88838         0.000193     -0.000131      0.000386
      0.94880      6.90227      5.87412        -0.000041      0.000117     -0.000377
      6.99480      0.96268      5.87412         0.000041     -0.000117     -0.000377
      7.14095      2.26033      9.10798        -0.000042     -0.000468     -0.000501
      0.80265      5.60462      9.10798         0.000042      0.000468     -0.000501
      1.80836      3.06170      9.08793        -0.000573     -0.000109     -0.000681
      6.13525      4.80325      9.08793         0.000573      0.000109     -0.000681
      6.94043      1.12805      3.17512         0.000098      0.000032     -0.000445
      1.00317      6.73690      3.17512        -0.000098     -0.000032     -0.000445
      2.95933      4.94668      1.51303        -0.000051     -0.000603     -0.000125
      4.98427      2.91827      1.51303         0.000051      0.000603     -0.000125
      2.19027      4.70296      9.18998        -0.000988     -0.000240      0.000155
      5.75333      3.16200      9.18998         0.000988      0.000240      0.000155
      0.00000      0.00000      2.23393        -0.000000     -0.000000     -0.000228
      4.73143      5.69648      4.58247        -0.002191      0.000569      0.001136
      3.21218      2.16847      4.58247         0.002191     -0.000569      0.001136
      0.00000      0.00000      6.84617         0.000000     -0.000000      0.001067
      2.98346      1.69793      7.74841         0.000485     -0.001267      0.000840
      4.96014      6.16702      7.74841        -0.000485      0.001267      0.000840
      6.22187      2.96235      3.12316        -0.001575      0.001571     -0.000221
      1.72173      4.90261      3.12316         0.001575     -0.001571     -0.000221
      3.97180      0.00000      0.17180         0.000000     -0.000000     -0.000058
      0.00000      3.93248      4.76279        -0.000000     -0.000000     -0.000017
 -----------------------------------------------------------------------------------
    total drift:                                0.000000      0.000000      0.016763
```

Strain 1 reversed is ε₁ = −1%.

```
point 1
DAV:  30    -0.436531972825E+03   -0.20081E-05   -0.10138E-05  8504   0.303E-02
   1 F= -.43653197E+03 E0= -.43653197E+03  d E =-.253249E-13  mag=    -0.0000
  in kB      17.82465     2.61977     1.02469    -2.17489     0.00000     0.00000
  largest force 484.1 meV/Å
point 2
DAV:  14    -0.436554909340E+03   -0.36761E-06   -0.12013E-05  8400   0.371E-02
   1 F= -.43655491E+03 E0= -.43655491E+03  d E =-.136834E-18  mag=    -0.0000
  in kB       2.77558    -4.58055    -5.18658    -1.09815     0.00000     0.00000
  largest force 63.2 meV/Å
point 3
DAV:  19    -0.436554327427E+03   -0.11636E-06   -0.31115E-06  5040   0.232E-02
   1 F= -.43655433E+03 E0= -.43655433E+03  d E =-.146548E-12  mag=    -0.0000
  in kB       2.32850    -4.86554    -4.53828    -0.29048     0.00000     0.00000
  largest force 95.8 meV/Å
point 4
DAV:  13    -0.436557302890E+03    0.58547E-06   -0.18428E-05 11144   0.598E-02
   1 F= -.43655730E+03 E0= -.43655730E+03  d E =-.258021E-13  mag=    -0.0000
  in kB       5.29303    -1.72093    -2.02321    -0.80675     0.00000     0.00000
  largest force 20.0 meV/Å
point 5
DAV:  15    -0.436557126385E+03   -0.13810E-05   -0.24773E-06  5272   0.192E-02
   1 F= -.43655713E+03 E0= -.43655713E+03  d E =-.435554E-11  mag=    -0.0000
  in kB       3.92897    -3.42535    -3.54706    -0.67490     0.00000     0.00000
  largest force 27.4 meV/Å
point 6
DAV:  16    -0.436557510790E+03   -0.79277E-06   -0.12860E-06  4544   0.164E-02
   1 F= -.43655751E+03 E0= -.43655751E+03  d E =-.105025E-11  mag=    -0.0000
  in kB       3.81088    -3.45190    -3.80313    -0.72610     0.00000     0.00000
  largest force 9.1 meV/Å
point 7
DAV:  14    -0.436557491132E+03    0.19613E-05   -0.12927E-06  4528   0.224E-02
   1 F= -.43655749E+03 E0= -.43655749E+03  d E =-.545875E-11  mag=    -0.0000
  in kB       4.00187    -3.31526    -3.63881    -0.73613     0.00000     0.00000
  largest force 14.0 meV/Å
point 8
DAV:  14    -0.436557559133E+03    0.23632E-06   -0.72637E-07  4480   0.143E-02
   1 F= -.43655756E+03 E0= -.43655756E+03  d E =-.333965E-11  mag=    -0.0000
  in kB       3.65620    -3.61599    -3.92080    -0.74088     0.00000     0.00000
  largest force 3.9 meV/Å
point 9
DAV:  14    -0.436557552736E+03    0.67201E-07   -0.70667E-07  4480   0.139E-02
   1 F= -.43655755E+03 E0= -.43655755E+03  d E =-.209891E-11  mag=    -0.0000
  in kB       3.60468    -3.62549    -3.87339    -0.73871     0.00000     0.00000
  largest force 12.1 meV/Å
point 10
DAV:  14    -0.436557560200E+03   -0.16877E-06   -0.62402E-07  4432   0.186E-02
   1 F= -.43655756E+03 E0= -.43655756E+03  d E =-.341018E-11  mag=    -0.0000
  in kB       3.70529    -3.58786    -3.84433    -0.74860     0.00000     0.00000
  largest force 3.4 meV/Å
point 11
DAV:  14    -0.436557560867E+03   -0.11205E-08   -0.44661E-08  4240   0.344E-03
   1 F= -.43655756E+03 E0= -.43655756E+03  d E =-.347173E-11  mag=    -0.0000
  in kB       3.67934    -3.61799    -3.87037    -0.74455     0.00000     0.00000
  largest force 2.4 meV/Å
```

The last point's cell, positions and forces are:

```
  volume of cell :      565.33
      direct lattice vectors                 reciprocal lattice vectors
     7.786303200 -0.000000000  0.000000000     0.128430652  0.000000000 -0.000000000
    -0.000000000  7.864952700  0.000000000     0.000000000  0.127146346 -0.000000000
     0.000000000  0.000000000  9.231613900    -0.000000000 -0.000000000  0.108323421

 POSITION                                       TOTAL-FORCE (eV/Angst)
 -----------------------------------------------------------------------------------
      6.01082      0.74636      4.53996        -0.000032      0.000102     -0.000061
      1.77548      7.11859      4.53996         0.000032     -0.000102     -0.000061
      3.89315      3.93248      6.88498        -0.000000     -0.000000      0.000064
      0.75366      1.79296      9.16356         0.000040      0.000080     -0.000110
      7.03265      6.07199      9.16356        -0.000040     -0.000080     -0.000110
      3.89315      3.93248      2.27423        -0.000000     -0.000000      0.000032
      2.76005      3.26446      3.25034         0.000186      0.000095     -0.000361
      5.02625      4.60049      3.25034        -0.000186     -0.000095     -0.000361
      0.98681      0.92702      1.26623         0.000062     -0.000186      0.000439
      6.79949      6.93793      1.26623        -0.000062      0.000186      0.000439
      2.20086      0.78864      4.49468        -0.000348      0.000466     -0.000498
      5.58544      7.07631      4.49468         0.000348     -0.000466     -0.000498
      4.74706      1.79159      4.47698        -0.000367     -0.000412     -0.000686
      3.03924      6.07337      4.47698         0.000367      0.000412     -0.000686
      1.13997      0.97398      7.79808        -0.000464     -0.000469     -0.000573
      6.64634      6.89097      7.79808         0.000464      0.000469     -0.000573
      2.86926      2.93346      6.12686         0.000451     -0.000099      0.000037
      4.91705      4.93149      6.12686        -0.000451      0.000099      0.000037
      4.56653      2.80062      7.86135         0.000231     -0.000103     -0.000143
      3.21978      5.06433      7.86135        -0.000231      0.000103     -0.000143
      0.93021      6.88032      5.88602        -0.000795      0.000812      0.000253
      6.85609      0.98463      5.88602         0.000795     -0.000812      0.000253
      7.01967      2.25530      9.12644        -0.000093      0.001592      0.000385
      0.76663      5.60966      9.12644         0.000093     -0.001592      0.000385
      1.79478      3.05876      9.10738         0.000616      0.000125      0.000300
      5.99152      4.80619      9.10738        -0.000616     -0.000125      0.000300
      6.82820      1.15166      3.18132         0.000064     -0.000310     -0.000025
      0.95810      6.71329      3.18132        -0.000064      0.000310     -0.000025
      2.91151      4.96768      1.51511         0.000278      0.000104      0.000601
      4.87480      2.89728      1.51511        -0.000278     -0.000104      0.000601
      2.14714      4.70423      9.19580         0.001100     -0.001573      0.000744
      5.63916      3.16072      9.19580        -0.001100      0.001573      0.000744
      0.00000      0.00000      2.23389        -0.000000     -0.000000      0.000691
      4.67742      5.69541      4.57147        -0.000821     -0.000327     -0.000483
      3.10888      2.16954      4.57147         0.000821      0.000327     -0.000483
      0.00000      0.00000      6.85313        -0.000000     -0.000000     -0.000433
      2.95579      1.68213      7.72338        -0.000223     -0.000303      0.000530
      4.83051      6.18282      7.72338         0.000223      0.000303      0.000530
      6.12311      2.97014      3.11820        -0.001380     -0.001960     -0.000339
      1.66319      4.89481      3.11820         0.001380      0.001960     -0.000339
      3.89315      0.00000      0.17809        -0.000000     -0.000000     -0.000034
      0.00000      3.93248      4.81443        -0.000000     -0.000000     -0.000342
 -----------------------------------------------------------------------------------
    total drift:                                0.000001     -0.000000     -0.025086
```

Strain 2 is ε₃ = 1%, ε₄ = 1.5%, ε₆ = 1.5%.

```
point 1
DAV:  30    -0.436465844836E+03   -0.19209E-06   -0.38451E-06  5904   0.255E-02
   1 F= -.43646584E+03 E0= -.43646584E+03  d E =-.403416E-16  mag=    -0.0000
  in kB     -13.45249   -19.61919   -29.10100   -14.79379   -12.14755     0.15526
  largest force 820.2 meV/Å
point 2
DAV:  15    -0.436522948102E+03   -0.17969E-05   -0.29250E-06  6424   0.628E-02
   1 F= -.43652295E+03 E0= -.43652295E+03  d E =-.307022E-14  mag=    -0.0000
  in kB     -10.28312   -12.29702   -17.65610    -6.73917    -3.71653    -0.00276
  largest force 96.7 meV/Å
point 3
DAV:  16    -0.436524027901E+03   -0.12025E-05   -0.86238E-06  7208   0.262E-02
   1 F= -.43652403E+03 E0= -.43652403E+03  d E =-.287731E-11  mag=    -0.0000
  in kB     -10.41153   -12.66909   -17.59513    -6.04974    -4.33981    -0.07717
  largest force 85.4 meV/Å
point 4
DAV:  13    -0.436527578509E+03   -0.18680E-05   -0.23059E-06  6344   0.571E-02
   1 F= -.43652758E+03 E0= -.43652758E+03  d E =-.155693E-95  mag=    -0.0000
  in kB     -11.08159   -13.12524   -18.53115    -6.70880    -4.51953    -0.19130
  largest force 20.9 meV/Å
point 5
DAV:  14    -0.436527758377E+03    0.78145E-06   -0.20543E-06  4752   0.153E-02
   1 F= -.43652776E+03 E0= -.43652776E+03  d E =-.221123E-93  mag=    -0.0000
  in kB     -10.80602   -13.09995   -18.39815    -6.73129    -4.57401    -0.20883
  largest force 20.8 meV/Å
point 6
DAV:  14    -0.436527815569E+03    0.26538E-06   -0.10970E-06  4480   0.203E-02
   1 F= -.43652782E+03 E0= -.43652782E+03  d E =-.177891E-93  mag=    -0.0000
  in kB     -10.88858   -13.06097   -18.40085    -6.70418    -4.56413    -0.09563
  largest force 15.2 meV/Å
point 7
DAV:  14    -0.436527721855E+03   -0.95417E-07   -0.93761E-07  4520   0.165E-02
   1 F= -.43652772E+03 E0= -.43652772E+03  d E =-.106706E-92  mag=    -0.0000
  in kB     -11.01443   -13.14884   -18.47170    -6.66710    -4.53147    -0.20850
  largest force 18.9 meV/Å
point 8
DAV:  14    -0.436527823657E+03    0.74318E-06   -0.15131E-06  4672   0.158E-02
   1 F= -.43652782E+03 E0= -.43652782E+03  d E =-.232076E-92  mag=    -0.0000
  in kB     -10.86546   -13.16246   -18.41252    -6.69426    -4.55267    -0.13245
  largest force 10.3 meV/Å
point 9
DAV:  14    -0.436527816684E+03   -0.93482E-07   -0.10212E-06  4480   0.140E-02
   1 F= -.43652782E+03 E0= -.43652782E+03  d E =-.804105E-93  mag=    -0.0000
  in kB     -10.90946   -13.04170   -18.39836    -6.68866    -4.57246    -0.14703
  largest force 11.5 meV/Å
point 10
DAV:  14    -0.436527788896E+03   -0.93969E-07   -0.92871E-07  4488   0.180E-02
   1 F= -.43652779E+03 E0= -.43652779E+03  d E =-.361679E-92  mag=    -0.0000
  in kB     -10.92794   -13.21593   -18.46671    -6.71341    -4.52384    -0.18079
  largest force 11.6 meV/Å
point 11
DAV:  14    -0.436527795260E+03    0.24281E-06   -0.12504E-06  4520   0.193E-02
   1 F= -.43652780E+03 E0= -.43652780E+03  d E =-.216095E-92  mag=    -0.0000
  in kB     -10.89549   -13.06838   -18.38381    -6.66971    -4.53393    -0.11569
  largest force 12.7 meV/Å
point 12
DAV:  14    -0.436527811212E+03    0.32964E-06   -0.96214E-07  4504   0.157E-02
   1 F= -.43652781E+03 E0= -.43652781E+03  d E =-.714293E-93  mag=    -0.0000
  in kB     -10.92148   -13.16249   -18.48678    -6.69064    -4.57007    -0.12537
  largest force 9.3 meV/Å
point 13
DAV:  14    -0.436527829486E+03   -0.23741E-06   -0.94548E-07  4456   0.146E-02
   1 F= -.43652783E+03 E0= -.43652783E+03  d E =-.332448E-92  mag=    -0.0000
  in kB     -10.92394   -13.09111   -18.40358    -6.70687    -4.54194    -0.16195
  largest force 12.9 meV/Å
point 14
DAV:  14    -0.436527836770E+03    0.37126E-06   -0.60312E-07  4440   0.120E-02
   1 F= -.43652784E+03 E0= -.43652784E+03  d E =-.174517E-92  mag=    -0.0000
  in kB     -10.89714   -13.12072   -18.41996    -6.68396    -4.54254    -0.12513
  largest force 20.0 meV/Å
point 15
DAV:  14    -0.436527836778E+03   -0.17550E-07   -0.73099E-07  4480   0.131E-02
   1 F= -.43652784E+03 E0= -.43652784E+03  d E =-.992495E-93  mag=    -0.0000
  in kB     -10.90653   -13.11035   -18.44876    -6.68752    -4.57525    -0.12224
  largest force 20.5 meV/Å
point 16
DAV:  14    -0.436527841264E+03   -0.59823E-07   -0.70044E-07  4456   0.129E-02
   1 F= -.43652784E+03 E0= -.43652784E+03  d E =-.262158E-92  mag=    -0.0000
  in kB     -10.92563   -13.12010   -18.41622    -6.70648    -4.53744    -0.16471
  largest force 15.2 meV/Å
point 17
DAV:  14    -0.436527843355E+03   -0.10252E-07   -0.64774E-07  4216   0.134E-02
   1 F= -.43652784E+03 E0= -.43652784E+03  d E =-.158367E-92  mag=    -0.0000
  in kB     -10.84395   -13.07076   -18.37837    -6.69068    -4.55784    -0.10645
  largest force 23.1 meV/Å
point 18
DAV:  14    -0.436527844992E+03    0.18561E-07   -0.52979E-07  4312   0.115E-02
   1 F= -.43652784E+03 E0= -.43652784E+03  d E =-.129443E-92  mag=    -0.0000
  in kB     -10.85955   -13.04785   -18.37081    -6.68861    -4.56559    -0.15922
  largest force 20.0 meV/Å
point 19
DAV:  29    -0.436527808993E+03    0.40930E-06   -0.10073E-05  7808   0.774E-02
   1 F= -.43652781E+03 E0= -.43652781E+03  d E =-.167189E-15  mag=    -0.0000
  in kB      -9.95312   -12.19691   -17.49001    -6.68634    -4.57233    -0.12154
  largest force 7.9 meV/Å
point 20
DAV:  14    -0.436527810787E+03    0.22672E-06   -0.34883E-07  4536   0.103E-02
   1 F= -.43652781E+03 E0= -.43652781E+03  d E =-.195697E-14  mag=    -0.0000
  in kB     -10.77526   -13.01966   -18.33461    -6.68810    -4.57193    -0.12082
  largest force 8.4 meV/Å
point 21
DAV:  14    -0.436527810974E+03    0.30705E-08   -0.51896E-08  4480   0.291E-03
   1 F= -.43652781E+03 E0= -.43652781E+03  d E =-.148583-104  mag=    -0.0000
  in kB     -10.85126   -13.09393   -18.41137    -6.68904    -4.57200    -0.12354
  largest force 7.4 meV/Å
```

The last point's cell, positions and forces are:

```
  volume of cell :      576.69
      direct lattice vectors                 reciprocal lattice vectors
     7.864952700  0.058987100 -0.000000000     0.127153499 -0.000953704  0.000007082
     0.058987100  7.864952700  0.058987100    -0.000953704  0.127160581 -0.000944262
     0.000000000  0.069237100  9.323930000     0.000006034 -0.000804471  0.107256886

 POSITION                                       TOTAL-FORCE (eV/Angst)
 -----------------------------------------------------------------------------------
      6.07574      0.79544      4.57044        -0.000005      0.000012      0.000313
      1.85976      7.18321      4.65989        -0.000335      0.000621      0.000326
      3.95936      4.02593      6.99965        -0.000172     -0.000196      0.000063
      0.75229      1.87216      9.23989         0.001510      0.000306     -0.000782
      7.15552      6.19362      9.29383        -0.000089      0.000158      0.000766
      3.95767      3.97799      2.33735        -0.000072      0.000496      0.000513
      2.82977      3.31754      3.33406        -0.000319      0.001524      0.001355
      5.08332      4.65424      3.33363         0.000330     -0.000466      0.000350
      0.97481      0.94543      1.26586         0.000862     -0.001887      0.001298
      6.96578      6.97530      1.33008         0.000351      0.002371      0.000873
      2.27458      0.84647      4.59547        -0.000429      0.000252      0.000763
      5.66466      7.13551      4.57938         0.000161     -0.000605      0.001096
      4.82094      1.85700      4.53974         0.000792     -0.001753     -0.000719
      3.11491      6.12257      4.56762        -0.000821      0.002518      0.001313
      1.13182      1.05763      7.86418        -0.001950     -0.001310     -0.000591
      6.77086      7.00519      7.91967         0.000379     -0.000140      0.000321
      2.95644      3.01462      6.21583         0.000710     -0.001541     -0.000462
      4.99205      5.01718      6.23710        -0.000170     -0.001447     -0.001486
      4.61007      2.90988      8.01307         0.000930     -0.000239      0.001578
      3.29398      5.15814      7.99264        -0.002120     -0.000492     -0.000815
      1.01598      6.93308      6.01573        -0.000083      0.000256      0.000096
      6.93914      1.04289      5.91105        -0.000270      0.000250      0.001944
      7.08969      2.38717      9.22606        -0.000828      0.000334      0.006681
      0.81856      5.67743      9.23091         0.000595      0.002264      0.004571
      1.82035      3.13335      9.19421        -0.003274      0.000725     -0.000691
      6.08814      4.93245      9.22989         0.000964      0.000464      0.001915
      6.88984      1.20497      3.20243         0.000626      0.001189      0.000454
      1.04006      6.78199      3.28761        -0.000832     -0.001090     -0.000530
      2.94859      4.97076      1.55059         0.000543     -0.001179     -0.002282
      4.96065      2.96519      1.56542         0.000973     -0.001264     -0.000029
      2.20124      4.77666      9.31077         0.002302      0.000110     -0.005158
      5.70770      3.28856      9.32391        -0.003240      0.000967     -0.006550
      7.92266      7.93829      2.29952         0.000229      0.001310     -0.001726
      4.75650      5.75297      4.66375        -0.000703      0.000488     -0.000303
      3.18283      2.23108      4.66207         0.000144     -0.001354      0.000705
      0.06777      7.91061      6.97686         0.001357     -0.000245     -0.000021
      2.96941      1.78789      7.82983        -0.001373     -0.001812     -0.000050
      4.94001      6.26888      7.84753        -0.001948      0.001932     -0.002111
      6.20000      3.03501      3.17258         0.002499     -0.001373     -0.001454
      1.73894      4.95604      3.20039         0.001735     -0.001477     -0.003561
      3.98948      7.88128      0.21964         0.000795      0.000330      0.001646
      7.89181      4.01844      4.84258         0.000249      0.000991      0.000382
 -----------------------------------------------------------------------------------
    total drift:                                0.007208      0.023164     -0.001033
```

Strain 2 reversed is ε₃ = −1%, ε₄ = −1.5%, ε₆ = −1.5%.

```
point 1
DAV:  31    -0.436462129781E+03   -0.58881E-06   -0.22124E-06  5656   0.209E-02
   1 F= -.43646213E+03 E0= -.43646213E+03  d E =-.149613E-32  mag=     0.0000
  in kB      -1.39461     4.96882    14.97091    15.38478    12.93200     0.16985
  largest force 904.4 meV/Å
point 2
DAV:  13    -0.436523400228E+03   -0.16360E-05   -0.64961E-06  8112   0.644E-02
   1 F= -.43652340E+03 E0= -.43652340E+03  d E =-.229021E-21  mag=    -0.0000
  in kB      -7.19115    -4.31946     1.39532     7.01357     3.67796     0.03004
  largest force 98.0 meV/Å
point 3
DAV:  13    -0.436525911677E+03   -0.12113E-05   -0.38846E-06  6800   0.577E-02
   1 F= -.43652591E+03 E0= -.43652591E+03  d E =-.451725E-19  mag=    -0.0000
  in kB      -4.40410    -3.29505     1.84503     6.26177     4.57231    -0.21967
  largest force 86.4 meV/Å
point 4
DAV:  16    -0.436528219175E+03   -0.49483E-06   -0.18199E-06  5296   0.208E-02
   1 F= -.43652822E+03 E0= -.43652822E+03  d E =-.302437E-13  mag=    -0.0000
  in kB      -4.80561    -2.17847     2.91629     6.72116     4.69662    -0.00972
  largest force 33.9 meV/Å
point 5
DAV:  14    -0.436528142685E+03   -0.82294E-06   -0.21074E-06  5656   0.227E-02
   1 F= -.43652814E+03 E0= -.43652814E+03  d E =-.184174-107  mag=    -0.0000
  in kB      -5.20046    -3.14800     2.61808     7.07061     4.31150    -0.04758
  largest force 41.1 meV/Å
point 6
DAV:  14    -0.436528936969E+03    0.12460E-05   -0.13352E-06  5024   0.188E-02
   1 F= -.43652894E+03 E0= -.43652894E+03  d E =-.457341-107  mag=    -0.0000
  in kB      -5.14329    -2.91417     2.42438     6.81291     4.53183    -0.16042
  largest force 10.0 meV/Å
point 7
DAV:  14    -0.436528922803E+03   -0.37011E-06   -0.14147E-06  4496   0.211E-02
   1 F= -.43652892E+03 E0= -.43652892E+03  d E =-.128077-107  mag=    -0.0000
  in kB      -5.08443    -2.92956     2.43230     6.74111     4.55959     0.01388
  largest force 16.3 meV/Å
point 8
DAV:  14    -0.436528972517E+03    0.69937E-07   -0.10827E-06  4480   0.210E-02
   1 F= -.43652897E+03 E0= -.43652897E+03  d E =-.173714-107  mag=    -0.0000
  in kB      -5.07533    -2.89119     2.49077     6.79257     4.50338    -0.10854
  largest force 11.6 meV/Å
point 9
DAV:  14    -0.436528912970E+03    0.52873E-06   -0.12117E-06  4480   0.229E-02
   1 F= -.43652891E+03 E0= -.43652891E+03  d E =-.534675-107  mag=    -0.0000
  in kB      -5.17221    -2.99781     2.42053     6.84437     4.54916    -0.10948
  largest force 20.8 meV/Å
point 10
DAV:  14    -0.436528943083E+03    0.62695E-06   -0.12969E-06  4480   0.206E-02
   1 F= -.43652894E+03 E0= -.43652894E+03  d E =-.378829-107  mag=    -0.0000
  in kB      -4.96985    -2.84560     2.56825     6.77477     4.54036    -0.04902
  largest force 11.2 meV/Å
point 11
DAV:  14    -0.436528884246E+03    0.35360E-06   -0.14835E-06  4480   0.206E-02
   1 F= -.43652888E+03 E0= -.43652888E+03  d E =-.844622-108  mag=    -0.0000
  in kB      -4.98020    -2.81212     2.56263     6.77617     4.54863    -0.04001
  largest force 13.6 meV/Å
point 12
DAV:  14    -0.436528969736E+03    0.11139E-07   -0.10155E-06  4480   0.163E-02
   1 F= -.43652897E+03 E0= -.43652897E+03  d E =-.358325-107  mag=    -0.0000
  in kB      -5.17007    -3.04336     2.39617     6.80097     4.51905    -0.12804
  largest force 8.1 meV/Å
point 13
DAV:  14    -0.436528953033E+03    0.39717E-06   -0.83162E-07  4480   0.170E-02
   1 F= -.43652895E+03 E0= -.43652895E+03  d E =-.356761-107  mag=    -0.0000
  in kB      -5.12622    -2.95341     2.42517     6.81689     4.52801    -0.04033
  largest force 23.0 meV/Å
point 14
DAV:  14    -0.436528968174E+03    0.28917E-06   -0.81778E-07  4480   0.161E-02
   1 F= -.43652897E+03 E0= -.43652897E+03  d E =-.280667-107  mag=    -0.0000
  in kB      -5.07153    -2.92652     2.50068     6.77323     4.54227    -0.10316
  largest force 26.3 meV/Å
point 15
DAV:  14    -0.436528951291E+03    0.24722E-06   -0.85987E-07  4480   0.152E-02
   1 F= -.43652895E+03 E0= -.43652895E+03  d E =-.169449-107  mag=    -0.0000
  in kB      -5.08357    -2.96741     2.43587     6.80905     4.52693    -0.06492
  largest force 11.4 meV/Å
point 16
DAV:  14    -0.436528975649E+03    0.40355E-06   -0.80777E-07  4480   0.184E-02
   1 F= -.43652898E+03 E0= -.43652898E+03  d E =-.462664-107  mag=    -0.0000
  in kB      -5.14500    -2.97261     2.43494     6.80171     4.49346    -0.11185
  largest force 12.0 meV/Å
point 17
DAV:  14    -0.436528986224E+03    0.20203E-06   -0.74421E-07  4448   0.166E-02
   1 F= -.43652899E+03 E0= -.43652899E+03  d E =-.289668-107  mag=    -0.0000
  in kB      -5.05149    -2.92080     2.49101     6.79007     4.54893    -0.02599
  largest force 13.4 meV/Å
point 18
DAV:  14    -0.436528922594E+03    0.64378E-07   -0.90944E-07  4480   0.162E-02
   1 F= -.43652892E+03 E0= -.43652892E+03  d E =-.130009-107  mag=    -0.0000
  in kB      -4.97434    -2.86076     2.54649     6.80421     4.52964    -0.13325
  largest force 10.6 meV/Å
point 19
DAV:  14    -0.436528970208E+03    0.86584E-07   -0.84926E-07  4480   0.127E-02
   1 F= -.43652897E+03 E0= -.43652897E+03  d E =-.368249-107  mag=    -0.0000
  in kB      -5.10170    -2.97634     2.46806     6.79736     4.51921    -0.11446
  largest force 6.3 meV/Å
point 20
DAV:  14    -0.436528970483E+03   -0.11845E-07   -0.12846E-07  4360   0.490E-03
   1 F= -.43652897E+03 E0= -.43652897E+03  d E =-.366302-107  mag=    -0.0000
  in kB      -5.09270    -2.96392     2.47293     6.79881     4.51779    -0.11726
  largest force 4.7 meV/Å
```

The last point's cell, positions and forces are:

```
  volume of cell :      565.27
      direct lattice vectors                 reciprocal lattice vectors
     7.864952700 -0.058987100  0.000000000     0.127153499  0.000953705  0.000007225
    -0.058987100  7.864952700 -0.058987100     0.000953705  0.127160724  0.000963339
     0.000000000 -0.069237100  9.139297800     0.000006155  0.000820724  0.109423814

 POSITION                                       TOTAL-FORCE (eV/Angst)
 -----------------------------------------------------------------------------------
      6.05100      0.68954      4.50817         0.000100      0.000390     -0.000373
      1.74309      7.06087      4.41863         0.000157     -0.000136      0.000814
      3.90771      3.83952      6.78693         0.000706      0.000038      0.000424
      0.73226      1.72867      9.07209        -0.000295      0.000031      0.000261
      7.09133      5.93439      9.01468         0.000066      0.000084      0.000269
      3.90781      3.88804      2.21698        -0.000311      0.000643     -0.000261
      2.77231      3.21060      3.18403        -0.000746      0.002655      0.000467
      5.04583      4.54609      3.18791        -0.000077      0.002242     -0.001979
      0.97135      0.93105      1.26372        -0.001603      0.000070     -0.001702
      6.81728      6.87319      1.19764         0.002313     -0.002691      0.002503
      2.23942      0.72385      4.40524        -0.000532     -0.000217     -0.001399
      5.55123      7.02327      4.42384        -0.000865      0.001427      0.000587
      4.78640      1.74277      4.42344        -0.000360      0.000997      0.000033
      3.00627      6.00645      4.39615        -0.000112     -0.000262      0.001475
      1.14788      0.90358      7.72389        -0.001184      0.001239     -0.000951
      6.67817      6.76724      7.66820         0.000818     -0.000778      0.001301
      2.86064      2.85702      6.04373         0.000421     -0.003530      0.003071
      4.92186      4.84567      6.02555         0.001326     -0.003464     -0.000539
      4.59230      2.69073      7.73608        -0.001982     -0.000162      0.000313
      3.23715      4.96901      7.76196        -0.002194      0.000174     -0.001553
      0.86217      6.85271      5.74352         0.001328      0.000977     -0.001035
      6.91216      0.90632      5.84785        -0.000299     -0.000644      0.000503
      7.06881      2.12318      9.00846         0.000184      0.001037     -0.000825
      0.75381      5.54048      8.99936        -0.001406     -0.000807     -0.000153
      1.77823      2.98842      9.00296         0.002218     -0.000370      0.000135
      6.04554      4.67422      8.96047        -0.001989      0.001073      0.001018
      6.87749      1.07373      3.15270        -0.000051     -0.000889      0.000019
      0.91880      6.66482      3.06865         0.000844      0.000890      0.000178
      2.92072      4.94362      1.47979         0.000822      0.001033     -0.000314
      4.90069      2.85447      1.46224         0.000225     -0.001043      0.000773
      2.13686      4.63102      9.07628         0.001905      0.000461     -0.001387
      5.68549      3.03275      9.06021        -0.000324      0.000695      0.002377
     -0.05857      7.84758      2.16889        -0.000087      0.004360      0.000359
      4.65124      5.63853      4.49182         0.000640     -0.000848      0.001560
      3.13914      2.10699      4.49148         0.000942      0.001992     -0.001048
      7.85490     -0.10194      6.78037        -0.002020     -0.000809      0.000737
      2.96337      1.59694      7.63982         0.000735     -0.003612     -0.001166
      4.85490      6.08196      7.62945        -0.001138     -0.001802     -0.001764
      6.14959      2.89909      3.06716        -0.000873     -0.001607     -0.000392
      1.64206      4.83751      3.03998         0.003010      0.001276     -0.001933
      3.92975     -0.01471      0.18733         0.000111     -0.001107      0.000029
     -0.02614      3.90275      4.73773        -0.000426      0.000995     -0.000432
 -----------------------------------------------------------------------------------
    total drift:                               -0.004626     -0.005287     -0.025339
```

### From the stresses to their changes

With a finite basis, VASP's normal stresses carry an offset, which its energies don't, and which falls as one over the volume. It can be read from any strain that changes the volume, provided that both its cells settled and stayed in the same state. Between the two signs, Simpson's rule gives the work per volume as (σ₊ + 4σ₀ + σ₋)·ε/3, and the excess of that over the rise in energy per volume, divided by the change in relative volume, is the offset.

| strain | work (MPa) | rise in energy (MPa) | change in relative volume | offset (GPa) |
| --- | --- | --- | --- | --- |
| 1 | 16.10 | 0.12 | 0.020 | 0.799 |
| 2 | 15.88 | 0.33 | 0.020 | 0.778 |

Their median, 0.788 GPa, times the unstrained volume over the cell's own, is taken off every normal stress from here on. The values span 0.021 GPa. That leaves the unstrained cell with a stress of 0.022 0.022 0.006 0.000 0.000 0.000 GPa.

Strain 1. Less the offset, the relaxed stress is 1.176 0.429 0.403 0.000 0.000 -0.072 GPa, and the opposite strain's -1.164 -0.435 -0.409 0.000 0.000 0.074. Half their difference is 1.170 0.432 0.406 0.000 0.000 -0.073 GPa. From the first points, with the atoms clamped, it is 2.557 1.068 0.902 0.000 0.000 -0.209 GPa. The atoms relaxed away from where the strain put them. Taking half the difference between the two signs, the root mean square and the largest shift of each element are, in mÅ: Be 13.8 and 21.4; O 17.8 and 33.2; V 12.2 and 20.8; Cu 18.0 and 21.7; I 18.4 and 25.8.

Strain 2. Less the offset, the relaxed stress is 0.304 0.529 1.060 0.457 0.012 0.669 GPa, and the opposite strain's -0.287 -0.500 -1.044 -0.452 0.012 -0.680. Half their difference is 0.296 0.514 1.052 0.454 0.000 0.674 GPa. From the first points, with the atoms clamped, it is 0.611 1.237 2.211 1.254 0.001 1.509 GPa. The atoms relaxed away from where the strain put them. Taking half the difference between the two signs, the root mean square and the largest shift of each element are, in mÅ: Be 21.8 and 33.8; O 26.8 and 46.9; V 19.1 and 26.2; Cu 18.8 and 28.7; I 24.0 and 26.3.

### Checks

The energies give a second estimate of each strain's stiffness, ε·Cε/|ε|², which owes nothing to the stresses. It can be much noisier, since the number of plane waves changes in steps with the cell, and so is only a check against gross errors. The sag is the work done on a cell, by the trapezoid rule, less its rise in energy, as a mean over the two signs. It is near zero if the response is linear, and large if the atoms or electrons fell into another state.

| strain | stiffness from the stresses (GPa) | from the energies (GPa) | mean sag (meV/atom) | largest shift of an atom (mÅ) | largest stress that the fit misses (GPa) |
| --- | --- | --- | --- | --- | --- |
| 1 | 117.0 | 113.8 | 0.014 | 35.1 | 0.001 |
| 2 | 49.9 | 50.2 | -0.007 | 47.1 | 0.000 |

To test the k-mesh, strain 1's relaxed cells were calculated again on a 4×4×3 mesh, without relaxing further. Less the offset, the stress came out, in GPa, as:

```
strain 1          1.1750 0.4283 0.4025 0.0000 0.0000 -0.0714
strain 1 reversed -1.1632 -0.4337 -0.4084 0.0000 0.0000 0.0743
```

Divided by the strain's smallest component, 1%, the change in half their difference moves a constant by at most 0.09 GPa.

To test the strain's size, strain 2 was repeated at half of it.

For ε₃ = 0.5%, ε₄ = 0.75%, ε₆ = 0.75%, the points were:

```
point 1
DAV:  29    -0.436548659683E+03   -0.49071E-06   -0.24985E-06  5944   0.343E-02
   1 F= -.43654866E+03 E0= -.43654866E+03  d E =-.585605E-20  mag=    -0.0000
  in kB     -11.01918   -14.12495   -18.82305    -7.47076    -6.17115     0.04026
  largest force 418.6 meV/Å
point 2
DAV:  14    -0.436562820559E+03    0.77587E-06   -0.61344E-06  6488   0.363E-02
   1 F= -.43656282E+03 E0= -.43656282E+03  d E =-.101355E-12  mag=    -0.0000
  in kB      -9.06185   -10.32055   -12.84168    -3.42295    -1.81225    -0.02322
  largest force 46.3 meV/Å
point 3
DAV:  17    -0.436548168215E+03   -0.19240E-05   -0.85376E-06  7272   0.233E-02
   1 F= -.43654817E+03 E0= -.43654817E+03  d E =-.246460E-96  mag=    -0.0000
  in kB      -9.03679    -9.77300   -11.43442    -2.25932    -1.73939    -0.07329
  largest force 187.0 meV/Å
point 4
DAV:  16    -0.436563194661E+03   -0.10354E-05   -0.89586E-06  6456   0.293E-02
   1 F= -.43656319E+03 E0= -.43656319E+03  d E =-.834716E-99  mag=    -0.0000
  in kB      -9.48231   -10.40205   -12.99995    -3.17892    -2.38225    -0.00244
  largest force 41.0 meV/Å
point 5
DAV:  14    -0.436564159732E+03    0.12106E-06   -0.30048E-06  5800   0.310E-02
   1 F= -.43656416E+03 E0= -.43656416E+03  d E =-.180220E-97  mag=    -0.0000
  in kB      -9.64573   -10.79289   -13.35850    -3.44464    -2.32275    -0.08752
  largest force 22.2 meV/Å
point 6
DAV:  14    -0.436564168497E+03    0.10562E-05   -0.13783E-06  4816   0.244E-02
   1 F= -.43656417E+03 E0= -.43656417E+03  d E =-.202176E-97  mag=    -0.0000
  in kB      -9.45384   -10.59547   -13.12397    -3.40285    -2.13019    -0.11658
  largest force 10.3 meV/Å
point 7
DAV:  14    -0.436564407636E+03    0.10117E-05   -0.85745E-07  4528   0.172E-02
   1 F= -.43656441E+03 E0= -.43656441E+03  d E =-.832355E-98  mag=    -0.0000
  in kB      -9.31876   -10.45232   -12.99293    -3.32750    -2.15441    -0.02650
  largest force 10.4 meV/Å
point 8
DAV:  14    -0.436564438058E+03   -0.42731E-06   -0.11172E-06  4480   0.190E-02
   1 F= -.43656444E+03 E0= -.43656444E+03  d E =-.121233E-97  mag=    -0.0000
  in kB      -9.50552   -10.57239   -13.14668    -3.35285    -2.26902    -0.07494
  largest force 10.5 meV/Å
point 9
DAV:  14    -0.436564387046E+03    0.34692E-06   -0.19270E-06  4616   0.269E-02
   1 F= -.43656439E+03 E0= -.43656439E+03  d E =-.298210E-97  mag=    -0.0000
  in kB      -9.41235   -10.56011   -13.08973    -3.37793    -2.24259    -0.02905
  largest force 10.8 meV/Å
point 10
DAV:  14    -0.436564421952E+03    0.88204E-06   -0.10032E-06  4496   0.149E-02
   1 F= -.43656442E+03 E0= -.43656442E+03  d E =-.783114E-98  mag=    -0.0000
  in kB      -9.28433   -10.41808   -12.96678    -3.34273    -2.15449    -0.05852
  largest force 9.7 meV/Å
point 11
DAV:  14    -0.436564477605E+03   -0.22900E-06   -0.61702E-07  4456   0.118E-02
   1 F= -.43656448E+03 E0= -.43656448E+03  d E =-.147433E-97  mag=    -0.0000
  in kB      -9.44606   -10.54307   -13.11230    -3.35779    -2.23852    -0.03721
  largest force 7.5 meV/Å
point 12
DAV:  14    -0.436564469287E+03    0.12080E-06   -0.53288E-07  4384   0.122E-02
   1 F= -.43656447E+03 E0= -.43656447E+03  d E =-.102827E-97  mag=    -0.0000
  in kB      -9.47487   -10.59870   -13.14996    -3.35142    -2.21184    -0.07186
  largest force 10.0 meV/Å
point 13
DAV:  14    -0.436564475543E+03   -0.33178E-08   -0.51897E-07  4352   0.111E-02
   1 F= -.43656448E+03 E0= -.43656448E+03  d E =-.120163E-97  mag=    -0.0000
  in kB      -9.42360   -10.54772   -13.11295    -3.35844    -2.20493    -0.03449
  largest force 11.8 meV/Å
point 14
DAV:  14    -0.436564470710E+03   -0.32487E-06   -0.66235E-07  4480   0.115E-02
   1 F= -.43656447E+03 E0= -.43656447E+03  d E =-.152698E-97  mag=    -0.0000
  in kB      -9.53923   -10.58682   -13.16569    -3.35110    -2.24046    -0.04307
  largest force 13.7 meV/Å
point 15
DAV:  14    -0.436564462770E+03    0.20566E-06   -0.66007E-07  4480   0.143E-02
   1 F= -.43656446E+03 E0= -.43656446E+03  d E =-.850862E-98  mag=    -0.0000
  in kB      -9.42569   -10.59555   -13.12060    -3.35008    -2.25591    -0.06801
  largest force 6.3 meV/Å
point 16
DAV:  14    -0.436564480155E+03   -0.45191E-07   -0.55546E-07  4480   0.119E-02
   1 F= -.43656448E+03 E0= -.43656448E+03  d E =-.124025E-97  mag=    -0.0000
  in kB      -9.40998   -10.48734   -13.05854    -3.36323    -2.20942    -0.03199
  largest force 6.8 meV/Å
point 17
DAV:  30    -0.436564463709E+03    0.76293E-06   -0.27813E-06  6040   0.231E-02
   1 F= -.43656446E+03 E0= -.43656446E+03  d E =-.543030E-24  mag=     0.0000
  in kB      -9.40848   -10.58505   -13.11184    -3.35039    -2.25530    -0.06335
  largest force 5.5 meV/Å
point 18
DAV:  14    -0.436564462522E+03   -0.51645E-07   -0.22452E-07  4480   0.765E-03
   1 F= -.43656446E+03 E0= -.43656446E+03  d E =-.472897E-14  mag=    -0.0000
  in kB      -9.45350   -10.62906   -13.15447    -3.35336    -2.25427    -0.06311
  largest force 3.0 meV/Å
```

For ε₃ = −0.5%, ε₄ = −0.75%, ε₆ = −0.75%, the points were:

```
point 1
DAV:  30    -0.436548943179E+03   -0.88602E-06   -0.22384E-06  5880   0.412E-02
   1 F= -.43654894E+03 E0= -.43654894E+03  d E =-.264010E-32  mag=    -0.0000
  in kB      -4.67703    -1.51561     3.53771     7.61368     6.36625     0.04312
  largest force 443.1 meV/Å
point 2
DAV:  12    -0.436563932445E+03   -0.11636E-05   -0.32693E-06  6672   0.442E-02
   1 F= -.43656393E+03 E0= -.43656393E+03  d E =-.448435E-26  mag=    -0.0000
  in kB      -7.41703    -5.95506    -3.30185     3.48392     1.91996     0.02356
  largest force 41.7 meV/Å
point 3
DAV:  13    -0.436562475826E+03   -0.17699E-05   -0.37710E-06  6368   0.632E-02
   1 F= -.43656248E+03 E0= -.43656248E+03  d E =-.142422E-27  mag=    -0.0000
  in kB      -6.31667    -6.13201    -3.31112     2.92806     1.98156    -0.11575
  largest force 62.5 meV/Å
point 4
DAV:  12    -0.436564948457E+03   -0.12111E-05   -0.20862E-06  6224   0.396E-02
   1 F= -.43656495E+03 E0= -.43656495E+03  d E =-.218365E-26  mag=    -0.0000
  in kB      -6.95057    -5.74345    -3.08370     3.33038     2.28798     0.07981
  largest force 30.4 meV/Å
point 5
DAV:  14    -0.436564946290E+03   -0.34637E-06   -0.10457E-06  4664   0.158E-02
   1 F= -.43656495E+03 E0= -.43656495E+03  d E =-.711817E-25  mag=    -0.0000
  in kB      -6.31926    -5.25548    -2.51203     3.36716     2.24212    -0.01117
  largest force 31.7 meV/Å
point 6
DAV:  14    -0.436565252003E+03   -0.66308E-06   -0.86370E-07  4712   0.172E-02
   1 F= -.43656525E+03 E0= -.43656525E+03  d E =-.117195E-22  mag=    -0.0000
  in kB      -6.69277    -5.70689    -2.89544     3.41184     2.25867    -0.01272
  largest force 16.5 meV/Å
point 7
DAV:  14    -0.436565319291E+03    0.10186E-06   -0.91512E-07  4656   0.162E-02
   1 F= -.43656532E+03 E0= -.43656532E+03  d E =-.688979E-20  mag=    -0.0000
  in kB      -6.65623    -5.53695    -2.80383     3.37997     2.26114    -0.01061
  largest force 11.5 meV/Å
point 8
DAV:  14    -0.436565387818E+03    0.31631E-06   -0.66905E-07  4488   0.153E-02
   1 F= -.43656539E+03 E0= -.43656539E+03  d E =-.697156E-17  mag=    -0.0000
  in kB      -6.55823    -5.52968    -2.71453     3.36890     2.24478     0.00326
  largest force 8.9 meV/Å
point 9
DAV:  14    -0.436565360054E+03    0.11861E-06   -0.11352E-06  4480   0.180E-02
   1 F= -.43656536E+03 E0= -.43656536E+03  d E =-.571872E-14  mag=    -0.0000
  in kB      -6.53663    -5.48831    -2.71447     3.39203     2.24221    -0.07052
  largest force 10.0 meV/Å
point 10
DAV:  14    -0.436565356214E+03    0.19587E-06   -0.14017E-06  4528   0.268E-02
   1 F= -.43656536E+03 E0= -.43656536E+03  d E =-.229840E-11  mag=    -0.0000
  in kB      -6.63391    -5.49654    -2.77413     3.39701     2.27732     0.05126
  largest force 14.0 meV/Å
point 11
DAV:  14    -0.436565354142E+03    0.89468E-06   -0.10533E-06  4480   0.200E-02
   1 F= -.43656535E+03 E0= -.43656535E+03  d E =-.921711-107  mag=    -0.0000
  in kB      -6.59625    -5.55005    -2.75376     3.35268     2.25037    -0.00918
  largest force 15.4 meV/Å
point 12
DAV:  14    -0.436565366350E+03   -0.53020E-07   -0.10151E-06  4480   0.146E-02
   1 F= -.43656537E+03 E0= -.43656537E+03  d E =-.798906-105  mag=    -0.0000
  in kB      -6.55647    -5.55027    -2.74210     3.39444     2.22216    -0.06633
  largest force 9.3 meV/Å
point 13
DAV:  14    -0.436565386625E+03    0.61074E-07   -0.11130E-06  4456   0.174E-02
   1 F= -.43656539E+03 E0= -.43656539E+03  d E =-.856705-105  mag=    -0.0000
  in kB      -6.52012    -5.46121    -2.68315     3.38548     2.27673     0.04095
  largest force 19.1 meV/Å
point 14
DAV:  14    -0.436565345168E+03    0.78596E-06   -0.12881E-06  4608   0.217E-02
   1 F= -.43656535E+03 E0= -.43656535E+03  d E =-.361541-105  mag=    -0.0000
  in kB      -6.61190    -5.48947    -2.75398     3.36114     2.26272    -0.02306
  largest force 18.3 meV/Å
point 15
DAV:  14    -0.436565334962E+03    0.24158E-06   -0.11247E-06  4552   0.132E-02
   1 F= -.43656533E+03 E0= -.43656533E+03  d E =-.115248-104  mag=    -0.0000
  in kB      -6.54798    -5.62118    -2.74765     3.37140     2.13413    -0.08367
  largest force 13.7 meV/Å
point 16
DAV:  14    -0.436565386218E+03   -0.36525E-07   -0.11779E-06  4480   0.198E-02
   1 F= -.43656539E+03 E0= -.43656539E+03  d E =-.895516-105  mag=    -0.0000
  in kB      -6.54544    -5.54898    -2.75127     3.39884     2.26425    -0.01967
  largest force 21.1 meV/Å
point 17
DAV:  14    -0.436565372056E+03    0.22814E-06   -0.69128E-07  4456   0.135E-02
   1 F= -.43656537E+03 E0= -.43656537E+03  d E =-.656848-105  mag=    -0.0000
  in kB      -6.61077    -5.58753    -2.76446     3.36529     2.18719    -0.05090
  largest force 22.4 meV/Å
point 18
DAV:  14    -0.436565379122E+03    0.83310E-08   -0.60662E-07  4432   0.111E-02
   1 F= -.43656538E+03 E0= -.43656538E+03  d E =-.112122-104  mag=    -0.0000
  in kB      -6.45631    -5.52142    -2.67957     3.38512     2.16949    -0.02901
  largest force 15.0 meV/Å
point 19
DAV:  14    -0.436565387793E+03    0.14388E-06   -0.78360E-07  4480   0.132E-02
   1 F= -.43656539E+03 E0= -.43656539E+03  d E =-.580368-105  mag=    -0.0000
  in kB      -6.54604    -5.50935    -2.70373     3.37031     2.25179     0.00202
  largest force 14.3 meV/Å
point 20
DAV:  14    -0.436565387697E+03   -0.11125E-07   -0.10068E-07  4216   0.454E-03
   1 F= -.43656539E+03 E0= -.43656539E+03  d E =-.583891-105  mag=    -0.0000
  in kB      -6.54804    -5.51084    -2.70520     3.36925     2.24452     0.00551
  largest force 4.6 meV/Å
```

Less the offset, the relaxed stress is 0.161 0.278 0.531 0.225 0.006 0.335 GPa, and the opposite strain's -0.138 -0.241 -0.522 -0.224 -0.001 -0.337. Half their difference is 0.149 0.260 0.526 0.225 0.003 0.336 GPa. Doubled, that is 0.298 0.520 1.053 0.450 0.007 0.672 GPa, against the whole strain's 0.296 0.514 1.052 0.454 0.000 0.674. The difference has a part of 0.0029 GPa that is common to the three normal stresses, and at most 0.0065 GPa besides. The first is read as noise in the pressure, which any strain would have, and over a normal strain of 1% it is 0.29 GPa in a constant. The second holds noise as well as any curvature, and over the whole strain's smallest component, 1%, it is 0.65 GPa.

### The tensor

A least-squares fit of a tensor with the crystal's symmetry to all these stresses has 2 to spare. It leaves at most 0.06 GPa unexplained in a constant, and a standard deviation of 0.06 GPa. With the atoms relaxed it is, in GPa:

```
   117.0     43.2     40.5      0.0      0.0     -7.3
    43.2    117.0     40.5      0.0      0.0      7.3
    40.5     40.5    105.2      0.0      0.0      0.0
     0.0      0.0      0.0     30.3      0.0      0.0
     0.0      0.0      0.0      0.0     30.3      0.0
    -7.3      7.3      0.0      0.0      0.0     45.0
```

With the atoms clamped it is:

```
   255.7    106.8     91.7      0.0      0.0    -20.9
   106.8    255.7     91.7      0.0      0.0     20.9
    91.7     91.7    221.1      0.0      0.0      0.0
     0.0      0.0      0.0     83.6      0.0      0.0
     0.0      0.0      0.0      0.0     83.6      0.0
   -20.9     20.9      0.0      0.0      0.0    100.6
```

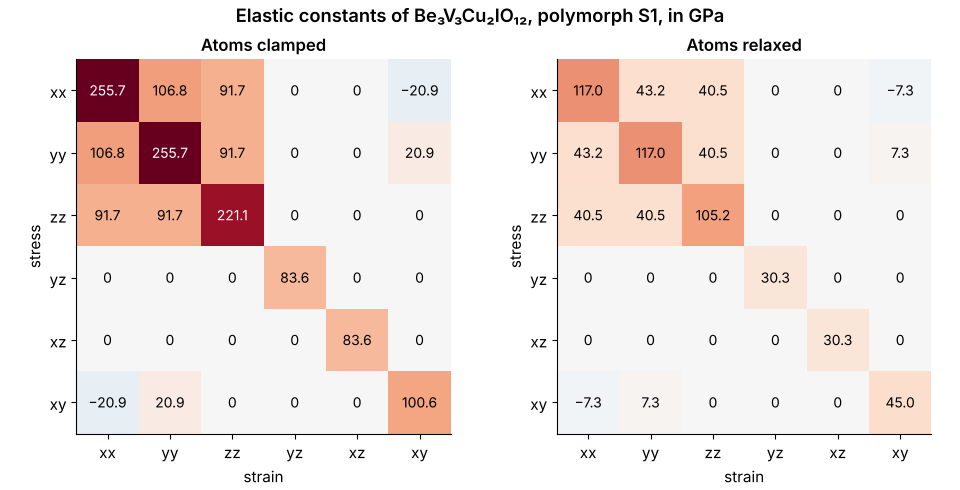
The elastic constants of polymorph S1 in GPa, with the atoms carried along by the strain (left) and after they relax (right). The atoms' own relaxation lowers the six diagonal constants by 52 to 64%.

The error bar of a constant is taken as the root of the summed squares of the fit's scatter, the change with the mesh and the change with the size of the strain, which is √(0.06² + 0.09² + 0.65²) = 0.66 GPa. A constant with an index of 1, 2 or 3 also has the noise in the pressure, which makes √(0.66² + 0.29²) = 0.72 GPa. It covers those alone, as far as the runs here test them. It leaves out the cutoff, the Fourier grids, the limit on forces, the stress left in the unstrained cell, the functional's error and the effect of temperature.

A crystal is mechanically stable if every strain costs energy, which needs all six eigenvalues to be positive in Kelvin's form, where each shear's row and column is multiplied by √2. They are 60.6, 60.6, 65.2, 69.1, 98.5 and 196.3 GPa. It is mechanically stable, since the tensor's least eigenvalue is 60.6 GPa, for a strain in the proportions ε₄ = 1. This tests uniform strains only. The atoms relax within each strained cell's own size and symmetry, so an unstable vibration need not show.

In 1 of the 7 cells the relaxation stopped above the limit on forces, at up to 7 meV/Å.

### A polycrystal's moduli

The compliance is the tensor's inverse. In 1/TPa it is:

```
   10.88    -3.12    -2.99     0.00     0.00     2.27
   -3.12    10.88    -2.99     0.00     0.00    -2.27
   -2.99    -2.99    11.81     0.00     0.00     0.00
    0.00     0.00     0.00    33.00     0.00     0.00
    0.00     0.00     0.00     0.00    33.00     0.00
    2.27    -2.27     0.00     0.00     0.00    22.98
```

Voigt's bound gives every grain the same strain. With A = C₁₁ + C₂₂ + C₃₃ = 339.2, B = C₁₂ + C₁₃ + C₂₃ = 124.3 and D = C₄₄ + C₅₅ + C₆₆ = 105.6 GPa, the bulk modulus is (A + 2B)/9 = 65.3 GPa and the shear modulus (A − B + 3D)/15 = 35.4 GPa. Reuss's bound gives every grain the same stress. The same sums of the compliance are A′ = 33.56, B′ = -9.10 and D′ = 88.99 per TPa, so the bulk modulus is 1/(A′ + 2B′) = 65.1 GPa and the shear modulus 15/(4A′ − 4B′ + 3D′) = 34.3 GPa.

Hill's means of the two bounds are K = 65.2 GPa and G = 34.9 GPa. Young's modulus is then 9KG/(3K + G) = 88.8 GPa, and Poisson's ratio (3K − 2G)/(6K + 2G) = 0.273. The universal index of anisotropy comes from the ratios of the bounds, as 5 × 35.441/34.279 + 65.303/65.081 − 6 = 0.17, where an isotropic solid has 0.

Pugh's ratio K/G is 1.87. The larger it is, the more easily the crystal shears for its resistance to compression.

### How it depends on direction

Written with four indices, C_ijkl is the entry of Voigt's matrix, and S_ijkl is that of the compliance above, halved for each of its two pairs of indices that is a shear. Along a unit vector n, Young's modulus is 1/(S_ijkl n_i n_j n_k n_l), and the linear compressibility, by which a pressure shortens that direction, is S_ijkk n_i n_j. The shear modulus and Poisson's ratio also depend on a second direction at right angles, so the table has their ranges. The squares of the three sound speeds are the eigenvalues of C_ijkl n_j n_l over the density. The directions are those of the conventional cell.

| direction | Young's modulus (GPa) | linear compressibility (1/TPa) | shear modulus (GPa) | Poisson's ratio | sound speeds (km/s) |
| --- | --- | --- | --- | --- | --- |
| [1 0 0] | 91.9 | 4.77 | 30.3 to 43.5 | 0.27 to 0.29 | 2.89, 3.49, 5.69 |
| [0 0 1] | 84.7 | 5.83 | 30.3 | 0.25 | 2.89, 2.89, 5.38 |
| [1 1 0] | 103.9 | 4.77 | 30.3 to 35.7 | 0.19 to 0.31 | 2.89, 3.16, 5.88 |
| [1 0 1] | 80.2 | 5.38 | 33.1 to 36.6 | 0.23 to 0.33 | 3.03, 3.24, 5.38 |
| [1 1 1] | 84.3 | 5.20 | 32.3 to 37.4 | 0.19 to 0.37 | 2.99, 3.23, 5.52 |

Over all directions, given as Cartesian unit vectors, Young's modulus runs from 79.4 GPa along (-0.18, 0.66, 0.73) to 111.7 GPa along (0.87, -0.50, 0.00), and the linear compressibility runs from 4.77 per TPa along (1.00, 0.00, 0.00) to 5.83 per TPa along (0.00, 0.00, 1.00). The shear modulus runs from 30.3 to 49.2 GPa, and Poisson's ratio from 0.13 to 0.39.

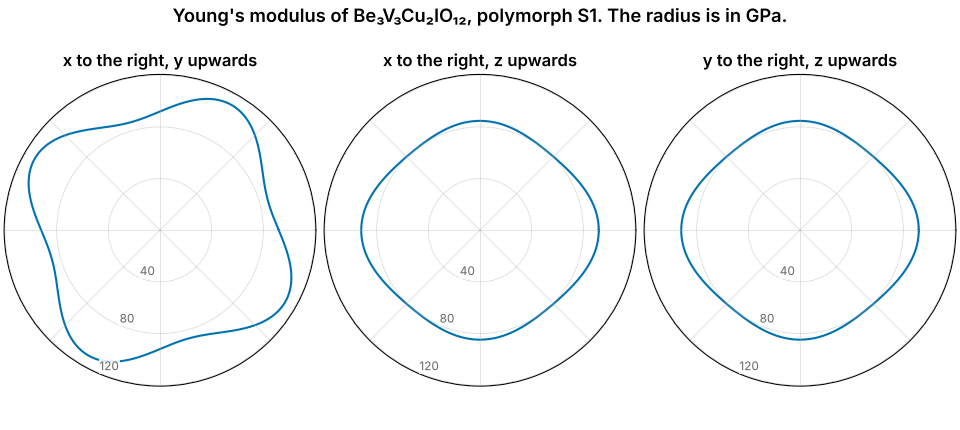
Young's modulus of polymorph S1 along each direction in the three Cartesian planes. An isotropic solid would give three equal circles. Over all directions, in these planes or not, it runs from 79.4 to 111.7 GPa.

### Sound and the Debye temperature

With the standard atomic masses, the cell's 1251.69 u in 571.04 Å³ make a density ρ of 3.640 g/cm³. In a polycrystal the longitudinal speed is √((K + 4G/3)/ρ) = 5.539 km/s and the transverse √(G/ρ) = 3.095 km/s. With these as v_l and v_t, Debye's mean speed is v = [(2/v_t³ + 1/v_l³)/3]^(−1/3) = 3.445 km/s. Averaging the single crystal's own 1/v³ over directions gives 3.432 km/s instead. With 42 atoms in the cell, Debye's wave number is k_D = (6π² N/V)^(1/3) = 1.6331 per Å, and the Debye temperature is ħ k_D v/k_B = 430 K. It governs the lattice's heat capacity at low temperatures, and ignores the optical branches.

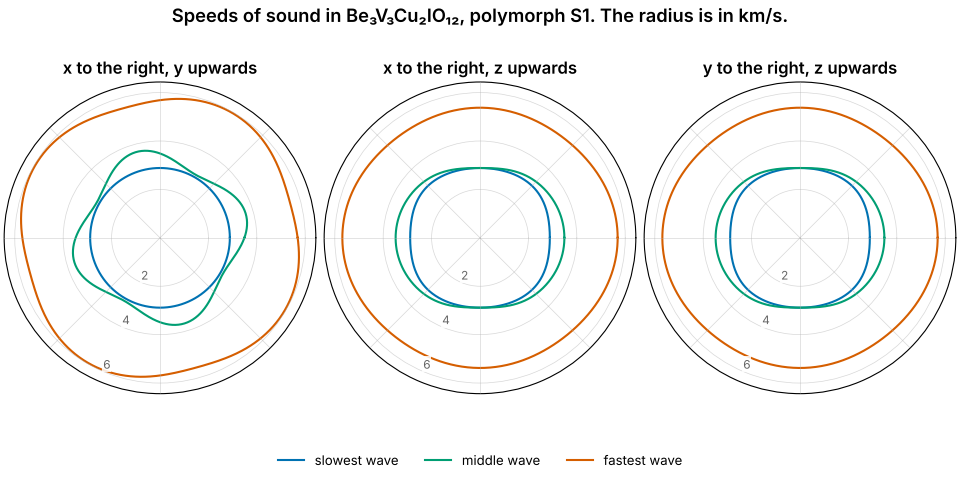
The phase speeds of the three sound waves of polymorph S1 along each direction in the three Cartesian planes. In these planes the slowest falls to 2.89 km/s, and the fastest reaches 5.96 km/s.

For error bars, the working above was repeated on 1,000 tensors. In each, every independent constant was shifted by a Gaussian draw with a standard deviation of 0.66 GPa. The noise in the pressure, 0.29 GPa, was drawn once for all the constants whose indices are both at most 3, and separately for each that has one such index. Half the range that holds the middle 68% of the results gives K = 65.2 ± 0.5 GPa, G = 34.9 ± 0.3 GPa, a Young's modulus of 88.8 ± 0.8 GPa, a Poisson's ratio of 0.273 ± 0.003, a longitudinal speed of 5.54 ± 0.02 km/s, a transverse speed of 3.09 ± 0.02 km/s and a Debye temperature of 430 ± 2 K. These leave out the uncertainty of Hill's mean itself, which the bounds put within ±0.1 GPa for K and ±0.6 GPa for G.

### Films

A film that is held to a substrate has an equal strain e in its plane and no stress on its faces. Its energy per volume is M e², where M is the plane's biaxial modulus, and its strain along the normal is proportional to e. The tensor gives these for the low-index planes:

| plane | biaxial modulus (GPa) | normal strain over e | energy at a misfit of 2% (meV/atom) |
| --- | --- | --- | --- |
| (1 0 0) | 119.9 | -0.73 | 4.1 |
| (0 0 1) | 128.9 | -0.77 | 4.4 |
| (1 1 0) | 130.9 | -0.62 | 4.4 |
| (1 0 1) | 116.7 | -0.82 | 4.0 |
| (1 1 1) | 123.0 | -0.74 | 4.2 |

### How far to trust it

These are the constants of a perfect crystal at 0 K without vibrations. Warming usually softens a crystal, and pores soften a polycrystal much more. No error bar here covers the functional's own error. The cell has no centre of inversion, so a strain may polarise it. These constants are at zero electric field, and the sound speeds leave out the stiffening that such a polarisation would bring.

## Compression and biaxial strain of Be3V3Cu2IO12, polymorph S1

The elastic constants hold for small strains. These calculations go further, to see how the crystal stiffens under pressure, which of its bonds give way, and what it would cost to hold it to a substrate. They also follow its gap.

### The set-up

The settings and the unstrained structure are those of the elastic constants: VASP with plane waves up to 600 eV and r²SCAN+rVV10 with a Hubbard U of 3.4 eV on Cu's d shell (fitted to HSE06's moment), in a cell of 42 atoms with a 3×3×2 k-mesh. There is no spin–orbit coupling. The spins are in the lowest collinear order that was found for this structure. Normal stresses first have the finite basis's offset taken off, which the strained cells put at 0.788 GPa, with tension positive, times the unstrained volume over the cell's own. The unstrained cell keeps a stress of 0.022 0.022 0.006 0.000 0.000 0.000 GPa, with tension positive and in the order xx, yy, zz, yz, xz, xy. All pressures, stresses and energies here are counted from the unstrained cell's. A gap is the least over the k-mesh and the two k-points at which an earlier k-mesh had its band edges, so an edge that moved elsewhere, or to another k-point that was equivalent before the strain, would be missed. That earlier run had no U, so the true gap may be smaller even at rest. The k-points are in the calculated cell's reciprocal vectors. A relaxation starts from a guess in the open learned potential PET-OMat, as far as that stays near the start, and DFT takes it to forces under 10 meV/Å, or 20 after eight points. One that doesn't get there may end by repeating its best geometry. For each point the listings have VASP's last cycle, its energy in eV and its stress, and then the largest force. The stress is in kbar, in the order xx, yy, zz, xy, yz, zx, and is positive in compression, so a tenth of the mean of the first three is a pressure in GPa. The unstrained cell's last point was:

```
DAV:  14    -0.436577626718E+03    0.29948E-07   -0.25738E-08  2448   0.194E-03
   1 F= -.43657763E+03 E0= -.43657763E+03  d E =-.137851-100  mag=     0.0000
  in kB      -8.10295    -8.10295    -7.94817     0.00120     0.00000     0.00000
```

The levels, in eV, are:

```
on the mesh  k = 0.0000 0.0000 0.5000  spin 1  highest filled 2.0282  lowest empty 3.4805
at an edge   k = 0.0000 0.0000 0.3333  spin 1  highest filled 2.0249  lowest empty 3.4907
at an edge   k = 0.0000 0.0000 0.0000  spin 1  highest filled 2.0142  lowest empty 3.5232
at an edge   k = 0.0000 0.0000 0.3333  spin 2  highest filled 2.0249  lowest empty 3.4907
at an edge   k = 0.0000 0.0000 0.0000  spin 2  highest filled 2.0142  lowest empty 3.5232
```

The gap is 3.4805 − 2.0282 = 1.4523 eV.

### Under pressure

At each pressure the cell and the atoms relax to the least enthalpy, E + PV. The cell keeps its atoms and whatever symmetry it has, so a transition that needs a larger or less symmetric one would not show. Space groups are those found within 0.01 Å.

At a target of 1.50 GPa the points were:

```
point 1
DAV:  32    -0.436513450616E+03   -0.15937E-05   -0.13790E-06  3456   0.195E-02
   1 F= -.43651345E+03 E0= -.43651345E+03  d E =-.143720E-24  mag=     0.0000
  in kB       4.87314     4.87314     4.20123     0.00259     0.00000     0.00000
  largest force 61.4 meV/Å
point 2
DAV:  14    -0.436530260060E+03   -0.18899E-05   -0.19927E-06  3592   0.399E-02
   1 F= -.43653026E+03 E0= -.43653026E+03  d E =-.725023E-16  mag=     0.0000
  in kB       6.23066     6.23066     7.05009     0.00238     0.00000     0.00000
  largest force 40.1 meV/Å
point 3
DAV:   9    -0.436523393418E+03    0.62854E-06   -0.12421E-05  5144   0.641E-02
   1 F= -.43652339E+03 E0= -.43652339E+03  d E =-.216992E-15  mag=     0.0000
  in kB       6.85077     6.85077     6.85086     0.00250     0.00000     0.00000
  largest force 10.6 meV/Å
point 4
DAV:  12    -0.436520001156E+03    0.10565E-05   -0.14391E-06  2696   0.162E-02
   1 F= -.43652000E+03 E0= -.43652000E+03  d E =-.569869E-15  mag=     0.0000
  in kB       6.71705     6.71705     7.12212     0.00253     0.00000     0.00000
  largest force 20.0 meV/Å
point 5
DAV:  10    -0.436522706382E+03   -0.42395E-06   -0.46372E-06  2816   0.376E-02
   1 F= -.43652271E+03 E0= -.43652271E+03  d E =-.954244E-15  mag=    -0.0000
  in kB       6.82473     6.82473     7.09184     0.00253     0.00000     0.00000
  largest force 6.3 meV/Å
```

The last point's cell, positions and forces are:

```
  volume of cell :      558.51
      direct lattice vectors                 reciprocal lattice vectors
     7.812513814  0.000000000  0.000000000     0.127999774  0.000000000  0.000000000
     0.000000000  7.812513814  0.000000000     0.000000000  0.127999774  0.000000000
     0.000000000  0.000000000  9.150577928     0.000000000  0.000000000  0.109282715

 POSITION                                       TOTAL-FORCE (eV/Angst)
 -----------------------------------------------------------------------------------
      6.03108      0.76008      4.50989         0.000232     -0.000573      0.000300
      1.78143      7.05244      4.50989        -0.000232      0.000573      0.000300
      3.90626      3.90626      6.81749        -0.000000      0.000000      0.000900
      0.76008      1.78143      9.08518        -0.000573     -0.000232      0.000300
      7.05244      6.03108      9.08518         0.000573      0.000232      0.000300
      3.90626      3.90626      2.24221        -0.000000      0.000000      0.000900
      2.76818      3.22922      3.20083         0.002526      0.002524      0.002424
      5.04433      4.58330      3.20083        -0.002526     -0.002524      0.002424
      0.99950      0.92034      1.26461        -0.002890      0.002766     -0.000960
      6.81302      6.89217      1.26461         0.002890     -0.002766     -0.000960
      2.21779      0.76709      4.46302        -0.001004      0.000210     -0.001864
      5.59473      7.04542      4.46302         0.001004     -0.000210     -0.001864
      4.76523      1.79482      4.45040        -0.000455     -0.003480     -0.001258
      3.04729      6.01769      4.45040         0.000455      0.003480     -0.001258
      1.15777      0.95842      7.73242        -0.001883      0.002898      0.000518
      6.65475      6.85409      7.73242         0.001883     -0.002898      0.000518
      2.86258      2.92413      6.07242         0.002236     -0.002196      0.002101
      4.94993      4.88839      6.07242        -0.002236      0.002196      0.002101
      4.58330      2.76818      7.77612        -0.002524      0.002526      0.002424
      3.22922      5.04433      7.77612         0.002524     -0.002526      0.002424
      0.92034      6.81302      5.83990         0.002766      0.002890     -0.000960
      6.89217      0.99950      5.83990        -0.002766     -0.002890     -0.000960
      7.04542      2.21779      9.03831        -0.000210     -0.001004     -0.001864
      0.76709      5.59473      9.03831         0.000210      0.001004     -0.001864
      1.79482      3.04729      9.02569        -0.003480      0.000455     -0.001258
      6.01769      4.76523      9.02569         0.003480     -0.000455     -0.001258
      6.85409      1.15777      3.15713        -0.002898     -0.001883      0.000518
      0.95842      6.65475      3.15713         0.002898      0.001883      0.000518
      2.92413      4.94993      1.49713        -0.002196     -0.002236      0.002101
      4.88839      2.86258      1.49713         0.002196      0.002236      0.002101
      2.14937      4.69057      9.10458        -0.001226      0.004691     -0.004094
      5.66314      3.12195      9.10458         0.001226     -0.004691     -0.004094
      0.00000      0.00000      2.22389        -0.000000      0.000000      0.004951
      4.69057      5.66314      4.52929         0.004691      0.001226     -0.004094
      3.12195      2.14937      4.52929        -0.004691     -0.001226     -0.004094
      0.00000      0.00000      6.79918        -0.000000     -0.000000      0.004951
      2.96799      1.66260      7.65720         0.001117     -0.001748      0.001115
      4.84453      6.14991      7.65720        -0.001117      0.001748      0.001115
      6.14991      2.96799      3.08191         0.001748      0.001117      0.001115
      1.66260      4.84453      3.08191        -0.001748     -0.001117      0.001115
      3.90626      0.00000      0.20655        -0.000000     -0.000000     -0.002417
      0.00000      3.90626      4.78184        -0.000000      0.000000     -0.002417
 -----------------------------------------------------------------------------------
    total drift:                                0.000001     -0.000001     -0.054476
```

The levels, in eV, are:

```
on the mesh  k = 0.0000 0.0000 0.5000  spin 1  highest filled 2.2657  lowest empty 3.7276
at an edge   k = 0.0000 0.0000 0.3333  spin 1  highest filled 2.2617  lowest empty 3.7394
at an edge   k = 0.0000 0.0000 0.0000  spin 1  highest filled 2.2495  lowest empty 3.7767
at an edge   k = 0.0000 0.0000 0.3333  spin 2  highest filled 2.2617  lowest empty 3.7394
at an edge   k = 0.0000 0.0000 0.0000  spin 2  highest filled 2.2495  lowest empty 3.7767
```

The gap is 3.7276 − 2.2657 = 1.4619 eV.

At a target of 4.00 GPa the points were:

```
point 1
DAV:  30    -0.435811667849E+03    0.86789E-06   -0.12376E-06  3384   0.214E-02
   1 F= -.43581167E+03 E0= -.43581167E+03  d E =-.264795E-19  mag=     0.0000
  in kB      25.53509    25.53509    24.73335     0.00266     0.00000     0.00000
  largest force 266.0 meV/Å
point 2
DAV:  18    -0.436090110049E+03    0.13475E-05   -0.19858E-05  6496   0.537E-02
   1 F= -.43609011E+03 E0= -.43609011E+03  d E =-.713986E-36  mag=     0.0000
  in kB      28.38544    28.38544    30.87918     0.00278     0.00000     0.00000
  largest force 245.5 meV/Å
point 3
DAV:  17    -0.436180006195E+03    0.83428E-06   -0.32523E-06  3480   0.224E-02
   1 F= -.43618001E+03 E0= -.43618001E+03  d E =-.495379E-20  mag=     0.0000
  in kB      26.46582    26.46582    30.55017     0.00360     0.00000     0.00000
  largest force 269.2 meV/Å
point 4
DAV:  14    -0.436237235440E+03    0.10745E-05   -0.15833E-06  3696   0.453E-02
   1 F= -.43623724E+03 E0= -.43623724E+03  d E =-.917609E-30  mag=    -0.0000
  in kB      29.52889    29.52889    32.18047     0.00404     0.00000     0.00000
  largest force 153.6 meV/Å
point 5
DAV:  16    -0.436214413237E+03    0.23876E-06   -0.22575E-06  3400   0.227E-02
   1 F= -.43621441E+03 E0= -.43621441E+03  d E =-.503860E-34  mag=     0.0000
  in kB      28.15105    28.15105    31.10154     0.00433     0.00000     0.00000
  largest force 153.2 meV/Å
point 6
DAV:  13    -0.436205795608E+03   -0.38192E-06   -0.40771E-06  3856   0.464E-02
   1 F= -.43620580E+03 E0= -.43620580E+03  d E =-.748191E-30  mag=    -0.0000
  in kB      32.86192    32.86192    31.76917     0.00433     0.00000     0.00000
  largest force 63.7 meV/Å
point 7
DAV:  10    -0.436215233938E+03   -0.20498E-05   -0.11983E-06  3480   0.359E-02
   1 F= -.43621523E+03 E0= -.43621523E+03  d E =-.567029E-26  mag=     0.0000
  in kB      31.41539    31.41539    31.88114     0.00431     0.00000     0.00000
  largest force 18.5 meV/Å
point 8
DAV:   8    -0.436216241209E+03   -0.13762E-05   -0.59936E-06  4088   0.267E-02
   1 F= -.43621624E+03 E0= -.43621624E+03  d E =-.124259E-23  mag=     0.0000
  in kB      31.17832    31.17832    31.37746     0.00431     0.00000     0.00000
  largest force 9.5 meV/Å
```

The last point's cell, positions and forces are:

```
  volume of cell :      540.43
      direct lattice vectors                 reciprocal lattice vectors
     7.737228152  0.000000000  0.000000000     0.129245252  0.000000000  0.000000000
     0.000000000  7.737228152  0.000000000     0.000000000  0.129245252  0.000000000
     0.000000000  0.000000000  9.027482961     0.000000000  0.000000000  0.110772848

 POSITION                                       TOTAL-FORCE (eV/Angst)
 -----------------------------------------------------------------------------------
      5.98367      0.77853      4.46503        -0.001389     -0.000903     -0.000604
      1.75356      6.95870      4.46503         0.001389      0.000903     -0.000604
      3.86861      3.86861      6.70206        -0.000000     -0.000000     -0.000627
      0.77853      1.75356      8.97877        -0.000903      0.001389     -0.000604
      6.95870      5.98367      8.97877         0.000903     -0.001389     -0.000604
      3.86861      3.86861      2.18832         0.000000     -0.000000     -0.000627
      2.72171      3.18176      3.11400        -0.000281      0.000202     -0.000656
      5.01552      4.55547      3.11400         0.000281     -0.000202     -0.000656
      1.03430      0.89683      1.26747         0.000889      0.000945     -0.001447
      6.70293      6.84040      1.26747        -0.000889     -0.000945     -0.001447
      2.14086      0.75147      4.40159         0.001049     -0.002509     -0.002247
      5.59636      6.98576      4.40159        -0.001049      0.002509     -0.002247
      4.70084      1.77012      4.39749        -0.000714     -0.000886      0.000356
      3.03639      5.96711      4.39749         0.000714      0.000886      0.000356
      1.17998      0.92797      7.64018         0.000273      0.000140      0.000190
      6.55725      6.80926      7.64018        -0.000273     -0.000140      0.000190
      2.79862      2.90831      5.98431         0.000648      0.000150      0.000010
      4.93861      4.82892      5.98431        -0.000648     -0.000150      0.000010
      4.55547      2.72171      7.62774        -0.000202     -0.000281     -0.000656
      3.18176      5.01552      7.62774         0.000202      0.000281     -0.000656
      0.89683      6.70293      5.78121         0.000945     -0.000889     -0.001447
      6.84040      1.03430      5.78121        -0.000945      0.000889     -0.001447
      6.98576      2.14086      8.91533         0.002509      0.001049     -0.002247
      0.75147      5.59636      8.91533        -0.002509     -0.001049     -0.002247
      1.77012      3.03639      8.91123        -0.000886      0.000714      0.000356
      5.96711      4.70084      8.91123         0.000886     -0.000714      0.000356
      6.80926      1.17998      3.12643        -0.000140      0.000273      0.000190
      0.92797      6.55725      3.12643         0.000140     -0.000273      0.000190
      2.90831      4.93861      1.47057         0.000150     -0.000648      0.000010
      4.82892      2.79862      1.47057        -0.000150      0.000648      0.000010
      2.12084      4.67676      8.96895         0.004306     -0.006682      0.005130
      5.61638      3.06047      8.96895        -0.004306      0.006682      0.005130
      0.00000      0.00000      2.20907        -0.000000     -0.000000      0.001199
      4.67676      5.61638      4.45520        -0.006682     -0.004306      0.005130
      3.06047      2.12084      4.45520         0.006682      0.004306      0.005130
      0.00000      0.00000      6.72281         0.000000     -0.000000      0.001199
      2.96053      1.62660      7.54529         0.000588      0.000174     -0.001122
      4.77670      6.11063      7.54529        -0.000588     -0.000174     -0.001122
      6.11063      2.96053      3.03155        -0.000174      0.000588     -0.001122
      1.62660      4.77670      3.03155         0.000174     -0.000588     -0.001122
      3.86861      0.00000      0.25091        -0.000000     -0.000000      0.000207
      0.00000      3.86861      4.76465        -0.000000     -0.000000      0.000207
 -----------------------------------------------------------------------------------
    total drift:                               -0.000000      0.000000      0.021883
```

The levels, in eV, are:

```
on the mesh  k = 0.3333 0.3333 0.0000  spin 2  highest filled 2.6478  lowest empty 4.2235
on the mesh  k = 0.0000 0.0000 0.5000  spin 1  highest filled 2.6419  lowest empty 4.0969
at an edge   k = 0.0000 0.0000 0.3333  spin 1  highest filled 2.6372  lowest empty 4.1106
at an edge   k = 0.0000 0.0000 0.0000  spin 1  highest filled 2.6228  lowest empty 4.1548
at an edge   k = 0.0000 0.0000 0.3333  spin 2  highest filled 2.6372  lowest empty 4.1106
at an edge   k = 0.0000 0.0000 0.0000  spin 2  highest filled 2.6228  lowest empty 4.1548
```

The gap is 4.0969 − 2.6478 = 1.4491 eV.

At a target of 7.00 GPa the points were:

```
point 1
DAV:  33    -0.434840888956E+03    0.25946E-06   -0.14598E-06  3168   0.142E-02
   1 F= -.43484089E+03 E0= -.43484089E+03  d E =-.152500E-30  mag=    -0.0000
  in kB      52.49422    52.49422    49.15425     0.00371     0.00000     0.00000
  largest force 360.0 meV/Å
point 2
DAV:  17    -0.435314620230E+03    0.14791E-05   -0.18219E-06  3440   0.301E-02
   1 F= -.43531462E+03 E0= -.43531462E+03  d E =-.176522E-28  mag=     0.0000
  in kB      58.06237    58.06237    59.49217     0.00374     0.00000     0.00000
  largest force 317.0 meV/Å
point 3
DAV:  21    -0.435483454314E+03    0.11004E-05   -0.11267E-06  2816   0.146E-02
   1 F= -.43548345E+03 E0= -.43548345E+03  d E =-.989459E-19  mag=    -0.0000
  in kB      57.15890    57.15890    61.40591     0.00422     0.00000     0.00000
  largest force 285.0 meV/Å
point 4
DAV:  16    -0.435617375337E+03   -0.10284E-05   -0.19306E-06  3392   0.230E-02
   1 F= -.43561738E+03 E0= -.43561738E+03  d E =-.221905E-18  mag=     0.0000
  in kB      56.16583    56.16583    60.01087     0.00461     0.00000     0.00000
  largest force 180.4 meV/Å
point 5
DAV:  17    -0.435558179567E+03   -0.50706E-07   -0.18418E-06  3248   0.255E-02
   1 F= -.43555818E+03 E0= -.43555818E+03  d E =-.160533E-17  mag=    -0.0000
  in kB      56.05755    56.05755    60.88106     0.00475     0.00000     0.00000
  largest force 235.8 meV/Å
point 6
DAV:  14    -0.435510928596E+03    0.10762E-05   -0.43102E-06  3760   0.356E-02
   1 F= -.43551093E+03 E0= -.43551093E+03  d E =-.203959E-16  mag=     0.0000
  in kB      65.63994    65.63994    63.44425     0.00505     0.00000     0.00000
  largest force 201.5 meV/Å
point 7
DAV:  13    -0.435554245947E+03    0.81563E-07   -0.32261E-06  3440   0.271E-02
   1 F= -.43555425E+03 E0= -.43555425E+03  d E =-.909943E-28  mag=     0.0000
  in kB      61.18334    61.18334    61.71864     0.00489     0.00000     0.00000
  largest force 38.7 meV/Å
point 8
DAV:  11    -0.435561335035E+03    0.10950E-06   -0.27617E-06  3344   0.336E-02
   1 F= -.43556134E+03 E0= -.43556134E+03  d E =-.137286E-25  mag=    -0.0000
  in kB      60.80144    60.80144    61.19048     0.00490     0.00000     0.00000
  largest force 15.7 meV/Å
point 9
DAV:  11    -0.435559164447E+03   -0.58424E-06   -0.21412E-06  3072   0.244E-02
   1 F= -.43555916E+03 E0= -.43555916E+03  d E =-.262902E-23  mag=    -0.0000
  in kB      60.71032    60.71032    60.88197     0.00490     0.00000     0.00000
  largest force 15.9 meV/Å
```

The last point's cell, positions and forces are:

```
  volume of cell :      521.05
      direct lattice vectors                 reciprocal lattice vectors
     7.660287375  0.000000000  0.000000000     0.130543405  0.000000000  0.000000000
     0.000000000  7.660287375  0.000000000     0.000000000  0.130543405  0.000000000
     0.000000000  0.000000000  8.879581161     0.000000000  0.000000000  0.112617924

 POSITION                                       TOTAL-FORCE (eV/Angst)
 -----------------------------------------------------------------------------------
      5.93598      0.80173      4.41077        -0.002220     -0.000004      0.000955
      1.72431      6.85856      4.41077         0.002220      0.000004      0.000955
      3.83014      3.83014      6.56525         0.000000     -0.000000      0.000280
      0.80173      1.72431      8.85056        -0.000004      0.002220      0.000955
      6.85856      5.93598      8.85056         0.000004     -0.002220      0.000955
      3.83014      3.83014      2.12546         0.000000     -0.000000      0.000280
      2.67433      3.12439      3.01052         0.001665      0.002842     -0.000538
      4.98596      4.53590      3.01052        -0.001665     -0.002842     -0.000538
      1.07122      0.87140      1.27321        -0.000605      0.001426      0.001481
      6.58907      6.78889      1.27321         0.000605     -0.001426      0.001481
      2.06082      0.73101      4.33011         0.002304     -0.008495      0.003300
      5.59946      6.92928      4.33011        -0.002304      0.008495      0.003300
      4.63457      1.74365      4.33362         0.001765     -0.000381      0.002882
      3.02572      5.91664      4.33362        -0.001765      0.000381      0.002882
      1.20886      0.89469      7.52894        -0.002289      0.001361      0.003236
      6.45142      6.76559      7.52894         0.002289     -0.001361      0.003236
      2.73425      2.89029      5.87975        -0.000188     -0.000502     -0.004630
      4.92603      4.77000      5.87975         0.000188      0.000502     -0.004630
      4.53590      2.67433      7.45031        -0.002842      0.001665     -0.000538
      3.12439      4.98596      7.45031         0.002842     -0.001665     -0.000538
      0.87140      6.58907      5.71300         0.001426      0.000605      0.001481
      6.78889      1.07122      5.71300        -0.001426     -0.000605      0.001481
      6.92928      2.06082      8.76990         0.008495      0.002304      0.003300
      0.73101      5.59946      8.76990        -0.008495     -0.002304      0.003300
      1.74365      3.02572      8.77342        -0.000381     -0.001765      0.002882
      5.91664      4.63457      8.77342         0.000381      0.001765      0.002882
      6.76559      1.20886      3.08915        -0.001361     -0.002289      0.003236
      0.89469      6.45142      3.08915         0.001361      0.002289      0.003236
      2.89029      4.92603      1.43996        -0.000502      0.000188     -0.004630
      4.77000      2.73425      1.43996         0.000502     -0.000188     -0.004630
      2.08663      4.66319      8.80630         0.001398     -0.011339      0.005020
      5.57366      2.99710      8.80630        -0.001398      0.011339      0.005020
      0.00000      0.00000      2.19439         0.000000     -0.000000      0.000468
      4.66319      5.57366      4.36651        -0.011339     -0.001398      0.005020
      2.99710      2.08663      4.36651         0.011339      0.001398      0.005020
      0.00000      0.00000      6.63419         0.000000     -0.000000      0.000468
      2.96329      1.58682      7.40619        -0.005027     -0.007859     -0.012895
      4.69699      6.07347      7.40619         0.005027      0.007859     -0.012895
      6.07347      2.96329      2.96640         0.007859     -0.005027     -0.012895
      1.58682      4.69699      2.96640        -0.007859      0.005027     -0.012895
      3.83014      0.00000      0.29631         0.000000     -0.000000      0.001629
      0.00000      3.83014      4.73610         0.000000     -0.000000      0.001629
 -----------------------------------------------------------------------------------
    total drift:                                0.000001     -0.000001     -0.069898
```

The levels, in eV, are:

```
on the mesh  k = 0.3333 0.3333 0.0000  spin 2  highest filled 3.1093  lowest empty 4.6268
on the mesh  k = 0.0000 0.0000 0.5000  spin 1  highest filled 3.0857  lowest empty 4.5090
at an edge   k = 0.0000 0.0000 0.3333  spin 1  highest filled 3.0805  lowest empty 4.5247
at an edge   k = 0.0000 0.0000 0.0000  spin 1  highest filled 3.0651  lowest empty 4.5769
at an edge   k = 0.0000 0.0000 0.3333  spin 2  highest filled 3.0805  lowest empty 4.5247
at an edge   k = 0.0000 0.0000 0.0000  spin 2  highest filled 3.0651  lowest empty 4.5769
```

The gap is 4.5090 − 3.1093 = 1.3997 eV.

Together, the points are:

| pressure (GPa) | volume (Å³/atom) | energy (meV/atom) | a, b, c (Å) | space group | gap (eV) | cell's moment (μB) | largest atom's moment (μB) | Be–O (Å) | Cu–I (Å) | Cu–O (Å) | V–O (Å) |
| --- | --- | --- | --- | --- | --- | --- | --- | --- | --- | --- | --- |
| 0.000 | 13.596 | 0.00 | 7.8650, 7.8650, 9.2316 | P42 | 1.452 | 0.00 | 0.69 | 1.6252 | 2.5648 | 2.0578 | 1.7138 |
| 1.514 | 13.298 | 1.31 | 7.8125, 7.8125, 9.1506 | P42 | 1.462 | 0.00 | 0.68 | 1.6183 | 2.5562 | 2.0515 | 1.7104 |
| 3.974 | 12.867 | 8.60 | 7.7372, 7.7372, 9.0275 | P42 | 1.449 | 0.00 | 0.67 | 1.6083 | 2.5444 | 2.0434 | 1.7054 |
| 6.958 | 12.406 | 24.25 | 7.6603, 7.6603, 8.8796 | P42 | 1.400 | 0.00 | 0.66 | 1.5980 | 2.5301 | 2.0381 | 1.7004 |

By 6.96 GPa the crystal's lengths have changed by -3.01% on average, and its mean bond lengths by -1.67% for Be–O, -1.35% for Cu–I, -0.96% for Cu–O and -0.78% for V–O. The columns of bonds follow the same pairs of atoms at every pressure, those that at rest are within 1.2 times an atom's nearest distance and under 1 Å longer than the sum of the covalent radii, or else under 1.1 times that sum, counting only a cation's distances to anions. No kind of bond shortens nearly as much as the cell, so the volume is lost largely by bending or from the spaces between the polyhedra.

The Birch–Murnaghan equation of third order is P = (3K/2)(x⁷ − x⁵)[1 + (3/4)(K′ − 4)(x² − 1)], with x = (V₀/V)^(1/3). With V₀ held at 13.596 Å³/atom, a fit to 4 points gives K = 66.3 ± 0.3 GPa and K′ = 3.01 ± 0.12, where the error bars are the standard errors of the fit. It returns the pressures 0.000 1.522 3.968 6.959 GPa, and misses none by more than 0.008. A single crystal under pressure has the same stress everywhere, so K should equal Reuss's bound from the elastic tensor, which is 65.1 GPa.

The parabola through the three points nearest to zero pressure gives the gap a slope of +10.7 ± 2.2 meV/GPa. Against the logarithm of the volume the slope, which is the gap's deformation potential, is -0.76 ± 0.03 eV. The error bar is the largest change as further points join the fit.

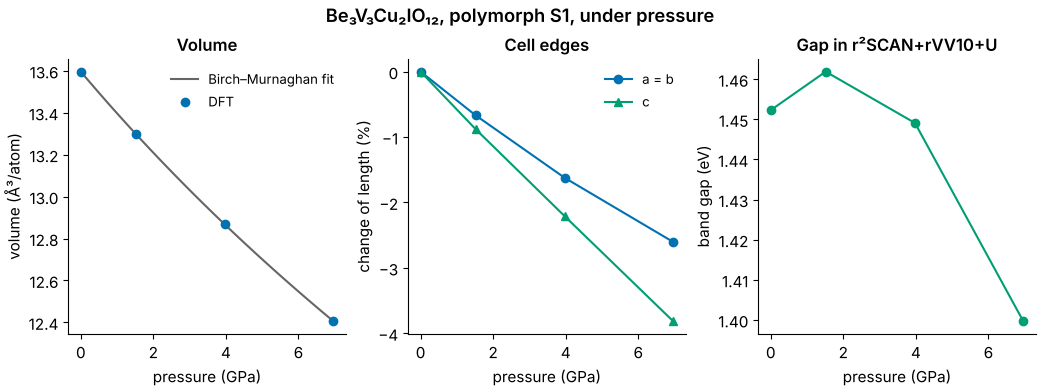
The volume of polymorph S1 against pressure (left), and the change in its cell's edges (middle) and its gap in DFT (right). That is the conventional P42 cell of these runs, whose a, b and c at rest are 7.86, 7.86 and 9.23 Å. At 6.96 GPa the volume is 8.8% smaller than at rest.

### As a strained film

The (0 0 1) planes are the lattice's most widely spaced, with the normal (0.00, 0.00, 1.00), and are the one orientation tried for a film. That plane is stretched or squeezed equally in all directions, as a substrate would hold it, with a positive misfit for a stretch, while the atoms, the thickness and the tilt of the cell's third axis relax. The cell is bulk crystal, with no surface or interface.

At a misfit of -2.0% the points were:

```
point 1
DAV:  31    -0.436380020408E+03   -0.87170E-06   -0.25573E-06  3376   0.230E-02
   1 F= -.43638002E+03 E0= -.43638002E+03  d E =-.413866E-67  mag=     0.0000
  in kB      13.21952    13.21952   -12.89552     0.00319     0.00000     0.00000
  largest force 94.3 meV/Å
point 2
DAV:  17    -0.436384243792E+03    0.15635E-05   -0.27977E-06  3544   0.311E-02
   1 F= -.43638424E+03 E0= -.43638424E+03  d E =-.174199E-19  mag=     0.0000
  in kB      17.01300    17.01300    -8.71647     0.00346     0.00000     0.00000
  largest force 107.6 meV/Å
point 3
DAV:  16    -0.436390522383E+03   -0.16079E-05   -0.66658E-06  4408   0.366E-02
   1 F= -.43639052E+03 E0= -.43639052E+03  d E =-.200511E-29  mag=     0.0000
  in kB      19.68316    19.68316    -7.35605     0.00345     0.00000     0.00000
  largest force 51.1 meV/Å
point 4
DAV:  13    -0.436391265399E+03    0.13142E-05   -0.13459E-05  4856   0.355E-02
   1 F= -.43639127E+03 E0= -.43639127E+03  d E =-.599277E-20  mag=     0.0000
  in kB      17.62816    17.62816    -8.25794     0.00343     0.00000     0.00000
  largest force 37.3 meV/Å
point 5
DAV:  10    -0.436393388455E+03   -0.17399E-05   -0.30679E-06  3696   0.357E-02
   1 F= -.43639339E+03 E0= -.43639339E+03  d E =-.219188E-20  mag=    -0.0000
  in kB      18.57448    18.57448    -7.86647     0.00344     0.00000     0.00000
  largest force 11.0 meV/Å
point 6
DAV:   8    -0.436393245233E+03    0.13355E-05   -0.20674E-06  3728   0.239E-02
   1 F= -.43639325E+03 E0= -.43639325E+03  d E =-.215287E-17  mag=     0.0000
  in kB      18.13548    18.13548    -8.06993     0.00342     0.00000     0.00000
  largest force 7.8 meV/Å
```

The last point's cell, positions and forces are:

```
  volume of cell :      557.40
      direct lattice vectors                 reciprocal lattice vectors
     7.707653600  0.000000000  0.000000000     0.129741171  0.000000000  0.000000000
     0.000000000  7.707653600  0.000000000     0.000000000  0.129741171  0.000000000
     0.000000000  0.000000000  9.382615505     0.000000000  0.000000000  0.106580089

 POSITION                                       TOTAL-FORCE (eV/Angst)
 -----------------------------------------------------------------------------------
      5.97930      0.75945      4.62602        -0.000449      0.000025     -0.000498
      1.72836      6.94821      4.62602         0.000449     -0.000025     -0.000498
      3.85383      3.85383      6.99633         0.000000     -0.000000     -0.000330
      0.75945      1.72836      9.31733         0.000025      0.000449     -0.000498
      6.94821      5.97930      9.31733        -0.000025     -0.000449     -0.000498
      3.85383      3.85383      2.30502         0.000000     -0.000000     -0.000330
      2.73008      3.18118      3.28918        -0.001012      0.001390      0.001086
      4.97757      4.52648      3.28918         0.001012     -0.001390      0.001086
      1.00424      0.90414      1.29203         0.000562     -0.000178     -0.000749
      6.70342      6.80351      1.29203        -0.000562      0.000178     -0.000749
      2.15021      0.76665      4.58602        -0.001403      0.001042     -0.001513
      5.55744      6.94100      4.58602         0.001403     -0.001042     -0.001513
      4.70136      1.76944      4.55961        -0.000700     -0.000057      0.000165
      3.00629      5.93821      4.55961         0.000700      0.000057      0.000165
      1.14099      0.92824      7.93419        -0.001218     -0.000471      0.000026
      6.56666      6.77941      7.93419         0.001218      0.000471      0.000026
      2.83095      2.87540      6.22809        -0.000160      0.000779     -0.000462
      4.87670      4.83226      6.22809         0.000160     -0.000779     -0.000462
      4.52648      2.73008      7.98048        -0.001390     -0.001012      0.001086
      3.18118      4.97757      7.98048         0.001390      0.001012      0.001086
      0.90414      6.70342      5.98334        -0.000178     -0.000562     -0.000749
      6.80351      1.00424      5.98334         0.000178      0.000562     -0.000749
      6.94100      2.15021      9.27733        -0.001042     -0.001403     -0.001513
      0.76665      5.55744      9.27733         0.001042      0.001403     -0.001513
      1.76944      3.00629      9.25092        -0.000057      0.000700      0.000165
      5.93821      4.70136      9.25092         0.000057     -0.000700      0.000165
      6.77941      1.14099      3.24288         0.000471     -0.001218      0.000026
      0.92824      6.56666      3.24288        -0.000471      0.001218      0.000026
      2.87540      4.87670      1.53678         0.000779      0.000160     -0.000462
      4.83226      2.83095      1.53678        -0.000779     -0.000160     -0.000462
      2.13743      4.64228      9.34842         0.006877     -0.003143      0.001883
      5.57022      3.06538      9.34842        -0.006877      0.003143      0.001883
      0.00000      0.00000      2.26521         0.000000     -0.000000      0.001269
      4.64228      5.57022      4.65711        -0.003143     -0.006877      0.001883
      3.06538      2.13743      4.65711         0.003143      0.006877      0.001883
      0.00000      0.00000      6.95652         0.000000     -0.000000      0.001269
      2.93395      1.62877      7.83254        -0.003287      0.001583     -0.000336
      4.77370      6.07888      7.83254         0.003287     -0.001583     -0.000336
      6.07888      2.93395      3.14123        -0.001583     -0.003287     -0.000336
      1.62877      4.77370      3.14123         0.001583      0.003287     -0.000336
      3.85383      0.00000      0.19690         0.000000     -0.000000     -0.000145
      0.00000      3.85383      4.88820         0.000000     -0.000000     -0.000145
 -----------------------------------------------------------------------------------
    total drift:                                0.000000     -0.000000     -0.040926
```

The levels, in eV, are:

```
on the mesh  k = 0.0000 0.0000 0.5000  spin 1  highest filled 2.2919  lowest empty 3.7869
at an edge   k = 0.0000 0.0000 0.3333  spin 1  highest filled 2.2866  lowest empty 3.7978
at an edge   k = 0.0000 0.0000 0.0000  spin 1  highest filled 2.2702  lowest empty 3.8326
at an edge   k = 0.0000 0.0000 0.3333  spin 2  highest filled 2.2866  lowest empty 3.7978
at an edge   k = 0.0000 0.0000 0.0000  spin 2  highest filled 2.2702  lowest empty 3.8326
```

The gap is 3.7869 − 2.2919 = 1.4950 eV.

At a misfit of +2.0% the points were:

```
point 1
DAV:  29    -0.436380681583E+03    0.34829E-06   -0.28942E-06  3640   0.453E-02
   1 F= -.43638068E+03 E0= -.43638068E+03  d E =-.301726E-14  mag=     0.0000
  in kB     -28.52232   -28.52232    -2.91039    -0.00146     0.00000     0.00000
  largest force 102.1 meV/Å
point 2
DAV:  16    -0.436377434113E+03    0.32286E-06   -0.53051E-06  4072   0.459E-02
   1 F= -.43637743E+03 E0= -.43637743E+03  d E =-.183390E-49  mag=    -0.0000
  in kB     -35.08140   -35.08140    -8.28742    -0.00103     0.00000     0.00000
  largest force 87.4 meV/Å
point 3
DAV:  17    -0.436389113006E+03    0.62081E-06   -0.22575E-06  3272   0.279E-02
   1 F= -.43638911E+03 E0= -.43638911E+03  d E =-.878939E-72  mag=    -0.0000
  in kB     -30.84195   -30.84195    -5.31959    -0.00141     0.00000     0.00000
  largest force 48.2 meV/Å
point 4
DAV:  13    -0.436392926473E+03   -0.27110E-06   -0.12156E-05  4776   0.322E-02
   1 F= -.43639293E+03 E0= -.43639293E+03  d E =-.453018E-59  mag=    -0.0000
  in kB     -32.25662   -32.25662    -7.25067    -0.00128     0.00000     0.00000
  largest force 14.3 meV/Å
point 5
DAV:  13    -0.436392876655E+03    0.55286E-06   -0.97839E-07  3136   0.199E-02
   1 F= -.43639288E+03 E0= -.43639288E+03  d E =-.398880E-65  mag=    -0.0000
  in kB     -32.96318   -32.96318    -8.12859    -0.00134     0.00000     0.00000
  largest force 11.7 meV/Å
point 6
DAV:  15    -0.436393003481E+03   -0.20501E-05   -0.16962E-06  2736   0.204E-02
   1 F= -.43639300E+03 E0= -.43639300E+03  d E =-.866381E-60  mag=     0.0000
  in kB     -32.97460   -32.97460    -8.10401    -0.00131     0.00000     0.00000
  largest force 7.1 meV/Å
point 7
DAV:  11    -0.436393059464E+03   -0.82785E-06   -0.31842E-06  3144   0.276E-02
   1 F= -.43639306E+03 E0= -.43639306E+03  d E =-.193572E-62  mag=     0.0000
  in kB     -33.14836   -33.14836    -8.20179    -0.00135     0.00000     0.00000
  largest force 20.1 meV/Å
point 8
DAV:  10    -0.436393365151E+03   -0.15586E-05   -0.17035E-06  3024   0.228E-02
   1 F= -.43639337E+03 E0= -.43639337E+03  d E =-.695771E-61  mag=     0.0000
  in kB     -32.67833   -32.67833    -7.68680    -0.00132     0.00000     0.00000
  largest force 17.4 meV/Å
point 9
DAV:   9    -0.436393411887E+03   -0.11445E-05   -0.32983E-06  3376   0.313E-02
   1 F= -.43639341E+03 E0= -.43639341E+03  d E =-.630698E-63  mag=    -0.0000
  in kB     -32.87196   -32.87196    -7.68915    -0.00133     0.00000     0.00000
  largest force 7.1 meV/Å
```

The last point's cell, positions and forces are:

```
  volume of cell :      585.32
      direct lattice vectors                 reciprocal lattice vectors
     8.022251800  0.000000000  0.000000000     0.124653280  0.000000000  0.000000000
     0.000000000  8.022251800  0.000000000     0.000000000  0.124653280  0.000000000
     0.000000000  0.000000000  9.094959771     0.000000000  0.000000000  0.109951009

 POSITION                                       TOTAL-FORCE (eV/Angst)
 -----------------------------------------------------------------------------------
      6.14901      0.72561      4.46159        -0.001308      0.002263     -0.001437
      1.87324      7.29664      4.46159         0.001308     -0.002263     -0.001437
      4.01113      4.01113      6.80184         0.000000      0.000000      0.000705
      0.72561      1.87324      9.00907         0.002263      0.001308     -0.001437
      7.29664      6.14901      9.00907        -0.002263     -0.001308     -0.001437
      4.01113      4.01113      2.25436         0.000000      0.000000      0.000705
      2.87541      3.33903      3.23259         0.001506     -0.000828     -0.000322
      5.14684      4.68322      3.23259        -0.001506      0.000828     -0.000322
      0.94005      0.97670      1.24002        -0.001098     -0.001316      0.001403
      7.08220      7.04555      1.24002         0.001098      0.001316      0.001403
      2.36568      0.80356      4.42937        -0.000086      0.002974     -0.001546
      5.65657      7.21869      4.42937         0.000086     -0.002974     -0.001546
      4.90802      1.83190      4.41025         0.001168     -0.001206      0.000158
      3.11423      6.19035      4.41025        -0.001168      0.001206      0.000158
      1.13359      1.03209      7.66715         0.004750      0.004398      0.003008
      6.88866      6.99016      7.66715        -0.004750     -0.004398      0.003008
      2.98856      2.99079      6.04394         0.000012     -0.001772     -0.001053
      5.03369      5.03146      6.04394        -0.000012      0.001772     -0.001053
      4.68322      2.87541      7.78007         0.000828      0.001506     -0.000322
      3.33903      5.14684      7.78007        -0.000828     -0.001506     -0.000322
      0.97670      7.08220      5.78750        -0.001316      0.001098      0.001403
      7.04555      0.94005      5.78750         0.001316     -0.001098      0.001403
      7.21869      2.36568      8.97685        -0.002974     -0.000086     -0.001546
      0.80356      5.65657      8.97685         0.002974      0.000086     -0.001546
      1.83190      3.11423      8.95773        -0.001206     -0.001168      0.000158
      6.19035      4.90802      8.95773         0.001206      0.001168      0.000158
      6.99016      1.13359      3.11967        -0.004398      0.004750      0.003008
      1.03209      6.88866      3.11967         0.004398     -0.004750      0.003008
      2.99079      5.03369      1.49646        -0.001772     -0.000012     -0.001053
      5.03146      2.98856      1.49646         0.001772      0.000012     -0.001053
      2.20115      4.76509      9.05254         0.002074     -0.000832      0.002039
      5.82110      3.25716      9.05254        -0.002074      0.000832      0.002039
      0.00000      0.00000      2.20532         0.000000      0.000000     -0.001410
      4.76509      5.82110      4.50506        -0.000832     -0.002074      0.002039
      3.25716      2.20115      4.50506         0.000832      0.002074      0.002039
      0.00000      0.00000      6.75280         0.000000      0.000000     -0.001410
      2.99875      1.75124      7.64631        -0.000070      0.001311     -0.003742
      5.02351      6.27102      7.64631         0.000070     -0.001311     -0.003742
      6.27102      2.99875      3.09883        -0.001311     -0.000070     -0.003742
      1.75124      5.02351      3.09883         0.001311      0.000070     -0.003742
      4.01113      0.00000      0.13872         0.000000      0.000000      0.003689
      0.00000      4.01113      4.68620         0.000000      0.000000      0.003689
 -----------------------------------------------------------------------------------
    total drift:                                0.000000     -0.000000      0.009265
```

The levels, in eV, are:

```
on the mesh  k = 0.0000 0.0000 0.5000  spin 1  highest filled 1.7499  lowest empty 3.1520
at an edge   k = 0.0000 0.0000 0.3333  spin 1  highest filled 1.7481  lowest empty 3.1611
at an edge   k = 0.0000 0.0000 0.0000  spin 1  highest filled 1.7431  lowest empty 3.1902
at an edge   k = 0.0000 0.0000 0.3333  spin 2  highest filled 1.7481  lowest empty 3.1611
at an edge   k = 0.0000 0.0000 0.0000  spin 2  highest filled 1.7431  lowest empty 3.1902
```

The gap is 3.1520 − 1.7499 = 1.4021 eV.

The stress that the unstrained cell keeps does work on any strain, which would favour one sign. So the strain energy is the energy less V₀ σ₀:ε, where ε is the whole strain of the relaxed cell. Together, the points are:

| misfit (%) | energy (meV/atom) | strain energy (meV/atom) | from the elastic tensor (meV/atom) | mean tension in the plane (GPa) | strain along the normal (%) | space group | gap (eV) | cell's moment (μB) | largest atom's moment (μB) |
| --- | --- | --- | --- | --- | --- | --- | --- | --- | --- |
| -2.0 | 4.39 | 4.46 | 4.38 | -2.643 | 1.64 | P42 | 1.495 | 0.00 | 0.68 |
| 0.0 | 0.00 | 0.00 | 0.00 | 0.000 | 0.00 | P42 | 1.452 | 0.00 | 0.69 |
| 2.0 | 4.39 | 4.32 | 4.38 | 2.496 | -1.48 | P42 | 1.402 | 0.00 | 0.70 |

The elastic tensor gives this plane a biaxial modulus M of 128.9 GPa, an energy of M e² per volume, and a strain along the normal of -0.77 e. The strain energies depart from that as the response stops being linear.

A strain can split a band edge or change which band it is, so the gap's slope is given for each side, from the unstrained point and the nearest other. For each 1% by which the misfit rises it is -21 meV when squeezed and -25 meV when stretched.

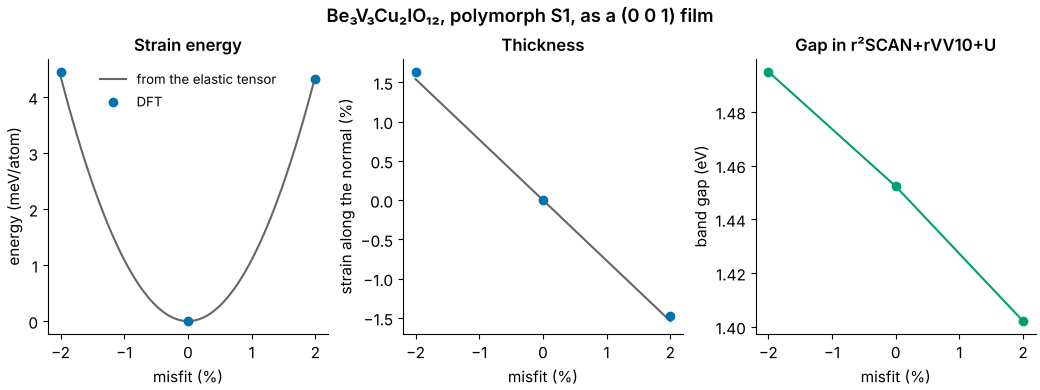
The strain energy of polymorph S1 when its (0 0 1) plane is stretched or squeezed equally in all directions (left), and its strain along the normal (middle) and its gap in DFT (right). The grey lines are what the elastic tensor predicts.

### How far to trust it

The error bars are those of the fits, and leave out the functional's error and the effect of temperature. These runs follow this polymorph alone, in its own cell and symmetry, so they would miss most transitions. These gaps are those of r²SCAN+rVV10+U, which are usually too small, so their changes mean more than their sizes.

Further known sources of error: the size of the finite steps or strains.

## Ideal strength of Be3V3Cu2IO12, polymorph S1

The ideal strength is the highest stress that a perfect crystal bears before it gives way. A real one fails at its flaws far sooner, but the ideal strength sets the limit, and shows which bonds go first and whether shear or tension is the easier way to fail.

The settings and the unstrained structure are those of the elastic constants: VASP with plane waves up to 600 eV and r²SCAN+rVV10 with a Hubbard U of 3.4 eV on Cu's d shell (fitted to HSE06's moment), in a cell of 42 atoms with a 3×3×2 k-mesh. There is no spin–orbit coupling. The spins are in the lowest collinear order that was found for this structure. A load is applied in steps, each to the last one's relaxed cell. One strain is imposed, and the other five and the atoms relax until those stresses match the unstrained cell's, to forces under 10 meV/Å, or 20 after eight points. A relaxation starts from a guess in the open learned potential PET-OMat, where that stays near the start. That guess could break a bond too soon, so where the stress falls by over 3% straight after its highest, the step is done again without it. A load ends once its stress has fallen by about 2% from its highest, or after twelve steps, or at a step that doesn't settle. So only the first peak is found, which may be a slip or a change of structure rather than a fracture. The first pull is across the most widely spaced planes. The shear slides the most widely spaced planes along their shortest repeat, in one sense only. The cell keeps whatever symmetry the load leaves it, so a weaker way of failing that breaks that symmetry, or needs a larger cell, would be missed. The numbers of k-points and of points in the Fourier grids stay as they were, so along a stretch the k-mesh gets finer and the grids coarser.

For each point the listings have VASP's last cycle, its energy in eV and its stress, and then the largest force. The stress is in kbar, in the order xx, yy, zz, xy, yz, zx, and is positive in compression. In the tables it is multiplied by −0.1 and resolved on the load. It is the true stress, and the strain is the engineering one. Normal stresses first have the finite basis's offset taken off, which is 0.788 GPa, with tension positive, times the unstrained volume over the cell's own. The unstrained cell keeps a stress of 0.022 0.022 0.006 0.000 0.000 0.000 GPa, with tension positive and in the order xx, yy, zz, yz, xz, xy. Indices are the conventional cell's, and Cartesian directions refer to the frame that has x along a, y along b and z along c. The unstrained cell's last point was:

```
DAV:  14    -0.436577626718E+03    0.29948E-07   -0.25738E-08  2448   0.194E-03
   1 F= -.43657763E+03 E0= -.43657763E+03  d E =-.137851-100  mag=     0.0000
  in kB      -8.10295    -8.10295    -7.94817     0.00120     0.00000     0.00000
```

Gaps are followed on the k-mesh alone, whose points are in the calculated cell's reciprocal vectors, so the true one may be smaller.

The levels, in eV, are:

```
on the mesh  k = 0.0000 0.0000 0.5000  spin 1  highest filled 2.0282  lowest empty 3.4805
```

The gap is 3.4805 − 2.0282 = 1.4523 eV.

### The pull along [0 0 1]

In Cartesian axes the pull is along (0.00, 0.00, 1.00). Each step adds a strain of 4% to the last cell. At step 5 the stress fell when the relaxation started from the guess, so that run is set aside, and from that step on the listings are of runs without one.

Step 1:

```
point 1
DAV:  29    -0.436068928473E+03   -0.16247E-05   -0.46489E-06  4000   0.299E-02
   1 F= -.43606893E+03 E0= -.43606893E+03  d E =-.547573E-63  mag=     0.0000
  in kB      -5.53827    -5.53827   -36.31459     0.00165     0.00000     0.00000
  largest force 291.5 meV/Å
point 2
DAV:  15    -0.436261661673E+03    0.19700E-05   -0.42227E-06  4096   0.447E-02
   1 F= -.43626166E+03 E0= -.43626166E+03  d E =-.450663E-80  mag=     0.0000
  in kB     -11.66098   -11.66098   -42.58944     0.00177     0.00000     0.00000
  largest force 262.3 meV/Å
point 3
DAV:  18    -0.436308246844E+03    0.12446E-05   -0.11176E-05  4728   0.314E-02
   1 F= -.43630825E+03 E0= -.43630825E+03  d E =-.360147-109  mag=     0.0000
  in kB     -16.38056   -16.38056   -42.68520     0.00166     0.00000     0.00000
  largest force 436.3 meV/Å
point 4
DAV:  14    -0.436330164634E+03    0.10011E-05   -0.28087E-06  3488   0.471E-02
   1 F= -.43633016E+03 E0= -.43633016E+03  d E =-.339893E-96  mag=    -0.0000
  in kB      -9.94472    -9.94472   -43.05508     0.00144     0.00000     0.00000
  largest force 73.5 meV/Å
point 5
DAV:  13    -0.436334428283E+03    0.20982E-05   -0.23999E-06  3432   0.596E-02
   1 F= -.43633443E+03 E0= -.43633443E+03  d E =-.124066E-94  mag=    -0.0000
  in kB      -7.23388    -7.23388   -41.65403     0.00138     0.00000     0.00000
  largest force 52.7 meV/Å
point 6
DAV:  11    -0.436335724532E+03   -0.11777E-05   -0.83241E-06  4408   0.437E-02
   1 F= -.43633572E+03 E0= -.43633572E+03  d E =-.506851E-95  mag=     0.0000
  in kB      -8.60543    -8.60543   -42.77644     0.00142     0.00000     0.00000
  largest force 25.8 meV/Å
point 7
DAV:   9    -0.436335140561E+03   -0.32445E-06   -0.74983E-06  5120   0.505E-02
   1 F= -.43633514E+03 E0= -.43633514E+03  d E =-.157289E-97  mag=    -0.0000
  in kB      -7.63707    -7.63707   -41.91201     0.00141     0.00000     0.00000
  largest force 13.2 meV/Å
point 8
DAV:   9    -0.436335539718E+03    0.55353E-06   -0.22386E-06  2688   0.305E-02
   1 F= -.43633554E+03 E0= -.43633554E+03  d E =-.301350E-96  mag=    -0.0000
  in kB      -7.80259    -7.80259   -42.00569     0.00138     0.00000     0.00000
  largest force 2.8 meV/Å
```

The last point's cell, positions and forces are:

```
  volume of cell :      581.51
      direct lattice vectors                 reciprocal lattice vectors
     7.782539090  0.000000000  0.000000000     0.128492769  0.000000000  0.000000000
     0.000000000  7.782539090  0.000000000     0.000000000  0.128492769  0.000000000
     0.000000000  0.000000000  9.600878500     0.000000000  0.000000000  0.104157135

 POSITION                                       TOTAL-FORCE (eV/Angst)
 -----------------------------------------------------------------------------------
      6.02696      0.72878      4.71613        -0.000681      0.000367     -0.000275
      1.75558      7.05376      4.71613         0.000681     -0.000367     -0.000275
      3.89127      3.89127      7.18606         0.000000      0.000000      0.000363
      0.72878      1.75558      9.51657         0.000367      0.000681     -0.000275
      7.05376      6.02696      9.51657        -0.000367     -0.000681     -0.000275
      3.89127      3.89127      2.38562         0.000000      0.000000      0.000363
      2.78109      3.23683      3.42327         0.001105      0.000221     -0.000039
      5.00144      4.54571      3.42327        -0.001105     -0.000221     -0.000039
      0.95464      0.93688      1.30086         0.001186      0.000251     -0.001201
      6.82789      6.84566      1.30086        -0.001186     -0.000251     -0.001201
      2.21843      0.79668      4.69353        -0.001095      0.000503      0.000470
      5.56411      6.98586      4.69353         0.001095     -0.000503      0.000470
      4.76384      1.78302      4.65295         0.000477     -0.001555     -0.001728
      3.01870      5.99952      4.65295        -0.000477      0.001555     -0.001728
      1.10477      0.96543      8.10538        -0.000895     -0.000286      0.001230
      6.67777      6.81711      8.10538         0.000895      0.000286      0.001230
      2.91020      2.88544      6.37832         0.000163     -0.000983      0.001201
      4.87234      4.89710      6.37832        -0.000163      0.000983      0.001201
      4.54571      2.78109      8.22371        -0.000221      0.001105     -0.000039
      3.23683      5.00144      8.22371         0.000221     -0.001105     -0.000039
      0.93688      6.82789      6.10130         0.000251     -0.001186     -0.001201
      6.84566      0.95464      6.10130        -0.000251      0.001186     -0.001201
      6.98586      2.21843      9.49397        -0.000503     -0.001095      0.000470
      0.79668      5.56411      9.49397         0.000503      0.001095      0.000470
      1.78302      3.01870      9.45338        -0.001555     -0.000477     -0.001728
      5.99952      4.76384      9.45338         0.001555      0.000477     -0.001728
      6.81711      1.10477      3.30494         0.000286     -0.000895      0.001230
      0.96543      6.67777      3.30494        -0.000286      0.000895      0.001230
      2.88544      4.87234      1.57788        -0.000983     -0.000163      0.001201
      4.89710      2.91020      1.57788         0.000983      0.000163      0.001201
      2.17279      4.65405      9.58280        -0.000500     -0.002415     -0.001365
      5.60975      3.12849      9.58280         0.000500      0.002415     -0.001365
      0.00000      0.00000      2.29826         0.000000      0.000000      0.002034
      4.65405      5.60975      4.78236        -0.002415      0.000500     -0.001365
      3.12849      2.17279      4.78236         0.002415     -0.000500     -0.001365
      0.00000      0.00000      7.09869         0.000000      0.000000      0.002034
      2.92550      1.67706      8.03009         0.000010      0.001535      0.000512
      4.85704      6.10548      8.03009        -0.000010     -0.001535      0.000512
      6.10548      2.92550      3.22965        -0.001535      0.000010      0.000512
      1.67706      4.85704      3.22965         0.001535     -0.000010      0.000512
      3.89127      0.00000      0.13181         0.000000      0.000000     -0.000005
      0.00000      3.89127      4.93225         0.000000      0.000000     -0.000005
 -----------------------------------------------------------------------------------
    total drift:                                0.000000     -0.000000     -0.019153
```

The levels, in eV, are:

```
on the mesh  k = 0.0000 0.0000 0.5000  spin 1  highest filled 1.8558  lowest empty 3.3337
```

The gap is 3.3337 − 1.8558 = 1.4779 eV.

Step 2:

```
point 1
DAV:  30    -0.435355719254E+03   -0.16107E-05   -0.56317E-06  3976   0.384E-02
   1 F= -.43535572E+03 E0= -.43535572E+03  d E =-.356541E-73  mag=     0.0000
  in kB      -5.33435    -5.33435   -73.93599     0.00136     0.00000     0.00000
  largest force 267.0 meV/Å
point 2
DAV:  17    -0.435521548599E+03   -0.17196E-05   -0.14592E-05  5104   0.357E-02
   1 F= -.43552155E+03 E0= -.43552155E+03  d E =-.102298E-89  mag=     0.0000
  in kB     -11.41383   -11.41383   -79.72794     0.00175     0.00000     0.00000
  largest force 254.3 meV/Å
point 3
DAV:  16    -0.435559784222E+03    0.20921E-05   -0.63712E-06  4560   0.595E-02
   1 F= -.43555978E+03 E0= -.43555978E+03  d E =-.834544E-11  mag=     0.0000
  in kB     -15.01632   -15.01632   -81.00498     0.00168     0.00000     0.00000
  largest force 334.2 meV/Å
point 4
DAV:  14    -0.435571816019E+03    0.78508E-06   -0.10225E-06  3112   0.286E-02
   1 F= -.43557182E+03 E0= -.43557182E+03  d E =-.427135E-11  mag=    -0.0000
  in kB      -8.49135    -8.49135   -79.53164     0.00155     0.00000     0.00000
  largest force 41.1 meV/Å
point 5
DAV:  13    -0.435573539229E+03   -0.12842E-05   -0.20442E-06  3160   0.261E-02
   1 F= -.43557354E+03 E0= -.43557354E+03  d E =-.317101E-11  mag=     0.0000
  in kB      -7.25960    -7.25960   -78.88933     0.00154     0.00000     0.00000
  largest force 26.4 meV/Å
point 6
DAV:  12    -0.435574251160E+03   -0.19938E-06   -0.16550E-06  2864   0.284E-02
   1 F= -.43557425E+03 E0= -.43557425E+03  d E =-.613583E-11  mag=    -0.0000
  in kB      -7.56498    -7.56498   -78.95076     0.00154     0.00000     0.00000
  largest force 8.9 meV/Å
```

The last point's cell, positions and forces are:

```
  volume of cell :      590.54
      direct lattice vectors                 reciprocal lattice vectors
     7.690450467  0.000000000  0.000000000     0.130031395  0.000000000  0.000000000
     0.000000000  7.690450467  0.000000000     0.000000000  0.130031395  0.000000000
     0.000000000  0.000000000  9.984913600     0.000000000  0.000000000  0.100151092

 POSITION                                       TOTAL-FORCE (eV/Angst)
 -----------------------------------------------------------------------------------
      5.98174      0.72007      4.90399         0.001555     -0.001989      0.000957
      1.70871      6.97038      4.90399        -0.001555      0.001989      0.000957
      3.84523      3.84523      7.48351         0.000000     -0.000000      0.000078
      0.72007      1.70871      9.89645        -0.001989     -0.001555      0.000957
      6.97038      5.98174      9.89645         0.001989      0.001555      0.000957
      3.84523      3.84523      2.49106         0.000000     -0.000000      0.000078
      2.75561      3.19953      3.58440        -0.001607     -0.002317     -0.000921
      4.93485      4.49092      3.58440         0.001607      0.002317     -0.000921
      0.93733      0.93331      1.34610        -0.003538     -0.000005      0.001289
      6.75312      6.75714      1.34610         0.003538      0.000005      0.001289
      2.16931      0.80513      4.89442         0.007960      0.003965     -0.000419
      5.52114      6.88532      4.89442        -0.007960     -0.003965     -0.000419
      4.71405      1.76432      4.83468        -0.000887      0.000321      0.001828
      2.97640      5.92613      4.83468         0.000887     -0.000321      0.001828
      1.07289      0.95103      8.42703        -0.000012      0.001466     -0.000775
      6.61756      6.73942      8.42703         0.000012     -0.001466     -0.000775
      2.90861      2.82775      6.63357        -0.001512      0.000652      0.001149
      4.78184      4.86270      6.63357         0.001512     -0.000652      0.001149
      4.49092      2.75561      8.57686         0.002317     -0.001607     -0.000921
      3.19953      4.93485      8.57686        -0.002317      0.001607     -0.000921
      0.93331      6.75312      6.33856        -0.000005      0.003538      0.001289
      6.75714      0.93733      6.33856         0.000005     -0.003538      0.001289
      6.88532      2.16931      9.88688        -0.003965      0.007960     -0.000419
      0.80513      5.52114      9.88688         0.003965     -0.007960     -0.000419
      1.76432      2.97640      9.82714         0.000321      0.000887      0.001828
      5.92613      4.71405      9.82714        -0.000321     -0.000887      0.001828
      6.73942      1.07289      3.43458        -0.001466     -0.000012     -0.000775
      0.95103      6.61756      3.43458         0.001466      0.000012     -0.000775
      2.82775      4.78184      1.64111         0.000652      0.001512      0.001149
      4.86270      2.90861      1.64111        -0.000652     -0.001512      0.001149
      2.17300      4.60372      0.00044        -0.004151      0.002722     -0.000593
      5.51745      3.08673      0.00044         0.004151     -0.002722     -0.000593
      0.00000      0.00000      2.37088         0.000000     -0.000000     -0.001142
      4.60372      5.51745      4.99290         0.002722      0.004151     -0.000593
      3.08673      2.17300      4.99290        -0.002722     -0.004151     -0.000593
      0.00000      0.00000      7.36333         0.000000      0.000000     -0.001142
      2.88669      1.65810      8.33362         0.003307     -0.004870     -0.000921
      4.80376      6.03235      8.33362        -0.003307      0.004870     -0.000921
      6.03235      2.88669      3.34116         0.004870      0.003307     -0.000921
      1.65810      4.80376      3.34116        -0.004870     -0.003307     -0.000921
      3.84523      0.00000      0.09734         0.000000     -0.000000     -0.002121
      0.00000      3.84523      5.08979         0.000000      0.000000     -0.002121
 -----------------------------------------------------------------------------------
    total drift:                               -0.000000      0.000000     -0.062141
```

The levels, in eV, are:

```
on the mesh  k = 0.0000 0.0000 0.5000  spin 1  highest filled 1.7022  lowest empty 3.2159
```

The gap is 3.2159 − 1.7022 = 1.5137 eV.

Step 3:

```
point 1
DAV:  31    -0.434089333615E+03   -0.98648E-06   -0.18596E-06  3504   0.250E-02
   1 F= -.43408933E+03 E0= -.43408933E+03  d E =-.847959E-15  mag=    -0.0000
  in kB      -5.33327    -5.33327  -113.88561     0.00103     0.00000     0.00000
  largest force 340.0 meV/Å
point 2
DAV:  20    -0.434209035351E+03   -0.12707E-05   -0.60398E-06  3976   0.218E-02
   1 F= -.43420904E+03 E0= -.43420904E+03  d E =-.157106E-97  mag=    -0.0000
  in kB     -11.71962   -11.71962  -121.34905     0.00118     0.00000     0.00000
  largest force 270.6 meV/Å
point 3
DAV:  14    -0.434234781233E+03   -0.43739E-06   -0.21161E-06  3776   0.233E-02
   1 F= -.43423478E+03 E0= -.43423478E+03  d E =-.178372-100  mag=     0.0000
  in kB     -11.40598   -11.40598  -119.70759     0.00145     0.00000     0.00000
  largest force 162.2 meV/Å
point 4
DAV:  13    -0.434240689674E+03    0.17224E-05   -0.16072E-05  5536   0.379E-02
   1 F= -.43424069E+03 E0= -.43424069E+03  d E =-.120410-101  mag=    -0.0000
  in kB      -8.67211    -8.67211  -119.00677     0.00170     0.00000     0.00000
  largest force 46.9 meV/Å
point 5
DAV:  11    -0.434240666396E+03    0.10391E-05   -0.16903E-05  4808   0.348E-02
   1 F= -.43424067E+03 E0= -.43424067E+03  d E =-.754465-100  mag=    -0.0000
  in kB      -6.37979    -6.37979  -117.59465     0.00163     0.00000     0.00000
  largest force 26.8 meV/Å
point 6
DAV:  13    -0.434241259333E+03   -0.16418E-05   -0.13218E-06  2696   0.200E-02
   1 F= -.43424126E+03 E0= -.43424126E+03  d E =-.975341E-98  mag=    -0.0000
  in kB      -8.11677    -8.11677  -118.81040     0.00159     0.00000     0.00000
  largest force 9.8 meV/Å
point 7
DAV:   9    -0.434240894019E+03   -0.78906E-06   -0.23489E-06  3912   0.328E-02
   1 F= -.43424089E+03 E0= -.43424089E+03  d E =-.340061E-99  mag=     0.0000
  in kB      -8.46808    -8.46808  -119.03721     0.00165     0.00000     0.00000
  largest force 27.5 meV/Å
point 8
DAV:   8    -0.434240970773E+03   -0.90334E-06   -0.99399E-06  5104   0.352E-02
   1 F= -.43424097E+03 E0= -.43424097E+03  d E =-.519153E-99  mag=    -0.0000
  in kB      -7.97249    -7.97249  -118.84569     0.00165     0.00000     0.00000
  largest force 5.2 meV/Å
```

The last point's cell, positions and forces are:

```
  volume of cell :      598.44
      direct lattice vectors                 reciprocal lattice vectors
     7.591405368  0.000000000  0.000000000     0.131727915  0.000000000  0.000000000
     0.000000000  7.591405368  0.000000000     0.000000000  0.131727915  0.000000000
     0.000000000  0.000000000 10.384310100     0.000000000  0.000000000  0.096299127

 POSITION                                       TOTAL-FORCE (eV/Angst)
 -----------------------------------------------------------------------------------
      5.92471      0.71711      5.10843        -0.000566     -0.000903      0.000731
      1.66670      6.87430      5.10843         0.000566      0.000903      0.000731
      3.79570      3.79570      7.78035         0.000000     -0.000000      0.000300
      0.71711      1.66670     10.30058        -0.000903      0.000566      0.000731
      6.87430      5.92471     10.30058         0.000903     -0.000566      0.000731
      3.79570      3.79570      2.58820        -0.000000     -0.000000      0.000300
      2.72462      3.15252      3.73951         0.000322      0.000282      0.000486
      4.86678      4.43889      3.73951        -0.000322     -0.000282      0.000486
      0.91701      0.93357      1.40331        -0.001939      0.002030     -0.000027
      6.67440      6.65783      1.40331         0.001939     -0.002030     -0.000027
      2.12400      0.80654      5.10124         0.001206     -0.000203      0.000446
      5.46741      6.78487      5.10124        -0.001206      0.000203      0.000446
      4.66045      1.75620      5.03306        -0.001131     -0.000554      0.000858
      2.93095      5.83521      5.03306         0.001131      0.000554      0.000858
      1.04246      0.94163      8.76002        -0.001107      0.001041      0.000069
      6.54894      6.64977      8.76002         0.001107     -0.001041      0.000069
      2.89803      2.76836      6.89249         0.000479      0.000059      0.000431
      4.69338      4.82305      6.89249        -0.000479     -0.000059      0.000431
      4.43889      2.72462      8.93166        -0.000282      0.000322      0.000486
      3.15252      4.86678      8.93166         0.000282     -0.000322      0.000486
      0.93357      6.67440      6.59547         0.002030      0.001939     -0.000027
      6.65783      0.91701      6.59547        -0.002030     -0.001939     -0.000027
      6.78487      2.12400     10.29339         0.000203      0.001206      0.000446
      0.80654      5.46741     10.29339        -0.000203     -0.001206      0.000446
      1.75620      2.93095     10.22522        -0.000554      0.001131      0.000858
      5.83521      4.66045     10.22522         0.000554     -0.001131      0.000858
      6.64977      1.04246      3.56786        -0.001041     -0.001107      0.000069
      0.94163      6.54894      3.56786         0.001041      0.001107      0.000069
      2.76836      4.69338      1.70034         0.000059     -0.000479      0.000431
      4.82305      2.89803      1.70034        -0.000059      0.000479      0.000431
      2.17324      4.55384      0.01538        -0.004962     -0.000216     -0.001347
      5.41816      3.03757      0.01538         0.004962      0.000216     -0.001347
      0.00000      0.00000      2.45447        -0.000000      0.000000     -0.001113
      4.55384      5.41816      5.20753        -0.000216      0.004962     -0.001347
      3.03757      2.17324      5.20753         0.000216     -0.004962     -0.001347
      0.00000      0.00000      7.64662        -0.000000     -0.000000     -0.001113
      2.84843      1.63840      8.64812        -0.000679      0.001827     -0.000755
      4.74298      5.95300      8.64812         0.000679     -0.001827     -0.000755
      5.95300      2.84843      3.45597        -0.001827     -0.000679     -0.000755
      1.63840      4.74298      3.45597         0.001827      0.000679     -0.000755
      3.79570      0.00000      0.06504        -0.000000      0.000000     -0.000968
      0.00000      3.79570      5.25720         0.000000     -0.000000     -0.000968
 -----------------------------------------------------------------------------------
    total drift:                               -0.000000      0.000000     -0.109763
```

The levels, in eV, are:

```
on the mesh  k = 0.0000 0.0000 0.5000  spin 1  highest filled 1.5548  lowest empty 3.1182
```

The gap is 3.1182 − 1.5548 = 1.5634 eV.

Step 4:

```
point 1
DAV:  32    -0.432021709739E+03    0.17180E-05   -0.13812E-06  3312   0.223E-02
   1 F= -.43202171E+03 E0= -.43202171E+03  d E =-.210490E-34  mag=    -0.0000
  in kB      -6.82568    -6.82568  -154.11517     0.00151     0.00000     0.00000
  largest force 405.8 meV/Å
point 2
DAV:  18    -0.432218144967E+03    0.34882E-06   -0.55282E-06  3776   0.263E-02
   1 F= -.43221814E+03 E0= -.43221814E+03  d E =-.505325E-27  mag=    -0.0000
  in kB      -8.20122    -8.20122  -158.46035     0.00143     0.00000     0.00000
  largest force 276.7 meV/Å
point 3
DAV:  16    -0.432276532431E+03   -0.14894E-05   -0.20713E-05  6008   0.475E-02
   1 F= -.43227653E+03 E0= -.43227653E+03  d E =-.235683E-15  mag=    -0.0000
  in kB     -16.90442   -16.90442  -160.31365     0.00156     0.00000     0.00000
  largest force 463.2 meV/Å
point 4
DAV:  12    -0.432298721456E+03    0.13488E-05   -0.57464E-06  4192   0.438E-02
   1 F= -.43229872E+03 E0= -.43229872E+03  d E =-.386757E-14  mag=     0.0000
  in kB     -10.13562   -10.13562  -158.97806     0.00187     0.00000     0.00000
  largest force 78.8 meV/Å
point 5
DAV:  11    -0.432301745679E+03    0.14806E-05   -0.29328E-06  3840   0.902E-02
   1 F= -.43230175E+03 E0= -.43230175E+03  d E =-.310695E-15  mag=     0.0000
  in kB      -7.10534    -7.10534  -158.51252     0.00201     0.00000     0.00000
  largest force 35.4 meV/Å
point 6
DAV:  12    -0.432301779883E+03    0.28886E-08   -0.66253E-06  3760   0.250E-02
   1 F= -.43230178E+03 E0= -.43230178E+03  d E =-.179866E-12  mag=    -0.0000
  in kB      -7.08370    -7.08370  -157.79868     0.00192     0.00000     0.00000
  largest force 20.5 meV/Å
point 7
DAV:  10    -0.432301673516E+03    0.51498E-06   -0.18231E-06  3064   0.199E-02
   1 F= -.43230167E+03 E0= -.43230167E+03  d E =-.390217E-12  mag=    -0.0000
  in kB      -7.90958    -7.90958  -158.45545     0.00192     0.00000     0.00000
  largest force 9.3 meV/Å
```

The last point's cell, positions and forces are:

```
  volume of cell :      605.20
      direct lattice vectors                 reciprocal lattice vectors
     7.485870431  0.000000000  0.000000000     0.133585000  0.000000000  0.000000000
     0.000000000  7.485870431  0.000000000     0.000000000  0.133585000  0.000000000
     0.000000000  0.000000000 10.799682500     0.000000000  0.000000000  0.092595315

 POSITION                                       TOTAL-FORCE (eV/Angst)
 -----------------------------------------------------------------------------------
      5.85213      0.71900      5.34475        -0.000838     -0.001723     -0.001259
      1.63374      6.76687      5.34475         0.000838      0.001723     -0.001259
      3.74294      3.74294      8.07077         0.000000     -0.000000      0.000205
      0.71900      1.63374     10.74459        -0.001723      0.000838     -0.001259
      6.76687      5.85213     10.74459         0.001723     -0.000838     -0.001259
      3.74294      3.74294      2.67093         0.000000     -0.000000      0.000205
      2.68765      3.09982      3.89020        -0.001549     -0.003009      0.000718
      4.79822      4.38605      3.89020         0.001549      0.003009      0.000718
      0.89835      0.93742      1.47244         0.002437     -0.001044     -0.001759
      6.58752      6.54845      1.47244        -0.002437      0.001044     -0.001759
      2.07644      0.80273      5.31330        -0.000458      0.003964     -0.001762
      5.40943      6.68314      5.31330         0.000458     -0.003964     -0.001762
      4.60215      1.75678      5.24308        -0.009168     -0.001685     -0.000183
      2.88372      5.72909      5.24308         0.009168      0.001685     -0.000183
      1.01250      0.93449      9.10022         0.001332      0.000606      0.002261
      6.47337      6.55138      9.10022        -0.001332     -0.000606      0.002261
      2.87669      2.71160      7.14968         0.000237     -0.001712     -0.001652
      4.60918      4.77427      7.14968        -0.000237      0.001712     -0.001652
      4.38605      2.68765      9.29004         0.003009     -0.001549      0.000718
      3.09982      4.79822      9.29004        -0.003009      0.001549      0.000718
      0.93742      6.58752      6.87228        -0.001044     -0.002437     -0.001759
      6.54845      0.89835      6.87228         0.001044      0.002437     -0.001759
      6.68314      2.07644     10.71314        -0.003964     -0.000458     -0.001762
      0.80273      5.40943     10.71314         0.003964      0.000458     -0.001762
      1.75678      2.88372     10.64292        -0.001685      0.009168     -0.000183
      5.72909      4.60215     10.64292         0.001685     -0.009168     -0.000183
      6.55138      1.01250      3.70038        -0.000606      0.001332      0.002261
      0.93449      6.47337      3.70038         0.000606     -0.001332      0.002261
      2.71160      4.60918      1.74984        -0.001712     -0.000237     -0.001652
      4.77427      2.87669      1.74984         0.001712      0.000237     -0.001652
      2.17414      4.50743      0.02434        -0.001682     -0.006764      0.002949
      5.31173      2.97844      0.02434         0.001682      0.006764      0.002949
      0.00000      0.00000      2.54803         0.000000     -0.000000     -0.002560
      4.50743      5.31173      5.42418        -0.006764      0.001682      0.002949
      2.97844      2.17414      5.42418         0.006764     -0.001682      0.002949
      0.00000      0.00000      7.94787         0.000000     -0.000000     -0.002560
      2.80137      1.62388      8.98084        -0.003182      0.001725      0.001612
      4.68450      5.86199      8.98084         0.003182     -0.001725      0.001612
      5.86199      2.80137      3.58100        -0.001725     -0.003182      0.001612
      1.62388      4.68450      3.58100         0.001725      0.003182      0.001612
      3.74294      0.00000      0.03459         0.000000     -0.000000      0.000505
      0.00000      3.74294      5.43443         0.000000     -0.000000      0.000505
 -----------------------------------------------------------------------------------
    total drift:                               -0.000001      0.000001     -0.096759
```

The levels, in eV, are:

```
on the mesh  k = 0.0000 0.0000 0.5000  spin 1  highest filled 1.4280  lowest empty 3.0306
```

The gap is 3.0306 − 1.4280 = 1.6026 eV.

Step 5:

```
point 1
DAV:  33    -0.429441782470E+03    0.58128E-06   -0.72446E-06  4224   0.344E-02
   1 F= -.42944178E+03 E0= -.42944178E+03  d E =-.237326E-97  mag=     0.0000
  in kB     -34.16145   -34.16145  -230.64451     0.00150     0.00000     0.00000
  largest force 791.4 meV/Å
point 2
DAV:  19    -0.429831477130E+03   -0.63550E-06   -0.14016E-06  3000   0.195E-02
   1 F= -.42983148E+03 E0= -.42983148E+03  d E =-.267234E-14  mag=    -0.0000
  in kB     -10.79460   -10.79460  -187.73162     0.00197     0.00000     0.00000
  largest force 266.8 meV/Å
point 3
DAV:  16    -0.429957977328E+03    0.19795E-05   -0.85391E-06  4912   0.294E-02
   1 F= -.42995798E+03 E0= -.42995798E+03  d E =-.827522E-22  mag=     0.0000
  in kB      -4.99281    -4.99281  -154.90272     0.00198     0.00000     0.00000
  largest force 627.8 meV/Å
point 4
DAV:  15    -0.430117546064E+03   -0.33154E-06   -0.17393E-05  5880   0.915E-02
   1 F= -.43011755E+03 E0= -.43011755E+03  d E =-.611094E-26  mag=     0.0000
  in kB       5.60865     5.60865  -119.40833     0.00163     0.00000     0.00000
  largest force 1029.6 meV/Å
point 5
DAV:  15    -0.430243230225E+03    0.63964E-06   -0.17100E-06  3448   0.432E-02
   1 F= -.43024323E+03 E0= -.43024323E+03  d E =-.121045E-21  mag=     0.0000
  in kB      -4.02928    -4.02928  -127.44473     0.00125     0.00000     0.00000
  largest force 298.9 meV/Å
point 6
DAV:  16    -0.430226815480E+03    0.54138E-06   -0.15709E-06  3464   0.722E-02
   1 F= -.43022682E+03 E0= -.43022682E+03  d E =-.663993E-15  mag=    -0.0000
  in kB      -9.80840    -9.80840  -121.12302     0.00025     0.00000     0.00000
  largest force 666.6 meV/Å
point 7
DAV:  17    -0.430274676533E+03   -0.72949E-07   -0.52265E-06  3864   0.209E-02
   1 F= -.43027468E+03 E0= -.43027468E+03  d E =-.738071E-18  mag=     0.0000
  in kB      -4.83760    -4.83760  -131.24482     0.00089     0.00000     0.00000
  largest force 107.8 meV/Å
point 8
DAV:  15    -0.430295084214E+03    0.10301E-05   -0.79971E-06  4208   0.380E-02
   1 F= -.43029508E+03 E0= -.43029508E+03  d E =-.119087E-13  mag=    -0.0000
  in kB      -7.22538    -7.22538  -128.05778     0.00015     0.00000     0.00000
  largest force 73.4 meV/Å
point 9
DAV:  13    -0.430296413216E+03    0.46045E-06   -0.33170E-06  3464   0.364E-02
   1 F= -.43029641E+03 E0= -.43029641E+03  d E =-.844598E-14  mag=     0.0000
  in kB      -7.73163    -7.73163  -128.14956    -0.00015     0.00000     0.00000
  largest force 49.2 meV/Å
point 10
DAV:  11    -0.430297560868E+03   -0.20776E-05   -0.15972E-05  5680   0.399E-02
   1 F= -.43029756E+03 E0= -.43029756E+03  d E =-.230299E-14  mag=     0.0000
  in kB      -8.32659    -8.32659  -128.64147    -0.00013     0.00000     0.00000
  largest force 41.6 meV/Å
point 11
DAV:  12    -0.430298030406E+03    0.18365E-05   -0.16701E-06  2944   0.189E-02
   1 F= -.43029803E+03 E0= -.43029803E+03  d E =-.227970E-15  mag=    -0.0000
  in kB      -6.72488    -6.72488  -127.65843    -0.00012     0.00000     0.00000
  largest force 19.7 meV/Å
point 12
DAV:   9    -0.430297955947E+03    0.66802E-06   -0.88741E-06  4608   0.502E-02
   1 F= -.43029796E+03 E0= -.43029796E+03  d E =-.121210E-14  mag=    -0.0000
  in kB      -7.28481    -7.28481  -127.95149    -0.00013     0.00000     0.00000
  largest force 15.3 meV/Å
```

The last point's cell, positions and forces are:

```
  volume of cell :      618.64
      direct lattice vectors                 reciprocal lattice vectors
     7.421599704  0.000000000  0.000000000     0.134741840  0.000000000  0.000000000
     0.000000000  7.421599704  0.000000000     0.000000000  0.134741840  0.000000000
     0.000000000  0.000000000 11.231669800     0.000000000  0.000000000  0.089033956

 POSITION                                       TOTAL-FORCE (eV/Angst)
 -----------------------------------------------------------------------------------
      5.59366      0.72568      5.96467         0.010854      0.003281      0.009475
      1.82794      6.69592      5.96467        -0.010854     -0.003281      0.009475
      3.71080      3.71080      8.34397         0.000000     -0.000000     -0.000587
      0.72568      1.82794      0.34884         0.003281     -0.010854      0.009475
      6.69592      5.59366      0.34884        -0.003281      0.010854      0.009475
      3.71080      3.71080      2.72814         0.000000     -0.000000     -0.000587
      2.66185      3.06454      4.05317         0.000950      0.000599     -0.000642
      4.75975      4.35706      4.05317        -0.000950     -0.000599     -0.000642
      1.01772      0.92120      1.53143        -0.003112      0.009026     -0.011906
      6.40388      6.50040      1.53143         0.003112     -0.009026     -0.011906
      2.07299      0.76694      5.58850         0.000070     -0.001029     -0.001162
      5.34861      6.65466      5.58850        -0.000070      0.001029     -0.001162
      4.54872      1.78555      5.46322        -0.002168     -0.002449     -0.001624
      2.87288      5.63605      5.46322         0.002168      0.002449     -0.001624
      1.06702      0.89788      9.17104         0.004571      0.000454      0.002231
      6.35458      6.52372      9.17104        -0.004571     -0.000454      0.002231
      2.87132      2.69812      7.38529         0.000616      0.000896     -0.000943
      4.55028      4.72348      7.38529        -0.000616     -0.000896     -0.000943
      4.35706      2.66185      9.66901        -0.000599      0.000950     -0.000642
      3.06454      4.75975      9.66901         0.000599     -0.000950     -0.000642
      0.92120      6.40388      7.14727         0.009026      0.003112     -0.011906
      6.50040      1.01772      7.14727        -0.009026     -0.003112     -0.011906
      6.65466      2.07299     11.20433         0.001029      0.000070     -0.001162
      0.76694      5.34861     11.20433        -0.001029     -0.000070     -0.001162
      1.78555      2.87288     11.07905        -0.002449      0.002168     -0.001624
      5.63605      4.54872     11.07905         0.002449     -0.002168     -0.001624
      6.52372      1.06702      3.55520        -0.000454      0.004571      0.002231
      0.89788      6.35458      3.55520         0.000454     -0.004571      0.002231
      2.69812      4.55028      1.76945         0.000896     -0.000616     -0.000943
      4.72348      2.87132      1.76945        -0.000896      0.000616     -0.000943
      2.19319      4.51139      0.02676         0.001901      0.001144      0.004223
      5.22841      2.91020      0.02676        -0.001901     -0.001144      0.004223
      0.00000      0.00000      2.56686         0.000000     -0.000000     -0.001668
      4.51139      5.22841      5.64259         0.001144     -0.001901      0.004223
      2.91020      2.19319      5.64259        -0.001144      0.001901      0.004223
      0.00000      0.00000      8.18269         0.000000     -0.000000     -0.001668
      2.77055      1.61968      9.30790        -0.002103     -0.004021      0.001647
      4.65104      5.80192      9.30790         0.002103      0.004021      0.001647
      5.80192      2.77055      3.69207         0.004021     -0.002103      0.001647
      1.61968      4.65104      3.69207        -0.004021      0.002103      0.001647
      3.71080      0.00000     11.17561         0.000000     -0.000000     -0.000344
      0.00000      3.71080      5.55978         0.000000     -0.000000     -0.000344
 -----------------------------------------------------------------------------------
    total drift:                               -0.000000      0.000000     -0.267268
```

The levels, in eV, are:

```
on the mesh  k = 0.3333 0.3333 0.0000  spin 2  highest filled 1.2117  lowest empty 2.9591
on the mesh  k = 0.0000 0.0000 0.5000  spin 1  highest filled 1.1849  lowest empty 2.8204
```

The gap is 2.8204 − 1.2117 = 1.6087 eV.

The table follows the longest of each kind of bond that the unstrained crystal has, which are the contacts within 1.2 times an atom's nearest distance and under 1 Å longer than the sum of the covalent radii, or else under 1.1 times that sum, counting only a cation's distances to anions. Together, the steps are:

| strain (%) | stress (GPa) | energy (meV/atom) | volume (Å³/atom) | space group | gap on the mesh (eV) | cell's moment (μB) | largest atom's moment (μB) | longest Be–O (Å) | longest Cu–I (Å) | longest Cu–O (Å) | longest V–O (Å) |
| --- | --- | --- | --- | --- | --- | --- | --- | --- | --- | --- | --- |
| 0.00 | 0.006 | 0.00 | 13.596 | P42 | 1.452 | 0.00 | 0.69 | 1.646 | 2.565 | 2.258 | 1.776 |
| 4.00 | 3.426 | 5.76 | 13.845 | P42 | 1.478 | 0.00 | 0.69 | 1.660 | 2.578 | 2.265 | 1.779 |
| 8.16 | 7.133 | 23.89 | 14.060 | P42 | 1.514 | 0.00 | 0.68 | 1.690 | 2.593 | 2.287 | 1.785 |
| 12.49 | 11.132 | 55.63 | 14.249 | P42 | 1.563 | 0.00 | 0.68 | 1.733 | 2.613 | 2.313 | 1.792 |
| 16.99 | 15.102 | 101.81 | 14.409 | P42 | 1.603 | 0.00 | 0.67 | 1.811 | 2.638 | 2.333 | 1.815 |
| 21.67 | 12.067 | 149.52 | 14.730 | P42 | 1.609 | 0.00 | 0.66 | 2.605 | 2.645 | 2.383 | 1.830 |

In the relaxed steps the other five stresses stay within 0.028 GPa of the unstrained cell's. The first step's rise in stress over its strain is 85.5 GPa, where the elastic tensor, calculated separately, gives 84.7 for a very small one. The work of a step is the mean of stress times volume at its two ends, times its logarithmic strain, summed over the components. Up to step 4 that comes to 101.5 meV per atom, against a rise in energy of 101.8.

The highest stress is 15.10 GPa, at step 4, so the peak lies at a strain between 12.5 and 21.7%. The curve doesn't bend steadily downwards before it, so the steps set no upper limit, and the strength is at least that. At step 5 the bond that has stretched most in proportion, which need not be the longest, is Be–O, from 1.64 Å at rest to 2.61.

### The shear on (0 0 1) along [0 1 0]

In Cartesian axes the plane's normal is (0.00, 0.00, 1.00), and the side that it faces slides along (0.00, 1.00, 0.00). Each step adds a strain of 5.3% to the last cell.

Step 1:

```
point 1
DAV:  30    -0.436154201615E+03   -0.12266E-05   -0.65077E-06  7248   0.267E-02
   1 F= -.43615420E+03 E0= -.43615420E+03  d E =-.168177E-26  mag=     0.0000
  in kB      -7.12518    -8.36057    -4.84280     0.09371   -44.50565     0.02357
  largest force 1891.0 meV/Å
point 2
DAV:  18    -0.436409912116E+03   -0.19351E-05   -0.94885E-07  5488   0.441E-02
   1 F= -.43640991E+03 E0= -.43640991E+03  d E =-.110031E-22  mag=    -0.0000
  in kB      -9.03301    -7.43276    -8.71167    -0.17058   -16.49438     0.08698
  largest force 270.0 meV/Å
point 3
DAV:  13    -0.436406729683E+03    0.25850E-06   -0.12666E-05  9344   0.640E-02
   1 F= -.43640673E+03 E0= -.43640673E+03  d E =-.137227E-15  mag=     0.0000
  in kB      -6.88113    -8.43298    -6.51098     0.40776   -15.73845     0.20862
  largest force 281.6 meV/Å
point 4
DAV:  15    -0.436422166383E+03   -0.64237E-06   -0.75804E-06  6840   0.602E-02
   1 F= -.43642217E+03 E0= -.43642217E+03  d E =-.606407E-13  mag=    -0.0000
  in kB      -7.96101    -7.61151    -8.30329    -0.36878   -16.60128     0.11306
  largest force 54.3 meV/Å
point 5
DAV:  13    -0.436422922640E+03   -0.14009E-05   -0.42443E-06  6224   0.274E-02
   1 F= -.43642292E+03 E0= -.43642292E+03  d E =-.939272-108  mag=    -0.0000
  in kB      -8.17038    -8.67690    -8.28813    -0.05558   -16.25916     0.04627
  largest force 59.5 meV/Å
point 6
DAV:  12    -0.436423573011E+03   -0.83588E-06   -0.21492E-06  5904   0.293E-02
   1 F= -.43642357E+03 E0= -.43642357E+03  d E =-.180958-101  mag=    -0.0000
  in kB      -8.52794    -8.53919    -8.41083     0.08141   -16.30292     0.03338
  largest force 15.5 meV/Å
point 7
DAV:   9    -0.436423641574E+03    0.17328E-05   -0.13926E-05  9656   0.953E-02
   1 F= -.43642364E+03 E0= -.43642364E+03  d E =-.684818-100  mag=    -0.0000
  in kB      -7.75178    -7.75611    -7.59100     0.01110   -16.20997     0.06179
  largest force 23.5 meV/Å
point 8
DAV:   9    -0.436423828594E+03    0.14729E-05   -0.44462E-06  6968   0.464E-02
   1 F= -.43642383E+03 E0= -.43642383E+03  d E =-.672696E-99  mag=    -0.0000
  in kB      -7.89196    -8.11426    -7.92941     0.04330   -16.27281    -0.01531
  largest force 13.1 meV/Å
point 9
DAV:  10    -0.436423875449E+03   -0.12527E-05   -0.14004E-05  8688   0.456E-02
   1 F= -.43642388E+03 E0= -.43642388E+03  d E =-.660376E-99  mag=    -0.0000
  in kB      -8.28821    -8.21692    -7.99234    -0.06909   -16.38233    -0.11098
  largest force 20.5 meV/Å
point 10
DAV:  11    -0.436423869120E+03   -0.84713E-06   -0.27455E-06  5224   0.300E-02
   1 F= -.43642387E+03 E0= -.43642387E+03  d E =-.314279E-98  mag=    -0.0000
  in kB      -8.24317    -8.30851    -8.13259     0.00711   -16.25387     0.01366
  largest force 14.3 meV/Å
point 11
DAV:   8    -0.436423790399E+03   -0.19168E-05   -0.36698E-06  6480   0.330E-02
   1 F= -.43642379E+03 E0= -.43642379E+03  d E =-.102346E-97  mag=    -0.0000
  in kB      -8.20534    -8.06540    -7.91404    -0.06913   -16.21115    -0.03919
  largest force 30.5 meV/Å
point 12
DAV:   9    -0.436423804444E+03   -0.18449E-06   -0.15915E-06  5504   0.315E-02
   1 F= -.43642380E+03 E0= -.43642380E+03  d E =-.247024E-97  mag=    -0.0000
  in kB      -8.40492    -8.24659    -8.12407     0.01643   -16.30250    -0.00080
  largest force 17.6 meV/Å
```

The last point's cell, positions and forces are:

```
  volume of cell :      570.34
      direct lattice vectors                 reciprocal lattice vectors
     7.869069950  0.003494225 -0.000782520     0.127079847 -0.000056549  0.000012646
     0.003494225  7.852442579  0.000000000    -0.000057223  0.127348935 -0.006782292
    -0.000699753  0.491569556  9.230050273     0.000010774 -0.000000005  0.108341773

 POSITION                                       TOTAL-FORCE (eV/Angst)
 -----------------------------------------------------------------------------------
      6.09008      0.96040      4.46919        -0.000151      0.001407      0.000039
      1.82313      7.33146      4.61200         0.000135     -0.001192     -0.001111
      3.92389      4.33725      6.89198         0.000639      0.000618     -0.001601
      0.71100      2.29123      9.10849        -0.001321     -0.001369      0.001836
      7.10510      6.55987      9.19101         0.001328      0.000479     -0.001393
      3.91817      4.04426      2.27599        -0.000193      0.000639      0.002010
      2.78442      3.43202      3.28259        -0.003758     -0.001538     -0.002607
      5.04427      4.76842      3.23946         0.001877     -0.004485     -0.001982
      1.00532      0.97406      1.23023        -0.005951      0.001768      0.000661
      6.93113      6.95426      1.29598         0.000558     -0.000379     -0.000764
      2.28860      1.01000      4.61764         0.001007     -0.002120     -0.000334
      5.63726      7.29225      4.39043         0.003413      0.004439     -0.010081
      4.83123      2.01745      4.49091        -0.000356     -0.002907      0.001210
      3.08407      6.27585      4.47564        -0.002831     -0.000984     -0.001947
      1.10667      1.42289      7.77030        -0.000038      0.003322     -0.000692
      6.69288      7.33321      7.80903         0.010495     -0.001439     -0.002686
      2.95580      3.28257      6.12015        -0.001430      0.001975      0.003774
      5.00149      5.27348      6.13637         0.000018      0.006454      0.007830
      4.56190      3.26537      7.94656        -0.003672      0.002038     -0.001622
      3.23832      5.52409      7.80750         0.001189      0.001542     -0.001011
      0.98806      7.12879      5.98023         0.000594     -0.003616     -0.001487
      6.98981      1.22022      5.77453        -0.009042     -0.009495     -0.005724
      7.05034      2.73823      9.14573         0.005522     -0.004293     -0.011408
      0.76703      6.11061      9.07407        -0.006639      0.002372      0.006853
      1.76103      3.55601      9.04093        -0.001874     -0.002244     -0.008414
      6.05262      5.29277      9.13513         0.000293     -0.001465      0.006155
      6.90468      1.33848      3.10415         0.002641     -0.000576     -0.000207
      0.99397      6.91540      3.25187         0.000487      0.007893     -0.003971
      2.90652      5.00271      1.45828         0.000945     -0.005264      0.003024
      4.90773      2.96990      1.56765         0.003604     -0.003827     -0.000539
      2.14371      5.19670      9.14207         0.008294     -0.001378      0.001806
      5.67346      3.16140      0.00536        -0.001807      0.001364      0.002160
      7.87029      7.97342      2.23109         0.010005      0.003683      0.001662
      4.73223      5.91637      4.53426        -0.014832     -0.008825      0.003694
      3.19326      2.39701      4.62510         0.003826      0.002800     -0.000008
      0.03603      8.19215      6.84807        -0.000968      0.004414      0.004736
      2.94530      2.12274      7.76530         0.001621      0.005707      0.000233
      4.88518      6.59885      7.70940         0.007204     -0.000164      0.002107
      6.19735      3.16646      3.09826        -0.011540     -0.005412      0.005342
      1.71516      5.09116      3.14178         0.002039      0.002767      0.004093
      3.94042      7.81130      0.17951         0.000013      0.001862     -0.000892
      7.85815      4.15547      4.78529        -0.001345      0.005426      0.001257
 -----------------------------------------------------------------------------------
    total drift:                                0.001777     -0.006978      0.004909
```

The levels, in eV, are:

```
on the mesh  k = 0.0000 0.0000 0.5000  spin 2  highest filled 2.0532  lowest empty 3.4929
on the mesh  k = 0.0000 0.0000 0.5000  spin 1  highest filled 2.0400  lowest empty 3.4797
```

The gap is 3.4797 − 2.0532 = 1.4265 eV.

Step 2:

```
point 1
DAV:  31    -0.435695588953E+03   -0.58350E-06   -0.31417E-06  5952   0.290E-02
   1 F= -.43569559E+03 E0= -.43569559E+03  d E =-.279072E-13  mag=    -0.0000
  in kB      -7.00268   -10.92327    -3.28192     0.83574   -60.25036    -0.03015
  largest force 1851.0 meV/Å
point 2
DAV:  19    -0.435953495718E+03   -0.15520E-05   -0.81150E-07  5360   0.284E-02
   1 F= -.43595350E+03 E0= -.43595350E+03  d E =-.372762-104  mag=    -0.0000
  in kB      -8.70340    -8.76290    -7.98547     0.26321   -33.52583    -0.11445
  largest force 262.0 meV/Å
point 3
DAV:  19    -0.435951108678E+03   -0.54816E-06   -0.46482E-06  5976   0.221E-02
   1 F= -.43595111E+03 E0= -.43595111E+03  d E =-.418576E-11  mag=    -0.0000
  in kB      -8.26530    -9.33309    -8.61117    -0.10323   -31.58459     0.60601
  largest force 270.1 meV/Å
point 4
DAV:  17    -0.435964208512E+03   -0.80022E-06   -0.29560E-06  6104   0.525E-02
   1 F= -.43596421E+03 E0= -.43596421E+03  d E =-.352675E-90  mag=    -0.0000
  in kB      -7.88104    -7.67411    -7.79449    -0.17009   -32.37429     0.12905
  largest force 59.5 meV/Å
point 5
DAV:  13    -0.435965362149E+03    0.13096E-05   -0.16982E-06  5952   0.623E-02
   1 F= -.43596536E+03 E0= -.43596536E+03  d E =-.248511E-91  mag=    -0.0000
  in kB      -8.39000    -9.05362    -8.82854    -0.16145   -31.96386    -0.09568
  largest force 65.3 meV/Å
point 6
DAV:  12    -0.435965835316E+03   -0.84520E-06   -0.34422E-06  6288   0.416E-02
   1 F= -.43596584E+03 E0= -.43596584E+03  d E =-.118558E-94  mag=    -0.0000
  in kB      -7.99669    -8.41026    -7.70742     0.15037   -31.92514    -0.02553
  largest force 36.9 meV/Å
point 7
DAV:  12    -0.435966521363E+03    0.13619E-05   -0.12205E-05  7912   0.365E-02
   1 F= -.43596652E+03 E0= -.43596652E+03  d E =-.693065E-91  mag=    -0.0000
  in kB      -8.21246    -7.60297    -8.01843    -0.04684   -32.03077     0.11662
  largest force 24.9 meV/Å
point 8
DAV:   9    -0.435966684191E+03    0.20884E-05   -0.10066E-05  7736   0.641E-02
   1 F= -.43596668E+03 E0= -.43596668E+03  d E =-.951499E-88  mag=    -0.0000
  in kB      -8.16895    -8.15600    -7.94272    -0.02845   -32.10380    -0.12664
  largest force 23.0 meV/Å
point 9
DAV:  10    -0.435966828281E+03   -0.83993E-06   -0.18895E-05 10536   0.567E-02
   1 F= -.43596683E+03 E0= -.43596683E+03  d E =-.264489E-88  mag=    -0.0000
  in kB      -7.53662    -7.92240    -7.49197     0.02197   -32.01473    -0.05217
  largest force 17.8 meV/Å
```

The last point's cell, positions and forces are:

```
  volume of cell :      567.84
      direct lattice vectors                 reciprocal lattice vectors
     7.875288401  0.011404593  0.000695109     0.126979747 -0.000186136 -0.000008181
     0.011450319  7.811261482  0.000000656    -0.000184195  0.128020566 -0.013573186
     0.002029365  0.978678132  9.230740167    -0.000009562  0.000000005  0.108333676

 POSITION                                       TOTAL-FORCE (eV/Angst)
 -----------------------------------------------------------------------------------
      6.12476      1.17515      4.41063         0.000571     -0.001387      0.001165
      1.84857      7.52012      4.68118         0.000122      0.000559      0.001290
      3.91993      4.72758      6.89726        -0.000831     -0.006698      0.002843
      0.67078      2.76016      9.05062         0.000859     -0.000168     -0.001636
      7.10852      7.04197      9.22826         0.004168      0.000720      0.001742
      3.90691      4.13543      2.27787        -0.000280      0.003281     -0.001419
      2.77709      3.59313      3.32083        -0.004419      0.003066      0.006201
      5.02650      4.92426      3.22014        -0.000543     -0.003726      0.000005
      1.03458      1.02127      1.19535         0.011081     -0.006234     -0.006823
      6.98066      6.96995      1.32829         0.005048      0.001709     -0.002191
      2.33277      1.23517      4.74049        -0.000684      0.002103     -0.003249
      5.66417      7.47814      4.28007        -0.002224     -0.008019      0.008053
      4.86816      2.23066      4.51492         0.001741     -0.000233     -0.002175
      3.10720      6.46535      4.47019         0.001055     -0.000527      0.001649
      1.08282      1.83944      7.74474        -0.009602     -0.002620     -0.000155
      6.67337      7.75646      7.82158         0.001272      0.000149      0.000174
      3.01102      3.61422      6.12135         0.000326     -0.001458     -0.009071
      5.04588      5.59733      6.14251         0.000586     -0.001470     -0.005684
      4.51069      3.72516      8.03373         0.013535      0.007392      0.003953
      3.23040      5.96834      7.74721        -0.002758      0.003999      0.001876
      1.02484      7.33947      6.06512         0.000212     -0.002305     -0.003073
      7.06149      1.45588      5.68129        -0.001182     -0.004377      0.007194
      7.00870      3.17079      9.15458        -0.001751      0.012876      0.003699
      0.77156      6.62345      9.03213         0.000666     -0.008710      0.004562
      1.69499      4.04252      8.95575         0.006322      0.008304      0.003015
      6.07753      5.75089      9.17435        -0.005411     -0.002767      0.002190
      6.93814      1.53510      3.04254        -0.000881      0.007388      0.005730
      1.01277      7.09246      3.31707         0.001510     -0.004713      0.005249
      2.87784      5.00364      1.39905        -0.003315      0.003045      0.000795
      4.89747      3.02397      1.62698        -0.001185     -0.004640     -0.000035
      2.12393      5.67129      9.08750         0.006343      0.000949     -0.008199
      5.65379      3.14359      0.05196         0.006223     -0.001494     -0.012412
      7.87491      0.25402      2.22562        -0.017731      0.001857      0.000160
      4.76021      6.11318      4.49889         0.002993      0.007628     -0.007423
      3.23623      2.62335      4.68733        -0.001033     -0.005847      0.003845
      0.07848      8.48065      6.84657         0.005950      0.012724      0.000682
      2.92215      2.54144      7.80740        -0.001844     -0.005003     -0.003121
      4.89188      6.99897      7.69039        -0.001940     -0.000116     -0.001799
      6.22083      3.35916      3.08276        -0.006806     -0.002104     -0.000617
      1.74352      5.27359      3.16977        -0.001301      0.003243      0.000769
      3.96491      7.73232      0.20058        -0.002803     -0.007308      0.002276
      7.85204      4.37550      4.78285        -0.002058      0.000931     -0.000037
 -----------------------------------------------------------------------------------
    total drift:                               -0.040228     -0.012587     -0.003309
```

The levels, in eV, are:

```
on the mesh  k = 0.0000 0.0000 0.5000  spin 2  highest filled 2.1316  lowest empty 3.5381
on the mesh  k = 0.0000 0.0000 0.5000  spin 1  highest filled 2.0845  lowest empty 3.4850
```

The gap is 3.4850 − 2.1316 = 1.3534 eV.

Step 3:

```
point 1
DAV:  30    -0.434954528789E+03    0.17728E-05   -0.17209E-06  5992   0.249E-02
   1 F= -.43495453E+03 E0= -.43495453E+03  d E =-.281137E-22  mag=    -0.0000
  in kB      -6.49496   -13.88144    -2.14774     1.47903   -74.98739    -0.21257
  largest force 1792.8 meV/Å
point 2
DAV:  19    -0.435215730632E+03   -0.17128E-05   -0.10969E-05  8112   0.253E-02
   1 F= -.43521573E+03 E0= -.43521573E+03  d E =-.420697E-88  mag=    -0.0000
  in kB      -8.95264    -9.27405    -8.53770     0.20825   -47.23586     0.04854
  largest force 258.0 meV/Å
point 3
DAV:  19    -0.435206267094E+03   -0.15100E-05   -0.81864E-06  6872   0.287E-02
   1 F= -.43520627E+03 E0= -.43520627E+03  d E =-.137885-103  mag=     0.0000
  in kB      -8.99985    -9.43514    -8.75843    -0.27135   -44.58870     0.59781
  largest force 373.6 meV/Å
point 4
DAV:  17    -0.435234594427E+03   -0.16398E-05   -0.40849E-06  6520   0.517E-02
   1 F= -.43523459E+03 E0= -.43523459E+03  d E =-.172437E-84  mag=    -0.0000
  in kB      -7.51066    -7.95477    -7.77204    -0.27442   -46.41199    -0.05508
  largest force 60.6 meV/Å
point 5
DAV:  14    -0.435238223615E+03   -0.10165E-05   -0.11281E-05  7680   0.396E-02
   1 F= -.43523822E+03 E0= -.43523822E+03  d E =-.364546E-89  mag=     0.0000
  in kB      -8.30986    -9.23841    -8.89837    -0.11803   -45.36079     0.11983
  largest force 76.4 meV/Å
point 6
DAV:  12    -0.435238476200E+03   -0.17120E-06   -0.28618E-06  6504   0.424E-02
   1 F= -.43523848E+03 E0= -.43523848E+03  d E =-.333282E-95  mag=     0.0000
  in kB      -8.99057    -8.91416    -8.02277     0.11142   -44.75795    -0.11983
  largest force 52.4 meV/Å
point 7
DAV:  11    -0.435239741414E+03   -0.30857E-07   -0.10608E-05  8432   0.680E-02
   1 F= -.43523974E+03 E0= -.43523974E+03  d E =-.345776E-87  mag=     0.0000
  in kB      -8.43837    -8.01896    -8.06557    -0.02118   -44.92703    -0.21486
  largest force 50.8 meV/Å
point 8
DAV:  12    -0.435239938652E+03   -0.18518E-05   -0.27611E-06  6160   0.355E-02
   1 F= -.43523994E+03 E0= -.43523994E+03  d E =-.147221E-84  mag=    -0.0000
  in kB      -7.49245    -7.68266    -7.85630    -0.00571   -45.17594     0.01549
  largest force 24.6 meV/Å
point 9
DAV:   9    -0.435240803411E+03    0.10306E-05   -0.60826E-06  7168   0.603E-02
   1 F= -.43524080E+03 E0= -.43524080E+03  d E =-.204192E-83  mag=     0.0000
  in kB      -8.08660    -8.18730    -7.99995    -0.01956   -45.02243     0.03636
  largest force 17.7 meV/Å
```

The last point's cell, positions and forces are:

```
  volume of cell :      563.59
      direct lattice vectors                 reciprocal lattice vectors
     7.893941866  0.023839584  0.000616264     0.126680603 -0.000390939  0.000003010
     0.023880531  7.738287217  0.000000586    -0.000388675  0.129228764 -0.020410763
     0.004277895  1.457241786  9.226303474    -0.000008462  0.000000018  0.108385770

 POSITION                                       TOTAL-FORCE (eV/Angst)
 -----------------------------------------------------------------------------------
      6.17609      1.39026      4.36590        -0.001123     -0.000768     -0.000733
      1.87870      7.69039      4.74275        -0.000087      0.000458      0.001044
      3.92651      5.09721      6.89690        -0.001840     -0.001891      0.003139
      0.61678      3.20641      8.97311         0.001025     -0.001418     -0.003074
      7.13071      6.03968      0.03644         0.001878      0.002046      0.003322
      3.90727      4.19809      2.27187         0.000290      0.001456     -0.002456
      2.78892      3.76422      3.37103         0.004174      0.004957      0.004749
      5.02375      5.06897      3.18434         0.002367     -0.000302      0.002079
      1.06020      1.07550      1.15125         0.005561      0.002877      0.010063
      7.04662      6.96881      1.36353         0.002312      0.005177     -0.000369
      2.38221      1.46494      4.86096         0.003114      0.001372     -0.009119
      5.70390      7.63481      4.17636         0.000088     -0.005863      0.006375
      4.91613      2.43645      4.54327        -0.001656     -0.000116      0.007298
      3.14003      6.63730      4.45514         0.002469     -0.004200     -0.004530
      1.05988      2.22674      7.71184        -0.003350      0.000389      0.001890
      6.66586      8.14108      7.83110        -0.008373     -0.001627     -0.003367
      3.07912      3.92383      6.12680         0.000953     -0.001473     -0.004592
      5.09644      5.88567      6.13180        -0.000447     -0.000203      0.000661
      4.44635      4.18400      8.13208         0.009021      0.003878      0.002524
      3.23340      6.39759      7.66423         0.006423      0.000787      0.001509
      1.04057      7.51485      6.12061         0.002526     -0.002934      0.001547
      7.13272      1.68762      5.61398         0.003073      0.000678     -0.009730
      6.96421      3.56578      9.14531        -0.007320      0.015342      0.003156
      0.78827      7.12575      8.99009         0.007478     -0.005772     -0.003647
      1.60288      4.50997      8.81703         0.005766      0.004154      0.003440
      6.12938      6.17351      9.21855        -0.003135      0.004182      0.002426
      7.00146      1.73234      2.99831        -0.000436      0.001516      0.000664
      1.03883      7.24929      3.37280        -0.001920     -0.003866      0.002083
      2.87192      4.92830      1.30270         0.000822     -0.002036     -0.001469
      4.90823      3.05348      1.69494        -0.002679     -0.001606     -0.000271
      2.10725      6.11600      9.00239        -0.006440      0.000830      0.001852
      5.64173      3.10611      0.10382        -0.011264     -0.002391     -0.012622
      0.00553      0.37457      2.21293        -0.010260     -0.002709     -0.014168
      4.80004      6.28429      4.45820         0.009509     -0.000162     -0.008229
      3.29371      2.84681      4.75385        -0.005405     -0.008298      0.010688
      0.11782      8.71798      6.84860         0.011079      0.000535      0.010175
      2.88961      2.95135      7.85724        -0.002094      0.001079     -0.000015
      4.91060      7.37289      7.67126        -0.002992     -0.001926     -0.006900
      6.26706      3.54782      3.05360        -0.002220     -0.001834     -0.000433
      1.79256      5.45149      3.23583        -0.006376     -0.000882     -0.000028
      3.99946      7.62201      0.23569        -0.000876      0.000809      0.003067
      7.85362      4.58092      4.77545         0.000365     -0.000249      0.001998
 -----------------------------------------------------------------------------------
    total drift:                                0.016194      0.012093     -0.010215
```

The levels, in eV, are:

```
on the mesh  k = 0.0000 0.0000 0.5000  spin 2  highest filled 2.2430  lowest empty 3.6061
on the mesh  k = 0.0000 0.0000 0.5000  spin 1  highest filled 2.1694  lowest empty 3.5060
```

The gap is 3.5060 − 2.2430 = 1.2630 eV.

Step 4:

```
point 1
DAV:  29    -0.434004601361E+03   -0.15810E-05   -0.33536E-06  6488   0.466E-02
   1 F= -.43400460E+03 E0= -.43400460E+03  d E =-.345048E-64  mag=     0.0000
  in kB      -7.05011   -17.11083    -2.35294     1.76954   -86.39864    -0.37127
  largest force 1695.1 meV/Å
point 2
DAV:  19    -0.434298656438E+03   -0.82055E-06   -0.68175E-06  6848   0.226E-02
   1 F= -.43429866E+03 E0= -.43429866E+03  d E =-.736208E-68  mag=     0.0000
  in kB      -8.11140    -9.26428    -7.08304     0.68356   -58.64917    -0.36943
  largest force 184.8 meV/Å
point 3
DAV:  19    -0.434350850113E+03   -0.13482E-05   -0.11273E-06  5096   0.298E-02
   1 F= -.43435085E+03 E0= -.43435085E+03  d E =-.492288E-66  mag=    -0.0000
  in kB      -8.37971    -8.44938    -9.52550     0.06890   -52.16297    -0.16959
  largest force 164.0 meV/Å
point 4
DAV:  15    -0.434354996342E+03   -0.19790E-05   -0.96324E-06  7824   0.913E-02
   1 F= -.43435500E+03 E0= -.43435500E+03  d E =-.456369E-41  mag=    -0.0000
  in kB     -11.80472    -9.72299   -10.26091    -0.42054   -47.67357    -0.36082
  largest force 229.9 meV/Å
point 5
DAV:  13    -0.434362985586E+03    0.16555E-05   -0.94545E-06  7992   0.404E-02
   1 F= -.43436299E+03 E0= -.43436299E+03  d E =-.200404E-63  mag=    -0.0000
  in kB      -8.34556    -8.25826    -8.51693     0.55935   -49.11049    -0.39249
  largest force 172.4 meV/Å
point 6
DAV:  15    -0.434362542635E+03    0.44579E-06   -0.15367E-06  5624   0.207E-02
   1 F= -.43436254E+03 E0= -.43436254E+03  d E =-.289333E-60  mag=    -0.0000
  in kB      -7.16788    -7.75886    -7.39995     0.31089   -50.34912     0.24937
  largest force 161.9 meV/Å
point 7
DAV:  12    -0.434368248108E+03    0.19277E-06   -0.11048E-05  8608   0.575E-02
   1 F= -.43436825E+03 E0= -.43436825E+03  d E =-.501425E-64  mag=    -0.0000
  in kB      -8.79363    -8.56011    -8.53384     0.00094   -49.64402    -0.01501
  largest force 64.2 meV/Å
point 8
DAV:  11    -0.434368914362E+03   -0.42958E-06   -0.84223E-06  7352   0.411E-02
   1 F= -.43436891E+03 E0= -.43436891E+03  d E =-.317585E-55  mag=     0.0000
  in kB      -7.68583    -8.01136    -7.50934    -0.08325   -49.68090     0.10918
  largest force 60.1 meV/Å
point 9
DAV:  14    -0.434368142757E+03   -0.84715E-06   -0.21430E-06  5448   0.244E-02
   1 F= -.43436814E+03 E0= -.43436814E+03  d E =-.208623E-56  mag=     0.0000
  in kB      -7.72014    -7.79860    -7.73568     0.30584   -49.04335    -0.03591
  largest force 50.5 meV/Å
point 10
DAV:  11    -0.434369521406E+03   -0.17446E-06   -0.37174E-06  6808   0.483E-02
   1 F= -.43436952E+03 E0= -.43436952E+03  d E =-.107702E-55  mag=    -0.0000
  in kB      -8.68655    -8.47689    -8.38666     0.10513   -49.51535    -0.10404
  largest force 21.7 meV/Å
point 11
DAV:  11    -0.434369602811E+03   -0.41763E-06   -0.17031E-06  4792   0.208E-02
   1 F= -.43436960E+03 E0= -.43436960E+03  d E =-.691067E-55  mag=    -0.0000
  in kB      -7.78400    -7.78416    -7.65056     0.10156   -49.44291    -0.02212
  largest force 22.2 meV/Å
point 12
DAV:   8    -0.434369482804E+03    0.53195E-06   -0.41538E-06  7080   0.389E-02
   1 F= -.43436948E+03 E0= -.43436948E+03  d E =-.637888E-55  mag=    -0.0000
  in kB      -7.94011    -8.11983    -7.85286     0.07392   -49.55618     0.00882
  largest force 18.9 meV/Å
```

The last point's cell, positions and forces are:

```
  volume of cell :      558.70
      direct lattice vectors                 reciprocal lattice vectors
     7.910415077  0.038609484 -0.029087153     0.126420565 -0.000637155  0.000499903
     0.038610848  7.660873107 -0.000089257    -0.000737606  0.130536824 -0.027325032
    -0.026731448  1.929807025  9.219773069     0.000398833 -0.000000746  0.108463852

 POSITION                                       TOTAL-FORCE (eV/Angst)
 -----------------------------------------------------------------------------------
      6.20156      1.60819      4.31146        -0.001471     -0.001490     -0.000943
      1.88578      7.90853      4.81527         0.000442      0.000271      0.002187
      3.94575      5.44164      6.85753        -0.001086      0.000578      0.001829
      0.51845      3.64311      8.89944         0.000852      0.001432     -0.000340
      7.19144      5.99940      0.07144         0.000821      0.000572     -0.001228
      3.89695      4.24975      2.22949         0.001780     -0.002094      0.000954
      2.77402      4.01538      3.37938        -0.005426      0.002346      0.002473
      5.00757      5.22326      3.10565         0.000724      0.000288      0.003962
      1.08603      1.17289      1.13080         0.002286     -0.001000      0.002143
      7.13547      6.97794      1.38130         0.000996      0.000257      0.002054
      2.36652      1.75018      4.94272        -0.003185     -0.000542     -0.000244
      5.74214      7.78655      4.04793        -0.002795     -0.003854      0.002828
      4.91282      2.63595      4.53550        -0.003037      0.000042     -0.001318
      3.16868      6.86045      4.42628        -0.002384     -0.003728      0.003410
      0.99556      2.59519      7.69424        -0.002115     -0.000805     -0.002778
      6.63914      8.49984      7.84455        -0.000592      0.000802      0.000455
      3.13880      4.22182      6.10688         0.000806     -0.002458     -0.002590
      5.14773      6.13328      6.06399         0.001406     -0.000687      0.002893
      4.35872      4.63249      8.20054         0.000121      0.004007     -0.000061
      3.24092      6.80611      7.49326         0.002821     -0.001014      0.003018
      1.03359      7.70238      6.18009         0.000584      0.003028     -0.001332
      7.13999      1.91051      5.56574         0.001981      0.002373      0.000018
      6.87731      3.94529      9.13879        -0.004186      0.004002     -0.000442
      0.80181      7.59481      8.96902        -0.005039      0.002389      0.005742
      1.45529      4.94169      8.56708         0.000822      0.002767      0.001529
      6.19246      4.64315      0.04849        -0.000808      0.001035     -0.000281
      7.05984      1.94298      2.95676         0.000561     -0.003028     -0.000113
      1.01945      7.43910      3.47146         0.002118     -0.003647      0.001844
      2.97722      4.66972      1.02947         0.005944     -0.002041      0.006892
      4.92313      3.05903      1.76198        -0.001457      0.000822     -0.002443
      2.07657      6.50921      8.81582        -0.002545     -0.003672     -0.016462
      5.62174      3.06071      0.15359         0.003717     -0.009469      0.003881
      0.00637      0.53186      2.20891        -0.006073      0.005586     -0.007359
      4.83135      6.45706      4.38370         0.005353      0.009957     -0.015110
      3.31218      3.10369      4.77377         0.003463      0.002457      0.001043
      0.11936      8.93928      6.88072        -0.002995     -0.008842      0.003355
      2.80406      3.37130      7.90764         0.000491      0.001481      0.002159
      4.91334      7.73117      7.64434         0.000347     -0.001301     -0.001671
      6.29061      3.73725      3.00362         0.000299      0.000259      0.000767
      1.79055      5.68172      3.45892         0.004956      0.002555     -0.003651
      4.00945      7.48466      0.25385         0.001259      0.000714      0.000839
      7.80378      4.76362      4.78360         0.000243     -0.000350      0.002090
 -----------------------------------------------------------------------------------
    total drift:                               -0.001451      0.013937     -0.011392
```

The levels, in eV, are:

```
on the mesh  k = 0.0000 0.0000 0.0000  spin 2  highest filled 2.3158  lowest empty 3.6898
on the mesh  k = 0.0000 0.0000 0.5000  spin 1  highest filled 2.2290  lowest empty 3.5478
```

The gap is 3.5478 − 2.3158 = 1.2320 eV.

Step 5:

```
point 1
DAV:  34    -0.433083924008E+03    0.47549E-06   -0.13649E-05  8368   0.324E-02
   1 F= -.43308392E+03 E0= -.43308392E+03  d E =-.159837E-73  mag=    -0.0000
  in kB      -6.79060   -18.90299    -3.18599     2.02641   -88.36486    -0.63088
  largest force 1588.7 meV/Å
point 2
DAV:  20    -0.433366282217E+03   -0.32892E-06   -0.11786E-06  5192   0.156E-02
   1 F= -.43336628E+03 E0= -.43336628E+03  d E =-.247761E-71  mag=     0.0000
  in kB      -8.93392   -10.83434    -9.65442     1.10127   -62.31049    -1.13322
  largest force 227.5 meV/Å
point 3
DAV:  19    -0.433400896505E+03   -0.36973E-06   -0.79266E-06  6368   0.249E-02
   1 F= -.43340090E+03 E0= -.43340090E+03  d E =-.913192E-63  mag=     0.0000
  in kB     -10.75547   -10.63045   -12.89103    -0.22774   -54.91831    -0.51222
  largest force 355.3 meV/Å
point 4
DAV:  19    -0.433380282551E+03    0.87424E-06   -0.27090E-06  5560   0.238E-02
   1 F= -.43338028E+03 E0= -.43338028E+03  d E =-.452090E-83  mag=     0.0000
  in kB      -8.63720    -5.53464    -7.86876    -0.98598   -49.95943     1.60160
  largest force 533.5 meV/Å
point 5
DAV:  17    -0.433416534082E+03   -0.79510E-06   -0.92359E-06  6968   0.305E-02
   1 F= -.43341653E+03 E0= -.43341653E+03  d E =-.172252E-59  mag=     0.0000
  in kB      -7.55835    -7.37877    -8.13905     0.08962   -53.73475    -0.08487
  largest force 102.8 meV/Å
point 6
DAV:  13    -0.433423877319E+03   -0.69923E-06   -0.10855E-05  7984   0.949E-02
   1 F= -.43342388E+03 E0= -.43342388E+03  d E =-.102858E-60  mag=     0.0000
  in kB      -8.25376    -8.01864    -8.77420     0.64243   -52.86679    -0.07287
  largest force 71.8 meV/Å
point 7
DAV:  15    -0.433428996239E+03    0.14569E-05   -0.16047E-05  8224   0.755E-02
   1 F= -.43342900E+03 E0= -.43342900E+03  d E =-.775159E-58  mag=     0.0000
  in kB      -8.42272    -8.09575    -8.14550     0.03263   -51.26029    -0.04489
  largest force 141.3 meV/Å
point 8
DAV:  19    -0.433431124483E+03   -0.49422E-06   -0.15165E-06  5016   0.251E-02
   1 F= -.43343112E+03 E0= -.43343112E+03  d E =-.723659E-56  mag=     0.0000
  in kB      -9.88494    -9.30892    -8.73524    -0.95248   -48.53265     0.27981
  largest force 169.4 meV/Å
point 9
DAV:  33    -0.433431115680E+03    0.81388E-06   -0.15996E-05 10016   0.556E-02
   1 F= -.43343112E+03 E0= -.43343112E+03  d E =-.523470E-20  mag=    -0.0000
  in kB     -10.94917   -10.40425    -9.81281    -0.93805   -48.54110     0.31396
  largest force 169.2 meV/Å
point 10
DAV:  14    -0.433435801794E+03    0.19884E-05   -0.40063E-06  6864   0.879E-02
   1 F= -.43343580E+03 E0= -.43343580E+03  d E =-.151130E-88  mag=    -0.0000
  in kB      -7.99363    -8.00702    -9.14016    -0.07023   -46.75452    -0.47940
  largest force 112.8 meV/Å
point 11
DAV:  12    -0.433442311668E+03   -0.48401E-06   -0.18593E-05  9736   0.906E-02
   1 F= -.43344231E+03 E0= -.43344231E+03  d E =-.814541E-88  mag=    -0.0000
  in kB      -7.19323    -7.84000    -8.20521     0.36160   -47.06585    -0.45875
  largest force 86.9 meV/Å
point 12
DAV:  13    -0.433442861971E+03   -0.13707E-05   -0.50935E-06  7184   0.544E-02
   1 F= -.43344286E+03 E0= -.43344286E+03  d E =-.915250E-67  mag=    -0.0000
  in kB      -8.08784    -8.38775    -7.78837    -0.12147   -45.96408    -0.26700
  largest force 44.6 meV/Å
point 13
DAV:  11    -0.433445469031E+03    0.53485E-06   -0.54948E-06  7152   0.835E-02
   1 F= -.43344547E+03 E0= -.43344547E+03  d E =-.964551E-67  mag=    -0.0000
  in kB      -8.91232    -8.86410    -8.79699     0.02918   -44.94013    -0.04014
  largest force 59.2 meV/Å
point 14
DAV:  11    -0.433445535452E+03   -0.15924E-05   -0.11807E-05  8456   0.738E-02
   1 F= -.43344554E+03 E0= -.43344554E+03  d E =-.216085E-70  mag=    -0.0000
  in kB      -8.51789    -8.67130    -8.80398     0.02830   -44.61731    -0.14040
  largest force 45.6 meV/Å
point 15
DAV:  14    -0.433446441090E+03   -0.14097E-05   -0.26196E-06  5328   0.254E-02
   1 F= -.43344644E+03 E0= -.43344644E+03  d E =-.272820E-61  mag=    -0.0000
  in kB      -8.02623    -8.02147    -8.05753     0.15918   -44.91398    -0.13047
  largest force 15.5 meV/Å
```

The last point's cell, positions and forces are:

```
  volume of cell :      544.34
      direct lattice vectors                 reciprocal lattice vectors
     7.966815006  0.064332587 -0.097783118     0.125549799 -0.001092703  0.001653905
     0.065752557  7.554026954 -0.000552849    -0.001498102  0.132390205 -0.034955906
    -0.098397581  2.387606895  9.046916905     0.001356907 -0.000003720  0.110550634

 POSITION                                       TOTAL-FORCE (eV/Angst)
 -----------------------------------------------------------------------------------
      6.22377      1.79663      4.20862        -0.000564     -0.000677      0.000834
      1.92471      8.02150      4.87145        -0.001426     -0.001177      0.002047
      4.00197      5.72786      6.61631        -0.000877     -0.000668     -0.001008
      0.45626      4.12277      8.70112        -0.001022     -0.000453     -0.000325
      7.24851      6.02685      0.12172        -0.001029     -0.000641      0.001204
      3.84491      4.29896      2.02074         0.001232      0.001289      0.001203
      2.77677      4.16447      3.22938         0.001504     -0.001417     -0.001159
      4.98032      5.35617      2.79499        -0.000264      0.001218     -0.002517
      1.11709      1.30650      1.13599        -0.000345     -0.001118      0.001477
      7.25471      6.98934      1.41243         0.000213     -0.002362      0.000491
      2.40063      1.96445      4.93209         0.000244     -0.000101      0.000034
      5.73830      7.91844      3.85633         0.000378      0.001657     -0.001704
      4.94890      2.85665      4.49027         0.000552      0.002950      0.002092
      3.17020      6.99285      4.30232        -0.002658     -0.002868     -0.000587
      0.93607      2.99945      7.54542         0.000385      0.004730     -0.000267
      6.58719      9.06209      7.78517        -0.000995      0.001940      0.000674
      3.08300      4.48650      5.94246        -0.003346     -0.000973      0.003244
      5.21844      6.04937      5.67650         0.004218     -0.002208      0.002806
      4.36113      4.93428      7.98066        -0.002194     -0.002557      0.000246
      3.43301      7.16053      7.21518         0.004250     -0.003320      0.002282
      1.16325      7.81509      6.33066        -0.001095     -0.004608      0.005588
      7.25857      1.98465      5.41916        -0.001763     -0.001883     -0.002711
      6.87073      4.39277      8.94492         0.004958     -0.003724      0.003348
      0.69299      8.06570      8.77133        -0.001422      0.000192      0.001150
      1.31961      5.42168      8.16014         0.000289     -0.001264      0.003915
      6.21926      4.62382     -0.03930        -0.001081      0.000198     -0.001440
      7.09494      2.15152      2.84885         0.002244     -0.001075      0.000202
      0.97526      7.58891      3.56609        -0.001888      0.001356      0.000129
      2.93720      4.51269      0.73189         0.001393     -0.000980      0.000973
      4.90431      3.07957      1.66937         0.000124     -0.001208      0.000401
      1.97519      6.96959      8.34450        -0.007052      0.007961     -0.011220
      5.65410      3.01930      0.09266        -0.001561      0.010286     -0.004512
      0.00196      0.70991      2.22255         0.001329      0.000822      0.000287
      4.82565      6.56398      4.11437         0.002615     -0.000200     -0.001764
      3.33035      3.31321      4.66964        -0.001614      0.001152     -0.007575
      0.14387      9.11842      6.92778         0.003325     -0.002225      0.000823
      2.76944      3.73219      7.73141        -0.001877      0.003775     -0.006949
      4.92318      8.20504      7.67145         0.005992      0.003304      0.000733
      6.27366      3.90367      2.83555        -0.001109     -0.001762     -0.001659
      1.78391      5.83345      3.44070         0.000398     -0.000444     -0.000143
      3.93508      7.42491      0.44905        -0.000145     -0.001586      0.008470
      7.83948      4.88199      4.58342        -0.000315     -0.001330      0.000887
 -----------------------------------------------------------------------------------
    total drift:                                0.002290     -0.006001     -0.006956
```

The levels, in eV, are:

```
on the mesh  k = 0.0000 0.0000 0.0000  spin 1  highest filled 2.5830  lowest empty 3.8863
on the mesh  k = 0.0000 0.0000 0.5000  spin 2  highest filled 2.4800  lowest empty 3.7560
```

The gap is 3.7560 − 2.5830 = 1.1730 eV.

The table follows the longest of each kind of bond that the unstrained crystal has, which are the contacts within 1.2 times an atom's nearest distance and under 1 Å longer than the sum of the covalent radii, or else under 1.1 times that sum, counting only a cation's distances to anions. Together, the steps are:

| strain (%) | stress (GPa) | energy (meV/atom) | volume (Å³/atom) | space group | gap on the mesh (eV) | cell's moment (μB) | largest atom's moment (μB) | longest Be–O (Å) | longest Cu–I (Å) | longest Cu–O (Å) | longest V–O (Å) |
| --- | --- | --- | --- | --- | --- | --- | --- | --- | --- | --- | --- |
| 0.00 | 0.000 | 0.00 | 13.596 | P42 | 1.452 | 0.00 | 0.69 | 1.646 | 2.565 | 2.258 | 1.776 |
| 5.32 | 1.630 | 3.66 | 13.579 | P1 | 1.427 | 0.00 | 0.69 | 1.650 | 2.586 | 2.264 | 1.783 |
| 10.60 | 3.201 | 14.54 | 13.520 | P1 | 1.353 | 0.00 | 0.69 | 1.662 | 2.611 | 2.273 | 1.791 |
| 15.79 | 4.502 | 31.83 | 13.419 | P1 | 1.263 | 0.00 | 0.69 | 1.685 | 2.635 | 2.306 | 1.798 |
| 20.90 | 4.956 | 52.57 | 13.302 | P1 | 1.232 | 0.00 | 0.70 | 1.717 | 2.654 | 2.887 | 1.798 |
| 25.86 | 4.491 | 74.55 | 12.961 | P1 | 1.173 | 0.00 | 0.68 | 1.748 | 2.663 | 3.227 | 1.854 |

In the relaxed steps the other five stresses stay within 0.061 GPa of the unstrained cell's. The first step's rise in stress over its strain is 30.6 GPa, where the elastic tensor, calculated separately, gives 30.3 for a very small one. The work of a step is the mean of stress times volume at its two ends, times its logarithmic strain, summed over the components. Up to step 4 that comes to 52.6 meV per atom, against a rise in energy of 52.6.

The highest stress is 4.96 GPa, at step 4, so the peak lies at a strain between 15.8 and 25.9%. If the curve bends downwards, no step rises by more than the one before it, so the peak is at most 2 × 4.502 − 3.201 = 5.80 GPa. The strength is then 4.96 to 5.80 GPa. At step 5 the bond that has stretched most in proportion, which need not be the longest, is Cu–O, from 2.03 Å at rest to 3.23.

### All the loads

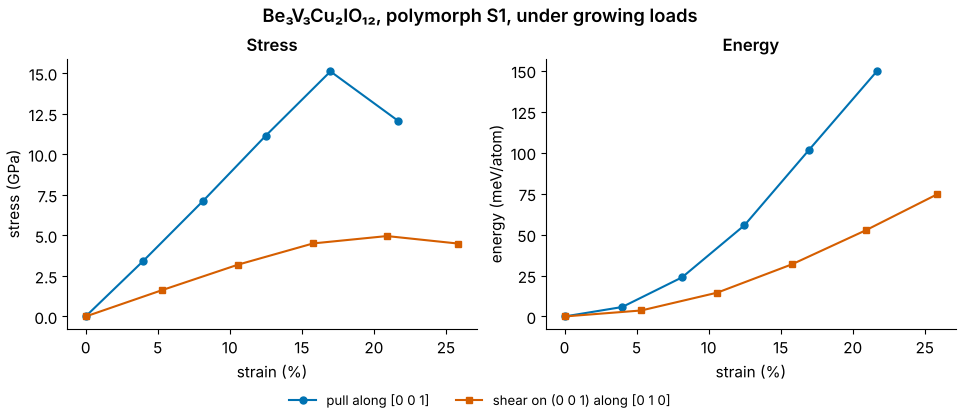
The stress (left) and the energy (right) of polymorph S1 along each load, with the other strains and the atoms relaxed at every step. A curve's peak, which lies near its highest point, is its ideal strength.

These strengths are for a perfect crystal at 0 K, with its symmetry kept, and along these loads alone. The weakest direction may be another, and vibrations and flaws would lower them all. Their ranges come from the steps' size alone, and leave out the k-mesh and the functional's error.

## Vibrations at the zone centre, in DFT: polymorph S1 of Be3V3Cu2IO12

### The relaxed cell

A calculation with spin can converge on a state that isn't the lowest. With a U, here 3.54 eV on Cu, several fillings of a partly filled shell can each be self-consistent too. So a single point in r²SCAN+rVV10+U came before the relaxation, on a coarse k-mesh and with scf.lower_state_search set to standard. At that setting our DFT code can try other magnetic orders of the same cell and keep a lower one. It doesn't always try any, and no setting proves that a state is the lowest.

That run ended at an energy of -73294.9593 eV, with a net moment of 0.00 μB in its cell. The magnetic atoms kept the relative signs that they started with. The relaxed cell has a net moment of 0.00 μB, with opposed moments (2 Cu up, 2 Cu down). The table has each atom that was given a starting moment or ended either run with at least 0.3 μB. These moments needn't add up to the cell's.

| Atom | Start (μB) | After the single point (μB) | Relaxed (μB) |
|---|---:|---:|---:|
| Cu1 | 0.62 | 0.62 | 0.62 |
| Cu2 | 0.62 | 0.62 | 0.62 |
| Cu3 | -0.62 | -0.62 | -0.62 |
| Cu4 | -0.62 | -0.62 | -0.62 |

Frequencies are curvatures of the energy at its minimum, and a low one moves a lot with a small error in the structure. So the cell and the atoms were relaxed again with the settings that give the forces: r²SCAN+rVV10 with a Hubbard U of 3.54 eV on Cu in our DFT code, with projector-augmented waves up to 500 eV and a mesh of 4×4×3 k-points through Γ. All the runs here are without spin–orbit coupling. Our DFT code's steps follow, between which the energy can also shift slightly as the basis follows the cell. The aim was forces under 0.004 eV/Å and stresses under 0.01 GPa.

| Step | Energy above the lowest (meV/atom) | Largest force component (eV/Å) | Pressure (GPa) |
| --- | --- | --- | --- |
| 1 | 0.098 | 0.0794 | -0.008 |
| 2 | 0.036 | 0.0386 | -0.005 |
| 3 | 0.001 | 0.0116 | 0.011 |
| 4 | 0.000 | 0.0050 | -0.003 |
| 5 | 0.000 | 0.0015 | 0.001 |
| 6 | 0.025 | 0.0014 | 0.001 |

The volume went from 13.579 to 13.538 Å³ per atom. The total energy at rest is -1745.1182 eV per atom, which compares only with runs of the same build and settings and the same U. The space group is P4_2 and the point group 4. The gap on this mesh is 1.12 eV. The primitive cell that it returned, averaged over that symmetry, has these vectors, as rows in Å. They fix the Cartesian axes x, y and z of every tensor below:

```
-7.8501   0.0000  -0.0003
 0.0003   0.0000  -7.8501
 0.0000  -9.2266   0.0000
```

These are also the axes a, b and c to which the modes' labels refer.

| Atom | Fractional coordinates in the primitive cell | Moment (μB) |
| --- | --- | --- |
| Be1 | 0.59491 0.22862 0.49195 | 0.00 |
| Be2 | 0.40509 0.77138 0.49195 | 0.00 |
| Be3 | 0.00000 0.50000 0.74656 | 0.00 |
| Be4 | 0.72862 0.90509 0.99195 | 0.00 |
| Be5 | 0.27138 0.09491 0.99195 | 0.00 |
| Be6 | 0.00000 0.50000 0.24656 | 0.00 |
| O1 | 0.91434 0.64391 0.35201 | -0.06 |
| O2 | 0.08566 0.35609 0.35201 | -0.06 |
| O3 | 0.61868 0.87488 0.13709 | -0.01 |
| O4 | 0.38132 0.12512 0.13709 | -0.01 |
| O5 | 0.60069 0.71707 0.48772 | 0.00 |
| O6 | 0.39931 0.28293 0.48772 | 0.00 |
| O7 | 0.72577 0.39099 0.48629 | 0.00 |
| O8 | 0.27423 0.60901 0.48629 | 0.00 |
| O9 | 0.62392 0.85438 0.84479 | 0.06 |
| O10 | 0.37608 0.14562 0.84479 | 0.06 |
| O11 | 0.87468 0.63125 0.66327 | 0.03 |
| O12 | 0.12532 0.36875 0.66327 | 0.03 |
| O13 | 0.85609 0.41434 0.85201 | 0.06 |
| O14 | 0.14391 0.58566 0.85201 | 0.06 |
| O15 | 0.37488 0.88132 0.63709 | 0.01 |
| O16 | 0.62512 0.11868 0.63709 | 0.01 |
| O17 | 0.78293 0.10069 0.98772 | 0.00 |
| O18 | 0.21707 0.89931 0.98772 | 0.00 |
| O19 | 0.89099 0.77423 0.98629 | 0.00 |
| O20 | 0.10901 0.22577 0.98629 | 0.00 |
| O21 | 0.64562 0.12392 0.34479 | -0.06 |
| O22 | 0.35438 0.87608 0.34479 | -0.06 |
| O23 | 0.13125 0.62532 0.16327 | -0.03 |
| O24 | 0.86875 0.37468 0.16327 | -0.03 |
| V1 | 0.09938 0.72467 0.99580 | 0.01 |
| V2 | 0.90062 0.27533 0.99580 | 0.01 |
| V3 | 0.50000 0.00000 0.24205 | -0.01 |
| V4 | 0.22467 0.40062 0.49580 | -0.01 |
| V5 | 0.77533 0.59938 0.49580 | -0.01 |
| V6 | 0.50000 0.00000 0.74205 | 0.01 |
| Cu1 | 0.71356 0.62135 0.83725 | 0.62 |
| Cu2 | 0.28644 0.37865 0.83725 | 0.62 |
| Cu3 | 0.87865 0.21356 0.33725 | -0.62 |
| Cu4 | 0.12135 0.78644 0.33725 | -0.62 |
| I1 | 0.50000 0.50000 0.01843 | 0.17 |
| I2 | 0.00000 0.00000 0.51843 | -0.17 |

The spins are collinear and not all parallel, with 0.0 μB in the cell: opposed moments (2 Cu up, 2 Cu down); started from the lowest order of the magnetic calculations.

The U is the same as in the magnetic calculations, where it is calculated by linear response. A U belongs to its program's projectors, so this one is our DFT code's alone.

The tensors are averaged over the crystal's symmetry without its spins, which this order may break slightly.

### Displaced cells and force constants

Each atom that symmetry doesn't relate to an earlier one was moved by 0.015 Å, in as many directions as its site's symmetry needs, and in both senses unless symmetry turns one into the other. That takes 63 cells, where there would be 252 without symmetry. Our DFT code returned these energies in eV (at zero smearing) and forces along x, y and z in eV/Å, with the shifts in Å:

```
at rest; energy -73294.963760
Be1 0.00049 0.00080 -0.00028
Be2 -0.00049 0.00080 0.00028
Be3 0.00000 -0.00101 0.00000
Be4 -0.00028 0.00080 -0.00049
Be5 0.00028 0.00080 0.00049
Be6 0.00000 -0.00101 0.00000
O1 0.00104 -0.00055 -0.00035
O2 -0.00104 -0.00055 0.00035
O3 -0.00072 -0.00009 0.00071
O4 0.00072 -0.00009 -0.00071
O5 -0.00007 -0.00041 0.00047
O6 0.00007 -0.00041 -0.00047
O7 0.00009 -0.00049 0.00021
O8 -0.00009 -0.00049 -0.00021
O9 0.00055 0.00039 0.00022
O10 -0.00055 0.00039 -0.00022
O11 0.00112 0.00089 -0.00058
O12 -0.00112 0.00089 0.00058
O13 0.00035 -0.00055 0.00104
O14 -0.00035 -0.00055 -0.00104
O15 0.00071 -0.00009 0.00072
O16 -0.00071 -0.00009 -0.00072
O17 -0.00047 -0.00041 -0.00007
O18 0.00047 -0.00041 0.00007
O19 0.00021 -0.00049 -0.00009
O20 -0.00021 -0.00049 0.00009
O21 -0.00022 0.00039 0.00055
O22 0.00022 0.00039 -0.00055
O23 -0.00058 0.00089 -0.00112
O24 0.00058 0.00089 0.00112
V1 0.00010 -0.00069 0.00005
V2 -0.00010 -0.00069 -0.00005
V3 0.00000 -0.00091 0.00000
V4 0.00005 -0.00069 -0.00010
V5 -0.00005 -0.00069 0.00010
V6 0.00000 -0.00091 0.00000
Cu1 -0.00063 0.00111 0.00050
Cu2 0.00063 0.00111 -0.00050
Cu3 -0.00050 0.00111 -0.00063
Cu4 0.00050 0.00111 0.00063
I1 0.00000 0.00002 0.00000
I2 0.00000 0.00002 0.00000

Be1 moved by -0.01500 0.00000 0.00000; energy -73294.961956
Be1 0.23800 -0.01106 -0.00343
Be2 0.00948 0.00060 0.00728
Be3 -0.00909 0.00080 0.00692
Be4 -0.00114 0.00146 -0.00052
Be5 0.00099 0.00213 0.00053
Be6 -0.00627 -0.00301 0.00790
O1 0.01189 -0.00905 -0.00100
O2 0.01795 0.01632 0.00439
O3 0.00000 -0.00122 0.00041
O4 -0.00299 -0.00214 0.00324
O5 -0.01362 -0.00042 0.00590
O6 -0.07656 -0.00609 0.00097
O7 -0.04173 -0.00018 -0.01620
O8 -0.00599 0.00162 -0.02607
O9 0.00093 0.00019 0.00100
O10 -0.00350 0.00063 0.00414
O11 0.00901 0.01260 -0.00077
O12 0.00875 -0.02001 0.00046
O13 0.00177 0.00071 -0.00037
O14 0.00095 -0.00304 -0.00391
O15 -0.00291 -0.00363 -0.00093
O16 -0.02286 -0.01281 0.00599
O17 -0.00004 -0.00056 0.00060
O18 -0.00005 -0.00059 -0.00071
O19 0.00167 -0.00033 -0.00051
O20 0.00103 -0.00123 0.00034
O21 -0.03326 0.01093 0.00453
O22 -0.00304 0.00537 -0.00296
O23 0.00050 0.00068 -0.00244
O24 0.00261 0.00150 0.00094
V1 -0.00096 0.00050 0.00181
V2 -0.00170 -0.00138 -0.00007
V3 0.01405 -0.00456 -0.00295
V4 -0.06438 0.00154 0.04121
V5 -0.01012 -0.00355 -0.03394
V6 0.00807 0.00441 -0.00488
Cu1 0.00102 -0.00187 0.00054
Cu2 0.00279 0.00781 -0.00095
Cu3 -0.02541 0.01844 0.00013
Cu4 -0.00365 -0.00050 0.00326
I1 -0.00021 -0.00031 -0.00007
I2 -0.00197 -0.00067 0.00023

Be1 moved by 0.01500 0.00000 0.00000; energy -73294.961907
Be1 -0.24971 0.01107 0.01207
Be2 -0.01052 0.00096 -0.00681
Be3 0.00912 -0.00288 -0.00696
Be4 0.00062 0.00014 -0.00045
Be5 -0.00048 -0.00053 0.00045
Be6 0.00631 0.00105 -0.00795
O1 -0.00988 0.00797 0.00028
O2 -0.02011 -0.01752 -0.00368
O3 -0.00146 0.00110 0.00107
O4 0.00450 0.00200 -0.00473
O5 0.01356 -0.00040 -0.00496
O6 0.09051 0.00571 -0.00610
O7 0.03957 -0.00062 0.01281
O8 0.00581 -0.00256 0.02572
O9 0.00011 0.00054 -0.00050
O10 0.00249 0.00010 -0.00468
O11 -0.00681 -0.01079 -0.00038
O12 -0.01103 0.02198 0.00072
O13 -0.00107 -0.00179 0.00245
O14 -0.00165 0.00196 0.00186
O15 0.00447 0.00360 0.00251
O16 0.02209 0.01313 -0.00780
O17 -0.00093 -0.00027 -0.00076
O18 0.00101 -0.00024 0.00086
O19 -0.00129 -0.00065 0.00035
O20 -0.00142 0.00026 -0.00018
O21 0.03336 -0.01002 -0.00341
O22 0.00359 -0.00467 0.00194
O23 -0.00166 0.00107 0.00022
O24 -0.00148 0.00024 0.00129
V1 0.00117 -0.00187 -0.00174
V2 0.00152 0.00002 0.00001
V3 -0.01445 0.00259 0.00276
V4 0.06548 -0.00304 -0.04185
V5 0.00994 0.00212 0.03408
V6 -0.00845 -0.00608 0.00462
Cu1 -0.00227 0.00408 0.00042
Cu2 -0.00157 -0.00565 -0.00001
Cu3 0.02423 -0.01586 -0.00137
Cu4 0.00460 0.00275 -0.00196
I1 0.00021 0.00035 0.00007
I2 0.00194 0.00069 -0.00027

Be1 moved by 0.00000 0.00000 -0.01500; energy -73294.962331
Be1 -0.00405 -0.01046 0.19133
Be2 0.00659 -0.00233 -0.01630
Be3 -0.00341 -0.00727 0.00184
Be4 0.00375 0.00109 0.00025
Be5 -0.00375 0.00083 -0.00039
Be6 -0.00240 0.00517 0.00248
O1 0.01335 -0.01253 0.00335
O2 -0.00506 -0.00594 -0.00289
O3 -0.00418 0.00343 0.00473
O4 0.00583 0.00346 -0.00399
O5 -0.01749 -0.00039 0.01611
O6 0.01560 0.00079 -0.01821
O7 -0.02604 0.00020 -0.03086
O8 0.00012 -0.00128 0.01007
O9 -0.00674 -0.00525 0.00940
O10 0.00631 -0.00435 -0.00773
O11 0.00782 0.01667 0.00232
O12 -0.00144 0.00745 -0.00050
O13 0.00024 0.00377 -0.00164
O14 0.00087 0.00190 -0.00010
O15 0.00657 0.00911 0.01305
O16 0.02084 0.02602 -0.03283
O17 -0.00353 -0.00060 -0.00392
O18 0.00291 -0.00064 0.00322
O19 -0.00203 -0.00041 0.00122
O20 0.00215 -0.00049 -0.00110
O21 0.01186 -0.02068 -0.03215
O22 0.00663 -0.00458 0.00888
O23 0.00078 -0.00316 0.00073
O24 0.00010 -0.00284 -0.00185
V1 -0.00031 0.00083 -0.00414
V2 0.00053 -0.00039 0.00584
V3 -0.01998 -0.01800 -0.02004
V4 0.02158 -0.00185 -0.01503
V5 -0.01350 -0.00349 -0.06145
V6 -0.02373 0.02363 -0.02757
Cu1 0.00285 -0.00432 -0.00412
Cu2 -0.00154 -0.00211 0.00335
Cu3 0.00590 0.00547 0.01363
Cu4 -0.00554 0.00295 -0.00499
I1 -0.00001 0.00075 0.00002
I2 0.00154 -0.00010 -0.00001

Be1 moved by 0.00000 0.00000 0.01500; energy -73294.962338
Be1 0.01128 0.01269 -0.18873
Be2 -0.00749 0.00392 0.01692
Be3 0.00335 0.00525 -0.00180
Be4 -0.00430 0.00050 -0.00122
Be5 0.00430 0.00076 0.00137
Be6 0.00236 -0.00718 -0.00243
O1 -0.01120 0.01137 -0.00405
O2 0.00308 0.00490 0.00361
O3 0.00273 -0.00356 -0.00325
O4 -0.00440 -0.00362 0.00255
O5 0.01749 -0.00043 -0.01522
O6 -0.01554 -0.00164 0.01764
O7 0.02130 -0.00091 0.02582
O8 -0.00038 0.00032 -0.01062
O9 0.00783 0.00602 -0.00893
O10 -0.00743 0.00513 0.00730
O11 -0.00553 -0.01482 -0.00346
O12 -0.00075 -0.00577 0.00167
O13 0.00048 -0.00485 0.00370
O14 -0.00158 -0.00301 -0.00198
O15 -0.00512 -0.00918 -0.01156
O16 -0.02282 -0.02933 0.03274
O17 0.00259 -0.00022 0.00378
O18 -0.00197 -0.00019 -0.00309
O19 0.00244 -0.00056 -0.00139
O20 -0.00255 -0.00048 0.00126
O21 -0.01285 0.02382 0.03430
O22 -0.00621 0.00527 -0.00997
O23 -0.00194 0.00494 -0.00298
O24 0.00108 0.00462 0.00408
V1 0.00051 -0.00221 0.00424
V2 -0.00073 -0.00100 -0.00592
V3 0.01992 0.01638 0.01996
V4 -0.02149 0.00047 0.01495
V5 0.01290 0.00209 0.06109
V6 0.02375 -0.02569 0.02749
Cu1 -0.00412 0.00651 0.00510
Cu2 0.00282 0.00435 -0.00434
Cu3 -0.00679 -0.00334 -0.01490
Cu4 0.00653 -0.00073 0.00627
I1 0.00001 -0.00071 -0.00002
I2 -0.00154 0.00014 0.00002

Be1 moved by 0.00000 -0.01500 0.00000; energy -73294.962153
Be1 -0.00829 0.21364 -0.01812
Be2 -0.00032 0.01358 0.00345
Be3 -0.00029 -0.00041 -0.00028
Be4 -0.00026 -0.01270 -0.00182
Be5 0.00001 -0.01269 0.00115
Be6 0.00011 -0.00183 0.00129
O1 0.00224 -0.00201 0.00047
O2 -0.00400 -0.00226 -0.00132
O3 -0.00717 0.01316 0.00808
O4 0.01034 0.01328 -0.00814
O5 0.00241 -0.00418 -0.00098
O6 -0.00270 -0.01946 -0.00064
O7 0.00162 -0.02140 0.00102
O8 -0.00104 -0.00331 -0.00238
O9 0.01182 0.01473 -0.01170
O10 -0.01270 0.01405 0.01145
O11 0.00121 -0.00214 -0.00095
O12 -0.00031 -0.00261 0.00047
O13 0.00205 0.00241 -0.00045
O14 -0.00160 0.00073 0.00047
O15 -0.00876 -0.01432 -0.01233
O16 -0.03678 -0.06927 0.02274
O17 -0.00038 0.00297 -0.00012
O18 0.00078 0.00213 0.00084
O19 0.00123 0.00195 0.00009
O20 -0.00161 0.00201 0.00001
O21 0.02401 -0.05198 -0.01377
O22 0.00805 -0.00950 0.00803
O23 -0.00056 0.00332 -0.00195
O24 -0.00071 0.00649 0.00099
V1 -0.00004 -0.00435 -0.00050
V2 0.00017 -0.00829 0.00020
V3 -0.03284 -0.03223 -0.02972
V4 0.00087 0.00556 0.00138
V5 -0.00261 0.00527 0.00087
V6 0.03536 -0.04107 0.03921
Cu1 -0.00300 0.00101 0.00408
Cu2 0.00483 0.00070 -0.00571
Cu3 0.02207 -0.00250 0.00394
Cu4 -0.00194 0.00095 -0.00064
I1 -0.00011 0.00077 0.00052
I2 -0.00114 -0.00015 0.00075

Be1 moved by 0.00000 0.01500 0.00000; energy -73294.962182
Be1 0.01387 -0.21103 0.00505
Be2 -0.00069 -0.01195 -0.00280
Be3 0.00027 -0.00155 0.00028
Be4 -0.00032 0.01426 0.00084
Be5 0.00060 0.01427 -0.00016
Be6 -0.00011 -0.00026 -0.00130
O1 -0.00022 0.00098 -0.00119
O2 0.00197 0.00125 0.00204
O3 0.00575 -0.01330 -0.00660
O4 -0.00895 -0.01347 0.00670
O5 -0.00239 0.00336 0.00180
O6 0.00141 0.01857 0.00018
O7 -0.00085 0.02038 0.00015
O8 0.00084 0.00236 0.00179
O9 -0.01066 -0.01390 0.01211
O10 0.01150 -0.01321 -0.01182
O11 0.00101 0.00380 -0.00021
O12 -0.00192 0.00427 0.00070
O13 -0.00131 -0.00351 0.00254
O14 0.00088 -0.00186 -0.00255
O15 0.01015 0.01412 0.01375
O16 0.03365 0.06140 -0.01843
O17 -0.00053 -0.00379 0.00000
O18 0.00012 -0.00296 -0.00076
O19 -0.00079 -0.00292 -0.00027
O20 0.00119 -0.00297 0.00017
O21 -0.02654 0.05977 0.01951
O22 -0.00764 0.01030 -0.00916
O23 -0.00061 -0.00148 -0.00031
O24 0.00191 -0.00467 0.00127
V1 0.00024 0.00293 0.00063
V2 -0.00039 0.00688 -0.00031
V3 0.03294 0.03060 0.03002
V4 -0.00090 -0.00695 -0.00138
V5 0.00248 -0.00662 -0.00040
V6 -0.03506 0.03879 -0.03887
Cu1 0.00169 0.00124 -0.00309
Cu2 -0.00349 0.00155 0.00467
Cu3 -0.02331 0.00464 -0.00523
Cu4 0.00294 0.00124 0.00194
I1 0.00011 -0.00073 -0.00053
I2 0.00116 0.00020 -0.00075

Be3 moved by -0.00972 -0.01142 0.00000; energy -73294.962033
Be1 -0.00397 0.00105 -0.00722
Be2 -0.00777 0.00141 0.00288
Be3 0.16698 0.16207 -0.02496
Be4 0.00602 0.00104 -0.00410
Be5 -0.00282 -0.00064 -0.00622
Be6 0.00573 -0.00998 0.00004
O1 -0.01031 0.01233 -0.00296
O2 -0.00224 0.00230 0.00091
O3 -0.00258 0.00274 0.00222
O4 0.00346 0.00330 -0.00104
O5 0.01313 0.00129 -0.00601
O6 0.00096 0.00071 -0.00015
O7 0.00580 0.00426 0.01244
O8 -0.00004 -0.00033 0.00224
O9 -0.00012 -0.00271 -0.00034
O10 0.00317 -0.00354 -0.00263
O11 -0.03147 -0.03196 0.03857
O12 -0.01801 -0.01919 0.00411
O13 -0.01437 -0.01939 0.00185
O14 -0.06253 -0.03423 -0.01814
O15 0.00165 -0.00327 -0.00069
O16 0.00220 -0.00381 0.00275
O17 -0.00032 0.00004 0.00039
O18 0.00806 0.00064 0.01364
O19 -0.01685 -0.00233 0.00445
O20 -0.00501 0.00071 -0.00060
O21 0.00215 0.00354 0.00368
O22 0.00075 0.00282 -0.00207
O23 -0.00101 0.01940 -0.00674
O24 -0.00032 0.00548 0.00088
V1 0.00820 -0.04587 -0.03403
V2 0.00937 -0.00751 0.00513
V3 -0.00235 -0.00776 0.00024
V4 0.00522 -0.00501 -0.00423
V5 -0.02504 -0.04978 0.00288
V6 -0.00546 0.00683 0.00106
Cu1 -0.00907 0.02294 0.00516
Cu2 -0.02585 0.00139 0.01860
Cu3 0.00005 -0.00317 -0.00284
Cu4 0.00353 -0.00514 0.00058
I1 0.00081 -0.00163 0.00045
I2 0.00027 0.00101 -0.00016

Be3 moved by 0.00972 0.01142 0.00000; energy -73294.962029
Be1 0.00503 0.00055 0.00669
Be2 0.00684 0.00018 -0.00228
Be3 -0.16409 -0.16166 0.03663
Be4 -0.00658 0.00056 0.00309
Be5 0.00340 0.00223 0.00714
Be6 -0.00572 0.00794 0.00004
O1 0.01240 -0.01346 0.00225
O2 0.00027 -0.00333 -0.00019
O3 0.00114 -0.00293 -0.00078
O4 -0.00202 -0.00347 -0.00037
O5 -0.01326 -0.00208 0.00697
O6 -0.00097 -0.00152 -0.00074
O7 -0.00567 -0.00533 -0.01193
O8 -0.00019 -0.00062 -0.00278
O9 0.00124 0.00351 0.00077
O10 -0.00427 0.00431 0.00220
O11 0.03830 0.03731 -0.04504
O12 0.01644 0.02064 -0.00385
O13 0.01424 0.01875 -0.00029
O14 0.05478 0.02706 0.01145
O15 -0.00024 0.00307 0.00211
O16 -0.00364 0.00363 -0.00419
O17 -0.00059 -0.00087 -0.00046
O18 -0.00708 -0.00145 -0.01347
O19 0.01734 0.00141 -0.00460
O20 0.00441 -0.00166 0.00079
O21 -0.00259 -0.00275 -0.00258
O22 -0.00033 -0.00202 0.00096
O23 -0.00013 -0.01753 0.00447
O24 0.00148 -0.00376 0.00132
V1 -0.00825 0.04414 0.03388
V2 -0.00929 0.00638 -0.00536
V3 0.00235 0.00591 -0.00026
V4 -0.00504 0.00331 0.00409
V5 0.02522 0.04877 -0.00320
V6 0.00545 -0.00865 -0.00105
Cu1 0.00768 -0.02086 -0.00415
Cu2 0.02663 0.00085 -0.01928
Cu3 -0.00107 0.00542 0.00157
Cu4 -0.00257 0.00734 0.00069
I1 -0.00079 0.00167 -0.00043
I2 -0.00027 -0.00098 0.00016

Be3 moved by 0.00000 0.00000 -0.01500; energy -73294.962310
Be1 0.00744 0.00052 0.00153
Be2 0.00645 0.00108 0.00211
Be3 -0.04761 -0.00246 0.19324
Be4 0.00210 0.00069 -0.00678
Be5 0.00267 0.00091 -0.00579
Be6 0.00000 -0.00100 0.00883
O1 0.00915 -0.00777 0.00059
O2 0.00707 0.00665 0.00131
O3 -0.00124 0.00001 0.00198
O4 0.00019 -0.00020 0.00056
O5 -0.00930 -0.00174 0.00503
O6 -0.00922 0.00095 0.00409
O7 -0.00304 -0.00112 -0.01414
O8 -0.00324 0.00014 -0.01466
O9 -0.00064 0.00022 0.00223
O10 -0.00175 0.00058 0.00182
O11 0.02464 0.01407 -0.06373
O12 0.01892 -0.00951 -0.05979
O13 -0.01866 0.00533 -0.02940
O14 -0.02053 -0.00763 -0.03208
O15 0.00112 0.00077 0.00266
O16 -0.00032 -0.00095 0.00122
O17 0.00386 -0.00046 0.00755
O18 0.00478 -0.00036 0.00761
O19 -0.00678 0.00153 0.00185
O20 -0.00735 -0.00242 0.00204
O21 -0.00052 0.00044 0.00092
O22 -0.00007 0.00034 -0.00019
O23 -0.00037 0.00750 -0.00475
O24 0.00079 -0.00574 -0.00252
V1 -0.00146 -0.02658 -0.01578
V2 -0.00134 0.02509 -0.01605
V3 -0.00012 -0.00091 -0.00303
V4 0.01178 -0.03054 0.00957
V5 0.01156 0.02905 0.00965
V6 -0.00146 -0.00094 -0.00608
Cu1 0.01356 -0.00973 0.00739
Cu2 0.01485 0.01196 0.00625
Cu3 -0.00328 0.00330 -0.00251
Cu4 -0.00231 -0.00107 -0.00122
I1 0.00046 0.00003 -0.00039
I2 -0.00078 0.00002 -0.00115

O1 moved by -0.01500 0.00000 0.00000; energy -73294.961777
Be1 0.01130 0.00202 0.01190
Be2 0.01844 0.00376 -0.00374
Be3 -0.00970 -0.00760 0.00805
Be4 -0.00295 -0.00067 0.00093
Be5 0.00122 -0.00070 0.00339
Be6 -0.03108 0.01004 0.01121
O1 0.26348 -0.18442 0.03090
O2 -0.01340 -0.00631 0.02383
O3 -0.00246 0.00034 0.00290
O4 -0.00023 -0.00024 -0.00096
O5 -0.03458 0.00668 0.01516
O6 -0.00929 -0.00083 0.00206
O7 -0.00923 0.00096 -0.04022
O8 -0.01217 -0.00566 0.00234
O9 0.00052 0.00201 0.00178
O10 -0.00232 0.00223 0.00066
O11 0.02822 0.03073 0.00212
O12 0.00188 -0.00225 -0.00068
O13 0.00192 0.00467 -0.00303
O14 0.00056 0.00652 0.00308
O15 -0.00191 0.00169 0.00339
O16 -0.00096 0.00105 -0.00305
O17 -0.00061 -0.00020 -0.00135
O18 -0.00201 0.00048 -0.00340
O19 0.00833 0.00151 -0.00088
O20 0.00136 -0.00010 -0.00077
O21 -0.00260 -0.00390 -0.00407
O22 -0.01086 0.00175 -0.00542
O23 -0.02769 0.05753 -0.00286
O24 0.00529 -0.00046 0.00043
V1 -0.00547 -0.01980 0.00598
V2 -0.00185 -0.00387 0.00175
V3 0.00864 -0.00122 -0.00008
V4 0.00996 0.00926 -0.00425
V5 -0.14138 0.10306 -0.03306
V6 0.00235 -0.00410 -0.00334
Cu1 0.00172 -0.00781 -0.00081
Cu2 0.00266 0.00161 -0.00134
Cu3 -0.00837 0.00405 0.00449
Cu4 -0.04142 0.00143 -0.01623
I1 -0.00013 0.00101 -0.00016
I2 0.00477 -0.00423 -0.00668

O1 moved by 0.01500 0.00000 0.00000; energy -73294.961815
Be1 -0.01046 -0.00044 -0.01264
Be2 -0.01961 -0.00220 0.00440
Be3 0.00976 0.00566 -0.00817
Be4 0.00239 0.00231 -0.00189
Be5 -0.00067 0.00232 -0.00238
Be6 0.03040 -0.01070 -0.00985
O1 -0.26016 0.18909 -0.03140
O2 0.01158 0.00533 -0.02294
O3 0.00098 -0.00052 -0.00145
O4 0.00168 0.00006 -0.00049
O5 0.03516 -0.00792 -0.01437
O6 0.00948 0.00001 -0.00298
O7 0.00948 -0.00186 0.04158
O8 0.01184 0.00459 -0.00260
O9 0.00058 -0.00124 -0.00137
O10 0.00123 -0.00147 -0.00111
O11 -0.02664 -0.02944 -0.00339
O12 -0.00414 0.00406 0.00187
O13 -0.00122 -0.00587 0.00519
O14 -0.00130 -0.00766 -0.00514
O15 0.00338 -0.00190 -0.00201
O16 -0.00049 -0.00124 0.00165
O17 -0.00034 -0.00064 0.00119
O18 0.00291 -0.00132 0.00349
O19 -0.00785 -0.00252 0.00071
O20 -0.00173 -0.00088 0.00093
O21 0.00218 0.00474 0.00524
O22 0.01119 -0.00098 0.00418
O23 0.02626 -0.05494 0.00074
O24 -0.00414 0.00197 0.00145
V1 0.00562 0.01852 -0.00587
V2 0.00163 0.00266 -0.00184
V3 -0.00865 -0.00070 0.00007
V4 -0.01002 -0.01083 0.00391
V5 0.14586 -0.11185 0.03460
V6 -0.00236 0.00229 0.00340
Cu1 -0.00303 0.01015 0.00179
Cu2 -0.00139 0.00062 0.00034
Cu3 0.00749 -0.00194 -0.00577
Cu4 0.03766 0.00134 0.01395
I1 0.00015 -0.00098 0.00016
I2 -0.00467 0.00435 0.00685

O1 moved by 0.00000 0.00000 -0.01500; energy -73294.962448
Be1 -0.00013 0.00165 0.00342
Be2 0.00361 0.00250 -0.00299
Be3 -0.00161 -0.00311 0.00099
Be4 -0.00017 -0.00089 0.00092
Be5 -0.00094 -0.00045 0.00179
Be6 0.01828 -0.02814 -0.05466
O1 0.03509 0.00046 0.17495
O2 0.02207 0.00526 -0.02877
O3 -0.00040 0.00133 0.00039
O4 0.00215 0.00147 -0.00234
O5 -0.00785 -0.01181 0.01460
O6 0.00203 -0.00004 -0.00258
O7 -0.01153 0.01407 -0.00153
O8 -0.00044 -0.00219 0.00568
O9 0.00005 0.00054 0.00096
O10 -0.00035 0.00049 -0.00080
O11 0.00722 0.00823 0.00136
O12 -0.00164 0.00266 -0.00134
O13 0.00015 -0.00108 0.00193
O14 -0.00014 0.00165 0.00054
O15 -0.00027 -0.00002 0.00163
O16 0.00042 -0.00039 -0.00137
O17 -0.00182 -0.00037 -0.00293
O18 0.00024 0.00000 0.00018
O19 0.00034 0.00065 0.00048
O20 0.00247 -0.00062 -0.00104
O21 -0.00051 -0.00088 -0.00132
O22 -0.00590 0.00113 -0.00065
O23 0.00214 0.00407 0.00976
O24 -0.00055 -0.01346 -0.01500
V1 0.00091 -0.00376 -0.00129
V2 -0.00118 0.00472 0.00334
V3 0.00170 -0.00295 0.00447
V4 -0.00884 -0.01093 -0.00193
V5 -0.03238 0.04197 -0.06624
V6 0.00035 -0.00043 -0.00062
Cu1 0.00023 -0.00085 -0.00054
Cu2 0.00043 0.00083 -0.00036
Cu3 0.00154 -0.00108 0.00798
Cu4 -0.02162 -0.00177 -0.02993
I1 0.00000 0.00032 -0.00023
I2 -0.00315 -0.00874 -0.01689

O1 moved by 0.00000 0.00000 0.01500; energy -73294.962429
Be1 0.00114 -0.00002 -0.00398
Be2 -0.00445 -0.00086 0.00351
Be3 0.00155 0.00104 -0.00091
Be4 -0.00040 0.00246 -0.00192
Be5 0.00151 0.00203 -0.00081
Be6 -0.02097 0.03005 0.05782
O1 -0.02701 -0.00636 -0.17725
O2 -0.02472 -0.00641 0.03010
O3 -0.00103 -0.00150 0.00105
O4 -0.00070 -0.00163 0.00090
O5 0.00770 0.01100 -0.01343
O6 -0.00196 -0.00080 0.00166
O7 0.01204 -0.01542 0.00215
O8 0.00025 0.00122 -0.00613
O9 0.00106 0.00026 -0.00051
O10 -0.00077 0.00031 0.00038
O11 -0.00488 -0.00619 -0.00246
O12 -0.00058 -0.00089 0.00248
O13 0.00058 0.00004 0.00007
O14 -0.00057 -0.00273 -0.00260
O15 0.00169 -0.00014 -0.00016
O16 -0.00186 0.00021 -0.00007
O17 0.00090 -0.00045 0.00282
O18 0.00069 -0.00082 -0.00005
O19 0.00007 -0.00159 -0.00064
O20 -0.00290 -0.00035 0.00121
O21 0.00008 0.00166 0.00243
O22 0.00618 -0.00035 -0.00042
O23 -0.00298 -0.00258 -0.01197
O24 0.00173 0.01557 0.01749
V1 -0.00069 0.00235 0.00136
V2 0.00098 -0.00617 -0.00344
V3 -0.00169 0.00109 -0.00445
V4 0.00899 0.00959 0.00183
V5 0.03105 -0.04228 0.06486
V6 -0.00034 -0.00144 0.00059
Cu1 -0.00148 0.00301 0.00152
Cu2 0.00086 0.00140 -0.00062
Cu3 -0.00254 0.00331 -0.00924
Cu4 0.02044 0.00411 0.03000
I1 0.00000 -0.00027 0.00024
I2 0.00304 0.00858 0.01664

O1 moved by 0.00000 -0.01500 0.00000; energy -73294.961557
Be1 -0.00811 -0.00070 -0.01232
Be2 -0.01754 -0.00096 0.00570
Be3 0.00785 0.00934 -0.00729
Be4 0.00403 0.00378 -0.00173
Be5 -0.00217 0.00210 -0.00200
Be6 0.00532 -0.03232 -0.00711
O1 -0.18994 0.29545 -0.00062
O2 0.00500 0.01240 -0.00571
O3 -0.00449 0.00163 0.00316
O4 0.00153 0.00079 -0.00034
O5 0.03522 0.00836 -0.02665
O6 0.00610 -0.00002 -0.00133
O7 0.00657 0.00894 0.04222
O8 0.00220 0.00108 0.00231
O9 -0.00056 -0.00260 -0.00081
O10 0.00199 -0.00257 -0.00173
O11 -0.00632 -0.03785 -0.00105
O12 -0.00361 -0.00112 0.00144
O13 -0.00184 -0.00924 0.00817
O14 -0.00093 -0.00922 -0.00630
O15 0.00211 -0.00319 -0.00241
O16 0.00021 -0.00240 0.00193
O17 -0.00155 -0.00122 -0.00093
O18 0.00326 -0.00139 0.00447
O19 -0.00561 -0.00437 0.00059
O20 0.00171 -0.00140 -0.00005
O21 0.00283 0.00592 0.00571
O22 0.00776 0.00574 -0.00115
O23 0.03925 -0.04678 0.00380
O24 -0.00198 -0.01460 -0.02388
V1 0.00300 0.02092 -0.00592
V2 -0.00030 0.01206 0.00067
V3 -0.00237 -0.00713 -0.00256
V4 -0.00491 -0.00662 -0.00252
V5 0.13638 -0.20095 0.05134
V6 -0.00189 0.00531 0.00290
Cu1 -0.00275 0.01248 0.00119
Cu2 -0.00068 0.00311 0.00077
Cu3 0.00344 -0.00716 -0.00306
Cu4 -0.01480 -0.01495 -0.01341
I1 0.00078 -0.00111 0.00017
I2 -0.00416 0.00051 -0.00565

O1 moved by 0.00000 0.01500 0.00000; energy -73294.961575
Be1 0.00890 0.00229 0.01158
Be2 0.01630 0.00255 -0.00514
Be3 -0.00770 -0.01129 0.00713
Be4 -0.00460 -0.00215 0.00077
Be5 0.00273 -0.00048 0.00299
Be6 -0.00767 0.03288 0.01071
O1 0.18369 -0.28955 -0.00729
O2 -0.00665 -0.01342 0.00595
O3 0.00306 -0.00183 -0.00174
O4 -0.00008 -0.00099 -0.00109
O5 -0.03470 -0.00876 0.02688
O6 -0.00580 -0.00080 0.00035
O7 -0.00641 -0.00950 -0.04073
O8 -0.00223 -0.00200 -0.00270
O9 0.00170 0.00338 0.00118
O10 -0.00308 0.00335 0.00128
O11 0.00849 0.03870 -0.00008
O12 0.00132 0.00302 -0.00025
O13 0.00253 0.00806 -0.00601
O14 0.00019 0.00809 0.00424
O15 -0.00064 0.00300 0.00384
O16 -0.00165 0.00223 -0.00336
O17 0.00062 0.00039 0.00082
O18 -0.00234 0.00055 -0.00437
O19 0.00599 0.00339 -0.00077
O20 -0.00213 0.00043 0.00022
O21 -0.00325 -0.00508 -0.00455
O22 -0.00729 -0.00501 0.00003
O23 -0.04114 0.04877 -0.00587
O24 0.00314 0.01630 0.02620
V1 -0.00282 -0.02211 0.00596
V2 0.00011 -0.01335 -0.00079
V3 0.00231 0.00529 0.00257
V4 0.00475 0.00495 0.00235
V5 -0.12577 0.18923 -0.04770
V6 0.00184 -0.00716 -0.00283
Cu1 0.00138 -0.01008 -0.00017
Cu2 0.00194 -0.00092 -0.00176
Cu3 -0.00426 0.00930 0.00173
Cu4 0.01578 0.01762 0.01478
I1 -0.00075 0.00113 -0.00017
I2 0.00417 -0.00040 0.00578

O3 moved by -0.01500 0.00000 0.00000; energy -73294.961894
Be1 0.00122 -0.00566 -0.00374
Be2 -0.00422 -0.00884 0.00538
Be3 0.00067 -0.00404 -0.00053
Be4 -0.03382 0.02309 -0.00771
Be5 0.01262 0.01382 0.00222
Be6 0.00194 0.00219 -0.00160
O1 -0.00067 -0.00436 -0.00003
O2 -0.00199 -0.00136 0.00178
O3 0.24918 -0.21395 -0.13506
O4 -0.02740 -0.01855 0.02326
O5 0.00277 0.00010 -0.00110
O6 -0.00109 0.00098 0.00103
O7 0.00092 0.00058 0.00360
O8 -0.00107 0.00124 -0.00335
O9 0.00804 0.01035 -0.00194
O10 -0.00032 -0.00315 -0.00010
O11 0.00167 0.00373 -0.00089
O12 -0.00242 0.00484 0.00099
O13 0.00126 0.00258 -0.00168
O14 -0.00101 0.00211 0.00134
O15 0.00264 0.00461 0.00205
O16 -0.00169 0.00310 -0.00205
O17 -0.01695 0.01467 -0.03147
O18 -0.00670 -0.00261 -0.00828
O19 -0.03584 0.01739 0.01428
O20 -0.00857 -0.00164 0.00270
O21 0.03350 0.00382 0.00717
O22 -0.02000 0.02184 -0.01231
O23 -0.00204 -0.00612 0.00070
O24 0.00108 -0.00699 0.00072
V1 0.02008 0.00282 -0.00120
V2 0.00984 0.00338 0.01298
V3 -0.18124 0.14346 0.13417
V4 0.00305 -0.00383 -0.00005
V5 -0.00259 0.00011 -0.00165
V6 -0.00524 -0.00620 0.00460
Cu1 -0.00228 -0.00159 -0.00078
Cu2 0.00113 -0.00024 -0.00177
Cu3 -0.00436 0.00514 -0.00295
Cu4 0.00978 0.00371 0.00513
I1 -0.00027 -0.00076 -0.00376
I2 0.00040 0.00025 -0.00013

O3 moved by 0.01500 0.00000 0.00000; energy -73294.961864
Be1 -0.00024 0.00725 0.00317
Be2 0.00328 0.01044 -0.00485
Be3 -0.00068 0.00201 0.00052
Be4 0.03176 -0.01796 0.00610
Be5 -0.01200 -0.01226 -0.00122
Be6 -0.00194 -0.00420 0.00159
O1 0.00277 0.00320 -0.00065
O2 -0.00009 0.00025 -0.00107
O3 -0.25230 0.21738 0.14459
O4 0.02911 0.01836 -0.02513
O5 -0.00285 -0.00089 0.00199
O6 0.00120 -0.00182 -0.00197
O7 -0.00075 -0.00156 -0.00320
O8 0.00088 -0.00221 0.00292
O9 -0.00691 -0.00986 0.00236
O10 -0.00082 0.00392 -0.00031
O11 0.00058 -0.00194 -0.00027
O12 0.00018 -0.00306 0.00017
O13 -0.00053 -0.00367 0.00373
O14 0.00029 -0.00318 -0.00336
O15 -0.00124 -0.00483 -0.00063
O16 0.00028 -0.00330 0.00063
O17 0.01619 -0.01538 0.03128
O18 0.00759 0.00180 0.00834
O19 0.03587 -0.01797 -0.01423
O20 0.00815 0.00068 -0.00252
O21 -0.03433 -0.00305 -0.00607
O22 0.02068 -0.02139 0.01117
O23 0.00087 0.00788 -0.00292
O24 0.00009 0.00878 0.00152
V1 -0.01979 -0.00422 0.00130
V2 -0.01010 -0.00479 -0.01314
V3 0.18443 -0.15230 -0.14123
V4 -0.00293 0.00246 -0.00014
V5 0.00241 -0.00148 0.00188
V6 0.00531 0.00446 -0.00467
Cu1 0.00097 0.00381 0.00180
Cu2 0.00017 0.00247 0.00075
Cu3 0.00338 -0.00292 0.00170
Cu4 -0.00879 -0.00149 -0.00388
I1 0.00025 0.00080 0.00381
I2 -0.00041 -0.00021 0.00013

O3 moved by 0.00000 0.00000 -0.01500; energy -73294.961909
Be1 0.00017 0.00816 0.00371
Be2 0.00351 0.00824 -0.00298
Be3 0.00088 0.00021 0.00127
Be4 -0.02212 0.03597 -0.02260
Be5 -0.00558 -0.00869 -0.00322
Be6 -0.00040 -0.00232 0.00299
O1 0.00321 0.00189 -0.00069
O2 -0.00126 -0.00092 -0.00127
O3 -0.14479 0.14510 0.24671
O4 0.02517 0.00899 -0.01561
O5 -0.00098 0.00064 0.00058
O6 0.00152 -0.00188 -0.00198
O7 -0.00071 -0.00160 -0.00369
O8 0.00055 -0.00239 0.00286
O9 -0.00260 -0.01138 0.00581
O10 -0.00116 0.00315 -0.00104
O11 0.00117 -0.00049 -0.00063
O12 -0.00089 -0.00338 0.00043
O13 0.00133 0.00080 -0.00159
O14 -0.00148 -0.00151 -0.00131
O15 -0.00081 -0.00344 -0.00027
O16 0.00080 -0.00366 0.00123
O17 -0.01478 0.01215 -0.01253
O18 0.00185 0.00036 0.00494
O19 0.01799 -0.00871 -0.00344
O20 -0.00017 0.00120 -0.00086
O21 -0.01153 -0.01926 -0.01528
O22 0.01301 -0.01125 0.03013
O23 -0.00020 0.00619 -0.00268
O24 0.00080 0.00089 -0.00102
V1 -0.00704 -0.00390 0.00154
V2 0.00119 -0.00112 0.00593
V3 0.14600 -0.15514 -0.21387
V4 -0.00195 0.00305 0.00009
V5 -0.00060 -0.00226 0.00312
V6 0.00309 0.00369 -0.00545
Cu1 -0.00213 0.00371 0.00249
Cu2 0.00440 0.00239 -0.00039
Cu3 0.00422 0.00111 0.00209
Cu4 -0.00597 -0.00083 -0.00211
I1 -0.00356 -0.00359 -0.00158
I2 -0.00014 -0.00012 0.00015

O3 moved by 0.00000 0.00000 0.01500; energy -73294.961950
Be1 0.00082 -0.00652 -0.00426
Be2 -0.00446 -0.00660 0.00357
Be3 -0.00091 -0.00220 -0.00127
Be4 0.02151 -0.03440 0.02236
Be5 0.00611 0.01022 0.00416
Be6 0.00040 0.00027 -0.00298
O1 -0.00114 -0.00300 -0.00003
O2 -0.00080 -0.00017 0.00197
O3 0.13492 -0.13636 -0.24128
O4 -0.02323 -0.00910 0.01392
O5 0.00085 -0.00148 0.00034
O6 -0.00140 0.00105 0.00105
O7 0.00087 0.00063 0.00409
O8 -0.00072 0.00140 -0.00325
O9 0.00367 0.01185 -0.00542
O10 0.00000 -0.00236 0.00066
O11 0.00107 0.00225 -0.00054
O12 -0.00132 0.00520 0.00072
O13 -0.00063 -0.00194 0.00370
O14 0.00081 0.00035 -0.00084
O15 0.00222 0.00324 0.00170
O16 -0.00222 0.00343 -0.00264
O17 0.01380 -0.01280 0.01253
O18 -0.00094 -0.00119 -0.00483
O19 -0.01740 0.00768 0.00311
O20 -0.00014 -0.00217 0.00103
O21 0.01098 0.01975 0.01622
O22 -0.01244 0.01197 -0.03075
O23 -0.00095 -0.00437 0.00043
O24 0.00036 0.00098 0.00329
V1 0.00714 0.00254 -0.00135
V2 -0.00155 -0.00030 -0.00624
V3 -0.13798 0.14483 0.20918
V4 0.00205 -0.00446 -0.00029
V5 0.00050 0.00090 -0.00290
V6 -0.00300 -0.00540 0.00534
Cu1 0.00087 -0.00147 -0.00146
Cu2 -0.00319 -0.00015 -0.00056
Cu3 -0.00519 0.00109 -0.00336
Cu4 0.00691 0.00304 0.00341
I1 0.00363 0.00365 0.00162
I2 0.00013 0.00017 -0.00015

O3 moved by 0.00000 -0.01500 0.00000; energy -73294.961308
Be1 -0.00067 0.01400 0.00321
Be2 0.00158 0.01412 -0.00325
Be3 -0.00042 0.00306 0.00011
Be4 0.02444 -0.06062 0.01163
Be5 -0.00890 -0.01341 -0.00314
Be6 -0.00087 -0.00553 0.00043
O1 0.00147 0.00119 0.00106
O2 -0.00088 0.00034 -0.00120
O3 -0.21714 0.32629 0.14639
O4 0.01930 0.05193 -0.00983
O5 -0.00313 -0.00408 0.00365
O6 0.00247 -0.00288 -0.00248
O7 -0.00085 -0.00243 -0.00283
O8 0.00093 -0.00280 0.00340
O9 -0.00598 -0.04415 0.00303
O10 -0.00298 0.00582 0.00149
O11 0.00008 -0.00539 -0.00047
O12 0.00009 -0.00498 0.00029
O13 0.00029 -0.00364 0.00283
O14 -0.00065 -0.00286 -0.00218
O15 -0.00281 -0.00759 -0.00245
O16 0.00260 -0.00759 0.00397
O17 0.02203 -0.01034 0.03170
O18 0.00272 0.00159 0.00583
O19 0.02673 -0.00838 -0.01017
O20 0.00759 0.00136 -0.00253
O21 -0.01878 -0.02292 -0.02610
O22 0.02249 -0.02211 0.01313
O23 0.00002 0.00951 -0.00276
O24 0.00023 0.01139 0.00228
V1 -0.01148 -0.00569 0.00314
V2 -0.01024 -0.00703 -0.01294
V3 0.13994 -0.21818 -0.14514
V4 -0.00312 0.00394 -0.00020
V5 0.00419 0.00374 -0.00041
V6 0.01146 0.01320 -0.01424
Cu1 -0.00215 0.00464 0.00512
Cu2 0.00221 0.00335 -0.00081
Cu3 0.00639 -0.00305 0.00514
Cu4 -0.00661 -0.00233 -0.00467
I1 -0.00166 -0.00157 -0.00007
I2 0.00005 0.00007 0.00008

O3 moved by 0.00000 0.01500 0.00000; energy -73294.961283
Be1 0.00165 -0.01246 -0.00379
Be2 -0.00256 -0.01262 0.00382
Be3 0.00042 -0.00510 -0.00010
Be4 -0.03105 0.07006 -0.01437
Be5 0.00939 0.01503 0.00409
Be6 0.00086 0.00352 -0.00042
O1 0.00061 -0.00227 -0.00178
O2 -0.00118 -0.00144 0.00191
O3 0.21433 -0.33091 -0.13500
O4 -0.01762 -0.05121 0.00827
O5 0.00302 0.00328 -0.00271
O6 -0.00234 0.00206 0.00155
O7 0.00101 0.00146 0.00323
O8 -0.00110 0.00185 -0.00383
O9 0.00711 0.04598 -0.00256
O10 0.00193 -0.00507 -0.00198
O11 0.00216 0.00722 -0.00069
O12 -0.00234 0.00680 0.00087
O13 0.00042 0.00255 -0.00076
O14 -0.00005 0.00177 0.00011
O15 0.00429 0.00749 0.00394
O16 -0.00408 0.00749 -0.00547
O17 -0.02304 0.00940 -0.03186
O18 -0.00179 -0.00244 -0.00571
O19 -0.02642 0.00737 0.01004
O20 -0.00799 -0.00234 0.00270
O21 0.01847 0.02360 0.02699
O22 -0.02188 0.02283 -0.01432
O23 -0.00119 -0.00778 0.00053
O24 0.00094 -0.00966 -0.00005
V1 0.01169 0.00434 -0.00302
V2 0.00999 0.00566 0.01279
V3 -0.13272 0.21140 0.13739
V4 0.00322 -0.00536 0.00002
V5 -0.00431 -0.00520 0.00064
V6 -0.01158 -0.01510 0.01439
Cu1 0.00089 -0.00241 -0.00417
Cu2 -0.00094 -0.00113 -0.00015
Cu3 -0.00744 0.00525 -0.00644
Cu4 0.00761 0.00454 0.00592
I1 0.00165 0.00159 0.00006
I2 -0.00004 -0.00002 -0.00009

O5 moved by -0.01500 0.00000 0.00000; energy -73294.959523
Be1 -0.01313 0.00320 -0.01787
Be2 -0.07674 0.00264 0.01359
Be3 0.01094 0.00705 -0.00927
Be4 -0.00415 0.00074 -0.00117
Be5 0.00344 0.00000 0.00128
Be6 0.00757 -0.00967 -0.01080
O1 -0.03407 0.03463 -0.00815
O2 -0.01040 -0.00648 0.00237
O3 0.00207 -0.00318 -0.00017
O4 -0.00044 -0.00250 0.00075
O5 0.56615 0.01676 -0.28607
O6 0.00840 -0.00091 -0.00242
O7 0.03508 0.00404 0.05573
O8 -0.04417 -0.00190 -0.03024
O9 0.00561 0.00483 -0.00490
O10 -0.00416 0.00486 0.00406
O11 -0.01437 -0.04529 -0.00178
O12 -0.00780 0.00557 0.00164
O13 0.00048 -0.00499 0.00449
O14 -0.00324 -0.00143 0.00024
O15 -0.01179 0.03159 0.03201
O16 0.00416 -0.00585 0.00763
O17 0.00169 -0.00022 0.00245
O18 -0.00175 -0.00019 -0.00244
O19 0.00061 -0.00113 -0.00073
O20 -0.00357 0.00007 0.00094
O21 0.00599 0.00436 0.00941
O22 -0.02458 -0.02240 0.01944
O23 -0.00441 0.00534 -0.00226
O24 0.00034 0.00427 0.00375
V1 0.00264 -0.00285 0.00281
V2 0.00076 -0.00122 -0.00393
V3 -0.00963 0.00980 -0.01235
V4 0.01114 -0.00025 0.02509
V5 -0.39383 -0.01853 0.22110
V6 -0.01459 -0.01710 -0.01581
Cu1 -0.01008 0.00727 0.00338
Cu2 0.00241 0.00005 -0.00238
Cu3 0.00113 -0.00340 -0.00540
Cu4 0.01758 0.00206 0.00722
I1 -0.00007 0.00015 0.00026
I2 -0.00125 0.00024 -0.00149

O5 moved by 0.01500 0.00000 0.00000; energy -73294.959551
Be1 0.01406 -0.00159 0.01710
Be2 0.09033 -0.00148 -0.01771
Be3 -0.01090 -0.00901 0.00925
Be4 0.00355 0.00086 0.00018
Be5 -0.00286 0.00161 -0.00029
Be6 -0.00759 0.00757 0.01077
O1 0.03567 -0.03528 0.00740
O2 0.00837 0.00542 -0.00162
O3 -0.00354 0.00296 0.00167
O4 0.00185 0.00231 -0.00217
O5 -0.56018 -0.01565 0.27320
O6 -0.00835 0.00009 0.00154
O7 -0.03379 -0.00488 -0.05422
O8 0.04467 0.00095 0.03019
O9 -0.00451 -0.00399 0.00537
O10 0.00305 -0.00407 -0.00450
O11 0.01644 0.04646 0.00054
O12 0.00557 -0.00384 -0.00046
O13 0.00025 0.00385 -0.00240
O14 0.00251 0.00032 -0.00231
O15 0.01326 -0.03198 -0.03075
O16 -0.00561 0.00568 -0.00899
O17 -0.00260 -0.00061 -0.00254
O18 0.00266 -0.00063 0.00255
O19 -0.00016 0.00016 0.00056
O20 0.00315 -0.00104 -0.00077
O21 -0.00641 -0.00355 -0.00818
O22 0.02512 0.02345 -0.02078
O23 0.00325 -0.00348 0.00002
O24 0.00083 -0.00244 -0.00150
V1 -0.00245 0.00142 -0.00267
V2 -0.00097 -0.00018 0.00379
V3 0.00979 -0.01159 0.01217
V4 -0.01090 -0.00114 -0.02543
V5 0.37148 0.01572 -0.20303
V6 0.01470 0.01511 0.01564
Cu1 0.00872 -0.00508 -0.00237
Cu2 -0.00111 0.00219 0.00138
Cu3 -0.00211 0.00556 0.00402
Cu4 -0.01654 0.00016 -0.00590
I1 0.00007 -0.00011 -0.00025
I2 0.00125 -0.00019 0.00151

O5 moved by 0.00000 0.00000 -0.01500; energy -73294.962053
Be1 0.00587 -0.00059 0.01539
Be2 0.00321 0.00122 -0.01751
Be3 -0.00476 -0.00547 0.00454
Be4 0.00278 0.00072 -0.00005
Be5 -0.00216 0.00113 -0.00004
Be6 -0.00431 0.00388 0.00592
O1 0.01579 -0.02716 0.01357
O2 0.00146 0.00027 -0.00178
O3 -0.00226 0.00310 0.00083
O4 0.00222 0.00193 -0.00223
O5 -0.27426 -0.00840 0.22639
O6 -0.00192 -0.00027 -0.00222
O7 0.01013 -0.00253 -0.03869
O8 -0.00253 -0.00050 0.00511
O9 -0.00311 -0.00376 0.00424
O10 0.00255 -0.00301 -0.00421
O11 0.00336 0.02885 0.00788
O12 0.00097 0.00082 -0.00079
O13 0.00058 0.00225 -0.00142
O14 0.00100 0.00054 -0.00116
O15 0.01512 -0.02267 -0.01579
O16 -0.00209 0.00213 -0.00789
O17 -0.00217 -0.00053 -0.00227
O18 0.00217 -0.00058 0.00221
O19 -0.00028 0.00000 0.00073
O20 0.00191 -0.00070 -0.00070
O21 -0.00317 -0.00031 -0.00786
O22 0.02177 0.01431 -0.00745
O23 0.00181 -0.00208 0.00016
O24 0.00061 -0.00143 -0.00099
V1 -0.00119 0.00062 -0.00268
V2 -0.00049 -0.00050 0.00322
V3 -0.00004 -0.01195 0.01025
V4 -0.00204 -0.00127 -0.00056
V5 0.21500 0.01443 -0.19165
V6 0.00590 0.01341 0.01192
Cu1 0.00420 -0.00278 -0.00300
Cu2 -0.00049 0.00078 0.00156
Cu3 -0.00060 0.00439 0.00526
Cu4 -0.00845 0.00142 -0.00646
I1 -0.00005 0.00029 -0.00015
I2 -0.00205 0.00002 -0.00167

O5 moved by 0.00000 0.00000 0.01500; energy -73294.962047
Be1 -0.00498 0.00219 -0.01593
Be2 -0.00371 0.00041 0.01835
Be3 0.00479 0.00344 -0.00457
Be4 -0.00334 0.00087 -0.00094
Be5 0.00272 0.00047 0.00102
Be6 0.00434 -0.00588 -0.00596
O1 -0.01375 0.02636 -0.01446
O2 -0.00359 -0.00141 0.00246
O3 0.00083 -0.00326 0.00060
O4 -0.00077 -0.00211 0.00080
O5 0.28459 0.00823 -0.22939
O6 0.00203 -0.00056 0.00122
O7 -0.01059 0.00160 0.03983
O8 0.00216 -0.00049 -0.00566
O9 0.00422 0.00452 -0.00380
O10 -0.00365 0.00379 0.00376
O11 -0.00103 -0.02737 -0.00919
O12 -0.00324 0.00101 0.00194
O13 0.00013 -0.00335 0.00350
O14 -0.00173 -0.00163 -0.00089
O15 -0.01347 0.02241 0.01736
O16 0.00071 -0.00237 0.00640
O17 0.00123 -0.00030 0.00215
O18 -0.00123 -0.00025 -0.00209
O19 0.00070 -0.00098 -0.00090
O20 -0.00233 -0.00026 0.00087
O21 0.00276 0.00116 0.00889
O22 -0.02115 -0.01348 0.00648
O23 -0.00299 0.00390 -0.00240
O24 0.00055 0.00323 0.00323
V1 0.00140 -0.00204 0.00278
V2 0.00029 -0.00089 -0.00333
V3 -0.00013 0.01000 -0.01025
V4 0.00227 -0.00012 0.00052
V5 -0.22552 -0.01639 0.19512
V6 -0.00602 -0.01522 -0.01197
Cu1 -0.00553 0.00500 0.00399
Cu2 0.00177 0.00143 -0.00255
Cu3 -0.00034 -0.00223 -0.00656
Cu4 0.00950 0.00083 0.00772
I1 0.00005 -0.00024 0.00015
I2 0.00205 0.00002 0.00169

O5 moved by 0.00000 -0.01500 0.00000; energy -73294.963302
Be1 0.00049 -0.00298 -0.00022
Be2 0.00471 -0.01819 -0.00074
Be3 0.00042 0.00082 -0.00134
Be4 -0.00046 0.00418 -0.00034
Be5 0.00050 0.00335 0.00031
Be6 -0.00006 0.00000 0.00047
O1 0.00829 0.00791 -0.01167
O2 -0.00061 -0.00016 -0.00003
O3 -0.00022 -0.00375 0.00175
O4 -0.00068 -0.00256 0.00075
O5 0.01529 0.06138 -0.00673
O6 0.00056 0.00079 -0.00063
O7 0.00220 0.00548 0.00107
O8 -0.00087 0.00457 -0.00150
O9 -0.00038 -0.00262 0.00022
O10 0.00109 -0.00218 -0.00223
O11 -0.01529 0.00472 0.01147
O12 -0.00213 0.00195 0.00103
O13 -0.00005 -0.00151 0.00192
O14 -0.00031 -0.00136 -0.00126
O15 0.01332 -0.00999 -0.01442
O16 -0.00149 0.00193 -0.00295
O17 -0.00031 -0.00106 0.00015
O18 0.00036 -0.00106 -0.00013
O19 -0.00030 -0.00142 -0.00034
O20 -0.00018 -0.00099 0.00019
O21 0.00103 0.00152 0.00311
O22 -0.01583 -0.00593 0.00936
O23 -0.00105 -0.00012 -0.00096
O24 0.00071 -0.00003 0.00056
V1 0.00026 0.00092 0.00027
V2 -0.00013 0.00102 -0.00050
V3 0.00042 0.00442 -0.00820
V4 -0.00001 -0.00328 0.00072
V5 -0.01448 -0.05882 0.01252
V6 0.00251 0.00472 0.00719
Cu1 0.00085 0.00489 -0.00037
Cu2 0.00032 0.00125 0.00000
Cu3 -0.00133 0.00094 -0.00114
Cu4 0.00291 0.00154 0.00215
I1 0.00013 -0.00028 0.00032
I2 -0.00020 0.00005 0.00013

O5 moved by 0.00000 0.01500 0.00000; energy -73294.963288
Be1 0.00052 0.00457 -0.00026
Be2 -0.00707 0.01985 0.00169
Be3 -0.00045 -0.00286 0.00134
Be4 -0.00008 -0.00258 -0.00064
Be5 0.00005 -0.00174 0.00066
Be6 0.00004 -0.00197 -0.00044
O1 -0.00631 -0.00921 0.01114
O2 -0.00144 -0.00094 0.00073
O3 -0.00121 0.00361 -0.00037
O4 0.00213 0.00238 -0.00218
O5 -0.01710 -0.06254 0.00989
O6 -0.00044 -0.00161 -0.00033
O7 -0.00212 -0.00646 -0.00085
O8 0.00059 -0.00554 0.00105
O9 0.00147 0.00335 0.00020
O10 -0.00218 0.00295 0.00178
O11 0.01711 -0.00274 -0.01238
O12 -0.00011 -0.00013 0.00013
O13 0.00077 0.00042 0.00013
O14 -0.00039 0.00025 -0.00082
O15 -0.01162 0.00974 0.01562
O16 0.00005 -0.00209 0.00146
O17 -0.00064 0.00023 -0.00029
O18 0.00058 0.00023 0.00026
O19 0.00071 0.00045 0.00017
O20 -0.00022 0.00002 -0.00003
O21 -0.00149 -0.00074 -0.00206
O22 0.01652 0.00671 -0.01059
O23 -0.00010 0.00190 -0.00128
O24 0.00045 0.00181 0.00167
V1 -0.00007 -0.00229 -0.00017
V2 -0.00006 -0.00241 0.00040
V3 -0.00050 -0.00628 0.00830
V4 0.00011 0.00187 -0.00091
V5 0.01772 0.05778 -0.01483
V6 -0.00250 -0.00653 -0.00715
Cu1 -0.00206 -0.00266 0.00136
Cu2 0.00093 0.00096 -0.00099
Cu3 0.00035 0.00130 -0.00012
Cu4 -0.00199 0.00067 -0.00090
I1 -0.00013 0.00031 -0.00033
I2 0.00021 -0.00001 -0.00011

O7 moved by -0.01500 0.00000 0.00000; energy -73294.962641
Be1 -0.03911 0.00196 -0.02201
Be2 -0.00635 0.00174 0.00056
Be3 0.00442 0.00270 -0.00309
Be4 -0.00146 0.00072 -0.00075
Be5 0.00158 0.00062 0.00092
Be6 0.00190 -0.00443 -0.00291
O1 -0.00823 0.00587 -0.01229
O2 -0.01309 -0.00269 0.00001
O3 0.00011 -0.00102 -0.00007
O4 -0.00026 -0.00111 -0.00008
O5 0.03443 0.00177 0.01069
O6 -0.04388 0.00031 -0.00268
O7 0.14835 -0.00072 0.16266
O8 0.00154 -0.00123 0.00659
O9 0.00241 0.00156 -0.00165
O10 -0.00186 0.00158 0.00073
O11 -0.00358 -0.01232 -0.01035
O12 -0.00514 0.00383 0.00120
O13 0.00092 -0.00120 0.00180
O14 -0.00147 -0.00069 -0.00019
O15 -0.00024 -0.00270 -0.00189
O16 -0.00403 0.01001 -0.01498
O17 0.00035 -0.00016 0.00058
O18 -0.00031 -0.00030 -0.00079
O19 0.00074 -0.00052 -0.00019
O20 -0.00132 -0.00021 0.00019
O21 0.00055 -0.00955 -0.01412
O22 -0.00125 0.00181 -0.00256
O23 -0.00141 0.00292 -0.00139
O24 0.00043 0.00384 0.00141
V1 0.00075 -0.00202 0.00073
V2 -0.00021 -0.00192 -0.00094
V3 0.00458 0.00165 0.00451
V4 0.02210 0.00135 -0.01366
V5 -0.08945 -0.00532 -0.09624
V6 0.00445 -0.00477 0.00611
Cu1 -0.00357 0.00324 0.00019
Cu2 0.00186 0.00044 -0.00126
Cu3 -0.00902 0.00332 0.00212
Cu4 0.00507 0.00094 0.00117
I1 0.00016 0.00017 -0.00010
I2 -0.00147 0.00052 0.00200

O7 moved by 0.01500 0.00000 0.00000; energy -73294.962623
Be1 0.04219 -0.00052 0.02528
Be2 0.00545 -0.00014 0.00006
Be3 -0.00455 -0.00473 0.00318
Be4 0.00090 0.00088 -0.00023
Be5 -0.00103 0.00098 0.00006
Be6 -0.00198 0.00242 0.00300
O1 0.01049 -0.00711 0.01128
O2 0.01092 0.00174 0.00070
O3 -0.00156 0.00084 0.00151
O4 0.00170 0.00093 -0.00135
O5 -0.03443 -0.00256 -0.01001
O6 0.04497 -0.00115 0.00201
O7 -0.15237 -0.00040 -0.16716
O8 -0.00177 0.00027 -0.00714
O9 -0.00133 -0.00079 0.00211
O10 0.00076 -0.00080 -0.00116
O11 0.00606 0.01436 0.00901
O12 0.00293 -0.00214 -0.00005
O13 -0.00020 0.00016 0.00021
O14 0.00078 -0.00041 -0.00189
O15 0.00165 0.00253 0.00333
O16 0.00252 -0.01019 0.01352
O17 -0.00128 -0.00067 -0.00071
O18 0.00125 -0.00052 0.00092
O19 -0.00033 -0.00045 0.00002
O20 0.00093 -0.00076 -0.00002
O21 -0.00111 0.01027 0.01513
O22 0.00167 -0.00103 0.00145
O23 0.00027 -0.00113 -0.00086
O24 0.00074 -0.00199 0.00080
V1 -0.00056 0.00063 -0.00063
V2 0.00000 0.00049 0.00085
V3 -0.00456 -0.00350 -0.00454
V4 -0.02211 -0.00272 0.01369
V5 0.09061 0.00382 0.09766
V6 -0.00444 0.00295 -0.00615
Cu1 0.00235 -0.00108 0.00077
Cu2 -0.00058 0.00181 0.00027
Cu3 0.00793 -0.00092 -0.00318
Cu4 -0.00413 0.00127 0.00008
I1 -0.00017 -0.00013 0.00010
I2 0.00143 -0.00047 -0.00193

O7 moved by 0.00000 0.00000 -0.01500; energy -73294.959570
Be1 -0.01121 0.00113 -0.02538
Be2 -0.02658 0.00290 0.01063
Be3 0.01137 0.00531 -0.01452
Be4 -0.00263 0.00220 0.00075
Be5 0.00250 0.00180 0.00198
Be6 0.00706 -0.00911 -0.01696
O1 -0.04021 0.04136 -0.00200
O2 0.00154 -0.00309 0.00627
O3 0.00267 -0.00310 -0.00318
O4 -0.00240 -0.00369 0.00231
O5 0.05570 0.00058 -0.03921
O6 -0.03045 0.00086 0.00484
O7 0.16716 0.02583 0.56320
O8 0.00681 -0.00062 0.01047
O9 0.00556 0.00241 -0.00659
O10 -0.00320 0.00231 0.00231
O11 -0.02604 -0.04931 0.00006
O12 -0.00445 0.00532 0.00325
O13 0.00023 -0.00635 0.00917
O14 -0.00306 -0.00247 0.00053
O15 0.00074 -0.00791 -0.00767
O16 -0.01834 0.02639 -0.03651
O17 0.00002 -0.00092 0.00030
O18 -0.00166 -0.00043 -0.00331
O19 0.00111 -0.00133 -0.00121
O20 -0.00110 -0.00082 0.00061
O21 -0.02307 -0.03390 -0.04734
O22 -0.00048 0.00688 -0.00763
O23 -0.00398 0.00667 -0.00169
O24 0.00325 -0.00647 0.00515
V1 0.00135 -0.00274 0.00342
V2 0.00046 0.00461 -0.00216
V3 0.01275 0.00543 0.01407
V4 0.01203 -0.00476 -0.01809
V5 -0.09843 -0.02315 -0.42954
V6 0.00960 -0.00775 0.01688
Cu1 -0.00716 0.01116 0.00150
Cu2 0.00143 -0.00020 -0.00313
Cu3 -0.01370 0.01517 0.00717
Cu4 0.01079 0.00199 0.00813
I1 0.00052 -0.00046 -0.00027
I2 0.00348 -0.00170 -0.00663

O7 moved by 0.00000 0.00000 0.01500; energy -73294.959714
Be1 0.01787 0.00025 0.03130
Be2 0.02521 -0.00127 -0.01006
Be3 -0.01131 -0.00739 0.01428
Be4 0.00208 -0.00060 -0.00170
Be5 -0.00196 -0.00021 -0.00098
Be6 -0.00707 0.00715 0.01670
O1 0.04158 -0.04159 0.00166
O2 -0.00341 0.00192 -0.00553
O3 -0.00413 0.00295 0.00461
O4 0.00387 0.00354 -0.00380
O5 -0.05425 -0.00135 0.03931
O6 0.02998 -0.00169 -0.00593
O7 -0.16297 -0.02477 -0.53523
O8 -0.00692 -0.00037 -0.01061
O9 -0.00445 -0.00164 0.00701
O10 0.00212 -0.00155 -0.00280
O11 0.02775 0.04994 -0.00074
O12 0.00221 -0.00341 -0.00206
O13 0.00050 0.00525 -0.00702
O14 0.00231 0.00137 -0.00255
O15 0.00071 0.00767 0.00906
O16 0.01706 -0.02676 0.03520
O17 -0.00096 0.00009 -0.00046
O18 0.00258 -0.00039 0.00342
O19 -0.00070 0.00035 0.00104
O20 0.00071 -0.00015 -0.00046
O21 0.02288 0.03520 0.04889
O22 0.00095 -0.00606 0.00648
O23 0.00278 -0.00480 -0.00053
O24 -0.00206 0.00819 -0.00296
V1 -0.00114 0.00132 -0.00333
V2 -0.00068 -0.00597 0.00211
V3 -0.01269 -0.00730 -0.01387
V4 -0.01173 0.00323 0.01759
V5 0.08842 0.01965 0.39475
V6 -0.00956 0.00589 -0.01672
Cu1 0.00579 -0.00886 -0.00057
Cu2 -0.00016 0.00236 0.00214
Cu3 0.01251 -0.01261 -0.00786
Cu4 -0.00968 0.00023 -0.00682
I1 -0.00050 0.00051 0.00027
I2 -0.00351 0.00172 0.00679

O7 moved by 0.00000 -0.01500 0.00000; energy -73294.963187
Be1 0.00044 -0.02006 -0.00010
Be2 -0.00253 -0.00204 0.00105
Be3 0.00357 0.00222 -0.00060
Be4 -0.00028 0.00329 0.00025
Be5 0.00021 0.00323 0.00065
Be6 -0.00197 -0.00142 -0.00232
O1 0.00246 0.00857 0.01429
O2 0.00407 0.00097 0.00205
O3 0.00035 -0.00204 -0.00040
O4 -0.00100 -0.00242 0.00118
O5 0.00428 0.00556 -0.00153
O6 0.00141 0.00464 -0.00048
O7 0.00014 0.07669 0.02408
O8 0.00064 0.00070 -0.00008
O9 -0.00057 -0.00144 0.00078
O10 0.00130 -0.00167 -0.00193
O11 -0.00613 -0.00027 -0.02289
O12 -0.00332 0.00206 0.00087
O13 -0.00077 -0.00441 0.00302
O14 -0.00049 -0.00146 -0.00142
O15 0.00239 0.00177 0.00189
O16 0.00752 -0.00797 0.01708
O17 -0.00095 -0.00135 -0.00069
O18 0.00025 -0.00092 -0.00048
O19 -0.00013 -0.00134 -0.00036
O20 0.00062 -0.00134 0.00006
O21 -0.01131 -0.01006 -0.02441
O22 -0.00017 0.00223 -0.00179
O23 -0.00101 0.00071 -0.00080
O24 0.00382 -0.00916 0.00067
V1 0.00029 0.00071 0.00045
V2 0.00023 0.00705 0.00022
V3 0.00513 0.00283 0.00225
V4 -0.00102 -0.00585 -0.00048
V5 -0.00117 -0.05902 -0.00699
V6 -0.00456 0.00285 -0.00292
Cu1 -0.00118 0.00480 0.00113
Cu2 -0.00004 0.00173 0.00001
Cu3 -0.00197 0.00060 -0.00090
Cu4 -0.00010 0.00173 0.00133
I1 0.00029 -0.00036 -0.00018
I2 0.00121 -0.00030 -0.00154

O7 moved by 0.00000 0.01500 0.00000; energy -73294.963170
Be1 0.00000 0.02172 -0.00120
Be2 0.00165 0.00363 -0.00055
Be3 -0.00360 -0.00427 0.00066
Be4 -0.00028 -0.00169 -0.00125
Be5 0.00036 -0.00164 0.00033
Be6 0.00198 -0.00052 0.00239
O1 -0.00036 -0.00987 -0.01520
O2 -0.00618 -0.00210 -0.00136
O3 -0.00179 0.00185 0.00183
O4 0.00245 0.00223 -0.00262
O5 -0.00463 -0.00637 0.00260
O6 -0.00143 -0.00546 -0.00048
O7 0.00046 -0.07822 -0.02645
O8 -0.00085 -0.00167 -0.00033
O9 0.00167 0.00223 -0.00034
O10 -0.00241 0.00246 0.00150
O11 0.00827 0.00222 0.02128
O12 0.00106 -0.00025 0.00028
O13 0.00147 0.00335 -0.00101
O14 -0.00021 0.00037 -0.00065
O15 -0.00097 -0.00193 -0.00042
O16 -0.00887 0.00777 -0.01828
O17 0.00003 0.00052 0.00060
O18 0.00069 0.00009 0.00062
O19 0.00053 0.00037 0.00020
O20 -0.00106 0.00037 0.00012
O21 0.01098 0.01085 0.02590
O22 0.00060 -0.00147 0.00070
O23 -0.00015 0.00105 -0.00144
O24 -0.00276 0.01124 0.00154
V1 -0.00009 -0.00209 -0.00036
V2 -0.00042 -0.00851 -0.00037
V3 -0.00515 -0.00465 -0.00226
V4 0.00115 0.00445 0.00028
V5 0.00172 0.05784 0.01043
V6 0.00454 -0.00471 0.00290
Cu1 -0.00007 -0.00259 -0.00012
Cu2 0.00130 0.00048 -0.00100
Cu3 0.00083 0.00167 -0.00016
Cu4 0.00107 0.00050 -0.00007
I1 -0.00030 0.00040 0.00018
I2 -0.00122 0.00036 0.00157

O9 moved by -0.01500 0.00000 0.00000; energy -73294.962245
Be1 0.00088 0.01201 -0.00756
Be2 -0.00346 0.01284 0.00711
Be3 0.00234 -0.00390 -0.00120
Be4 -0.03405 -0.01720 -0.00481
Be5 0.00972 -0.00777 0.00296
Be6 0.00036 0.00204 -0.00125
O1 0.00101 -0.00168 -0.00086
O2 -0.00281 -0.00308 0.00057
O3 0.00673 -0.00645 -0.00237
O4 0.00095 0.00236 -0.00130
O5 0.00501 -0.00135 -0.00322
O6 -0.00356 -0.00205 0.00264
O7 0.00196 -0.00160 0.00520
O8 -0.00139 -0.00233 -0.00285
O9 0.20129 0.13976 -0.09956
O10 -0.01964 0.01800 0.01860
O11 -0.00163 0.01321 0.00404
O12 -0.00362 0.00330 0.00193
O13 0.00021 0.00001 0.00594
O14 -0.00223 0.00459 0.00365
O15 -0.01486 -0.02636 -0.00588
O16 0.02946 -0.01376 0.01100
O17 -0.00732 -0.01039 -0.02012
O18 -0.00791 0.00216 -0.00876
O19 -0.04824 -0.02597 0.01468
O20 -0.00725 0.00075 0.00209
O21 -0.00042 -0.00333 -0.00023
O22 0.00095 -0.00413 0.00023
O23 -0.00097 -0.00420 0.00046
O24 0.00083 -0.00397 0.00005
V1 0.02147 -0.00213 -0.00079
V2 0.00586 0.00409 0.00521
V3 -0.00364 0.00380 0.00326
V4 0.00467 -0.00057 -0.00053
V5 -0.00643 -0.00737 -0.00105
V6 -0.11544 -0.07390 0.07162
Cu1 -0.01798 -0.00115 0.01108
Cu2 0.00410 -0.00148 -0.00848
Cu3 -0.00120 0.00331 -0.00196
Cu4 0.00204 0.00363 0.00229
I1 0.00317 0.00141 -0.00179
I2 0.00106 -0.00114 -0.00002

O9 moved by 0.01500 0.00000 0.00000; energy -73294.962257
Be1 0.00006 -0.01046 0.00701
Be2 0.00253 -0.01136 -0.00662
Be3 -0.00236 0.00188 0.00119
Be4 0.03240 0.01598 0.00316
Be5 -0.00913 0.00942 -0.00194
Be6 -0.00037 -0.00406 0.00124
O1 0.00107 0.00058 0.00015
O2 0.00075 0.00199 0.00015
O3 -0.00822 0.00664 0.00389
O4 0.00045 -0.00255 -0.00014
O5 -0.00511 0.00050 0.00412
O6 0.00366 0.00122 -0.00356
O7 -0.00179 0.00064 -0.00481
O8 0.00123 0.00138 0.00247
O9 -0.20103 -0.14007 0.10429
O10 0.01868 -0.01731 -0.01920
O11 0.00386 -0.01136 -0.00515
O12 0.00138 -0.00150 -0.00077
O13 0.00044 -0.00118 -0.00366
O14 0.00151 -0.00566 -0.00567
O15 0.01663 0.02674 0.00734
O16 -0.03143 0.01370 -0.01248
O17 0.00662 0.00957 0.02010
O18 0.00884 -0.00301 0.00882
O19 0.04799 0.02435 -0.01457
O20 0.00685 -0.00173 -0.00193
O21 0.00002 0.00416 0.00137
O22 -0.00055 0.00499 -0.00137
O23 -0.00020 0.00595 -0.00266
O24 0.00034 0.00579 0.00219
V1 -0.02120 0.00076 0.00087
V2 -0.00612 -0.00543 -0.00544
V3 0.00375 -0.00576 -0.00335
V4 -0.00456 -0.00084 0.00032
V5 0.00627 0.00597 0.00129
V6 0.11810 0.07579 -0.07632
Cu1 0.01661 0.00329 -0.00930
Cu2 -0.00282 0.00372 0.00752
Cu3 0.00020 -0.00111 0.00068
Cu4 -0.00105 -0.00141 -0.00101
I1 -0.00322 -0.00134 0.00174
I2 -0.00107 0.00117 0.00002

O9 moved by 0.00000 0.00000 -0.01500; energy -73294.961803
Be1 0.00125 -0.01117 0.00892
Be2 0.00393 -0.01095 -0.00726
Be3 -0.00230 0.00023 0.00202
Be4 -0.01283 -0.02478 -0.03341
Be5 -0.00615 0.00869 -0.00286
Be6 0.00030 -0.00223 0.00225
O1 0.00259 -0.00151 0.00037
O2 -0.00013 0.00097 -0.00023
O3 -0.00293 0.00293 0.00638
O4 0.00081 -0.00185 -0.00154
O5 -0.00521 -0.00039 0.00448
O6 0.00436 0.00160 -0.00446
O7 -0.00180 0.00008 -0.00659
O8 0.00088 0.00126 0.00238
O9 -0.10244 -0.07047 0.26007
O10 0.01851 -0.01330 -0.01932
O11 0.00728 -0.01779 -0.00522
O12 0.00141 -0.00231 -0.00100
O13 0.00634 0.00694 -0.00993
O14 -0.00004 -0.00362 -0.00346
O15 0.01213 0.01876 0.03506
O16 -0.01350 0.02232 -0.02124
O17 -0.02197 -0.01667 -0.02486
O18 0.00341 -0.00167 0.00626
O19 0.02331 0.01071 0.00063
O20 0.00054 -0.00088 -0.00138
O21 0.00032 0.00397 0.00132
O22 -0.00032 0.00427 -0.00079
O23 -0.00159 0.00401 -0.00148
O24 0.00087 0.00086 -0.00024
V1 -0.00688 0.00070 -0.00018
V2 0.00423 -0.00939 0.01740
V3 0.00083 -0.00413 -0.00261
V4 -0.00434 0.00042 0.00109
V5 0.00548 0.01007 0.00230
V6 0.08422 0.07957 -0.14861
Cu1 0.00926 0.00327 -0.05125
Cu2 -0.00003 0.00389 0.00926
Cu3 -0.00007 0.00066 0.00086
Cu4 -0.00111 -0.00097 -0.00151
I1 -0.00878 0.00753 -0.01157
I2 0.00019 0.00039 -0.00006

O9 moved by 0.00000 0.00000 0.01500; energy -73294.961788
Be1 -0.00025 0.01265 -0.00941
Be2 -0.00489 0.01232 0.00777
Be3 0.00229 -0.00222 -0.00203
Be4 0.01185 0.02569 0.03321
Be5 0.00669 -0.00700 0.00376
Be6 -0.00029 0.00017 -0.00224
O1 -0.00056 0.00047 -0.00110
O2 -0.00191 -0.00204 0.00095
O3 0.00137 -0.00266 -0.00485
O4 0.00059 0.00162 0.00015
O5 0.00506 -0.00042 -0.00356
O6 -0.00420 -0.00241 0.00351
O7 0.00195 -0.00104 0.00700
O8 -0.00102 -0.00218 -0.00274
O9 0.10160 0.06545 -0.26385
O10 -0.01930 0.01385 0.01861
O11 -0.00515 0.01973 0.00403
O12 -0.00362 0.00407 0.00215
O13 -0.00574 -0.00811 0.01211
O14 -0.00064 0.00245 0.00133
O15 -0.01038 -0.01850 -0.03277
O16 0.01194 -0.02205 0.01945
O17 0.02095 0.01567 0.02484
O18 -0.00252 0.00085 -0.00613
O19 -0.02265 -0.01158 -0.00104
O20 -0.00089 -0.00011 0.00154
O21 -0.00072 -0.00310 -0.00017
O22 0.00072 -0.00339 -0.00035
O23 0.00042 -0.00215 -0.00076
O24 0.00029 0.00098 0.00248
V1 0.00693 -0.00208 0.00037
V2 -0.00454 0.00798 -0.01769
V3 -0.00068 0.00211 0.00245
V4 0.00439 -0.00183 -0.00132
V5 -0.00559 -0.01149 -0.00206
V6 -0.07884 -0.07593 0.14373
Cu1 -0.01378 -0.00080 0.06030
Cu2 0.00126 -0.00164 -0.01014
Cu3 -0.00092 0.00154 -0.00215
Cu4 0.00210 0.00316 0.00279
I1 0.00885 -0.00764 0.01175
I2 -0.00020 -0.00035 0.00006

O9 moved by 0.00000 -0.01500 0.00000; energy -73294.961914
Be1 0.00032 0.01511 -0.00591
Be2 -0.00074 0.01441 0.00501
Be3 0.00062 -0.00563 -0.00018
Be4 -0.02514 -0.05863 -0.01214
Be5 0.00519 -0.00911 0.00549
Be6 0.00005 0.00264 -0.00055
O1 0.00267 -0.00355 -0.00022
O2 -0.00288 -0.00351 0.00027
O3 0.00941 -0.04563 -0.01099
O4 0.00429 0.00540 -0.00350
O5 0.00434 -0.00339 -0.00366
O6 -0.00440 -0.00298 0.00293
O7 0.00125 -0.00233 0.00222
O8 -0.00127 -0.00255 -0.00212
O9 0.14123 0.24678 -0.06404
O10 -0.01812 0.03145 0.01329
O11 0.00345 0.00561 -0.00373
O12 -0.00251 0.00378 0.00131
O13 -0.00041 0.00483 0.00243
O14 -0.00163 0.00495 0.00329
O15 -0.01853 -0.02318 -0.00273
O16 0.01094 -0.02247 0.02075
O17 -0.01435 -0.00668 -0.02296
O18 -0.00027 0.00073 -0.00389
O19 -0.03441 -0.01091 0.00981
O20 -0.00666 0.00136 0.00150
O21 -0.00407 -0.00697 -0.00403
O22 0.00377 -0.00697 0.00321
O23 -0.00073 -0.00459 0.00056
O24 0.00048 -0.00424 0.00006
V1 0.01146 -0.00172 -0.00475
V2 0.00692 0.00113 0.00781
V3 -0.01261 0.01386 0.01413
V4 0.00456 -0.00024 -0.00074
V5 -0.00600 -0.00093 0.00152
V6 -0.06624 -0.11156 0.06247
Cu1 0.00411 -0.01956 -0.01023
Cu2 0.00347 -0.00110 -0.00699
Cu3 0.00042 0.00386 -0.00107
Cu4 0.00013 0.00393 0.00144
I1 0.00241 -0.00065 0.00495
I2 -0.00051 -0.00072 0.00001

O9 moved by 0.00000 0.01500 0.00000; energy -73294.961957
Be1 0.00067 -0.01352 0.00536
Be2 -0.00021 -0.01286 -0.00448
Be3 -0.00064 0.00362 0.00019
Be4 0.01948 0.05314 0.00888
Be5 -0.00467 0.01068 -0.00455
Be6 -0.00005 -0.00467 0.00056
O1 -0.00059 0.00244 -0.00049
O2 0.00082 0.00241 0.00044
O3 -0.01081 0.04449 0.01224
O4 -0.00278 -0.00549 0.00201
O5 -0.00448 0.00257 0.00462
O6 0.00453 0.00215 -0.00387
O7 -0.00109 0.00135 -0.00183
O8 0.00111 0.00159 0.00173
O9 -0.13870 -0.23969 0.07175
O10 0.01720 -0.03106 -0.01386
O11 -0.00123 -0.00390 0.00257
O12 0.00029 -0.00201 -0.00015
O13 0.00108 -0.00593 -0.00030
O14 0.00091 -0.00605 -0.00536
O15 0.02048 0.02334 0.00415
O16 -0.01227 0.02248 -0.02248
O17 0.01344 0.00597 0.02288
O18 0.00120 -0.00153 0.00401
O19 0.03469 0.01001 -0.00999
O20 0.00628 -0.00233 -0.00134
O21 0.00359 0.00773 0.00509
O22 -0.00329 0.00773 -0.00428
O23 -0.00043 0.00640 -0.00279
O24 0.00068 0.00606 0.00218
V1 -0.01129 0.00032 0.00489
V2 -0.00717 -0.00255 -0.00797
V3 0.01250 -0.01572 -0.01399
V4 -0.00448 -0.00113 0.00054
V5 0.00593 -0.00040 -0.00131
V6 0.06923 0.11143 -0.06648
Cu1 -0.00526 0.02153 0.01071
Cu2 -0.00221 0.00330 0.00605
Cu3 -0.00138 -0.00165 -0.00019
Cu4 0.00083 -0.00172 -0.00018
I1 -0.00244 0.00075 -0.00496
I2 0.00051 0.00075 -0.00002

O11 moved by -0.01500 0.00000 0.00000; energy -73294.962237
Be1 0.00842 0.00090 0.00640
Be2 0.00940 -0.00001 -0.00006
Be3 -0.04132 -0.01391 0.02349
Be4 -0.00325 0.00066 -0.00031
Be5 0.00213 0.00162 0.00183
Be6 -0.00365 0.00252 0.00450
O1 0.02835 -0.00792 0.00562
O2 0.00199 0.00192 -0.00016
O3 -0.00018 -0.00113 0.00076
O4 -0.00058 -0.00131 -0.00050
O5 -0.01537 -0.01630 0.00270
O6 -0.00665 0.00060 0.00165
O7 -0.00475 -0.00766 -0.02666
O8 -0.00415 0.00172 -0.00353
O9 -0.00219 0.00272 0.00641
O10 -0.00306 0.00180 0.00231
O11 0.20212 0.14969 -0.02428
O12 -0.02095 0.00520 0.01627
O13 0.01120 -0.00515 0.00265
O14 -0.01672 -0.02579 -0.00050
O15 -0.00145 0.00107 0.00111
O16 -0.00227 0.00156 -0.00253
O17 0.00080 -0.00057 0.00106
O18 -0.00165 -0.00097 -0.00258
O19 0.00430 -0.00092 -0.00039
O20 -0.00076 -0.00081 0.00035
O21 -0.00058 -0.00129 -0.00101
O22 -0.00115 -0.00067 0.00051
O23 0.00019 -0.00604 0.00047
O24 0.00140 -0.00167 -0.00046
V1 -0.00111 0.01327 0.00671
V2 -0.00039 0.00330 -0.00237
V3 0.00121 0.00150 -0.00200
V4 0.00992 -0.01486 -0.00201
V5 -0.11673 -0.11196 -0.00568
V6 0.00439 -0.00281 -0.00314
Cu1 -0.03588 0.02017 -0.00337
Cu2 0.00512 0.00342 -0.00337
Cu3 -0.00544 0.00300 0.00127
Cu4 -0.00211 0.00105 -0.00102
I1 0.00015 0.00240 0.00050
I2 0.00125 0.00168 -0.00066

O11 moved by 0.01500 0.00000 0.00000; energy -73294.962277
Be1 -0.00740 0.00069 -0.00695
Be2 -0.01038 0.00160 0.00063
Be3 0.03904 0.00928 -0.02005
Be4 0.00268 0.00093 -0.00065
Be5 -0.00158 -0.00002 -0.00083
Be6 0.00362 -0.00455 -0.00449
O1 -0.02652 0.00690 -0.00648
O2 -0.00404 -0.00301 0.00090
O3 -0.00127 0.00095 0.00066
O4 0.00202 0.00112 -0.00093
O5 0.01544 0.01610 -0.00170
O6 0.00672 -0.00142 -0.00256
O7 0.00489 0.00674 0.02712
O8 0.00393 -0.00266 0.00312
O9 0.00330 -0.00197 -0.00601
O10 0.00194 -0.00100 -0.00272
O11 -0.19852 -0.14788 0.01911
O12 0.01856 -0.00340 -0.01483
O13 -0.01053 0.00453 -0.00095
O14 0.01577 0.02429 -0.00152
O15 0.00286 -0.00126 0.00031
O16 0.00083 -0.00174 0.00109
O17 -0.00176 -0.00026 -0.00122
O18 0.00257 0.00014 0.00268
O19 -0.00381 -0.00004 0.00022
O20 0.00039 -0.00017 -0.00018
O21 0.00014 0.00206 0.00211
O22 0.00158 0.00145 -0.00163
O23 -0.00134 0.00782 -0.00270
O24 -0.00024 0.00352 0.00271
V1 0.00125 -0.01460 -0.00656
V2 0.00016 -0.00478 0.00231
V3 -0.00120 -0.00334 0.00201
V4 -0.00977 0.01338 0.00172
V5 0.11696 0.11438 0.00632
V6 -0.00434 0.00097 0.00312
Cu1 0.03564 -0.01982 0.00439
Cu2 -0.00384 -0.00118 0.00236
Cu3 0.00446 -0.00079 -0.00255
Cu4 0.00311 0.00116 0.00235
I1 -0.00012 -0.00243 -0.00048
I2 -0.00120 -0.00168 0.00075

O11 moved by 0.00000 0.00000 -0.01500; energy -73294.962602
Be1 0.00031 0.00043 0.00262
Be2 -0.00059 0.00090 -0.00082
Be3 0.03357 0.02242 -0.06057
Be4 0.00020 0.00211 0.00154
Be5 -0.00107 0.00082 0.00156
Be6 -0.00023 -0.00068 -0.00099
O1 0.00394 -0.00115 0.00160
O2 -0.00230 -0.00139 -0.00156
O3 -0.00102 0.00001 0.00067
O4 0.00113 0.00019 -0.00085
O5 -0.00123 0.01156 0.00908
O6 0.00110 -0.00086 -0.00184
O7 -0.00946 -0.02235 0.00063
O8 0.00053 -0.00077 0.00243
O9 0.00518 -0.00278 -0.00442
O10 0.00080 -0.00034 -0.00179
O11 -0.01841 -0.01709 0.15468
O12 0.01430 -0.00146 -0.00791
O13 -0.00218 0.03921 -0.02575
O14 0.00081 0.00204 0.00366
O15 0.00049 0.00028 0.00122
O16 -0.00109 0.00052 -0.00218
O17 -0.00285 -0.00089 -0.00388
O18 0.00044 -0.00055 -0.00017
O19 -0.00245 -0.00378 -0.00023
O20 0.00315 -0.00091 -0.00075
O21 0.00080 0.00024 0.00018
O22 -0.00007 0.00049 -0.00029
O23 -0.00046 0.00069 -0.00030
O24 0.00047 0.00466 0.00186
V1 0.00312 -0.00115 -0.00279
V2 -0.00129 -0.00666 0.00538
V3 0.00005 -0.00154 0.00016
V4 -0.00323 0.00714 -0.00019
V5 -0.01194 -0.04404 -0.05561
V6 -0.00230 -0.00156 0.00418
Cu1 -0.00316 0.01083 -0.01154
Cu2 -0.00093 -0.00079 -0.00069
Cu3 -0.00302 0.00002 0.00186
Cu4 0.00081 0.00046 -0.00158
I1 -0.00034 0.00048 0.00058
I2 -0.00155 0.00529 -0.00718

O11 moved by 0.00000 0.00000 0.01500; energy -73294.962576
Be1 0.00071 0.00117 -0.00316
Be2 -0.00032 0.00067 0.00136
Be3 -0.03704 -0.02720 0.06295
Be4 -0.00077 -0.00050 -0.00254
Be5 0.00165 0.00078 -0.00060
Be6 0.00019 -0.00128 0.00108
O1 -0.00157 -0.00018 -0.00224
O2 0.00025 0.00030 0.00226
O3 -0.00041 -0.00021 0.00076
O4 0.00030 -0.00039 -0.00056
O5 0.00109 -0.01229 -0.00800
O6 -0.00100 0.00004 0.00090
O7 0.00990 0.02182 -0.00017
O8 -0.00072 -0.00019 -0.00288
O9 -0.00401 0.00352 0.00483
O10 -0.00191 0.00112 0.00136
O11 0.02503 0.02347 -0.15756
O12 -0.01680 0.00326 0.00918
O13 0.00294 -0.04118 0.02820
O14 -0.00147 -0.00308 -0.00578
O15 0.00093 -0.00043 0.00024
O16 -0.00035 -0.00069 0.00073
O17 0.00195 0.00006 0.00378
O18 0.00050 -0.00029 0.00031
O19 0.00286 0.00280 0.00008
O20 -0.00361 -0.00005 0.00093
O21 -0.00121 0.00054 0.00094
O22 0.00051 0.00028 -0.00078
O23 -0.00068 0.00104 -0.00193
O24 0.00069 -0.00290 0.00034
V1 -0.00291 -0.00020 0.00287
V2 0.00111 0.00526 -0.00549
V3 -0.00007 -0.00026 -0.00020
V4 0.00336 -0.00861 0.00003
V5 0.01080 0.04106 0.05470
V6 0.00229 -0.00032 -0.00417
Cu1 0.00161 -0.00835 0.01233
Cu2 0.00221 0.00302 -0.00029
Cu3 0.00198 0.00222 -0.00315
Cu4 0.00011 0.00178 0.00279
I1 0.00036 -0.00045 -0.00055
I2 0.00152 -0.00517 0.00708

O11 moved by 0.00000 -0.01500 0.00000; energy -73294.960909
Be1 0.01206 -0.00216 0.01536
Be2 0.02028 -0.00263 -0.00631
Be3 -0.01253 -0.03764 0.01293
Be4 -0.00401 0.00635 -0.00112
Be5 0.00433 0.00319 0.00029
Be6 -0.00655 0.01409 0.01059
O1 0.03082 -0.03834 0.00677
O2 0.00208 -0.00266 -0.00139
O3 0.00211 -0.00637 -0.00066
O4 -0.00320 -0.00595 0.00355
O5 -0.04531 0.00312 0.02813
O6 -0.00455 0.00061 -0.00040
O7 -0.01317 -0.00192 -0.04871
O8 -0.00300 0.00065 -0.00452
O9 0.01280 0.00518 -0.01856
O10 -0.00294 0.00328 0.00295
O11 0.14415 0.37692 -0.02410
O12 -0.00514 0.01542 0.00276
O13 -0.00296 -0.04840 0.05766
O14 -0.01494 -0.01592 0.00026
O15 0.00070 0.01040 0.00858
O16 -0.00597 0.00853 -0.00769
O17 0.00252 -0.00142 0.00436
O18 -0.00186 -0.00133 -0.00329
O19 -0.00717 -0.01074 -0.00303
O20 -0.00597 -0.00063 0.00211
O21 -0.00329 -0.00507 -0.00450
O22 0.00017 -0.00473 0.00430
O23 0.00318 -0.01568 0.00147
O24 0.00075 -0.01571 -0.00580
V1 0.00682 0.01527 0.00231
V2 0.00325 0.02032 -0.00845
V3 0.00214 0.01241 -0.00406
V4 0.00174 -0.00958 0.00275
V5 -0.10129 -0.24645 -0.04045
V6 -0.00557 -0.02026 0.00289
Cu1 0.00680 -0.01173 0.01536
Cu2 0.00094 -0.00385 -0.00448
Cu3 -0.00396 0.01021 0.00248
Cu4 -0.00809 0.00703 -0.00432
I1 0.00121 -0.00133 -0.00106
I2 0.00261 -0.00246 0.00506

O11 moved by 0.00000 0.01500 0.00000; energy -73294.960866
Be1 -0.01133 0.00379 -0.01614
Be2 -0.02170 0.00426 0.00692
Be3 0.01017 0.03392 -0.01061
Be4 0.00345 -0.00480 0.00014
Be5 -0.00377 -0.00161 0.00068
Be6 0.00670 -0.01623 -0.01077
O1 -0.02936 0.03821 -0.00765
O2 -0.00423 0.00148 0.00215
O3 -0.00355 0.00623 0.00209
O4 0.00468 0.00582 -0.00504
O5 0.04644 -0.00435 -0.02811
O6 0.00485 -0.00147 -0.00058
O7 0.01351 0.00055 0.05054
O8 0.00297 -0.00167 0.00421
O9 -0.01177 -0.00433 0.01896
O10 0.00187 -0.00251 -0.00343
O11 -0.15364 -0.38913 0.01629
O12 0.00346 -0.01370 -0.00195
O13 0.00369 0.04715 -0.05482
O14 0.01409 0.01498 -0.00216
O15 0.00081 -0.01066 -0.00720
O16 0.00458 -0.00877 0.00631
O17 -0.00345 0.00060 -0.00447
O18 0.00279 0.00051 0.00342
O19 0.00749 0.00965 0.00281
O20 0.00551 -0.00031 -0.00194
O21 0.00286 0.00591 0.00564
O22 0.00029 0.00557 -0.00546
O23 -0.00439 0.01758 -0.00372
O24 0.00041 0.01754 0.00806
V1 -0.00659 -0.01690 -0.00231
V2 -0.00346 -0.02184 0.00844
V3 -0.00219 -0.01437 0.00415
V4 -0.00188 0.00859 -0.00295
V5 0.11182 0.26407 0.04389
V6 0.00559 0.01852 -0.00291
Cu1 -0.00564 0.01084 -0.01397
Cu2 0.00029 0.00597 0.00352
Cu3 0.00313 -0.00805 -0.00384
Cu4 0.00920 -0.00479 0.00572
I1 -0.00108 0.00132 0.00111
I2 -0.00264 0.00243 -0.00501

V1 moved by -0.01500 0.00000 0.00000; energy -73294.957971
Be1 -0.00056 0.00066 -0.00072
Be2 -0.00209 0.00053 0.00095
Be3 0.01318 -0.00180 -0.00154
Be4 -0.06097 0.00142 0.03299
Be5 -0.01457 -0.00054 -0.04110
Be6 0.00934 0.00375 0.00072
O1 -0.00435 0.00226 0.00045
O2 -0.00275 -0.00037 -0.00068
O3 0.01903 -0.01150 -0.00625
O4 0.01067 0.01005 0.00067
O5 0.00251 -0.00025 -0.00085
O6 0.00087 -0.00037 -0.00083
O7 0.00075 -0.00030 0.00148
O8 -0.00022 -0.00082 0.00036
O9 0.02169 0.01160 -0.00654
O10 0.00536 -0.00664 0.00422
O11 0.00000 0.00759 0.00241
O12 -0.00143 -0.00235 -0.00052
O13 -0.00139 0.00184 0.00504
O14 -0.06482 0.04958 0.03281
O15 0.00369 -0.00066 0.00245
O16 -0.00050 -0.00001 -0.00074
O17 -0.00098 -0.00122 -0.02510
O18 -0.19447 0.01366 -0.21830
O19 -0.39360 -0.00810 0.09204
O20 -0.01795 -0.00011 0.01376
O21 0.00102 0.00107 0.00101
O22 0.00229 0.00186 0.00055
O23 -0.05482 -0.04144 0.00455
O24 0.00056 -0.00187 0.00301
V1 0.76537 -0.00636 0.10674
V2 0.01669 0.00200 0.00280
V3 -0.01731 -0.00499 0.00524
V4 -0.00002 0.00078 0.00007
V5 -0.00330 -0.00373 -0.00010
V6 -0.01523 0.00128 0.00344
Cu1 -0.03017 -0.02037 -0.01789
Cu2 0.00056 0.00549 0.00523
Cu3 -0.00023 0.00288 -0.00074
Cu4 0.00459 -0.00369 -0.00073
I1 0.00300 -0.00086 -0.00096
I2 0.00055 0.00007 0.00058

V1 moved by 0.01500 0.00000 0.00000; energy -73294.957780
Be1 0.00157 0.00095 0.00010
Be2 0.00113 0.00109 -0.00031
Be3 -0.01392 -0.00035 0.00126
Be4 0.06158 0.00016 -0.03503
Be5 0.01541 0.00221 0.04196
Be6 -0.00988 -0.00571 -0.00102
O1 0.00674 -0.00356 -0.00115
O2 0.00073 -0.00078 0.00149
O3 -0.02085 0.01167 0.00793
O4 -0.00927 -0.01018 -0.00208
O5 -0.00258 -0.00058 0.00174
O6 -0.00086 -0.00045 -0.00004
O7 -0.00056 -0.00067 -0.00101
O8 0.00000 -0.00018 -0.00079
O9 -0.02099 -0.01116 0.00727
O10 -0.00661 0.00745 -0.00455
O11 0.00236 -0.00583 -0.00362
O12 -0.00089 0.00436 0.00188
O13 0.00236 -0.00304 -0.00312
O14 0.06625 -0.04935 -0.03477
O15 -0.00233 0.00038 -0.00108
O16 -0.00089 -0.00025 -0.00065
O17 0.00011 0.00041 0.02542
O18 0.19225 -0.01371 0.20560
O19 0.43069 0.00939 -0.10215
O20 0.01773 -0.00087 -0.01359
O21 -0.00139 -0.00021 0.00016
O22 -0.00208 -0.00097 -0.00180
O23 0.05546 0.04275 -0.00741
O24 0.00079 0.00383 -0.00072
V1 -0.80390 0.00056 -0.08198
V2 -0.01741 -0.00355 -0.00310
V3 0.01750 0.00277 -0.00536
V4 0.00025 -0.00226 -0.00030
V5 0.00309 0.00244 0.00028
V6 0.01544 -0.00288 -0.00368
Cu1 0.02908 0.02295 0.01903
Cu2 0.00121 -0.00318 -0.00646
Cu3 -0.00084 -0.00074 -0.00052
Cu4 -0.00345 0.00637 0.00229
I1 -0.00247 0.00079 0.00049
I2 -0.00056 -0.00006 -0.00060

V1 moved by 0.00000 0.00000 -0.01500; energy -73294.957664
Be1 0.00227 0.00023 -0.00448
Be2 -0.00054 0.00055 0.00617
Be3 -0.02204 -0.02654 -0.01591
Be4 0.01267 0.00336 -0.01022
Be5 -0.02153 0.00167 -0.06497
Be6 -0.01166 0.01877 -0.01552
O1 0.00698 -0.00652 -0.00166
O2 0.00078 -0.00126 0.00377
O3 -0.00187 0.00293 0.00210
O4 0.01392 0.01292 0.00539
O5 0.00270 -0.00020 -0.00228
O6 -0.00381 0.00004 0.00282
O7 0.00078 -0.00007 0.00361
O8 -0.00098 -0.00080 -0.00232
O9 -0.00014 -0.00434 -0.00013
O10 0.00487 -0.00761 0.01740
O11 0.00773 0.00322 -0.00337
O12 -0.00342 0.00930 0.00598
O13 0.00918 -0.00544 0.01103
O14 0.02997 -0.12697 -0.14198
O15 0.00127 -0.00436 -0.00179
O16 0.00128 -0.00326 0.00226
O17 0.00162 -0.00048 0.01083
O18 -0.22996 0.01653 -0.39436
O19 0.09446 0.00116 -0.09008
O20 -0.01217 -0.00159 0.02231
O21 0.00414 0.00492 0.00517
O22 -0.00535 0.00637 -0.00693
O23 0.01012 0.10472 -0.11748
O24 0.00386 0.00278 0.01097
V1 0.10606 0.00409 0.81569
V2 0.00308 0.00002 -0.03461
V3 -0.01020 -0.01952 0.00093
V4 0.00373 -0.00626 -0.00332
V5 -0.00378 -0.00102 -0.00005
V6 -0.00941 0.01161 -0.00589
Cu1 0.00043 0.00588 0.01318
Cu2 0.01482 -0.00376 -0.03191
Cu3 -0.00282 0.00139 -0.00492
Cu4 0.00274 0.00738 0.01726
I1 0.00014 0.00004 -0.00245
I2 0.00007 0.00011 -0.00024

V1 moved by 0.00000 0.00000 0.01500; energy -73294.957753
Be1 -0.00129 0.00137 0.00389
Be2 -0.00046 0.00107 -0.00558
Be3 0.02226 0.02493 0.01591
Be4 -0.01372 -0.00172 0.00983
Be5 0.02155 -0.00010 0.06487
Be6 0.01167 -0.02096 0.01535
O1 -0.00486 0.00536 0.00100
O2 -0.00281 0.00019 -0.00301
O3 0.00063 -0.00323 -0.00078
O4 -0.01220 -0.01282 -0.00679
O5 -0.00278 -0.00063 0.00318
O6 0.00392 -0.00086 -0.00373
O7 -0.00059 -0.00089 -0.00314
O8 0.00081 -0.00021 0.00195
O9 0.00151 0.00530 0.00043
O10 -0.00578 0.00817 -0.01769
O11 -0.00555 -0.00140 0.00228
O12 0.00126 -0.00760 -0.00488
O13 -0.00865 0.00422 -0.00895
O14 -0.03355 0.13510 0.14526
O15 0.00018 0.00415 0.00321
O16 -0.00272 0.00307 -0.00372
O17 -0.00268 -0.00036 -0.01121
O18 0.21087 -0.01572 0.37096
O19 -0.09219 -0.00173 0.08999
O20 0.01160 0.00058 -0.02190
O21 -0.00458 -0.00412 -0.00407
O22 0.00571 -0.00555 0.00577
O23 -0.01266 -0.10816 0.11621
O24 -0.00273 -0.00083 -0.00871
V1 -0.08298 -0.01182 -0.79801
V2 -0.00281 -0.00150 0.03462
V3 0.01001 0.01752 -0.00072
V4 -0.00365 0.00490 0.00306
V5 0.00360 -0.00033 0.00023
V6 0.00926 -0.01340 0.00611
Cu1 -0.00192 -0.00387 -0.01256
Cu2 -0.01377 0.00614 0.03091
Cu3 0.00183 0.00075 0.00368
Cu4 -0.00170 -0.00487 -0.01585
I1 0.00005 0.00000 0.00239
I2 -0.00006 -0.00010 0.00022

V1 moved by 0.00000 -0.01500 0.00000; energy -73294.958891
Be1 0.00167 -0.00284 0.00127
Be2 0.00021 -0.00680 -0.00007
Be3 -0.02905 -0.03496 -0.02548
Be4 -0.00327 0.00673 0.00257
Be5 0.00144 0.00702 0.00321
Be6 0.03011 -0.03635 0.03520
O1 -0.01827 0.02112 -0.00341
O2 0.00224 0.01220 -0.00514
O3 0.00287 -0.00519 -0.00255
O4 -0.00348 -0.00659 -0.00037
O5 -0.00222 0.00119 0.00181
O6 0.00062 0.00130 -0.00068
O7 -0.00126 0.00091 -0.00186
O8 0.00114 0.00731 -0.00553
O9 -0.00081 -0.00052 0.00155
O10 -0.00539 0.00231 0.00849
O11 0.01493 0.01698 -0.00107
O12 -0.00511 0.02196 0.00644
O13 0.01055 -0.00627 0.01103
O14 0.03963 -0.18999 -0.10258
O15 -0.00080 0.00444 -0.00001
O16 -0.00452 0.00461 -0.00390
O17 0.00010 -0.00299 0.00027
O18 0.01606 -0.05902 0.01816
O19 -0.02195 -0.05917 0.00521
O20 0.00387 -0.00563 0.00202
O21 -0.00140 0.00079 0.00064
O22 0.01107 0.00008 0.00619
O23 -0.04537 -0.26454 0.11845
O24 -0.00735 -0.00829 -0.01312
V1 0.00140 0.65186 -0.00671
V2 -0.00291 0.02047 -0.00068
V3 -0.00543 0.00795 -0.00719
V4 -0.00035 -0.02229 0.00304
V5 0.00561 -0.02229 0.00165
V6 0.00773 -0.00671 0.00109
Cu1 -0.00492 0.00017 -0.00159
Cu2 0.02048 -0.00686 -0.03029
Cu3 0.00104 0.00131 -0.00059
Cu4 -0.00486 -0.04421 -0.01795
I1 -0.00361 -0.00167 0.00059
I2 -0.00042 0.00251 0.00187

V1 moved by 0.00000 0.01500 0.00000; energy -73294.958926
Be1 -0.00070 0.00443 -0.00176
Be2 -0.00119 0.00837 0.00054
Be3 0.02968 0.03325 0.02619
Be4 0.00232 -0.00516 -0.00310
Be5 -0.00089 -0.00550 -0.00138
Be6 -0.02948 0.03381 -0.03443
O1 0.02005 -0.02191 0.00270
O2 -0.00429 -0.01321 0.00576
O3 -0.00417 0.00485 0.00389
O4 0.00469 0.00610 -0.00118
O5 0.00205 -0.00202 -0.00085
O6 -0.00042 -0.00213 -0.00029
O7 0.00139 -0.00188 0.00221
O8 -0.00127 -0.00824 0.00505
O9 0.00208 0.00151 -0.00122
O10 0.00413 -0.00137 -0.00888
O11 -0.01295 -0.01520 -0.00011
O12 0.00297 -0.02020 -0.00549
O13 -0.00996 0.00531 -0.00906
O14 -0.04475 0.20018 0.11248
O15 0.00235 -0.00450 0.00159
O16 0.00300 -0.00468 0.00239
O17 -0.00106 0.00216 -0.00062
O18 -0.01473 0.05755 -0.01603
O19 0.02077 0.05767 -0.00392
O20 -0.00412 0.00467 -0.00205
O21 0.00086 -0.00010 0.00037
O22 -0.01050 0.00061 -0.00714
O23 0.03989 0.24598 -0.10821
O24 0.00838 0.00988 0.01512
V1 0.00835 -0.64197 -0.02254
V2 0.00263 -0.02174 0.00085
V3 0.00548 -0.00939 0.00709
V4 0.00034 0.02085 -0.00314
V5 -0.00555 0.02085 -0.00139
V6 -0.00769 0.00447 -0.00109
Cu1 0.00353 0.00170 0.00236
Cu2 -0.01941 0.00905 0.02967
Cu3 -0.00195 0.00095 -0.00066
Cu4 0.00577 0.04586 0.01884
I1 0.00395 0.00170 -0.00064
I2 0.00045 -0.00255 -0.00192

V3 moved by -0.00972 -0.01142 0.00000; energy -73294.958293
Be1 0.00706 -0.04484 -0.02666
Be2 0.01163 -0.00160 0.00037
Be3 -0.00234 -0.00785 -0.00008
Be4 0.00081 -0.00468 -0.00137
Be5 -0.03599 -0.05438 0.00755
Be6 -0.00393 0.00672 -0.00108
O1 0.00652 -0.00686 -0.00074
O2 0.00472 -0.00376 0.00298
O3 -0.00675 -0.07571 -0.02251
O4 -0.22345 -0.24484 0.19566
O5 0.00181 0.00398 -0.00799
O6 -0.01456 0.00343 0.00805
O7 0.00506 0.00572 0.01342
O8 0.00094 -0.00101 0.00332
O9 0.00185 0.00364 -0.00171
O10 -0.00658 0.01967 0.00267
O11 0.00373 0.01252 -0.00103
O12 -0.00218 0.00969 0.00111
O13 -0.00043 0.00234 0.00080
O14 -0.00036 0.00604 0.00357
O15 0.00065 0.00133 0.00173
O16 -0.00772 0.02014 -0.00783
O17 -0.00370 -0.00073 -0.00227
O18 0.01880 0.00836 0.02218
O19 0.00573 0.00056 -0.00106
O20 0.01570 0.00422 -0.00675
O21 -0.15976 -0.13062 -0.11011
O22 -0.03537 -0.04275 0.00805
O23 0.00167 -0.01189 0.00235
O24 0.00377 -0.01578 0.00173
V1 -0.01390 0.00229 -0.02035
V2 -0.00831 0.00948 0.00754
V3 0.47087 0.55618 -0.04820
V4 0.00575 -0.00426 -0.00410
V5 -0.01360 -0.00560 -0.00062
V6 0.01255 -0.02483 0.00016
Cu1 0.00277 -0.00439 -0.00044
Cu2 -0.00125 -0.00402 0.00062
Cu3 -0.03520 0.00273 -0.01949
Cu4 -0.00664 0.01054 0.00001
I1 -0.00034 0.00097 0.00225
I2 -0.00001 -0.00014 -0.00171

V3 moved by 0.00972 0.01142 0.00000; energy -73294.958244
Be1 -0.00596 0.04564 0.02539
Be2 -0.01228 0.00362 0.00004
Be3 0.00236 0.00583 0.00008
Be4 -0.00106 0.00554 0.00046
Be5 0.03725 0.05704 -0.00661
Be6 0.00395 -0.00876 0.00103
O1 -0.00429 0.00563 0.00014
O2 -0.00688 0.00267 -0.00229
O3 0.00500 0.07488 0.02192
O4 0.23894 0.25917 -0.21709
O5 -0.00190 -0.00476 0.00867
O6 0.01431 -0.00413 -0.00874
O7 -0.00479 -0.00664 -0.01277
O8 -0.00106 -0.00004 -0.00347
O9 -0.00064 -0.00263 0.00207
O10 0.00549 -0.01914 -0.00306
O11 -0.00151 -0.01069 -0.00013
O12 -0.00006 -0.00791 0.00005
O13 0.00113 -0.00345 0.00130
O14 -0.00035 -0.00717 -0.00567
O15 0.00072 -0.00167 -0.00037
O16 0.00620 -0.01996 0.00630
O17 0.00263 0.00000 0.00188
O18 -0.01849 -0.00950 -0.02273
O19 -0.00566 -0.00142 0.00100
O20 -0.01647 -0.00530 0.00708
O21 0.14822 0.12289 0.09999
O22 0.03569 0.04357 -0.01009
O23 -0.00279 0.01389 -0.00458
O24 -0.00258 0.01751 0.00054
V1 0.01457 -0.00384 0.02097
V2 0.00833 -0.01081 -0.00758
V3 -0.47311 -0.56334 0.08358
V4 -0.00553 0.00285 0.00369
V5 0.01324 0.00433 0.00082
V6 -0.01251 0.02294 0.00015
Cu1 -0.00403 0.00660 0.00139
Cu2 0.00252 0.00626 -0.00166
Cu3 0.03373 -0.00041 0.01796
Cu4 0.00722 -0.00848 0.00096
I1 0.00035 -0.00098 -0.00222
I2 0.00012 0.00020 0.00162

V3 moved by 0.00000 0.00000 -0.01500; energy -73294.958457
Be1 -0.00245 -0.02922 -0.02029
Be2 -0.00326 0.03051 -0.01971
Be3 0.00039 -0.00102 -0.00303
Be4 0.02339 -0.03434 0.00771
Be5 0.02408 0.03608 0.00880
Be6 0.00146 -0.00101 -0.00842
O1 0.00106 -0.00316 0.00416
O2 -0.00121 0.00197 0.00476
O3 0.13273 -0.13690 -0.20794
O4 0.14276 0.14569 -0.21513
O5 -0.01218 -0.00855 0.01062
O6 -0.01233 0.00796 0.00989
O7 0.00464 0.00176 0.01413
O8 0.00442 -0.00275 0.01380
O9 0.00386 0.01445 -0.00229
O10 0.00275 -0.01367 -0.00277
O11 -0.00088 -0.00319 -0.00040
O12 -0.00314 0.00501 0.00075
O13 0.00003 -0.00240 0.00337
O14 -0.00072 0.00133 0.00134
O15 -0.00233 -0.01158 -0.00454
O16 -0.00375 0.01145 -0.00601
O17 -0.00639 0.00207 -0.01468
O18 -0.00553 -0.00294 -0.01460
O19 -0.00935 0.00407 0.00436
O20 -0.00981 -0.00503 0.00453
O21 -0.08466 -0.06956 -0.11806
O22 -0.07838 0.06595 -0.11550
O23 0.00170 0.00650 0.00326
O24 0.00289 -0.00466 0.00547
V1 0.00543 -0.00784 0.00088
V2 0.00517 0.00643 0.00076
V3 -0.10164 -0.00546 0.70702
V4 0.00955 -0.00839 -0.01549
V5 0.00912 0.00703 -0.01517
V6 0.00000 -0.00092 0.01933
Cu1 -0.00147 0.00110 -0.00189
Cu2 -0.00014 0.00112 -0.00286
Cu3 -0.01982 -0.00118 -0.01240
Cu4 -0.01882 0.00328 -0.01124
I1 0.00034 0.00000 -0.00931
I2 0.00253 0.00004 -0.00322

Cu1 moved by -0.01500 0.00000 0.00000; energy -73294.962693
Be1 0.00213 -0.00154 0.00319
Be2 0.00168 -0.00335 -0.00190
Be3 -0.02695 0.01089 0.01441
Be4 0.01400 0.00540 -0.00121
Be5 -0.00534 0.00209 -0.00214
Be6 -0.00185 -0.00242 0.00175
O1 0.00339 -0.00260 0.00049
O2 0.00099 0.00075 0.00015
O3 -0.00234 -0.00161 -0.00077
O4 0.00120 -0.00166 0.00306
O5 -0.00942 0.00103 0.00531
O6 0.00182 -0.00011 -0.00159
O7 -0.00287 -0.00104 -0.00625
O8 0.00114 0.00018 0.00058
O9 -0.01676 0.00504 0.01127
O10 0.00291 -0.00245 -0.00086
O11 -0.03523 0.00813 -0.00290
O12 0.00335 0.00058 -0.00099
O13 -0.03033 0.01343 0.01736
O14 0.00826 -0.00291 -0.00615
O15 0.00347 0.00571 0.00308
O16 -0.00347 0.00518 -0.00521
O17 -0.00752 -0.00192 -0.00656
O18 0.00637 -0.00092 0.00478
O19 0.00759 -0.00105 -0.00288
O20 0.00722 -0.00120 -0.00044
O21 -0.00236 -0.00041 -0.00109
O22 0.00172 -0.00004 0.00076
O23 0.00194 0.00408 -0.00305
O24 -0.00160 0.00588 0.00279
V1 -0.02960 -0.00505 0.00119
V2 -0.00044 -0.02054 0.01417
V3 0.00116 0.00253 -0.00080
V4 -0.00423 -0.00066 0.00001
V5 0.01645 0.01762 0.00162
V6 -0.01185 -0.01291 0.01474
Cu1 0.14321 -0.04854 -0.04281
Cu2 -0.00870 -0.00032 0.00039
Cu3 0.00065 0.00030 0.00068
Cu4 -0.00212 0.00022 -0.00069
I1 -0.02749 0.02405 -0.01341
I2 -0.00018 0.00019 -0.00008

Cu1 moved by 0.01500 0.00000 0.00000; energy -73294.962686
Be1 -0.00115 0.00315 -0.00378
Be2 -0.00268 0.00496 0.00246
Be3 0.02648 -0.01257 -0.01401
Be4 -0.01453 -0.00377 0.00029
Be5 0.00593 -0.00048 0.00308
Be6 0.00187 0.00040 -0.00174
O1 -0.00136 0.00154 -0.00122
O2 -0.00307 -0.00187 0.00057
O3 0.00090 0.00144 0.00223
O4 0.00024 0.00150 -0.00452
O5 0.00938 -0.00188 -0.00442
O6 -0.00170 -0.00072 0.00067
O7 0.00306 0.00007 0.00670
O8 -0.00131 -0.00115 -0.00100
O9 0.01783 -0.00432 -0.01165
O10 -0.00401 0.00323 0.00042
O11 0.03629 -0.00428 0.00188
O12 -0.00562 0.00123 0.00215
O13 0.02959 -0.01476 -0.01275
O14 -0.00896 0.00188 0.00411
O15 -0.00198 -0.00587 -0.00157
O16 0.00204 -0.00540 0.00380
O17 0.00665 0.00113 0.00655
O18 -0.00545 0.00010 -0.00464
O19 -0.00745 -0.00031 0.00242
O20 -0.00773 0.00021 0.00065
O21 0.00194 0.00121 0.00221
O22 -0.00129 0.00084 -0.00188
O23 -0.00307 -0.00224 0.00077
O24 0.00277 -0.00416 -0.00059
V1 0.02965 0.00340 -0.00116
V2 0.00021 0.01936 -0.01442
V3 -0.00117 -0.00441 0.00081
V4 0.00436 -0.00072 -0.00021
V5 -0.01666 -0.01917 -0.00140
V6 0.01179 0.01105 -0.01490
Cu1 -0.14210 0.05068 0.04107
Cu2 0.01001 0.00252 -0.00133
Cu3 -0.00164 0.00193 -0.00198
Cu4 0.00312 0.00199 0.00197
I1 0.02864 -0.02555 0.01428
I2 0.00018 -0.00015 0.00008

Cu1 moved by 0.00000 0.00000 -0.01500; energy -73294.962412
Be1 0.00055 0.00439 -0.00490
Be2 -0.00099 0.00598 0.00414
Be3 0.01819 -0.01035 0.00672
Be4 -0.00663 -0.02214 -0.02553
Be5 0.00632 -0.00164 -0.00366
Be6 0.00281 0.00060 0.00279
O1 -0.00030 0.00017 -0.00140
O2 -0.00188 -0.00182 0.00049
O3 -0.00203 0.00459 0.00270
O4 -0.00055 0.00023 -0.00061
O5 0.00285 -0.00127 -0.00306
O6 -0.00182 -0.00091 0.00160
O7 -0.00020 0.00013 0.00128
O8 -0.00085 -0.00099 -0.00284
O9 0.01244 -0.01026 -0.05946
O10 -0.00855 0.00689 0.00946
O11 -0.00269 0.01565 -0.01234
O12 -0.00398 0.00488 0.00039
O13 0.01956 -0.01618 -0.03617
O14 -0.00240 -0.00443 -0.00896
O15 -0.00397 -0.00700 -0.00312
O16 0.00570 -0.00719 0.00854
O17 0.00855 0.00206 0.01706
O18 0.00059 0.00043 0.00170
O19 0.01328 0.00083 -0.00867
O20 -0.01045 -0.00107 0.00470
O21 0.00139 0.00004 0.00210
O22 -0.00020 -0.00050 -0.00126
O23 0.00189 0.00447 -0.00608
O24 0.00025 -0.00778 -0.00152
V1 -0.01838 -0.00266 0.01294
V2 0.00565 0.02930 -0.03142
V3 0.00019 -0.00229 -0.00239
V4 0.00238 -0.00218 0.00019
V5 -0.00233 -0.00614 0.00412
V6 0.01936 0.01714 -0.03202
Cu1 -0.04253 -0.00949 0.17989
Cu2 0.00151 -0.00117 -0.00420
Cu3 -0.00137 0.00375 -0.00327
Cu4 0.00138 0.00086 0.00179
I1 -0.01233 0.01537 -0.00937
I2 -0.00041 -0.00031 -0.00037

Cu1 moved by 0.00000 0.00000 0.01500; energy -73294.962444
Be1 0.00042 -0.00278 0.00432
Be2 -0.00004 -0.00440 -0.00356
Be3 -0.01822 0.00842 -0.00691
Be4 0.00607 0.02324 0.02411
Be5 -0.00576 0.00323 0.00459
Be6 -0.00277 -0.00266 -0.00279
O1 0.00230 -0.00118 0.00066
O2 -0.00020 0.00071 0.00023
O3 0.00056 -0.00470 -0.00126
O4 0.00198 -0.00043 -0.00077
O5 -0.00290 0.00047 0.00393
O6 0.00195 0.00008 -0.00253
O7 0.00038 -0.00111 -0.00079
O8 0.00068 0.00002 0.00244
O9 -0.00805 0.01071 0.05208
O10 0.00745 -0.00615 -0.00994
O11 0.00506 -0.01368 0.01152
O12 0.00174 -0.00313 0.00078
O13 -0.02256 0.01439 0.04291
O14 0.00169 0.00327 0.00689
O15 0.00543 0.00684 0.00463
O16 -0.00718 0.00703 -0.01003
O17 -0.00940 -0.00284 -0.01707
O18 0.00034 -0.00125 -0.00154
O19 -0.01293 -0.00197 0.00828
O20 0.01001 0.00010 -0.00450
O21 -0.00182 0.00075 -0.00099
O22 0.00064 0.00130 0.00015
O23 -0.00310 -0.00262 0.00382
O24 0.00094 0.00951 0.00370
V1 0.01852 0.00129 -0.01280
V2 -0.00604 -0.03067 0.03141
V3 -0.00016 0.00042 0.00236
V4 -0.00227 0.00081 -0.00042
V5 0.00211 0.00449 -0.00393
V6 -0.01930 -0.01901 0.03186
Cu1 0.04155 0.01354 -0.17539
Cu2 -0.00022 0.00339 0.00324
Cu3 0.00038 -0.00153 0.00198
Cu4 -0.00037 0.00134 -0.00050
I1 0.01268 -0.01556 0.00945
I2 0.00041 0.00034 0.00038

Cu1 moved by 0.00000 -0.01500 0.00000; energy -73294.962912
Be1 -0.00248 0.00068 -0.00568
Be2 -0.00720 0.00035 0.00350
Be3 0.01670 0.01345 -0.01085
Be4 0.00412 -0.00272 -0.01777
Be5 -0.00155 0.00067 -0.00116
Be6 0.00219 -0.00793 -0.00148
O1 -0.00796 0.01075 -0.00230
O2 -0.00153 0.00147 0.00064
O3 -0.00344 0.00345 0.00332
O4 0.00206 0.00214 -0.00197
O5 0.00616 0.00334 -0.00346
O6 0.00113 -0.00027 -0.00014
O7 0.00225 0.00319 0.01023
O8 0.00060 0.00014 0.00107
O9 -0.00171 -0.02018 0.00233
O10 0.00206 -0.00181 -0.00298
O11 0.01994 -0.00892 0.00894
O12 -0.00340 -0.00400 0.00247
O13 0.00332 -0.01695 0.00105
O14 -0.00255 -0.00880 -0.00406
O15 0.00076 -0.00420 -0.00328
O16 0.00120 -0.00350 0.00187
O17 -0.00077 0.00001 0.00090
O18 0.00380 -0.00060 0.00457
O19 0.01407 -0.00107 -0.00230
O20 -0.00110 0.00011 -0.00006
O21 0.00185 0.00322 0.00307
O22 -0.00023 0.00315 -0.00276
O23 -0.00168 0.01004 -0.00303
O24 0.00124 0.00676 0.00103
V1 -0.02167 -0.00143 0.00497
V2 -0.00443 -0.00852 0.00487
V3 -0.00026 -0.00791 -0.00003
V4 0.00038 -0.00052 -0.00191
V5 -0.00631 -0.04557 -0.00489
V6 -0.00228 0.00625 0.00616
Cu1 -0.04963 0.11160 -0.01132
Cu2 0.00205 0.00589 0.00180
Cu3 -0.00026 -0.00267 -0.00152
Cu4 0.00313 -0.00269 0.00145
I1 0.03110 -0.03719 0.01853
I2 0.00033 0.00084 0.00016

Cu1 moved by 0.00000 0.01500 0.00000; energy -73294.962936
Be1 0.00347 0.00090 0.00515
Be2 0.00625 0.00120 -0.00297
Be3 -0.01668 -0.01565 0.01084
Be4 -0.00468 0.00442 0.01653
Be5 0.00212 0.00095 0.00209
Be6 -0.00218 0.00591 0.00152
O1 0.01001 -0.01181 0.00156
O2 -0.00054 -0.00257 0.00007
O3 0.00197 -0.00360 -0.00186
O4 -0.00064 -0.00234 0.00057
O5 -0.00619 -0.00422 0.00432
O6 -0.00101 -0.00056 -0.00080
O7 -0.00208 -0.00419 -0.00980
O8 -0.00077 -0.00110 -0.00148
O9 0.00272 0.02091 -0.00176
O10 -0.00314 0.00259 0.00254
O11 -0.02008 0.01364 -0.01023
O12 0.00119 0.00582 -0.00134
O13 -0.00256 0.01562 0.00098
O14 0.00183 0.00766 0.00193
O15 0.00073 0.00411 0.00478
O16 -0.00266 0.00336 -0.00334
O17 -0.00018 -0.00086 -0.00099
O18 -0.00282 -0.00024 -0.00440
O19 -0.01372 0.00000 0.00194
O20 0.00065 -0.00111 0.00026
O21 -0.00228 -0.00242 -0.00196
O22 0.00065 -0.00235 0.00166
O23 0.00053 -0.00822 0.00076
O24 -0.00009 -0.00507 0.00115
V1 0.02165 0.00009 -0.00478
V2 0.00424 0.00739 -0.00503
V3 0.00029 0.00605 -0.00002
V4 -0.00027 -0.00087 0.00171
V5 0.00595 0.04451 0.00517
V6 0.00218 -0.00830 -0.00609
Cu1 0.04962 -0.11131 0.01172
Cu2 -0.00079 -0.00370 -0.00276
Cu3 -0.00073 0.00491 0.00024
Cu4 -0.00215 0.00489 -0.00018
I1 -0.02950 0.03639 -0.01757
I2 -0.00032 -0.00080 -0.00015

I1 moved by -0.00972 -0.01142 0.00000; energy -73294.963036
Be1 0.00011 0.00131 0.00027
Be2 -0.00038 0.00146 -0.00027
Be3 0.00081 -0.00263 0.00031
Be4 -0.00037 0.00114 -0.00013
Be5 0.00035 0.00016 -0.00019
Be6 -0.00076 -0.00002 0.00016
O1 0.00170 -0.00090 -0.00013
O2 -0.00187 -0.00189 0.00014
O3 -0.00149 -0.00236 -0.00441
O4 0.00114 -0.00021 -0.00027
O5 -0.00001 -0.00056 0.00063
O6 -0.00009 -0.00073 -0.00069
O7 0.00031 -0.00058 0.00017
O8 -0.00009 -0.00097 0.00049
O9 0.00367 0.00140 0.00033
O10 0.00046 -0.00173 -0.01168
O11 0.00303 0.00066 -0.00045
O12 -0.00283 -0.00080 0.00000
O13 -0.00387 0.00351 0.00212
O14 -0.01763 -0.00382 0.00658
O15 0.00069 -0.00002 0.00062
O16 -0.00050 -0.00013 -0.00046
O17 -0.00156 -0.00046 0.00108
O18 -0.00062 -0.00031 0.00086
O19 -0.00544 -0.00173 -0.00173
O20 -0.00325 0.00029 -0.00081
O21 -0.00055 -0.00018 -0.00032
O22 0.00047 -0.00016 0.00035
O23 -0.00122 0.00232 -0.00194
O24 -0.00818 -0.00428 0.00291
V1 0.00126 -0.00448 0.00005
V2 0.00233 0.00046 -0.00002
V3 -0.00033 0.00007 0.00020
V4 -0.00001 0.00244 -0.00053
V5 -0.00028 0.00000 -0.00024
V6 -0.00210 -0.00106 0.00167
Cu1 0.00011 -0.00744 0.00421
Cu2 -0.03505 -0.04518 -0.01946
Cu3 -0.00049 0.00163 -0.00046
Cu4 0.00000 0.00182 0.00056
I1 0.07254 0.06417 0.02051
I2 0.00001 -0.00014 0.00000

I1 moved by 0.00972 0.01142 0.00000; energy -73294.963016
Be1 0.00088 0.00031 -0.00083
Be2 -0.00060 0.00017 0.00085
Be3 -0.00079 0.00067 -0.00028
Be4 -0.00017 0.00043 -0.00085
Be5 0.00019 0.00139 0.00117
Be6 0.00073 -0.00202 -0.00016
O1 0.00036 -0.00019 -0.00058
O2 -0.00018 0.00080 0.00058
O3 0.00004 0.00219 0.00576
O4 0.00029 0.00004 -0.00113
O5 -0.00011 -0.00028 0.00030
O6 0.00020 -0.00011 -0.00023
O7 -0.00014 -0.00038 0.00025
O8 -0.00007 0.00000 -0.00091
O9 -0.00258 -0.00067 0.00020
O10 -0.00159 0.00248 0.01130
O11 -0.00082 0.00119 -0.00070
O12 0.00067 0.00270 0.00116
O13 0.00466 -0.00459 -0.00011
O14 0.01729 0.00289 -0.00872
O15 0.00072 -0.00020 0.00080
O16 -0.00092 -0.00008 -0.00097
O17 0.00061 -0.00036 -0.00119
O18 0.00156 -0.00051 -0.00075
O19 0.00586 0.00079 0.00156
O20 0.00283 -0.00122 0.00099
O21 0.00009 0.00095 0.00141
O22 -0.00002 0.00094 -0.00144
O23 0.00006 -0.00048 -0.00031
O24 0.00902 0.00597 -0.00057
V1 -0.00103 0.00298 -0.00004
V2 -0.00247 -0.00188 -0.00006
V3 0.00036 -0.00188 -0.00024
V4 0.00013 -0.00387 0.00033
V5 0.00017 -0.00140 0.00043
V6 0.00208 -0.00072 -0.00165
Cu1 -0.00127 0.00934 -0.00314
Cu2 0.03913 0.05016 0.02034
Cu3 -0.00051 0.00058 -0.00082
Cu4 0.00098 0.00038 0.00071
I1 -0.07566 -0.06666 -0.02246
I2 -0.00001 0.00018 0.00000

I1 moved by 0.00000 0.00000 -0.01500; energy -73294.963359
Be1 0.00043 0.00131 -0.00027
Be2 -0.00057 0.00026 0.00032
Be3 0.00068 -0.00101 -0.00039
Be4 -0.00189 0.00198 -0.00248
Be5 -0.00119 -0.00032 -0.00142
Be6 0.00078 -0.00101 0.00042
O1 0.00086 -0.00038 -0.00060
O2 -0.00119 -0.00072 0.00013
O3 -0.00456 -0.00017 -0.00094
O4 -0.00302 -0.00004 -0.00225
O5 0.00020 -0.00009 0.00031
O6 0.00031 -0.00074 -0.00060
O7 -0.00002 -0.00066 -0.00006
O8 -0.00019 -0.00030 -0.00049
O9 -0.00125 0.00539 -0.01155
O10 -0.00228 -0.00452 -0.01178
O11 0.00161 -0.00016 0.00000
O12 -0.00063 0.00201 0.00113
O13 0.00347 -0.00474 0.00575
O14 0.00271 0.00358 0.00368
O15 0.00085 -0.00014 0.00113
O16 -0.00058 -0.00004 -0.00032
O17 0.00158 -0.00062 -0.00125
O18 0.00253 -0.00021 -0.00125
O19 -0.00330 -0.00171 -0.00155
O20 -0.00369 0.00072 -0.00135
O21 -0.00039 -0.00008 0.00163
O22 0.00000 0.00093 0.00050
O23 0.00093 -0.00173 0.00011
O24 0.00214 0.00352 0.00233
V1 -0.00061 -0.00005 -0.00237
V2 -0.00084 -0.00129 -0.00247
V3 0.00345 -0.00104 -0.00931
V4 0.00000 -0.00027 0.00045
V5 -0.00012 -0.00114 0.00066
V6 -0.00253 -0.00089 -0.00010
Cu1 -0.01462 0.01929 -0.00891
Cu2 -0.01306 -0.01680 -0.00991
Cu3 -0.00009 0.00143 -0.00083
Cu4 0.00092 0.00078 0.00047
I1 0.03313 -0.00030 0.05342
I2 0.00000 0.00002 0.00002
```

The force constants are Φ(iα, jβ) = −ΔF(jβ)/Δu(iα), with the forces at rest taken off. In the first cell the force on Be1 changes by -0.23751 eV/Å along its shift, so its spring that way is 0.23751/0.015 = 15.834 eV/Å² from this one sense. The two senses are averaged, and symmetry supplies the other atoms.

An exact Φ is symmetric, and each row sums to zero over the atoms, since moving the whole crystal costs nothing. The raw one is asymmetric by 0.0011 eV/Å² in root mean square and 0.016 at most, and its sums miss zero by up to 0.00039. Both faults were taken out. That repair, weighted by the masses and applied to a mode's eigenvector, measures the mode's noise, which is taken as no less than the root-mean-square asymmetry divided by the mode's mean mass, weighted by the squared displacements. For the lowest mode its size is 8.63e-05 eV/Å²/amu, which is worth 521.47 × √8.63e-05 = 4.8 cm⁻¹. A mode whose frequency is under its own noise can't be told from zero.

Each site's own block of Φ gives the springs that hold it when all other atoms stand still, and the frequencies at which it would rattle alone:

| Site | Atoms | Principal springs (eV/Å²) | Lone frequencies (cm⁻¹) |
| --- | --- | --- | --- |
| Be1 | 4 | 12.19 14.38 16.51 | 607 659 706 |
| Be3 | 2 | 11.17 14.17 18.75 | 580 654 752 |
| O1 | 4 | 5.53 12.12 31.05 | 306 454 726 |
| O3 | 4 | 4.48 9.45 40.96 | 276 401 834 |
| O5 | 4 | 4.09 4.64 48.13 | 264 281 904 |
| O7 | 4 | 4.82 6.34 40.64 | 286 328 831 |
| O9 | 4 | 4.87 12.74 29.48 | 288 465 708 |
| O11 | 4 | 7.66 10.38 31.26 | 361 420 729 |
| V1 | 4 | 43.05 46.79 59.39 | 479 500 563 |
| V3 | 2 | 41.03 49.00 54.66 | 468 511 540 |
| Cu1 | 4 | 4.28 10.51 14.00 | 135 212 245 |
| I1 | 2 | 2.59 5.73 8.59 | 75 111 136 |

### The modes

Dividing Φ by the square roots of the two masses gives the dynamical matrix, whose eigenvalues are the squared frequencies. Three are the crystal's rigid translations, which leaves 123 optical modes. The matrix was first split by the point group's representations, so that each mode has a label however close two frequencies lie. By symmetry the optical modes are 30B, allowed in Raman spectra alone; 29A + 32E, allowed in both Raman and infrared spectra.

For the highest mode the eigenvalue is 3.9200 eV/Å²/amu, and 521.47 × √3.9200 = 1032.5 cm⁻¹. These are transverse frequencies, without the field of a long polar wave. The number of atoms that take part is the inverse of the sum of the squares of their shares of the kinetic energy.

| Mode | cm⁻¹ | THz | Symmetry | Allowed in | Atoms taking part | Kinetic energy and motion |
| --- | --- | --- | --- | --- | --- | --- |
| 1 | 65.2 | 1.96 | E | Raman and infrared | 4.0 | I 70% |
| 2 | 74.7 | 2.24 | E | Raman and infrared | 12.7 | O 39%, I 36%, Cu 16% |
| 3 | 76.1 | 2.28 | B | Raman | 3.2 | I 78% |
| 4 | 83.5 | 2.50 | A | Raman and infrared | 6.2 | I 55%, O 19% |
| 5 | 89.5 | 2.68 | B | Raman | 12.0 | O 82% |
| 6 | 91.5 | 2.74 | E | Raman and infrared | 26.3 | O 46%, V 26%, Cu 20% |
| 7 | 93.0 | 2.79 | A | Raman and infrared | 11.6 | O 81% |
| 8 | 114.2 | 3.42 | E | Raman and infrared | 17.6 | Cu 39%, O 35%, V 20% |
| 9 | 120.7 | 3.62 | E | Raman and infrared | 18.9 | O 42%, I 24%, Cu 21% |
| 10 | 121.4 | 3.64 | B | Raman | 7.4 | Cu 73%, O 21% |
| 11 | 130.4 | 3.91 | A | Raman and infrared | 10.9 | Cu 57%, O 24%, V 16% |
| 12 | 133.3 | 4.00 | E | Raman and infrared | 27.7 | O 46%, Cu 23%, V 19% |
| 13 | 133.9 | 4.01 | A | Raman and infrared | 28.4 | O 43%, V 35% |
| 14 | 138.4 | 4.15 | B | Raman | 27.3 | O 57%, Cu 20%, V 19% |
| 15 | 154.8 | 4.64 | E | Raman and infrared | 30.5 | O 54%, V 28% |
| 16 | 155.8 | 4.67 | A | Raman and infrared | 18.1 | Cu 40%, O 32%, V 19% |
| 17 | 173.5 | 5.20 | B | Raman | 8.2 | Cu 69%, O 18% |
| 18 | 186.2 | 5.58 | E | Raman and infrared | 24.5 | O 42%, Cu 31%, V 16% |
| 19 | 192.7 | 5.78 | A | Raman and infrared | 18.5 | O 43%, Cu 39% |
| 20 | 193.7 | 5.81 | B | Raman | 26.9 | O 39%, V 29%, Cu 22% |
| 21 | 193.8 | 5.81 | E | Raman and infrared | 26.7 | O 66%, V 22% |
| 22 | 200.9 | 6.02 | A | Raman and infrared | 14.6 | O 78% |
| 23 | 208.8 | 6.26 | E | Raman and infrared | 20.4 | O 39%, Cu 33% |
| 24 | 211.4 | 6.34 | B | Raman | 14.2 | Cu 48%, V 21%, O 20% |
| 25 | 215.3 | 6.45 | B | Raman | 24.1 | O 74%, V 23% |
| 26 | 227.6 | 6.82 | B | Raman | 22.9 | O 48%, V 31% |
| 27 | 228.4 | 6.85 | A | Raman and infrared | 17.4 | Cu 34%, V 30%, O 28% |
| 28 | 228.9 | 6.86 | E | Raman and infrared | 29.8 | O 74% |
| 29 | 242.1 | 7.26 | A | Raman and infrared | 25.7 | O 70%, Cu 20% |
| 30 | 244.6 | 7.33 | B | Raman | 17.3 | O 77%, V 20% |
| 31 | 253.7 | 7.60 | E | Raman and infrared | 24.3 | O 65%, Cu 15% |
| 32 | 268.4 | 8.05 | A | Raman and infrared | 27.8 | O 61%, V 20% |
| 33 | 275.8 | 8.27 | B | Raman | 19.2 | O 66%, V 33% |
| 34 | 285.2 | 8.55 | E | Raman and infrared | 25.5 | O 85% |
| 35 | 291.0 | 8.72 | B | Raman | 22.1 | O 76% |
| 36 | 293.8 | 8.81 | A | Raman and infrared | 19.2 | O 68%, V 19% |
| 37 | 304.5 | 9.13 | E | Raman and infrared | 25.3 | O 74% |
| 38 | 324.1 | 9.71 | E | Raman and infrared | 22.1 | O 61%, V 24% |
| 39 | 331.6 | 9.94 | E | Raman and infrared | 26.5 | O 70%, V 17% |
| 40 | 341.8 | 10.25 | A | Raman and infrared | 17.9 | O 80%, V 19% |
| 41 | 344.4 | 10.33 | B | Raman | 14.5 | O 74%, V 21% |
| 42 | 348.3 | 10.44 | B | Raman | 22.9 | O 77% |
| 43 | 361.3 | 10.83 | E | Raman and infrared | 29.2 | O 77% |
| 44 | 365.5 | 10.96 | A | Raman and infrared | 19.1 | O 83% |
| 45 | 377.5 | 11.32 | A | Raman and infrared | 11.7 | O 97% |
| 46 | 378.4 | 11.34 | B | Raman | 10.2 | O 96% |
| 47 | 386.7 | 11.59 | B | Raman | 19.0 | O 95% |
| 48 | 390.9 | 11.72 | E | Raman and infrared | 27.1 | O 81% |
| 49 | 399.2 | 11.97 | A | Raman and infrared | 21.1 | O 79% |
| 50 | 410.5 | 12.31 | E | Raman and infrared | 24.9 | O 70%, V 23% |
| 51 | 411.1 | 12.32 | B | Raman | 18.0 | O 72% |
| 52 | 414.4 | 12.42 | A | Raman and infrared | 23.1 | O 87% |
| 53 | 428.5 | 12.85 | E | Raman and infrared | 15.0 | O 80% |
| 54 | 430.1 | 12.90 | A | Raman and infrared | 12.8 | O 89% |
| 55 | 437.2 | 13.11 | B | Raman | 17.4 | O 88% |
| 56 | 457.4 | 13.71 | B | Raman | 19.5 | O 81% |
| 57 | 460.8 | 13.81 | E | Raman and infrared | 15.0 | O 70%, V 22% |
| 58 | 478.4 | 14.34 | A | Raman and infrared | 10.3 | O 84% |
| 59 | 497.7 | 14.92 | A | Raman and infrared | 10.4 | O 86% |
| 60 | 500.3 | 15.00 | B | Raman | 12.1 | O 83% |
| 61 | 619.9 | 18.58 | E | Raman and infrared | 6.9 | Be 78%, O 18%; stretches Be–O |
| 62 | 631.2 | 18.92 | A | Raman and infrared | 7.6 | Be 71%, O 23%; stretches Be–O |
| 63 | 633.8 | 19.00 | B | Raman | 8.8 | Be 68%, O 26%; stretches Be–O |
| 64 | 636.5 | 19.08 | E | Raman and infrared | 4.0 | Be 72%, O 27%; stretches Be–O |
| 65 | 666.9 | 19.99 | B | Raman | 9.5 | Be 62%, O 31%; stretches Be–O |
| 66 | 673.9 | 20.20 | B | Raman | 13.0 | Be 59%, O 41%; stretches Be–O |
| 67 | 681.4 | 20.43 | A | Raman and infrared | 8.9 | Be 74%, O 25%; stretches Be–O |
| 68 | 682.2 | 20.45 | A | Raman and infrared | 8.8 | Be 74%, O 25%; stretches Be–O |
| 69 | 683.1 | 20.48 | E | Raman and infrared | 11.3 | Be 58%, O 37%; stretches Be–O |
| 70 | 690.0 | 20.68 | E | Raman and infrared | 7.7 | Be 70%, O 28%; stretches Be–O |
| 71 | 712.8 | 21.37 | A | Raman and infrared | 13.7 | O 59%, V 35%; stretches V–O |
| 72 | 722.0 | 21.65 | A | Raman and infrared | 6.2 | Be 80%, O 15%; stretches Be–O |
| 73 | 727.6 | 21.81 | B | Raman | 7.1 | Be 82%, O 15%; stretches Be–O |
| 74 | 736.7 | 22.09 | E | Raman and infrared | 17.4 | O 62%, V 28%; stretches V–O |
| 75 | 755.5 | 22.65 | E | Raman and infrared | 22.5 | O 46%, Be 33%, V 21%; stretches V–O |
| 76 | 784.9 | 23.53 | A | Raman and infrared | 10.4 | O 61%, V 22%, Be 17%; stretches V–O |
| 77 | 789.4 | 23.67 | E | Raman and infrared | 6.1 | Be 56%, O 35%; stretches Be–O |
| 78 | 791.9 | 23.74 | B | Raman | 29.1 | O 54%, V 26%, Be 19%; stretches V–O |
| 79 | 844.7 | 25.32 | E | Raman and infrared | 23.8 | O 65%, V 21%; stretches V–O |
| 80 | 855.9 | 25.66 | A | Raman and infrared | 17.9 | O 80%, V 19%; stretches V–O |
| 81 | 872.4 | 26.16 | B | Raman | 14.4 | O 68%, Be 17%; stretches V–O and Be–O |
| 82 | 882.9 | 26.47 | B | Raman | 13.7 | O 75%, V 16%; stretches V–O |
| 83 | 893.6 | 26.79 | E | Raman and infrared | 12.2 | O 67%, V 29%; stretches V–O |
| 84 | 903.4 | 27.08 | A | Raman and infrared | 15.1 | O 78%, V 19%; stretches V–O |
| 85 | 907.8 | 27.21 | B | Raman | 14.4 | O 76%, V 22%; stretches V–O |
| 86 | 960.5 | 28.80 | A | Raman and infrared | 7.4 | O 87%; stretches V–O |
| 87 | 982.9 | 29.47 | E | Raman and infrared | 13.4 | O 77%; stretches V–O and Be–O |
| 88 | 987.2 | 29.59 | B | Raman | 12.0 | O 78%; stretches V–O and Be–O |
| 89 | 1029.4 | 30.86 | A | Raman and infrared | 7.9 | O 83%; stretches V–O |
| 90 | 1031.2 | 30.91 | E | Raman and infrared | 8.4 | O 79%; stretches V–O |
| 91 | 1032.5 | 30.95 | B | Raman | 12.5 | O 84%; stretches V–O |

The eigenvectors of the lowest and highest modes follow, weighted by mass and of unit length, with one partner of any degenerate set:

| Atom | 65 cm⁻¹ (E) | 75 cm⁻¹ (E) | 76 cm⁻¹ (B) | 1031 cm⁻¹ (E) | 1032 cm⁻¹ (B) |
| --- | --- | --- | --- | --- | --- |
| Be1 | -0.015 -0.029 0.019 | 0.053 -0.003 -0.020 | 0.009 0.015 0.007 | 0.048 -0.002 0.013 | -0.038 0.043 0.035 |
| Be2 | -0.015 0.029 0.019 | 0.053 0.003 -0.020 | -0.009 0.015 -0.007 | 0.048 0.002 0.013 | 0.038 0.043 -0.035 |
| Be3 | 0.054 0.000 -0.026 | -0.046 0.000 -0.039 | 0.000 0.006 0.000 | -0.086 0.000 -0.022 | 0.000 -0.071 0.000 |
| Be4 | 0.016 -0.005 -0.011 | 0.016 0.065 -0.020 | -0.007 -0.015 0.009 | -0.022 0.005 0.138 | -0.035 -0.043 -0.038 |
| Be5 | 0.016 0.005 -0.011 | 0.016 -0.065 -0.020 | 0.007 -0.015 -0.009 | -0.022 -0.005 0.138 | 0.035 -0.043 0.038 |
| Be6 | 0.015 0.000 -0.001 | 0.087 0.000 0.010 | 0.000 -0.006 0.000 | -0.075 0.000 -0.075 | 0.000 0.071 0.000 |
| O1 | -0.042 -0.059 0.009 | 0.145 0.112 -0.072 | -0.014 -0.004 -0.019 | 0.027 -0.028 0.016 | 0.028 -0.038 0.007 |
| O2 | -0.042 0.059 0.009 | 0.145 -0.112 -0.072 | 0.014 -0.004 0.019 | 0.027 0.028 0.016 | -0.028 -0.038 -0.007 |
| O3 | -0.072 -0.048 0.047 | 0.032 0.088 -0.074 | 0.038 0.006 0.025 | 0.098 -0.103 -0.060 | -0.121 0.151 0.078 |
| O4 | -0.072 0.048 0.047 | 0.032 -0.088 -0.074 | -0.038 0.006 -0.025 | 0.098 0.103 -0.060 | 0.121 0.151 -0.078 |
| O5 | -0.010 0.062 0.015 | 0.063 -0.067 -0.028 | -0.022 0.050 -0.056 | -0.219 -0.007 0.123 | -0.311 -0.012 0.172 |
| O6 | -0.010 -0.062 0.015 | 0.063 0.067 -0.028 | 0.022 0.050 0.056 | -0.219 0.007 0.123 | 0.311 -0.012 -0.172 |
| O7 | -0.026 -0.037 0.027 | 0.088 0.085 -0.038 | 0.048 0.043 -0.020 | 0.017 -0.001 0.050 | -0.078 -0.009 -0.173 |
| O8 | -0.026 0.037 0.027 | 0.088 -0.085 -0.038 | -0.048 0.043 0.020 | 0.017 0.001 0.050 | 0.078 -0.009 0.173 |
| O9 | 0.099 -0.063 -0.001 | 0.033 0.075 0.008 | -0.049 0.018 -0.036 | 0.041 0.045 -0.009 | -0.017 -0.028 -0.009 |
| O10 | 0.099 0.063 -0.001 | 0.033 -0.075 0.008 | 0.049 0.018 0.036 | 0.041 -0.045 -0.009 | 0.017 -0.028 0.009 |
| O11 | 0.088 -0.045 -0.043 | -0.034 0.081 0.027 | -0.006 0.031 0.014 | 0.015 0.036 0.001 | 0.004 0.025 -0.001 |
| O12 | 0.088 0.045 -0.043 | -0.034 -0.081 0.027 | 0.006 0.031 -0.014 | 0.015 -0.036 0.001 | -0.004 0.025 0.001 |
| O13 | 0.037 -0.047 -0.031 | -0.089 -0.040 -0.095 | -0.019 0.004 0.014 | -0.007 -0.062 0.063 | 0.007 0.038 -0.028 |
| O14 | 0.037 0.047 -0.031 | -0.089 0.040 -0.095 | 0.019 0.004 -0.014 | -0.007 0.062 0.063 | -0.007 0.038 0.028 |
| O15 | -0.021 0.038 0.033 | 0.038 0.064 -0.140 | -0.025 -0.006 0.038 | -0.033 -0.063 -0.061 | -0.078 -0.151 -0.121 |
| O16 | -0.021 -0.038 0.033 | 0.038 -0.064 -0.140 | 0.025 -0.006 -0.038 | -0.033 0.063 -0.061 | 0.078 -0.151 0.121 |
| O17 | 0.042 -0.013 -0.020 | 0.009 0.153 -0.019 | -0.056 -0.050 0.022 | -0.252 -0.012 -0.457 | 0.172 0.012 0.311 |
| O18 | 0.042 0.013 -0.020 | 0.009 -0.153 -0.019 | 0.056 -0.050 -0.022 | -0.252 0.012 -0.457 | -0.172 0.012 -0.311 |
| O19 | 0.032 0.059 -0.021 | 0.007 0.063 -0.032 | 0.020 -0.043 0.048 | 0.004 0.007 0.000 | 0.173 0.009 -0.078 |
| O20 | 0.032 -0.059 -0.021 | 0.007 -0.063 -0.032 | -0.020 -0.043 -0.048 | 0.004 -0.007 0.000 | -0.173 0.009 0.078 |
| O21 | -0.030 -0.044 0.030 | 0.040 -0.082 0.094 | -0.036 -0.018 0.049 | -0.003 -0.033 -0.033 | -0.009 0.028 0.017 |
| O22 | -0.030 0.044 0.030 | 0.040 0.082 0.094 | 0.036 -0.018 -0.049 | -0.003 0.033 -0.033 | 0.009 0.028 -0.017 |
| O23 | 0.060 0.038 -0.009 | 0.072 0.036 0.081 | -0.014 -0.031 -0.006 | 0.008 -0.068 0.033 | 0.001 -0.025 0.004 |
| O24 | 0.060 -0.038 -0.009 | 0.072 -0.036 0.081 | 0.014 -0.031 0.006 | 0.008 0.068 0.033 | -0.001 -0.025 -0.004 |
| V1 | 0.067 0.068 -0.032 | 0.023 0.001 -0.024 | 0.017 -0.050 0.021 | 0.146 -0.011 0.162 | 0.019 -0.019 0.149 |
| V2 | 0.067 -0.068 -0.032 | 0.023 -0.001 -0.024 | -0.017 -0.050 -0.021 | 0.146 0.011 0.162 | -0.019 -0.019 -0.149 |
| V3 | -0.091 0.000 0.043 | 0.060 0.000 0.027 | 0.000 -0.006 0.000 | -0.068 0.000 0.104 | 0.000 -0.139 0.000 |
| V4 | 0.001 0.032 0.028 | 0.102 -0.082 -0.052 | -0.021 0.050 0.017 | 0.074 -0.006 -0.098 | -0.149 0.019 0.019 |
| V5 | 0.001 -0.032 0.028 | 0.102 0.082 -0.052 | 0.021 0.050 -0.017 | 0.074 0.006 -0.098 | 0.149 0.019 -0.019 |
| V6 | 0.068 0.000 0.013 | 0.051 0.000 -0.107 | 0.000 0.006 0.000 | 0.020 0.000 0.078 | 0.000 0.139 0.000 |
| Cu1 | 0.179 -0.118 -0.005 | -0.053 0.120 -0.044 | -0.086 0.149 -0.054 | 0.003 -0.007 -0.016 | -0.004 -0.002 0.013 |
| Cu2 | 0.179 0.118 -0.005 | -0.053 -0.120 -0.044 | 0.086 0.149 0.054 | 0.003 0.007 -0.016 | 0.004 -0.002 -0.013 |
| Cu3 | -0.058 -0.070 0.022 | 0.144 -0.195 0.051 | -0.054 -0.149 0.086 | -0.005 -0.003 0.007 | 0.013 0.002 0.004 |
| Cu4 | -0.058 0.070 0.022 | 0.144 0.195 0.051 | 0.054 -0.149 -0.086 | -0.005 0.003 0.007 | -0.013 0.002 -0.004 |
| I1 | 0.357 0.000 0.101 | -0.393 0.000 0.337 | 0.000 0.625 0.000 | 0.000 0.000 0.000 | 0.000 0.000 0.000 |
| I2 | -0.730 0.000 -0.179 | -0.299 0.000 0.036 | 0.000 -0.625 0.000 | 0.001 0.000 -0.001 | 0.000 0.000 0.000 |

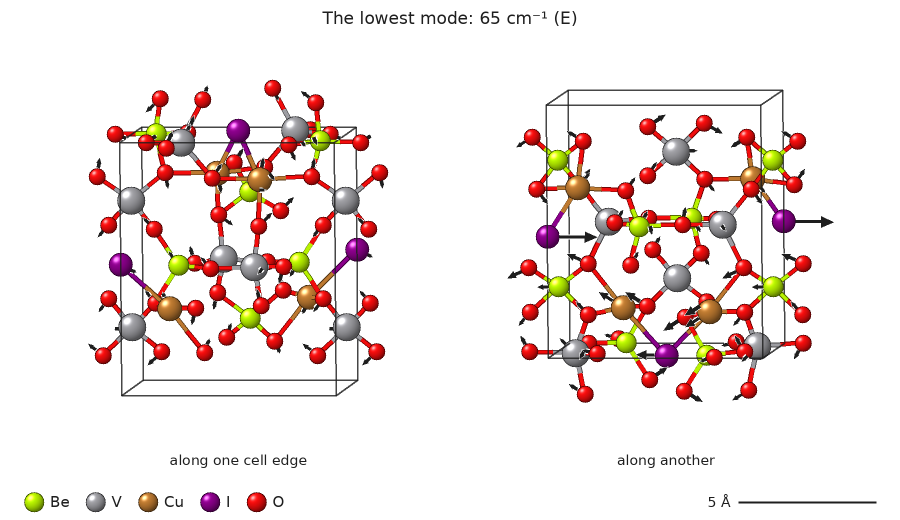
The lowest mode of polymorph S1 of Be3V3Cu2IO12, at 65 cm⁻¹ (E). Its kinetic energy and motion: I 70%. One of its partners is drawn. The arrows give the atoms' displacements, much enlarged and seen along two edges of the cell. Those under 15% of the largest are left out.

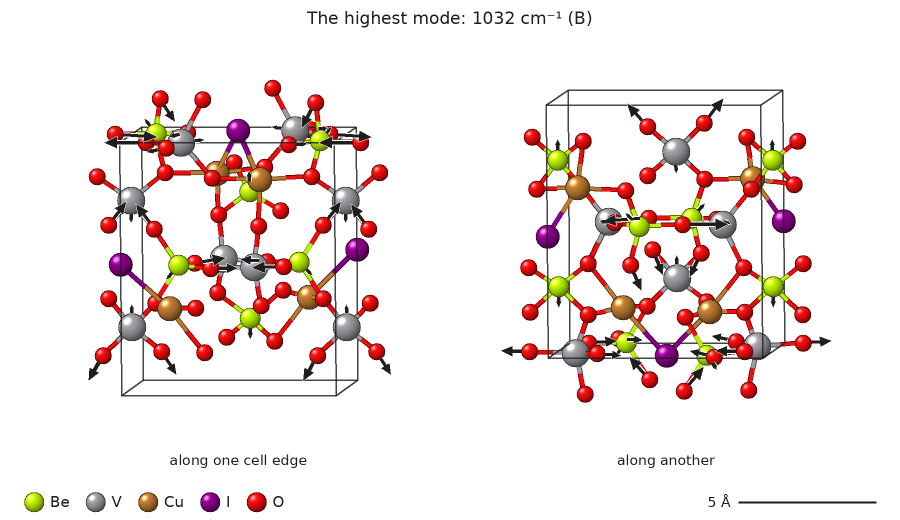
The highest mode of polymorph S1 of Be3V3Cu2IO12, at 1032 cm⁻¹ (B). Its kinetic energy and motion: O 84%; stretches V–O. The arrows give the atoms' displacements, much enlarged and seen along two edges of the cell. Those under 15% of the largest are left out.

### Convergence and error bars

To test the settings, a mode was frozen in, by 0.03 Å for the atom that moves most, in both senses. The table has its normal coordinate Q in Å √amu, and the returned forces projected on it, in eV/(Å √amu). The frequency is 521.47 times the root of (F₋ − F₊)/2Q.

| Mode | k-mesh | Cutoff (eV) | Q | F₊ | F₋ | cm⁻¹ |
| --- | --- | --- | --- | --- | --- | --- |
| 682 cm⁻¹ (A) | 4×4×3 | 500 | 0.20151 | -0.354823 | 0.335118 | 682.30 |
| 682 cm⁻¹ (A) | 6×6×5 | 500 | 0.20151 | -0.354823 | 0.335119 | 682.30 |
| 682 cm⁻¹ (A) | 4×4×3 | 650 | 0.20151 | -0.354269 | 0.334954 | 681.94 |
| 1032 cm⁻¹ (B) | 4×4×3 | 500 | 0.33738 | -1.325931 | 1.325931 | 1033.79 |
| 1032 cm⁻¹ (B) | 6×6×5 | 500 | 0.33738 | -1.325931 | 1.325931 | 1033.79 |
| 1032 cm⁻¹ (B) | 4×4×3 | 650 | 0.33738 | -1.325767 | 1.325767 | 1033.72 |

So the mode at 682 cm⁻¹ (A) moves by 0.00 for the finer mesh, 0.36 for the higher cutoff, 0.12 for freezing the mode in place of single atoms and 0.07 for the noise in the force constants, which add in quadrature to ±0.4 cm⁻¹.

So the mode at 1032 cm⁻¹ (B) moves by 0.00 for the finer mesh, 0.06 for the higher cutoff, 1.33 for freezing the mode in place of single atoms and 0.07 for the noise in the force constants, which add in quadrature to ±1.4 cm⁻¹.

The error bars are numerical, and rounded up. They leave out the functional's own error, which is usually the larger, and all effects of temperature.

### Against the learned potential

The search for structures calculated the same modes in its learned interatomic potential, which is neither PET-MAD nor PET-OMat, and returned the frequencies in the last column.

| Place | DFT (cm⁻¹) | Potential (cm⁻¹) |
| --- | --- | --- |
| 1 | 65 | 65 |
| 2 | 65 | 65 |
| 3 | 75 | 76 |
| 4 | 75 | 76 |
| 5 | 76 | 76 |
| 6 | 84 | 83 |
| 7 | 90 | 89 |
| 8 | 92 | 93 |
| 9 | 92 | 93 |
| 10 | 93 | 93 |
| 11 | 114 | 116 |
| 12 | 114 | 116 |
| 13 | 121 | 123 |
| 14 | 121 | 123 |
| 15 | 121 | 124 |
| 16 | 130 | 131 |
| 17 | 133 | 132 |
| 18 | 133 | 132 |
| 19 | 134 | 135 |
| 20 | 138 | 139 |
| 21 | 155 | 156 |
| 22 | 155 | 156 |
| 23 | 156 | 157 |
| 24 | 173 | 174 |
| 25 | 186 | 188 |
| 26 | 186 | 188 |
| 27 | 193 | 193 |
| 28 | 194 | 196 |
| 29 | 194 | 196 |
| 30 | 194 | 196 |
| 31 | 201 | 204 |
| 32 | 209 | 211 |
| 33 | 209 | 211 |
| 34 | 211 | 214 |
| 35 | 215 | 217 |
| 36 | 228 | 229 |
| 37 | 228 | 230 |
| 38 | 229 | 231 |
| 39 | 229 | 231 |
| 40 | 242 | 245 |
| 41 | 245 | 248 |
| 42 | 254 | 255 |
| 43 | 254 | 255 |
| 44 | 268 | 271 |
| 45 | 276 | 277 |
| 46 | 285 | 286 |
| 47 | 285 | 286 |
| 48 | 291 | 293 |
| 49 | 294 | 295 |
| 50 | 304 | 309 |
| 51 | 304 | 309 |
| 52 | 324 | 327 |
| 53 | 324 | 327 |
| 54 | 332 | 335 |
| 55 | 332 | 335 |
| 56 | 342 | 344 |
| 57 | 344 | 344 |
| 58 | 348 | 352 |
| 59 | 361 | 363 |
| 60 | 361 | 363 |
| 61 | 366 | 371 |
| 62 | 378 | 378 |
| 63 | 378 | 378 |
| 64 | 387 | 389 |
| 65 | 391 | 391 |
| 66 | 391 | 391 |
| 67 | 399 | 400 |
| 68 | 411 | 414 |
| 69 | 411 | 414 |
| 70 | 411 | 415 |
| 71 | 414 | 417 |
| 72 | 429 | 430 |
| 73 | 429 | 430 |
| 74 | 430 | 432 |
| 75 | 437 | 442 |
| 76 | 457 | 460 |
| 77 | 461 | 461 |
| 78 | 461 | 461 |
| 79 | 478 | 482 |
| 80 | 498 | 500 |
| 81 | 500 | 500 |
| 82 | 620 | 615 |
| 83 | 620 | 615 |
| 84 | 631 | 629 |
| 85 | 634 | 629 |
| 86 | 637 | 631 |
| 87 | 637 | 636 |
| 88 | 667 | 654 |
| 89 | 674 | 658 |
| 90 | 681 | 658 |
| 91 | 682 | 665 |
| 92 | 683 | 669 |
| 93 | 683 | 670 |
| 94 | 690 | 691 |
| 95 | 690 | 691 |
| 96 | 713 | 705 |
| 97 | 722 | 720 |
| 98 | 728 | 721 |
| 99 | 737 | 732 |
| 100 | 737 | 732 |
| 101 | 755 | 749 |
| 102 | 755 | 749 |
| 103 | 785 | 786 |
| 104 | 789 | 786 |
| 105 | 789 | 787 |
| 106 | 792 | 794 |
| 107 | 845 | 849 |
| 108 | 845 | 849 |
| 109 | 856 | 860 |
| 110 | 872 | 882 |
| 111 | 883 | 892 |
| 112 | 894 | 900 |
| 113 | 894 | 900 |
| 114 | 903 | 908 |
| 115 | 908 | 914 |
| 116 | 961 | 958 |
| 117 | 983 | 985 |
| 118 | 983 | 989 |
| 119 | 987 | 989 |
| 120 | 1029 | 1033 |
| 121 | 1031 | 1034 |
| 122 | 1031 | 1034 |
| 123 | 1032 | 1034 |

Paired in order of frequency, the learned potential's 123 optical modes differ from DFT's by 5 cm⁻¹ in root mean square, and by 23 at most. Above 100 cm⁻¹ the potential is 0.5% higher at the median. Its lowest is 65 cm⁻¹ and its highest 1034. Each method is on its own relaxed cell.

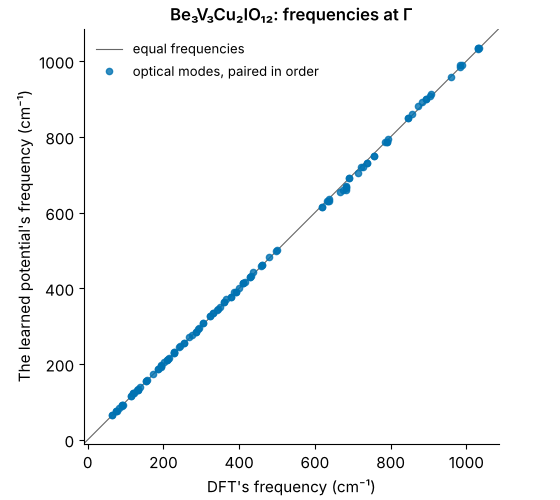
The optical frequencies at Γ of polymorph S1 of Be3V3Cu2IO12, in the learned potential against DFT, paired in order of frequency and not by symmetry. An imaginary frequency is drawn as negative.


```
Our DFT code, r²SCAN+rVV10+U with spin, the search for a lower electronic state: 42 atoms (P4_2 at rest), 2×2×2 k-points, 500 eV, 8 s on one NVIDIA GB200 GPU
Our DFT code, r²SCAN+rVV10+U with spin, a relaxation of the cell and the atoms: 42 atoms (P4_2 at rest), 4×4×3 k-points, 500 eV, 47 s on one NVIDIA GB200 GPU
Our DFT code, r²SCAN+rVV10+U with spin, the forces and stress at rest: 42 atoms (P4_2 at rest), 4×4×3 k-points, 500 eV, 11 s on one NVIDIA GB200 GPU
Our DFT code, r²SCAN+rVV10+U with spin, the forces of a displaced cell: 42 atoms (P4_2 at rest), 4×4×3 k-points, 500 eV, 13 s (median of 63 runs) on one NVIDIA GB200 GPU
Our DFT code, r²SCAN+rVV10+U with spin, the forces of a frozen mode: 42 atoms (P4_2 at rest), 4×4×3 k-points, 500 eV, 11 s (median of 4 runs) on one NVIDIA GB200 GPU
Our DFT code, r²SCAN+rVV10+U with spin, the forces of a frozen mode: 42 atoms (P4_2 at rest), 6×6×5 k-points, 500 eV, 24 s (median of 4 runs) on one NVIDIA GB200 GPU
Our DFT code, r²SCAN+rVV10+U with spin, the forces of a frozen mode: 42 atoms (P4_2 at rest), 4×4×3 k-points, 650 eV, 14 s (median of 4 runs) on one NVIDIA GB200 GPU
```

### Limits

Only Γ was calculated, so these modes say nothing of distortions that enlarge the cell. They are harmonic, at 0 K.

## Raman spectrum: polymorph S1 of Be3V3Cu2IO12

### The Raman tensors

A vibration scatters light if it changes the polarisability. The modes are from r²SCAN+rVV10 with a Hubbard U of 3.54 eV on Cu. Each allowed mode was frozen in, by 0.03 Å for the atom that moves most and in both senses, and ε∞ was calculated for both in HSE06, in our DFT code, on a mesh of 3×3×2 k-points. The slope of the polarisability is V/4π times that of ε∞, and was averaged over the symmetry. This took the place of third-order perturbation theory, which was used only without spin.

The log of the vibrations tells of the spins and the U.

Our DFT code returned these values of ε∞, as xx, yy, zz, yz, xz and xy, with the normal coordinate Q in Å √amu:

| cm⁻¹ | Symmetry | Q | At +Q | At −Q |
| --- | --- | --- | --- | --- |
| 65.2 | E | 0.4497 | 3.903753 3.727086 3.903807 0.000428 -0.000052 0.005051 | 3.903753 3.727086 3.903807 -0.000428 -0.000052 -0.005051 |
| 65.2 | E | 0.4497 | 3.903807 3.727086 3.903753 0.005051 0.000052 -0.000428 | 3.903807 3.727086 3.903753 -0.005051 0.000053 0.000428 |
| 74.7 | E | 0.6108 | 3.904471 3.727553 3.904184 -0.000227 -0.000073 0.006165 | 3.904471 3.727553 3.904184 0.000227 -0.000073 -0.006165 |
| 74.7 | E | 0.6108 | 3.904184 3.727553 3.904471 0.006165 0.000073 0.000227 | 3.904184 3.727553 3.904471 -0.006165 0.000073 -0.000227 |
| 76.1 | B | 0.5409 | 3.902452 3.727189 3.905005 0.000000 -0.002261 0.000000 | 3.905005 3.727189 3.902452 0.000000 0.002261 0.000000 |
| 83.5 | A | 0.6438 | 3.903332 3.741348 3.903333 0.000000 0.000000 0.000000 | 3.904462 3.713616 3.904462 0.000000 0.000000 0.000000 |
| 89.5 | B | 0.3572 | 3.904940 3.727154 3.903020 0.000000 0.001116 0.000000 | 3.903020 3.727154 3.904940 0.000000 -0.001116 0.000000 |
| 91.5 | E | 0.4045 | 3.903874 3.727098 3.903804 -0.004398 -0.000036 -0.000274 | 3.903874 3.727098 3.903804 0.004398 -0.000036 0.000274 |
| 91.5 | E | 0.4045 | 3.903804 3.727098 3.903874 -0.000274 0.000036 0.004398 | 3.903804 3.727098 3.903874 0.000274 0.000036 -0.004398 |
| 93.0 | A | 0.3508 | 3.905090 3.726642 3.905089 0.000000 0.000000 0.000000 | 3.902801 3.727656 3.902801 0.000000 0.000000 0.000000 |
| 114.2 | E | 0.5761 | 3.904051 3.727414 3.904312 -0.001027 -0.000063 0.002953 | 3.904051 3.727414 3.904312 0.001027 -0.000063 -0.002954 |
| 114.2 | E | 0.5761 | 3.904312 3.727414 3.904051 0.002954 0.000063 0.001027 | 3.904312 3.727414 3.904051 -0.002954 0.000063 -0.001027 |
| 120.7 | E | 0.5325 | 3.904404 3.727449 3.904264 0.000249 -0.000098 0.001111 | 3.904404 3.727449 3.904264 -0.000249 -0.000098 -0.001111 |
| 120.7 | E | 0.5325 | 3.904264 3.727449 3.904404 0.001111 0.000098 -0.000250 | 3.904264 3.727449 3.904404 -0.001111 0.000098 0.000250 |
| 121.4 | B | 0.5615 | 3.900273 3.727437 3.908726 0.000000 -0.007321 0.000000 | 3.908726 3.727437 3.900273 0.000000 0.007321 0.000000 |
| 130.4 | A | 0.6344 | 3.913299 3.723110 3.913299 0.000000 0.000000 0.000000 | 3.896339 3.731639 3.896338 0.000000 0.000000 0.000000 |
| 133.3 | E | 0.4557 | 3.904069 3.727319 3.904025 0.003807 0.000012 -0.006050 | 3.904069 3.727319 3.904025 -0.003807 0.000012 0.006050 |
| 133.3 | E | 0.4557 | 3.904025 3.727319 3.904068 0.006050 -0.000012 0.003807 | 3.904025 3.727319 3.904069 -0.006050 -0.000012 -0.003807 |
| 133.9 | A | 0.6944 | 3.890691 3.726858 3.890690 0.000000 0.000000 0.000000 | 3.918852 3.727721 3.918852 0.000000 0.000000 0.000000 |
| 138.4 | B | 0.5394 | 3.913357 3.727440 3.895853 0.000000 0.008514 0.000000 | 3.895853 3.727440 3.913357 0.000000 -0.008513 0.000000 |
| 154.8 | E | 0.4609 | 3.904279 3.727250 3.904018 -0.004780 -0.000022 0.001921 | 3.904279 3.727250 3.904019 0.004780 -0.000022 -0.001921 |
| 154.8 | E | 0.4609 | 3.904019 3.727250 3.904279 0.001921 0.000022 0.004780 | 3.904019 3.727250 3.904279 -0.001921 0.000022 -0.004780 |
| 155.8 | A | 0.7602 | 3.908598 3.724672 3.908598 0.000000 0.000000 0.000000 | 3.901817 3.731321 3.901817 0.000000 0.000000 0.000000 |
| 173.5 | B | 0.5763 | 3.900345 3.727654 3.908555 0.000000 0.004348 0.000000 | 3.908555 3.727654 3.900345 0.000000 -0.004348 0.000000 |
| 186.2 | E | 0.6477 | 3.905004 3.727917 3.904539 0.006499 0.000169 0.013005 | 3.905004 3.727917 3.904539 -0.006499 0.000169 -0.013005 |
| 186.2 | E | 0.6477 | 3.904539 3.727917 3.905004 0.013005 -0.000169 -0.006500 | 3.904539 3.727917 3.905004 -0.013005 -0.000169 0.006500 |
| 192.7 | A | 0.6398 | 3.897713 3.715881 3.897714 0.000000 0.000000 0.000000 | 3.912062 3.739572 3.912062 0.000000 0.000000 0.000000 |
| 193.7 | B | 0.6528 | 3.919759 3.728318 3.891544 0.000000 0.005162 0.000000 | 3.891544 3.728318 3.919759 0.000000 -0.005162 0.000000 |
| 193.8 | E | 0.4021 | 3.904395 3.727427 3.904342 0.001643 0.000014 0.004529 | 3.904395 3.727427 3.904342 -0.001643 0.000014 -0.004529 |
| 193.8 | E | 0.4021 | 3.904342 3.727427 3.904395 -0.004529 -0.000014 0.001643 | 3.904342 3.727427 3.904395 0.004529 -0.000014 -0.001643 |
| 200.9 | A | 0.3527 | 3.894200 3.716624 3.894200 0.000000 0.000000 0.000000 | 3.914662 3.738607 3.914662 0.000000 0.000000 0.000000 |
| 208.8 | E | 0.4079 | 3.904214 3.727321 3.904182 0.002354 0.000104 0.002481 | 3.904214 3.727321 3.904182 -0.002354 0.000104 -0.002481 |
| 208.8 | E | 0.4079 | 3.904182 3.727320 3.904214 0.002480 -0.000104 -0.002355 | 3.904182 3.727321 3.904214 -0.002480 -0.000104 0.002355 |
| 211.4 | B | 0.6922 | 3.900379 3.728577 3.910093 0.000000 -0.012803 0.000000 | 3.910093 3.728577 3.900379 0.000000 0.012803 0.000000 |
| 215.3 | B | 0.4890 | 3.906816 3.728042 3.902663 0.000000 -0.003335 0.000000 | 3.902663 3.728042 3.906816 0.000000 0.003335 0.000000 |
| 227.6 | B | 0.5625 | 3.918279 3.727907 3.891542 0.000000 -0.006321 0.000000 | 3.891542 3.727907 3.918279 0.000000 0.006321 0.000000 |
| 228.4 | A | 0.6471 | 3.901749 3.741333 3.901749 0.000000 0.000000 0.000000 | 3.909072 3.715182 3.909072 0.000000 0.000000 0.000000 |
| 228.9 | E | 0.4359 | 3.904389 3.727711 3.904415 0.000249 0.000074 0.004033 | 3.904389 3.727711 3.904415 -0.000249 0.000074 -0.004033 |
| 228.9 | E | 0.4359 | 3.904415 3.727711 3.904389 0.004033 -0.000074 -0.000249 | 3.904415 3.727711 3.904389 -0.004033 -0.000074 0.000249 |
| 242.1 | A | 0.5493 | 3.918255 3.746997 3.918255 0.000000 0.000000 0.000000 | 3.892595 3.709978 3.892594 0.000000 0.000000 0.000000 |
| 244.6 | B | 0.3869 | 3.909833 3.727525 3.899106 0.000000 0.000233 0.000000 | 3.899106 3.727525 3.909833 0.000000 -0.000233 0.000000 |
| 253.7 | E | 0.3527 | 3.904210 3.727371 3.904260 -0.005730 0.000072 -0.001188 | 3.904210 3.727371 3.904260 0.005730 0.000072 0.001188 |
| 253.7 | E | 0.3527 | 3.904260 3.727371 3.904210 0.001188 -0.000072 -0.005730 | 3.904260 3.727371 3.904210 -0.001188 -0.000072 0.005730 |
| 268.4 | A | 0.5478 | 3.901110 3.724388 3.901110 0.000000 0.000000 0.000000 | 3.909027 3.731581 3.909027 0.000000 0.000000 0.000000 |
| 275.8 | B | 0.5012 | 3.901675 3.727792 3.908240 0.000000 0.006055 0.000000 | 3.908241 3.727792 3.901675 0.000000 -0.006055 0.000000 |
| 285.2 | E | 0.4225 | 3.904732 3.727807 3.904698 0.000459 -0.000024 -0.002419 | 3.904732 3.727807 3.904698 -0.000459 -0.000024 0.002419 |
| 285.2 | E | 0.4225 | 3.904698 3.727807 3.904732 0.002419 0.000024 0.000459 | 3.904698 3.727807 3.904732 -0.002419 0.000024 -0.000459 |
| 291.0 | B | 0.4563 | 3.898455 3.728085 3.911773 0.000000 0.001444 0.000000 | 3.911773 3.728085 3.898455 0.000000 -0.001444 0.000000 |
| 293.8 | A | 0.3958 | 3.909160 3.729172 3.909160 0.000000 0.000000 0.000000 | 3.900360 3.726100 3.900360 0.000000 0.000000 0.000000 |
| 304.5 | E | 0.3374 | 3.904460 3.727454 3.904541 -0.000485 -0.000004 -0.002766 | 3.904460 3.727454 3.904541 0.000485 -0.000004 0.002766 |
| 304.5 | E | 0.3374 | 3.904541 3.727454 3.904460 0.002766 0.000005 -0.000485 | 3.904541 3.727454 3.904460 -0.002766 0.000005 0.000485 |
| 324.1 | E | 0.4637 | 3.905022 3.728028 3.904934 -0.007725 -0.000005 0.005271 | 3.905022 3.728028 3.904934 0.007725 -0.000005 -0.005271 |
| 324.1 | E | 0.4637 | 3.904934 3.728028 3.905022 -0.005271 0.000005 -0.007725 | 3.904934 3.728028 3.905022 0.005271 0.000005 0.007725 |
| 331.6 | E | 0.3609 | 3.904684 3.727879 3.904873 0.006033 -0.000099 -0.002689 | 3.904684 3.727879 3.904873 -0.006033 -0.000099 0.002689 |
| 331.6 | E | 0.3609 | 3.904873 3.727879 3.904684 -0.002689 0.000099 -0.006033 | 3.904873 3.727879 3.904684 0.002689 0.000099 0.006033 |
| 341.8 | A | 0.4927 | 3.906997 3.735795 3.906997 0.000000 0.000000 0.000000 | 3.905562 3.721390 3.905563 0.000000 0.000000 0.000000 |
| 344.4 | B | 0.3682 | 3.911832 3.727715 3.897862 0.000000 0.000172 0.000000 | 3.897862 3.727715 3.911832 0.000000 -0.000172 0.000000 |
| 348.3 | B | 0.4513 | 3.908042 3.728723 3.901981 0.000000 -0.001787 0.000000 | 3.901981 3.728723 3.908042 0.000000 0.001787 0.000000 |
| 361.3 | E | 0.3656 | 3.904657 3.727679 3.904673 0.004036 0.000082 0.001758 | 3.904657 3.727679 3.904673 -0.004036 0.000082 -0.001758 |
| 361.3 | E | 0.3656 | 3.904674 3.727680 3.904658 0.001758 -0.000082 -0.004036 | 3.904673 3.727679 3.904657 -0.001758 -0.000082 0.004036 |
| 365.5 | A | 0.4174 | 3.891133 3.735813 3.891133 0.000000 0.000000 0.000000 | 3.919358 3.720301 3.919358 0.000000 0.000000 0.000000 |
| 377.5 | A | 0.3549 | 3.895375 3.711494 3.895375 0.000000 0.000000 0.000000 | 3.914343 3.743821 3.914343 0.000000 0.000000 0.000000 |
| 378.4 | B | 0.3329 | 3.894422 3.727503 3.915223 0.000000 -0.013680 0.000000 | 3.915223 3.727503 3.894422 0.000000 0.013680 0.000000 |
| 386.7 | B | 0.4051 | 3.916410 3.728258 3.894139 0.000000 0.006650 0.000000 | 3.894139 3.728258 3.916410 0.000000 -0.006650 0.000000 |
| 390.9 | E | 0.3988 | 3.905046 3.728476 3.905124 -0.006547 -0.000194 -0.001116 | 3.905046 3.728476 3.905124 0.006547 -0.000194 0.001116 |
| 390.9 | E | 0.3988 | 3.905124 3.728476 3.905046 0.001116 0.000194 -0.006547 | 3.905124 3.728476 3.905046 -0.001116 0.000194 0.006547 |
| 399.2 | A | 0.4544 | 3.900070 3.731941 3.900069 0.000000 0.000000 0.000000 | 3.910321 3.724394 3.910321 0.000000 0.000000 0.000000 |
| 410.5 | E | 0.3204 | 3.904630 3.728124 3.905128 -0.003402 0.000063 0.001773 | 3.904630 3.728124 3.905128 0.003402 0.000063 -0.001773 |
| 410.5 | E | 0.3204 | 3.905128 3.728124 3.904630 0.001773 -0.000063 0.003402 | 3.905128 3.728124 3.904630 -0.001773 -0.000063 -0.003402 |
| 411.1 | B | 0.4257 | 3.909075 3.728567 3.901491 0.000000 0.007540 0.000000 | 3.901491 3.728567 3.909075 0.000000 -0.007541 0.000000 |
| 414.4 | A | 0.4647 | 3.881707 3.723178 3.881707 0.000000 0.000000 0.000000 | 3.930312 3.735249 3.930312 0.000000 0.000000 0.000000 |
| 428.5 | E | 0.2761 | 3.904218 3.727621 3.904489 0.004965 -0.000077 -0.007822 | 3.904218 3.727621 3.904489 -0.004965 -0.000077 0.007822 |
| 428.5 | E | 0.2761 | 3.904489 3.727621 3.904218 0.007822 0.000077 0.004965 | 3.904489 3.727621 3.904218 -0.007822 0.000077 -0.004965 |
| 430.1 | A | 0.3418 | 3.908042 3.735109 3.908042 0.000000 0.000000 0.000000 | 3.901792 3.721284 3.901792 0.000000 0.000000 0.000000 |
| 437.2 | B | 0.4424 | 3.893248 3.728748 3.917708 0.000000 0.000610 0.000000 | 3.917708 3.728748 3.893248 0.000000 -0.000610 0.000000 |
| 457.4 | B | 0.3918 | 3.903834 3.728502 3.907872 0.000000 0.005971 0.000000 | 3.907872 3.728502 3.903834 0.000000 -0.005972 0.000000 |
| 460.8 | E | 0.2563 | 3.904246 3.727413 3.904206 0.002181 0.000019 0.000328 | 3.904246 3.727413 3.904206 -0.002181 0.000019 -0.000328 |
| 460.8 | E | 0.2563 | 3.904206 3.727413 3.904246 -0.000328 -0.000019 0.002181 | 3.904206 3.727413 3.904246 0.000328 -0.000019 -0.002181 |
| 478.4 | A | 0.3100 | 3.906409 3.720392 3.906409 0.000000 0.000000 0.000000 | 3.903206 3.735245 3.903206 0.000000 0.000000 0.000000 |
| 497.7 | A | 0.3222 | 3.910295 3.719558 3.910295 0.000000 0.000000 0.000000 | 3.900367 3.736583 3.900367 0.000000 0.000000 0.000000 |
| 500.3 | B | 0.3601 | 3.905589 3.728046 3.905106 0.000000 0.002770 0.000000 | 3.905106 3.728046 3.905589 0.000000 -0.002770 0.000000 |
| 619.9 | E | 0.1470 | 3.903591 3.726949 3.903564 -0.001861 0.000016 0.000495 | 3.903591 3.726949 3.903564 0.001861 0.000016 -0.000495 |
| 619.9 | E | 0.1470 | 3.903564 3.726949 3.903591 -0.000495 -0.000016 -0.001861 | 3.903564 3.726949 3.903591 0.000495 -0.000016 0.001861 |
| 631.2 | A | 0.2137 | 3.897278 3.722505 3.897277 0.000000 0.000000 0.000000 | 3.910844 3.732139 3.910844 0.000000 0.000000 0.000000 |
| 633.8 | B | 0.2224 | 3.890028 3.727052 3.917679 0.000000 -0.005547 0.000000 | 3.917679 3.727052 3.890028 0.000000 0.005547 0.000000 |
| 636.5 | E | 0.1491 | 3.903658 3.727061 3.903689 0.006191 0.000032 0.000620 | 3.903658 3.727061 3.903689 -0.006191 0.000032 -0.000620 |
| 636.5 | E | 0.1491 | 3.903689 3.727061 3.903658 -0.000620 -0.000032 0.006191 | 3.903689 3.727061 3.903658 0.000620 -0.000032 -0.006191 |
| 666.9 | B | 0.1970 | 3.907280 3.727639 3.900670 0.000000 0.003354 0.000000 | 3.900670 3.727640 3.907280 0.000000 -0.003354 0.000000 |
| 673.9 | B | 0.2736 | 3.905834 3.727086 3.901902 0.000000 -0.003944 0.000000 | 3.901902 3.727086 3.905834 0.000000 0.003944 0.000000 |
| 681.4 | A | 0.2026 | 3.908328 3.723453 3.908328 0.000000 0.000000 0.000000 | 3.898638 3.730229 3.898638 0.000000 0.000000 0.000000 |
| 682.2 | A | 0.2015 | 3.902930 3.733124 3.902930 0.000000 0.000000 0.000000 | 3.904097 3.720620 3.904096 0.000000 0.000000 0.000000 |
| 683.1 | E | 0.1721 | 3.903550 3.726857 3.903565 0.001730 -0.000036 -0.002335 | 3.903550 3.726857 3.903565 -0.001730 -0.000036 0.002335 |
| 683.1 | E | 0.1721 | 3.903565 3.726857 3.903550 0.002335 0.000036 0.001730 | 3.903565 3.726857 3.903550 -0.002335 0.000036 -0.001730 |
| 690.0 | E | 0.1715 | 3.903292 3.726857 3.903442 0.000142 -0.000100 -0.005598 | 3.903292 3.726857 3.903442 -0.000142 -0.000100 0.005598 |
| 690.0 | E | 0.1715 | 3.903442 3.726857 3.903292 -0.005598 0.000100 -0.000142 | 3.903442 3.726857 3.903292 0.005598 0.000100 0.000142 |
| 712.8 | A | 0.4375 | 3.905773 3.709118 3.905773 0.000000 0.000000 0.000000 | 3.900708 3.739133 3.900708 0.000000 0.000000 0.000000 |
| 722.0 | A | 0.2015 | 3.903517 3.729558 3.903516 0.000000 0.000000 0.000000 | 3.904164 3.724375 3.904164 0.000000 0.000000 0.000000 |
| 727.6 | B | 0.2100 | 3.901585 3.727298 3.906390 0.000000 -0.006402 0.000000 | 3.906390 3.727298 3.901585 0.000000 0.006402 0.000000 |
| 736.7 | E | 0.3759 | 3.904159 3.726797 3.904078 0.000845 0.000031 0.002503 | 3.904159 3.726797 3.904078 -0.000845 0.000031 -0.002503 |
| 736.7 | E | 0.3759 | 3.904078 3.726797 3.904159 0.002504 -0.000031 -0.000845 | 3.904078 3.726797 3.904159 -0.002504 -0.000031 0.000845 |
| 755.5 | E | 0.2599 | 3.904164 3.726983 3.904160 -0.005933 -0.000031 -0.001470 | 3.904164 3.726983 3.904160 0.005933 -0.000031 0.001470 |
| 755.5 | E | 0.2599 | 3.904160 3.726983 3.904164 0.001470 0.000031 -0.005933 | 3.904160 3.726983 3.904164 -0.001470 0.000031 0.005933 |
| 784.9 | A | 0.3337 | 3.907782 3.732899 3.907782 0.000000 0.000000 0.000000 | 3.904386 3.724425 3.904387 0.000000 0.000000 0.000000 |
| 789.4 | E | 0.1244 | 3.903799 3.727028 3.903752 0.002926 0.000019 -0.000861 | 3.903799 3.727028 3.903752 -0.002926 0.000019 0.000861 |
| 789.4 | E | 0.1244 | 3.903752 3.727028 3.903799 -0.000861 -0.000019 -0.002927 | 3.903752 3.727028 3.903799 0.000861 -0.000019 0.002927 |
| 791.9 | B | 0.4372 | 3.908322 3.729245 3.906214 0.000000 -0.009315 0.000000 | 3.906214 3.729245 3.908322 0.000000 0.009314 0.000000 |
| 844.7 | E | 0.3405 | 3.905921 3.729512 3.906505 -0.008071 0.000028 0.010708 | 3.905921 3.729512 3.906505 0.008071 0.000028 -0.010708 |
| 844.7 | E | 0.3405 | 3.906505 3.729512 3.905921 0.010707 -0.000028 0.008071 | 3.906505 3.729512 3.905921 -0.010707 -0.000028 -0.008071 |
| 855.9 | A | 0.4401 | 3.898414 3.675456 3.898415 0.000000 0.000000 0.000000 | 3.914621 3.786013 3.914621 0.000000 0.000000 0.000000 |
| 872.4 | B | 0.3572 | 3.905407 3.732853 3.910954 0.000000 0.018386 0.000000 | 3.910954 3.732853 3.905407 0.000000 -0.018386 0.000000 |
| 882.9 | B | 0.3420 | 3.897534 3.731164 3.916637 0.000000 -0.003760 0.000000 | 3.916637 3.731164 3.897534 0.000000 0.003760 0.000000 |
| 893.6 | E | 0.2546 | 3.904566 3.727524 3.904434 -0.004727 0.000143 0.005704 | 3.904566 3.727524 3.904434 0.004727 0.000143 -0.005704 |
| 893.6 | E | 0.2546 | 3.904434 3.727524 3.904566 0.005704 -0.000143 0.004727 | 3.904434 3.727524 3.904566 -0.005704 -0.000143 -0.004727 |
| 903.4 | A | 0.3610 | 3.879181 3.703504 3.879181 0.000000 0.000000 0.000000 | 3.933770 3.756359 3.933770 0.000000 0.000000 0.000000 |
| 907.8 | B | 0.3585 | 3.921579 3.728610 3.892637 0.000000 -0.020030 0.000000 | 3.892637 3.728610 3.921579 0.000000 0.020030 0.000000 |
| 960.5 | A | 0.2838 | 3.872968 3.697337 3.872968 0.000000 0.000000 0.000000 | 3.939574 3.760494 3.939574 0.000000 0.000000 0.000000 |
| 982.9 | E | 0.3073 | 3.906672 3.729244 3.907927 -0.013144 0.000120 0.005981 | 3.906672 3.729244 3.907927 0.013144 0.000120 -0.005981 |
| 982.9 | E | 0.3073 | 3.907927 3.729244 3.906672 0.005981 -0.000120 0.013145 | 3.907927 3.729244 3.906672 -0.005981 -0.000120 -0.013145 |
| 987.2 | B | 0.3267 | 3.904202 3.732419 3.910803 0.000000 -0.004578 0.000000 | 3.910803 3.732419 3.904202 0.000000 0.004578 0.000000 |
| 1029.4 | A | 0.2896 | 3.956563 3.748822 3.956563 0.000000 0.000000 0.000000 | 3.858540 3.707611 3.858540 0.000000 0.000000 0.000000 |
| 1031.2 | E | 0.2299 | 3.905095 3.727921 3.905413 0.002772 0.000386 -0.004062 | 3.905095 3.727921 3.905413 -0.002772 0.000386 0.004062 |
| 1031.2 | E | 0.2299 | 3.905413 3.727921 3.905095 0.004062 -0.000386 0.002772 | 3.905413 3.727921 3.905095 -0.004062 -0.000386 -0.002772 |
| 1032.5 | B | 0.3374 | 3.905299 3.728351 3.910108 0.000000 0.001188 0.000000 | 3.910108 3.728351 3.905299 0.000000 -0.001188 0.000000 |

So the Raman tensors, in Å²/√amu, are as follows, with one for each partner of a degenerate mode.

| cm⁻¹ | Symmetry | xx | yy | zz | yz | xz | xy |
| --- | --- | --- | --- | --- | --- | --- | --- |
| 65.2 | E | 0.000 | 0.000 | 0.000 | 0.043 | 0.000 | 0.508 |
| 65.2 | E | 0.000 | 0.000 | 0.000 | 0.508 | 0.000 | -0.043 |
| 74.7 | E | 0.000 | 0.000 | 0.000 | -0.017 | 0.000 | 0.457 |
| 74.7 | E | 0.000 | 0.000 | 0.000 | 0.457 | 0.000 | 0.017 |
| 76.1 | B | -0.107 | 0.000 | 0.107 | 0.000 | -0.189 | 0.000 |
| 83.5 | A | -0.040 | 0.975 | -0.040 | 0.000 | 0.000 | 0.000 |
| 89.5 | B | 0.122 | 0.000 | -0.122 | 0.000 | 0.141 | 0.000 |
| 91.5 | E | 0.000 | 0.000 | 0.000 | -0.492 | 0.000 | -0.031 |
| 91.5 | E | 0.000 | 0.000 | 0.000 | -0.031 | 0.000 | 0.492 |
| 93.0 | A | 0.148 | -0.065 | 0.148 | 0.000 | 0.000 | 0.000 |
| 114.2 | E | 0.000 | 0.000 | 0.000 | -0.081 | 0.000 | 0.232 |
| 114.2 | E | 0.000 | 0.000 | 0.000 | 0.232 | 0.000 | 0.081 |
| 120.7 | E | 0.000 | 0.000 | 0.000 | 0.021 | 0.000 | 0.094 |
| 120.7 | E | 0.000 | 0.000 | 0.000 | 0.094 | 0.000 | -0.021 |
| 121.4 | B | -0.341 | 0.000 | 0.341 | 0.000 | -0.590 | 0.000 |
| 130.4 | A | 0.605 | -0.304 | 0.605 | 0.000 | 0.000 | 0.000 |
| 133.3 | E | 0.000 | 0.000 | 0.000 | 0.378 | 0.000 | -0.601 |
| 133.3 | E | 0.000 | 0.000 | 0.000 | 0.601 | 0.000 | 0.378 |
| 133.9 | A | -0.918 | -0.028 | -0.918 | 0.000 | 0.000 | 0.000 |
| 138.4 | B | 0.734 | 0.000 | -0.734 | 0.000 | 0.714 | 0.000 |
| 154.8 | E | 0.000 | 0.000 | 0.000 | -0.469 | 0.000 | 0.189 |
| 154.8 | E | 0.000 | 0.000 | 0.000 | 0.189 | 0.000 | 0.469 |
| 155.8 | A | 0.202 | -0.198 | 0.202 | 0.000 | 0.000 | 0.000 |
| 173.5 | B | -0.322 | 0.000 | 0.322 | 0.000 | 0.341 | 0.000 |
| 186.2 | E | 0.000 | 0.000 | 0.000 | 0.454 | 0.000 | 0.908 |
| 186.2 | E | 0.000 | 0.000 | 0.000 | 0.908 | 0.000 | -0.454 |
| 192.7 | A | -0.507 | -0.838 | -0.507 | 0.000 | 0.000 | 0.000 |
| 193.7 | B | 0.978 | 0.000 | -0.978 | 0.000 | 0.358 | 0.000 |
| 193.8 | E | 0.000 | 0.000 | 0.000 | 0.185 | 0.000 | 0.510 |
| 193.8 | E | 0.000 | 0.000 | 0.000 | -0.510 | 0.000 | 0.185 |
| 200.9 | A | -1.312 | -1.410 | -1.312 | 0.000 | 0.000 | 0.000 |
| 208.8 | E | 0.000 | 0.000 | 0.000 | 0.261 | 0.000 | 0.275 |
| 208.8 | E | 0.000 | 0.000 | 0.000 | 0.275 | 0.000 | -0.261 |
| 211.4 | B | -0.317 | 0.000 | 0.317 | 0.000 | -0.837 | 0.000 |
| 215.3 | B | 0.192 | 0.000 | -0.192 | 0.000 | -0.309 | 0.000 |
| 227.6 | B | 1.075 | 0.000 | -1.075 | 0.000 | -0.508 | 0.000 |
| 228.4 | A | -0.256 | 0.914 | -0.256 | 0.000 | 0.000 | 0.000 |
| 228.9 | E | 0.000 | 0.000 | 0.000 | 0.026 | 0.000 | 0.419 |
| 228.9 | E | 0.000 | 0.000 | 0.000 | 0.419 | 0.000 | -0.026 |
| 242.1 | A | 1.057 | 1.525 | 1.057 | 0.000 | 0.000 | 0.000 |
| 244.6 | B | 0.627 | 0.000 | -0.627 | 0.000 | 0.027 | 0.000 |
| 253.7 | E | 0.000 | 0.000 | 0.000 | -0.735 | 0.000 | -0.152 |
| 253.7 | E | 0.000 | 0.000 | 0.000 | 0.152 | 0.000 | -0.735 |
| 268.4 | A | -0.327 | -0.297 | -0.327 | 0.000 | 0.000 | 0.000 |
| 275.8 | B | -0.296 | 0.000 | 0.296 | 0.000 | 0.547 | 0.000 |
| 285.2 | E | 0.000 | 0.000 | 0.000 | 0.049 | 0.000 | -0.259 |
| 285.2 | E | 0.000 | 0.000 | 0.000 | 0.259 | 0.000 | 0.049 |
| 291.0 | B | -0.660 | 0.000 | 0.660 | 0.000 | 0.143 | 0.000 |
| 293.8 | A | 0.503 | 0.176 | 0.503 | 0.000 | 0.000 | 0.000 |
| 304.5 | E | 0.000 | 0.000 | 0.000 | -0.065 | 0.000 | -0.371 |
| 304.5 | E | 0.000 | 0.000 | 0.000 | 0.371 | 0.000 | -0.065 |
| 324.1 | E | 0.000 | 0.000 | 0.000 | -0.754 | 0.000 | 0.514 |
| 324.1 | E | 0.000 | 0.000 | 0.000 | -0.514 | 0.000 | -0.754 |
| 331.6 | E | 0.000 | 0.000 | 0.000 | 0.756 | 0.000 | -0.337 |
| 331.6 | E | 0.000 | 0.000 | 0.000 | -0.337 | 0.000 | -0.756 |
| 341.8 | A | 0.066 | 0.661 | 0.066 | 0.000 | 0.000 | 0.000 |
| 344.4 | B | 0.858 | 0.000 | -0.858 | 0.000 | 0.021 | 0.000 |
| 348.3 | B | 0.304 | 0.000 | -0.304 | 0.000 | -0.179 | 0.000 |
| 361.3 | E | 0.000 | 0.000 | 0.000 | 0.500 | 0.000 | 0.218 |
| 361.3 | E | 0.000 | 0.000 | 0.000 | 0.218 | 0.000 | -0.500 |
| 365.5 | A | -1.530 | 0.841 | -1.530 | 0.000 | 0.000 | 0.000 |
| 377.5 | A | -1.209 | -2.061 | -1.209 | 0.000 | 0.000 | 0.000 |
| 378.4 | B | -1.413 | 0.000 | 1.413 | 0.000 | -1.859 | 0.000 |
| 386.7 | B | 1.244 | 0.000 | -1.244 | 0.000 | 0.743 | 0.000 |
| 390.9 | E | 0.000 | 0.000 | 0.000 | -0.743 | 0.000 | -0.127 |
| 390.9 | E | 0.000 | 0.000 | 0.000 | 0.127 | 0.000 | -0.743 |
| 399.2 | A | -0.510 | 0.376 | -0.510 | 0.000 | 0.000 | 0.000 |
| 410.5 | E | 0.000 | 0.000 | 0.000 | -0.480 | 0.000 | 0.250 |
| 410.5 | E | 0.000 | 0.000 | 0.000 | 0.250 | 0.000 | 0.480 |
| 411.1 | B | 0.403 | 0.000 | -0.403 | 0.000 | 0.801 | 0.000 |
| 414.4 | A | -2.366 | -0.588 | -2.366 | 0.000 | 0.000 | 0.000 |
| 428.5 | E | 0.000 | 0.000 | 0.000 | 0.814 | 0.000 | -1.282 |
| 428.5 | E | 0.000 | 0.000 | 0.000 | 1.282 | 0.000 | 0.814 |
| 430.1 | A | 0.414 | 0.915 | 0.414 | 0.000 | 0.000 | 0.000 |
| 437.2 | B | -1.251 | 0.000 | 1.251 | 0.000 | 0.062 | 0.000 |
| 457.4 | B | -0.233 | 0.000 | 0.233 | 0.000 | 0.690 | 0.000 |
| 460.8 | E | 0.000 | 0.000 | 0.000 | 0.385 | 0.000 | 0.058 |
| 460.8 | E | 0.000 | 0.000 | 0.000 | -0.058 | 0.000 | 0.385 |
| 478.4 | A | 0.234 | -1.084 | 0.234 | 0.000 | 0.000 | 0.000 |
| 497.7 | A | 0.697 | -1.195 | 0.697 | 0.000 | 0.000 | 0.000 |
| 500.3 | B | 0.030 | 0.000 | -0.030 | 0.000 | 0.348 | 0.000 |
| 619.9 | E | 0.000 | 0.000 | 0.000 | -0.573 | 0.000 | 0.152 |
| 619.9 | E | 0.000 | 0.000 | 0.000 | -0.152 | 0.000 | -0.573 |
| 631.2 | A | -1.436 | -1.020 | -1.436 | 0.000 | 0.000 | 0.000 |
| 633.8 | B | -2.813 | 0.000 | 2.813 | 0.000 | -1.129 | 0.000 |
| 636.5 | E | 0.000 | 0.000 | 0.000 | 1.879 | 0.000 | 0.188 |
| 636.5 | E | 0.000 | 0.000 | 0.000 | -0.188 | 0.000 | 1.879 |
| 666.9 | B | 0.759 | 0.000 | -0.759 | 0.000 | 0.770 | 0.000 |
| 673.9 | B | 0.325 | 0.000 | -0.325 | 0.000 | -0.652 | 0.000 |
| 681.4 | A | 1.082 | -0.757 | 1.082 | 0.000 | 0.000 | 0.000 |
| 682.2 | A | -0.131 | 1.404 | -0.131 | 0.000 | 0.000 | 0.000 |
| 683.1 | E | 0.000 | 0.000 | 0.000 | 0.455 | 0.000 | -0.614 |
| 683.1 | E | 0.000 | 0.000 | 0.000 | 0.614 | 0.000 | 0.455 |
| 690.0 | E | 0.000 | 0.000 | 0.000 | 0.037 | 0.000 | -1.477 |
| 690.0 | E | 0.000 | 0.000 | 0.000 | -1.477 | 0.000 | -0.037 |
| 712.8 | A | 0.262 | -1.552 | 0.262 | 0.000 | 0.000 | 0.000 |
| 722.0 | A | -0.073 | 0.582 | -0.073 | 0.000 | 0.000 | 0.000 |
| 727.6 | B | -0.518 | 0.000 | 0.518 | 0.000 | -1.379 | 0.000 |
| 736.7 | E | 0.000 | 0.000 | 0.000 | 0.102 | 0.000 | 0.301 |
| 736.7 | E | 0.000 | 0.000 | 0.000 | 0.301 | 0.000 | -0.102 |
| 755.5 | E | 0.000 | 0.000 | 0.000 | -1.033 | 0.000 | -0.256 |
| 755.5 | E | 0.000 | 0.000 | 0.000 | 0.256 | 0.000 | -1.033 |
| 784.9 | A | 0.230 | 0.575 | 0.230 | 0.000 | 0.000 | 0.000 |
| 789.4 | E | 0.000 | 0.000 | 0.000 | 1.064 | 0.000 | -0.313 |
| 789.4 | E | 0.000 | 0.000 | 0.000 | -0.313 | 0.000 | -1.064 |
| 791.9 | B | 0.109 | 0.000 | -0.109 | 0.000 | -0.964 | 0.000 |
| 844.7 | E | 0.000 | 0.000 | 0.000 | -1.072 | 0.000 | 1.423 |
| 844.7 | E | 0.000 | 0.000 | 0.000 | 1.423 | 0.000 | 1.072 |
| 855.9 | A | -0.833 | -5.684 | -0.833 | 0.000 | 0.000 | 0.000 |
| 872.4 | B | -0.351 | 0.000 | 0.351 | 0.000 | 2.329 | 0.000 |
| 882.9 | B | -1.264 | 0.000 | 1.264 | 0.000 | -0.497 | 0.000 |
| 893.6 | E | 0.000 | 0.000 | 0.000 | -0.840 | 0.000 | 1.014 |
| 893.6 | E | 0.000 | 0.000 | 0.000 | 1.014 | 0.000 | 0.840 |
| 903.4 | A | -3.421 | -3.312 | -3.421 | 0.000 | 0.000 | 0.000 |
| 907.8 | B | 1.826 | 0.000 | -1.826 | 0.000 | -2.528 | 0.000 |
| 960.5 | A | -5.310 | -5.035 | -5.310 | 0.000 | 0.000 | 0.000 |
| 982.9 | E | 0.000 | 0.000 | 0.000 | -1.936 | 0.000 | 0.881 |
| 982.9 | E | 0.000 | 0.000 | 0.000 | 0.881 | 0.000 | 1.936 |
| 987.2 | B | -0.457 | 0.000 | 0.457 | 0.000 | -0.634 | 0.000 |
| 1029.4 | A | 7.657 | 3.219 | 7.657 | 0.000 | 0.000 | 0.000 |
| 1031.2 | E | 0.000 | 0.000 | 0.000 | 0.545 | 0.000 | -0.799 |
| 1031.2 | E | 0.000 | 0.000 | 0.000 | 0.799 | 0.000 | 0.545 |
| 1032.5 | B | -0.322 | 0.000 | 0.322 | 0.000 | 0.159 | 0.000 |

### The lines of a powder

A powder sees only a tensor's mean a and its anisotropy γ, summed in squares over any partners. The activity, here for each primitive cell, is 45a² + 7γ², and the depolarisation ratio is 3γ²/(45a² + 4γ²), which is 0.75 unless the mode keeps the whole symmetry. For the strongest line, at 1029 cm⁻¹ (A), a² = 38.1662 and γ² = 19.6953 Å⁴/amu, so 45a² + 7γ² = 1855.35. A line's area is the activity times (ν₀ − ν)⁴ (n + 1)/ν, where ν₀ is the laser's 18,797 cm⁻¹ and n is the mode's occupation, here 0.007 at 300 K. These modes include polar ones. Light that is sent straight back makes a wave along its own path, whose field mixes those modes and moves some of their scattering to other frequencies. So the waves were found for 300 directions, and each one's scattering was shared among the modes that it is made of, with a weight of 1/(1 + (Δ/15 cm⁻¹)⁴) for its distance Δ from each. That usually lowers a polar line's activity, and mixing can raise it. The depolarisation ratios are those of the plain tensors. For this line the activity that is seen becomes 1750.61. As the share of the light that is sent straight back, this line's is 175 × 10⁻⁹ per cm and steradian.

| cm⁻¹ | Symmetry | a² | γ² | Activity (Å⁴/amu) | Activity seen | Depolarisation | Area (strongest = 100) | Kinetic energy and motion |
| --- | --- | --- | --- | --- | --- | --- | --- | --- |
| 65.2 | E | 0 | 1.56 | 10.9 | 10.9 | 0.75 | 45.0 | I 70% |
| 74.7 | E | 0 | 1.25 | 8.77 | 8.79 | 0.75 | 28.1 | O 39%, I 36%, Cu 16% |
| 76.1 | B | 0 | 0.142 | 0.991 | 0.991 | 0.75 | 3.1 | I 78% |
| 83.5 | A | 0.0890 | 1.03 | 11.2 | 11.3 | 0.38 | 29.4 | I 55%, O 19% |
| 89.5 | B | 0 | 0.104 | 0.730 | 0.730 | 0.75 | 1.7 | O 82% |
| 91.5 | E | 0 | 1.46 | 10.2 | 10.1 | 0.75 | 22.3 | O 46%, V 26%, Cu 20% |
| 93.0 | A | 0.0059 | 0.0454 | 0.582 | 0.530 | 0.31 | 1.1 | O 81% |
| 114.2 | E | 0 | 0.362 | 2.53 | 2.52 | 0.75 | 3.7 | Cu 39%, O 35%, V 20% |
| 120.7 | E | 0 | 0.0562 | 0.393 | 0.578 | 0.75 | 0.8 | O 42%, I 24%, Cu 21% |
| 121.4 | B | 0 | 1.39 | 9.74 | 9.74 | 0.75 | 13.0 | Cu 73%, O 21% |
| 130.4 | A | 0.0911 | 0.826 | 9.88 | 6.68 | 0.33 | 7.8 | Cu 57%, O 24%, V 16% |
| 133.3 | E | 0 | 3.02 | 21.2 | 26.2 | 0.75 | 29.5 | O 46%, Cu 23%, V 19% |
| 133.9 | A | 0.386 | 0.791 | 22.9 | 18.8 | 0.12 | 21.0 | O 43%, V 35% |
| 138.4 | B | 0 | 3.15 | 22.0 | 22.0 | 0.75 | 23.3 | O 57%, Cu 20%, V 19% |
| 154.8 | E | 0 | 1.53 | 10.7 | 10.2 | 0.75 | 8.9 | O 54%, V 28% |
| 155.8 | A | 0.0047 | 0.160 | 1.33 | 3.12 | 0.56 | 2.7 | Cu 40%, O 32%, V 19% |
| 173.5 | B | 0 | 0.661 | 4.63 | 4.63 | 0.75 | 3.3 | Cu 69%, O 18% |
| 186.2 | E | 0 | 6.19 | 43.3 | 41.2 | 0.75 | 26.4 | O 42%, Cu 31%, V 16% |
| 192.7 | A | 0.381 | 0.109 | 17.9 | 15.3 | 0.02 | 9.2 | O 43%, Cu 39% |
| 193.7 | B | 0 | 3.25 | 22.8 | 22.8 | 0.75 | 13.6 | O 39%, V 29%, Cu 22% |
| 193.8 | E | 0 | 1.76 | 12.3 | 17.8 | 0.75 | 10.6 | O 66%, V 22% |
| 200.9 | A | 1.81 | 0.0095 | 81.5 | 80.0 | 0.00 | 45.1 | O 78% |
| 208.8 | E | 0 | 0.863 | 6.04 | 5.92 | 0.75 | 3.1 | O 39%, Cu 33% |
| 211.4 | B | 0 | 2.40 | 16.8 | 16.8 | 0.75 | 8.7 | Cu 48%, V 21%, O 20% |
| 215.3 | B | 0 | 0.396 | 2.77 | 2.77 | 0.75 | 1.4 | O 74%, V 23% |
| 227.6 | B | 0 | 4.25 | 29.7 | 29.7 | 0.75 | 13.7 | O 48%, V 31% |
| 228.4 | A | 0.0180 | 1.37 | 10.4 | 10.1 | 0.65 | 4.6 | Cu 34%, V 30%, O 28% |
| 228.9 | E | 0 | 1.06 | 7.39 | 7.86 | 0.75 | 3.6 | O 74% |
| 242.1 | A | 1.47 | 0.219 | 67.7 | 68.4 | 0.01 | 28.6 | O 70%, Cu 20% |
| 244.6 | B | 0 | 1.18 | 8.28 | 8.28 | 0.75 | 3.4 | O 77%, V 20% |
| 253.7 | E | 0 | 3.38 | 23.7 | 23.0 | 0.75 | 8.9 | O 65%, Cu 15% |
| 268.4 | A | 0.100 | 0.0009 | 4.53 | 5.42 | 0.00 | 1.9 | O 61%, V 20% |
| 275.8 | B | 0 | 1.16 | 8.12 | 8.12 | 0.75 | 2.8 | O 66%, V 33% |
| 285.2 | E | 0 | 0.417 | 2.92 | 3.20 | 0.75 | 1.0 | O 85% |
| 291.0 | B | 0 | 1.37 | 9.59 | 9.59 | 0.75 | 3.0 | O 76% |
| 293.8 | A | 0.155 | 0.107 | 7.73 | 7.16 | 0.04 | 2.2 | O 68%, V 19% |
| 304.5 | E | 0 | 0.851 | 5.96 | 5.89 | 0.75 | 1.7 | O 74% |
| 324.1 | E | 0 | 5.00 | 35.0 | 35.2 | 0.75 | 9.4 | O 61%, V 24% |
| 331.6 | E | 0 | 4.11 | 28.8 | 28.5 | 0.75 | 7.4 | O 70%, V 17% |
| 341.8 | A | 0.0699 | 0.355 | 5.63 | 7.07 | 0.23 | 1.7 | O 80%, V 19% |
| 344.4 | B | 0 | 2.21 | 15.5 | 15.5 | 0.75 | 3.8 | O 74%, V 21% |
| 348.3 | B | 0 | 0.373 | 2.61 | 2.61 | 0.75 | 0.6 | O 77% |
| 361.3 | E | 0 | 1.78 | 12.5 | 12.3 | 0.75 | 2.8 | O 77% |
| 365.5 | A | 0.547 | 5.62 | 64.0 | 66.6 | 0.36 | 14.9 | O 83% |
| 377.5 | A | 2.23 | 0.725 | 105 | 103 | 0.02 | 22.1 | O 97% |
| 378.4 | B | 0 | 16.4 | 115 | 115 | 0.75 | 24.4 | O 96% |
| 386.7 | B | 0 | 6.30 | 44.1 | 44.1 | 0.75 | 9.1 | O 95% |
| 390.9 | E | 0 | 3.41 | 23.8 | 23.6 | 0.75 | 4.8 | O 81% |
| 399.2 | A | 0.0462 | 0.785 | 7.58 | 6.24 | 0.45 | 1.2 | O 79% |
| 410.5 | E | 0 | 1.76 | 12.3 | 56.2 | 0.75 | 10.6 | O 70%, V 23% |
| 411.1 | B | 0 | 2.41 | 16.9 | 16.9 | 0.75 | 3.2 | O 72% |
| 414.4 | A | 3.15 | 3.16 | 164 | 102 | 0.06 | 19.1 | O 87% |
| 428.5 | E | 0 | 13.8 | 96.8 | 94.5 | 0.75 | 16.9 | O 80% |
| 430.1 | A | 0.337 | 0.251 | 16.9 | 17.3 | 0.05 | 3.1 | O 89% |
| 437.2 | B | 0 | 4.70 | 32.9 | 32.9 | 0.75 | 5.7 | O 88% |
| 457.4 | B | 0 | 1.59 | 11.1 | 11.1 | 0.75 | 1.8 | O 81% |
| 460.8 | E | 0 | 0.910 | 6.37 | 6.29 | 0.75 | 1.0 | O 70%, V 22% |
| 478.4 | A | 0.0422 | 1.74 | 14.1 | 13.5 | 0.59 | 2.1 | O 84% |
| 497.7 | A | 0.0044 | 3.58 | 25.3 | 25.4 | 0.74 | 3.7 | O 86% |
| 500.3 | B | 0 | 0.366 | 2.56 | 2.56 | 0.75 | 0.4 | O 83% |
| 619.9 | E | 0 | 2.11 | 14.7 | 23.6 | 0.75 | 2.6 | Be 78%, O 18%; stretches Be–O |
| 631.2 | A | 1.68 | 0.173 | 76.9 | 64.4 | 0.01 | 6.8 | Be 71%, O 23%; stretches Be–O |
| 633.8 | B | 0 | 27.6 | 193 | 193 | 0.75 | 20.4 | Be 68%, O 26%; stretches Be–O |
| 636.5 | E | 0 | 21.4 | 150 | 131 | 0.75 | 13.8 | Be 72%, O 27%; stretches Be–O |
| 666.9 | B | 0 | 3.51 | 24.6 | 24.6 | 0.75 | 2.4 | Be 62%, O 31%; stretches Be–O |
| 673.9 | B | 0 | 1.59 | 11.2 | 11.2 | 0.75 | 1.1 | Be 59%, O 41%; stretches Be–O |
| 681.4 | A | 0.220 | 3.38 | 33.6 | 34.2 | 0.43 | 3.3 | Be 74%, O 25%; stretches Be–O |
| 682.2 | A | 0.145 | 2.36 | 23.0 | 14.6 | 0.44 | 1.4 | Be 74%, O 25%; stretches Be–O |
| 683.1 | E | 0 | 3.50 | 24.5 | 24.5 | 0.75 | 2.4 | Be 58%, O 37%; stretches Be–O |
| 690.0 | E | 0 | 13.1 | 91.7 | 102 | 0.75 | 9.7 | Be 70%, O 28%; stretches Be–O |
| 712.8 | A | 0.117 | 3.29 | 28.3 | 17.9 | 0.54 | 1.6 | O 59%, V 35%; stretches V–O |
| 722.0 | A | 0.0212 | 0.429 | 3.95 | 4.87 | 0.48 | 0.4 | Be 80%, O 15%; stretches Be–O |
| 727.6 | B | 0 | 6.51 | 45.6 | 45.6 | 0.75 | 4.0 | Be 82%, O 15%; stretches Be–O |
| 736.7 | E | 0 | 0.607 | 4.25 | 7.62 | 0.75 | 0.7 | O 62%, V 28%; stretches V–O |
| 755.5 | E | 0 | 6.80 | 47.6 | 30.7 | 0.75 | 2.6 | O 46%, Be 33%, V 21%; stretches V–O |
| 784.9 | A | 0.119 | 0.119 | 6.19 | 9.50 | 0.06 | 0.8 | O 61%, V 22%, Be 17%; stretches V–O |
| 789.4 | E | 0 | 7.39 | 51.7 | 49.7 | 0.75 | 4.0 | Be 56%, O 35%; stretches Be–O |
| 791.9 | B | 0 | 2.82 | 19.8 | 19.8 | 0.75 | 1.6 | O 54%, V 26%, Be 19%; stretches V–O |
| 844.7 | E | 0 | 19.0 | 133 | 84.3 | 0.75 | 6.2 | O 65%, V 21%; stretches V–O |
| 855.9 | A | 6.00 | 23.5 | 435 | 437 | 0.19 | 31.5 | O 80%, V 19%; stretches V–O |
| 872.4 | B | 0 | 16.6 | 116 | 116 | 0.75 | 8.2 | O 68%, Be 17%; stretches V–O and Be–O |
| 882.9 | B | 0 | 5.53 | 38.7 | 38.7 | 0.75 | 2.7 | O 75%, V 16%; stretches V–O |
| 893.6 | E | 0 | 10.4 | 72.8 | 68.0 | 0.75 | 4.6 | O 67%, V 29%; stretches V–O |
| 903.4 | A | 11.5 | 0.0118 | 516 | 438 | 0.00 | 29.5 | O 78%, V 19%; stretches V–O |
| 907.8 | B | 0 | 29.2 | 204 | 204 | 0.75 | 13.7 | O 76%, V 22%; stretches V–O |
| 960.5 | A | 27.2 | 0.0756 | 1226 | 753 | 0.00 | 46.9 | O 87%; stretches V–O |
| 982.9 | E | 0 | 27.1 | 190 | 214 | 0.75 | 13.0 | O 77%; stretches V–O and Be–O |
| 987.2 | B | 0 | 1.83 | 12.8 | 12.8 | 0.75 | 0.8 | O 78%; stretches V–O and Be–O |
| 1029.4 | A | 38.2 | 19.7 | 1855 | 1751 | 0.03 | 100.0 | O 83%; stretches V–O |
| 1031.2 | E | 0 | 5.62 | 39.3 | 130 | 0.75 | 7.4 | O 79%; stretches V–O |
| 1032.5 | B | 0 | 0.388 | 2.72 | 2.72 | 0.75 | 0.2 | O 84%; stretches V–O |

The Raman tensors are static ones, which hold for a laser well below the crystal's electronic transitions. On its k-mesh, r²SCAN+rVV10+U gives 1.12 eV for both the gap and the smallest direct gap. The HSE06 run for the field gives a gap of 2.23 eV on its own mesh. The laser's 2.33 eV is above every gap calculated here, so the crystal is likely to absorb the light and scatter it resonantly.

These gaps are only a guide to where absorption starts, since semilocal functionals tend to make gaps too small, a k-mesh can miss the band edges, and excitons are left out. The modes' frequencies and symmetries don't depend on the laser, but the strengths are those of scattering far from resonance, and a spectrum measured with this laser may have different ones.

A band gap doesn't give the energies of any transitions within the d shell of Cu, which can lie below it. One near the laser's energy could change the lines' strengths.

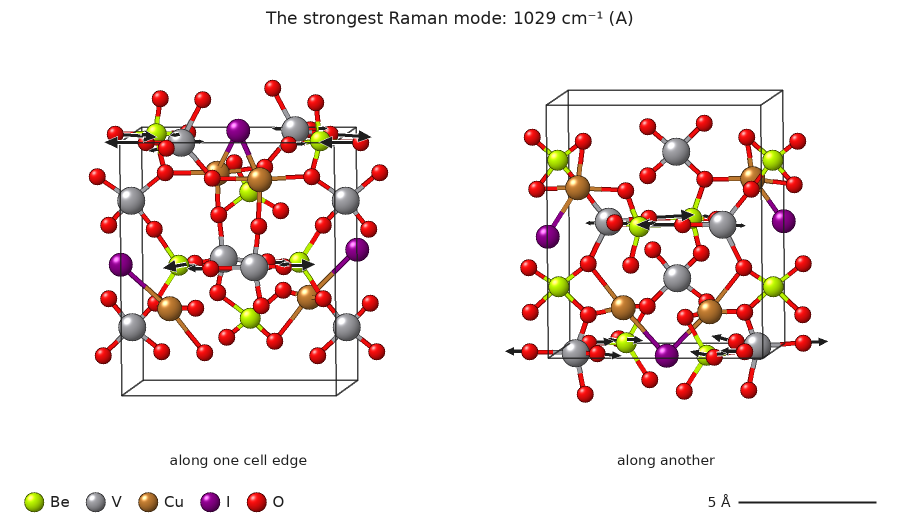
The strongest Raman mode of polymorph S1 of Be3V3Cu2IO12, at 1029 cm⁻¹ (A). Its kinetic energy and motion: O 83%; stretches V–O. The arrows give the atoms' displacements, much enlarged and seen along two edges of the cell. Those under 15% of the largest are left out.

With each line a Lorentzian of 6 cm⁻¹, an assumed width, the spectrum's peaks are as follows, in % of the tallest.

| cm⁻¹ | Height |
| --- | --- |
| 65 | 46.5 |
| 75 | 36.9 |
| 84 | 35.6 |
| 91 | 28.7 |
| 122 | 18.6 |
| 134 | 58.7 |
| 155 | 13.6 |
| 174 | 6.9 |
| 186 | 32.5 |
| 194 | 41.7 |
| 201 | 49.9 |
| 210 | 16.6 |
| 228 | 23.0 |
| 242 | 31.2 |
| 254 | 11.5 |
| 268 | 3.6 |
| 276 | 4.0 |
| 292 | 5.1 |
| 304 | 2.8 |
| 324 | 10.6 |
| 332 | 9.2 |
| 344 | 6.3 |
| 366 | 18.1 |
| 378 | 45.6 |
| 386 | 16.0 |
| 399 | 5.0 |
| 414 | 25.2 |
| 429 | 20.3 |
| 437 | 8.5 |
| 458 | 2.9 |
| 478 | 2.4 |
| 498 | 4.0 |
| 620 | 4.3 |
| 634 | 30.6 |
| 667 | 3.3 |
| 682 | 7.9 |
| 690 | 10.3 |
| 713 | 2.1 |
| 728 | 4.3 |
| 736 | 1.3 |
| 756 | 2.7 |
| 790 | 5.1 |
| 845 | 8.2 |
| 856 | 30.7 |
| 872 | 9.5 |
| 883 | 4.8 |
| 894 | 8.2 |
| 904 | 33.0 |
| 960 | 44.9 |
| 983 | 13.8 |
| 1030 | 100.0 |

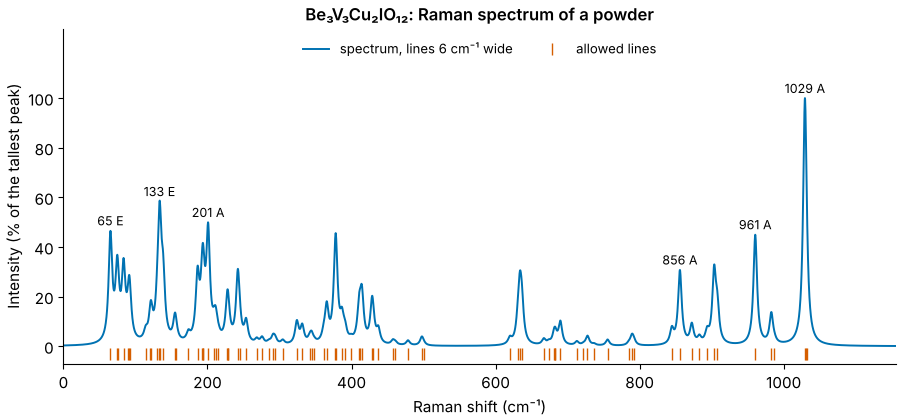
The Stokes Raman spectrum of a powder of polymorph S1 of Be3V3Cu2IO12, for a laser at 532 nm and 300 K, with resonance left out, with an assumed width of 6 cm⁻¹. The ticks mark every real line that symmetry allows.

### Error bars

Strong modes were repeated from a mesh of 4×4×3, which returned:

| cm⁻¹ | Symmetry | Q | At +Q | At −Q |
| --- | --- | --- | --- | --- |
| 1029.4 | A | 0.2896 | 3.956991 3.750507 3.956990 0.000000 0.000000 0.000000 | 3.858890 3.709097 3.858890 0.000000 0.000000 0.000000 |
| 633.8 | B | 0.2224 | 3.890401 3.728627 3.918075 0.000000 -0.005547 0.000000 | 3.918076 3.728627 3.890401 0.000000 0.005547 0.000000 |

For the mode at 1029 cm⁻¹ (A), the tensor above, which is averaged over the symmetry, has a summed square of 127.6 Å⁴/amu. Times (8πQ/V)², with V = 568.58 Å³, that is 0.02092 for the change in ε∞. The repeat gives 0.02096, which differs by 1%, rounded up. For the mode at 634 cm⁻¹ (B), the tensor above, which is averaged over the symmetry, has a summed square of 18.37 Å⁴/amu. Times (8πQ/V)², with V = 568.58 Å³, that is 0.001775 for the change in ε∞. The repeat gives 0.001778, which differs by 1%, rounded up. The areas are uncertain by about as much.

The error bars are numerical, and rounded up. They leave out the functional's own error, which is usually the larger, and all effects of temperature.


```
Our DFT code, HSE06 with spin, ε∞ of a frozen mode: 42 atoms (P4_2 at rest), 3×3×2 k-points, 500 eV, 3.1 min (median of 246 runs) on one NVIDIA GB200 GPU
Our DFT code, HSE06 with spin, ε∞ of a frozen mode, from a finer mesh: 42 atoms (P4_2 at rest), 4×4×3 k-points, 500 eV, 8.2 min (median of 4 runs) on one NVIDIA GB200 GPU
```

### Limits

The polarisability is the static one. Widths are assumed, and overtones and longitudinal lines are left out.

## The vibrations under pressure: polymorph S1 of Be3V3Cu2IO12

The modes are from r²SCAN+rVV10 with a Hubbard U of 3.54 eV on Cu, in our DFT code. The log of the vibrations tells of the spins and the U.

Pressure shortens bonds and usually raises their frequencies, and a mode that falls instead may point to a coming distortion. The elastic constants and the atoms' shifts under strain, from strained cells, gave the cell and the atoms for a small pressure of each sign. Each of those cells then had its force constants calculated as the relaxed one had, by displacements of 0.015 Å in r²SCAN+rVV10 with a Hubbard U of 3.54 eV on Cu, in our DFT code.

### The squeezed cell

Its vectors, as rows in Å, are:

```
-7.8209   0.0000  -0.0003
 0.0003   0.0000  -7.8209
 0.0000  -9.1845   0.0000
```

It returned this stress in GPa, positive in tension:

```
-0.8163   0.0000   0.0000
 0.0000  -0.8031   0.0000
 0.0000   0.0000  -0.8163
```

So its pressure is +0.8107 GPa from the relaxed cell's 0.0013, at a volume -1.20% from it. The largest force left on an atom is 3.2 meV/Å. Its displaced cells returned these forces in eV/Å, with the shifts in Å:

```
at rest
Be1 0.00079 0.00074 -0.00083
Be2 -0.00079 0.00074 0.00083
Be3 0.00000 -0.00055 0.00000
Be4 -0.00083 0.00074 -0.00079
Be5 0.00083 0.00074 0.00079
Be6 0.00000 -0.00055 0.00000
O1 0.00306 -0.00065 0.00038
O2 -0.00306 -0.00065 -0.00038
O3 0.00078 -0.00253 -0.00186
O4 -0.00078 -0.00253 0.00186
O5 0.00031 -0.00056 -0.00001
O6 -0.00031 -0.00056 0.00001
O7 0.00054 -0.00045 0.00027
O8 -0.00054 -0.00045 -0.00027
O9 0.00210 0.00107 -0.00174
O10 -0.00210 0.00107 0.00174
O11 0.00150 0.00065 0.00085
O12 -0.00150 0.00065 -0.00085
O13 -0.00038 -0.00065 0.00306
O14 0.00038 -0.00065 -0.00306
O15 -0.00186 -0.00253 -0.00078
O16 0.00186 -0.00253 0.00078
O17 0.00001 -0.00056 0.00031
O18 -0.00001 -0.00056 -0.00031
O19 0.00027 -0.00045 -0.00054
O20 -0.00027 -0.00045 0.00054
O21 0.00174 0.00107 0.00210
O22 -0.00174 0.00107 -0.00210
O23 0.00085 0.00065 -0.00150
O24 -0.00085 0.00065 0.00150
V1 -0.00029 -0.00052 0.00066
V2 0.00029 -0.00052 -0.00066
V3 0.00000 0.00133 0.00000
V4 0.00066 -0.00052 0.00029
V5 -0.00066 -0.00052 -0.00029
V6 0.00000 0.00133 0.00000
Cu1 -0.00010 0.00107 0.00088
Cu2 0.00010 0.00107 -0.00088
Cu3 -0.00088 0.00107 -0.00010
Cu4 0.00088 0.00107 0.00010
I1 0.00000 0.00160 0.00000
I2 0.00000 0.00160 0.00000

Be1 moved by -0.01500 0.00000 0.00000
Be1 0.24321 -0.01080 -0.00298
Be2 0.00903 0.00056 0.00796
Be3 -0.00905 0.00129 0.00695
Be4 -0.00168 0.00139 -0.00082
Be5 0.00152 0.00204 0.00082
Be6 -0.00626 -0.00258 0.00787
O1 0.01373 -0.00904 -0.00029
O2 0.01578 0.01623 0.00361
O3 0.00146 -0.00366 -0.00219
O4 -0.00450 -0.00454 0.00589
O5 -0.01314 -0.00053 0.00529
O6 -0.08076 -0.00651 0.00138
O7 -0.04224 -0.00007 -0.01830
O8 -0.00639 0.00151 -0.02617
O9 0.00248 0.00087 -0.00097
O10 -0.00508 0.00130 0.00620
O11 0.00936 0.01220 0.00067
O12 0.00845 -0.02022 -0.00098
O13 0.00105 0.00059 0.00167
O14 0.00168 -0.00313 -0.00594
O15 -0.00550 -0.00617 -0.00247
O16 -0.02045 -0.01613 0.00799
O17 0.00043 -0.00072 0.00096
O18 -0.00054 -0.00073 -0.00108
O19 0.00174 -0.00031 -0.00097
O20 0.00097 -0.00118 0.00079
O21 -0.03150 0.01228 0.00645
O22 -0.00499 0.00605 -0.00449
O23 0.00191 0.00044 -0.00285
O24 0.00117 0.00123 0.00133
V1 -0.00135 0.00068 0.00242
V2 -0.00132 -0.00117 -0.00069
V3 0.01437 -0.00252 -0.00317
V4 -0.06390 0.00167 0.04182
V5 -0.01054 -0.00321 -0.03406
V6 0.00837 0.00686 -0.00503
Cu1 0.00155 -0.00186 0.00093
Cu2 0.00225 0.00773 -0.00126
Cu3 -0.02577 0.01852 0.00063
Cu4 -0.00319 -0.00046 0.00270
I1 -0.00017 0.00128 -0.00004
I2 -0.00220 0.00086 0.00038

Be1 moved by 0.01500 0.00000 0.00000
Be1 -0.25484 0.01060 0.01053
Be2 -0.01067 0.00088 -0.00640
Be3 0.00908 -0.00245 -0.00700
Be4 0.00007 0.00009 -0.00075
Be5 0.00008 -0.00056 0.00075
Be6 0.00630 0.00153 -0.00793
O1 -0.00767 0.00776 0.00104
O2 -0.02199 -0.01763 -0.00438
O3 0.00008 -0.00134 -0.00147
O4 0.00301 -0.00049 -0.00224
O5 0.01383 -0.00057 -0.00532
O6 0.09436 0.00591 -0.00552
O7 0.04108 -0.00066 0.01501
O8 0.00530 -0.00239 0.02568
O9 0.00166 0.00121 -0.00244
O10 0.00098 0.00078 -0.00283
O11 -0.00639 -0.01090 0.00105
O12 -0.01149 0.02169 -0.00071
O13 -0.00183 -0.00187 0.00446
O14 -0.00091 0.00186 -0.00017
O15 0.00193 0.00125 0.00104
O16 0.02485 0.01158 -0.00681
O17 -0.00044 -0.00040 -0.00038
O18 0.00053 -0.00039 0.00048
O19 -0.00123 -0.00060 -0.00011
O20 -0.00149 0.00027 0.00028
O21 0.03554 -0.01001 -0.00224
O22 0.00163 -0.00400 0.00037
O23 -0.00021 0.00081 -0.00013
O24 -0.00290 0.00001 0.00166
V1 0.00078 -0.00169 -0.00114
V2 0.00191 0.00018 -0.00059
V3 -0.01478 0.00503 0.00298
V4 0.06621 -0.00280 -0.04169
V5 0.00916 0.00214 0.03343
V6 -0.00876 -0.00403 0.00477
Cu1 -0.00173 0.00400 0.00078
Cu2 -0.00210 -0.00564 -0.00046
Cu3 0.02383 -0.01601 -0.00079
Cu4 0.00490 0.00264 -0.00247
I1 0.00016 0.00193 0.00004
I2 0.00217 0.00232 -0.00041

Be1 moved by 0.00000 0.00000 -0.01500
Be1 -0.00259 -0.01136 0.19541
Be2 0.00643 -0.00239 -0.01560
Be3 -0.00350 -0.00678 0.00192
Be4 0.00315 0.00100 -0.00007
Be5 -0.00315 0.00076 -0.00008
Be6 -0.00246 0.00556 0.00255
O1 0.01540 -0.01272 0.00404
O2 -0.00692 -0.00593 -0.00357
O3 -0.00266 0.00094 0.00223
O4 0.00431 0.00098 -0.00153
O5 -0.01739 -0.00050 0.01581
O6 0.01554 0.00066 -0.01739
O7 -0.02766 0.00030 -0.03348
O8 -0.00049 -0.00117 0.00974
O9 -0.00510 -0.00447 0.00750
O10 0.00469 -0.00360 -0.00580
O11 0.00832 0.01649 0.00379
O12 -0.00172 0.00698 -0.00193
O13 -0.00048 0.00373 0.00034
O14 0.00164 0.00180 -0.00213
O15 0.00407 0.00663 0.01145
O16 0.02402 0.02571 -0.03254
O17 -0.00306 -0.00074 -0.00355
O18 0.00242 -0.00077 0.00283
O19 -0.00192 -0.00037 0.00073
O20 0.00206 -0.00045 -0.00062
O21 0.01443 -0.02132 -0.03119
O22 0.00464 -0.00389 0.00721
O23 0.00224 -0.00333 0.00034
O24 -0.00133 -0.00300 -0.00150
V1 -0.00075 0.00095 -0.00352
V2 0.00095 -0.00030 0.00527
V3 -0.02032 -0.01589 -0.02004
V4 0.02188 -0.00155 -0.01437
V5 -0.01398 -0.00310 -0.06267
V6 -0.02411 0.02574 -0.02741
Cu1 0.00339 -0.00437 -0.00369
Cu2 -0.00203 -0.00209 0.00290
Cu3 0.00549 0.00527 0.01415
Cu4 -0.00517 0.00280 -0.00548
I1 0.00001 0.00232 0.00002
I2 0.00168 0.00152 -0.00007

Be1 moved by 0.00000 0.00000 0.01500
Be1 0.01074 0.01347 -0.19366
Be2 -0.00793 0.00386 0.01732
Be3 0.00345 0.00567 -0.00188
Be4 -0.00480 0.00046 -0.00151
Be5 0.00480 0.00071 0.00166
Be6 0.00242 -0.00666 -0.00250
O1 -0.00920 0.01137 -0.00327
O2 0.00088 0.00470 0.00282
O3 0.00421 -0.00596 -0.00588
O4 -0.00588 -0.00602 0.00523
O5 0.01813 -0.00060 -0.01589
O6 -0.01632 -0.00180 0.01781
O7 0.02367 -0.00092 0.02832
O8 -0.00068 0.00027 -0.01042
O9 0.00928 0.00659 -0.01093
O10 -0.00891 0.00573 0.00928
O11 -0.00527 -0.01514 -0.00206
O12 -0.00123 -0.00579 0.00022
O13 -0.00028 -0.00500 0.00577
O14 -0.00087 -0.00310 -0.00400
O15 -0.00776 -0.01159 -0.01295
O16 -0.02090 -0.03398 0.03546
O17 0.00309 -0.00037 0.00416
O18 -0.00245 -0.00034 -0.00345
O19 0.00246 -0.00053 -0.00181
O20 -0.00259 -0.00046 0.00170
O21 -0.01152 0.02586 0.03645
O22 -0.00814 0.00593 -0.01140
O23 -0.00053 0.00461 -0.00334
O24 -0.00036 0.00428 0.00449
V1 0.00018 -0.00198 0.00483
V2 -0.00038 -0.00074 -0.00657
V3 0.02026 0.01876 0.01995
V4 -0.02058 0.00053 0.01506
V5 0.01216 0.00206 0.06153
V6 0.02413 -0.02331 0.02732
Cu1 -0.00358 0.00648 0.00542
Cu2 0.00224 0.00426 -0.00465
Cu3 -0.00713 -0.00321 -0.01435
Cu4 0.00691 -0.00065 0.00569
I1 -0.00001 0.00089 -0.00002
I2 -0.00168 0.00169 0.00007

Be1 moved by 0.00000 -0.01500 0.00000
Be1 -0.00755 0.21795 -0.01964
Be2 -0.00065 0.01339 0.00400
Be3 -0.00031 0.00007 -0.00029
Be4 -0.00082 -0.01267 -0.00209
Be5 0.00058 -0.01267 0.00145
Be6 0.00012 -0.00137 0.00129
O1 0.00418 -0.00206 0.00117
O2 -0.00595 -0.00232 -0.00203
O3 -0.00558 0.01066 0.00559
O4 0.00876 0.01074 -0.00563
O5 0.00273 -0.00437 -0.00143
O6 -0.00352 -0.01951 -0.00010
O7 0.00221 -0.02117 0.00127
O8 -0.00151 -0.00328 -0.00254
O9 0.01322 0.01533 -0.01377
O10 -0.01416 0.01462 0.01344
O11 0.00159 -0.00237 0.00050
O12 -0.00067 -0.00290 -0.00098
O13 0.00131 0.00234 0.00164
O14 -0.00084 0.00060 -0.00161
O15 -0.01145 -0.01669 -0.01370
O16 -0.03538 -0.07449 0.02632
O17 0.00013 0.00287 0.00028
O18 0.00026 0.00201 0.00043
O19 0.00126 0.00196 -0.00035
O20 -0.00164 0.00201 0.00045
O21 0.02692 -0.05294 -0.01346
O22 0.00613 -0.00877 0.00639
O23 0.00085 0.00302 -0.00232
O24 -0.00211 0.00622 0.00136
V1 -0.00040 -0.00411 0.00015
V2 0.00051 -0.00816 -0.00043
V3 -0.03333 -0.03007 -0.02987
V4 0.00133 0.00582 0.00190
V5 -0.00310 0.00541 0.00054
V6 0.03604 -0.03880 0.03916
Cu1 -0.00241 0.00099 0.00436
Cu2 0.00428 0.00069 -0.00601
Cu3 0.02175 -0.00270 0.00438
Cu4 -0.00147 0.00091 -0.00111
I1 -0.00012 0.00235 0.00054
I2 -0.00121 0.00147 0.00075

Be1 moved by 0.00000 0.01500 0.00000
Be1 0.01388 -0.21541 0.00520
Be2 -0.00097 -0.01188 -0.00226
Be3 0.00029 -0.00111 0.00028
Be4 -0.00086 0.01412 0.00051
Be5 0.00112 0.01412 0.00015
Be6 -0.00012 0.00020 -0.00129
O1 0.00189 0.00085 -0.00043
O2 -0.00013 0.00112 0.00128
O3 0.00715 -0.01569 -0.00926
O4 -0.01036 -0.01581 0.00932
O5 -0.00196 0.00325 0.00128
O6 0.00144 0.01831 0.00061
O7 -0.00051 0.02022 0.00008
O8 0.00039 0.00239 0.00181
O9 -0.00897 -0.01316 0.01026
O10 0.00987 -0.01243 -0.00990
O11 0.00139 0.00353 0.00121
O12 -0.00231 0.00406 -0.00072
O13 -0.00205 -0.00364 0.00450
O14 0.00159 -0.00192 -0.00452
O15 0.00771 0.01160 0.01212
O16 0.03731 0.06161 -0.01888
O17 -0.00008 -0.00398 0.00035
O18 -0.00032 -0.00312 -0.00109
O19 -0.00069 -0.00286 -0.00074
O20 0.00109 -0.00292 0.00063
O21 -0.02559 0.06216 0.02238
O22 -0.00963 0.01092 -0.01060
O23 0.00085 -0.00167 -0.00069
O24 0.00044 -0.00490 0.00166
V1 -0.00017 0.00305 0.00120
V2 0.00004 0.00710 -0.00089
V3 0.03343 0.03292 0.03017
V4 -0.00014 -0.00685 -0.00112
V5 0.00175 -0.00641 -0.00084
V6 -0.03574 0.04101 -0.03882
Cu1 0.00217 0.00120 -0.00261
Cu2 -0.00401 0.00148 0.00422
Cu3 -0.02375 0.00476 -0.00460
Cu4 0.00323 0.00121 0.00134
I1 0.00012 0.00085 -0.00055
I2 0.00123 0.00175 -0.00076

Be3 moved by -0.00972 -0.01142 0.00000
Be1 -0.00362 0.00100 -0.00780
Be2 -0.00807 0.00138 0.00333
Be3 0.17030 0.16435 -0.02520
Be4 0.00546 0.00098 -0.00436
Be5 -0.00218 -0.00070 -0.00592
Be6 0.00575 -0.00944 0.00004
O1 -0.00817 0.01213 -0.00220
O2 -0.00427 0.00221 0.00016
O3 -0.00104 0.00030 -0.00033
O4 0.00192 0.00081 0.00155
O5 0.01350 0.00107 -0.00653
O6 0.00059 0.00057 0.00034
O7 0.00627 0.00425 0.01229
O8 -0.00052 -0.00034 0.00222
O9 0.00148 -0.00202 -0.00234
O10 0.00159 -0.00286 -0.00067
O11 -0.03180 -0.03283 0.04162
O12 -0.01823 -0.01937 0.00270
O13 -0.01556 -0.01936 0.00365
O14 -0.06347 -0.03539 -0.02148
O15 -0.00087 -0.00569 -0.00211
O16 0.00477 -0.00625 0.00422
O17 0.00019 -0.00011 0.00082
O18 0.00761 0.00052 0.01324
O19 -0.01667 -0.00212 0.00399
O20 -0.00526 0.00076 -0.00013
O21 0.00411 0.00419 0.00520
O22 -0.00115 0.00348 -0.00358
O23 0.00043 0.01901 -0.00711
O24 -0.00171 0.00513 0.00121
V1 0.00740 -0.04601 -0.03340
V2 0.00996 -0.00716 0.00447
V3 -0.00240 -0.00551 0.00024
V4 0.00594 -0.00477 -0.00390
V5 -0.02593 -0.04950 0.00306
V6 -0.00555 0.00906 0.00105
Cu1 -0.00873 0.02270 0.00544
Cu2 -0.02670 0.00112 0.01829
Cu3 -0.00037 -0.00311 -0.00230
Cu4 0.00392 -0.00508 0.00002
I1 0.00078 0.00004 0.00041
I2 0.00030 0.00256 -0.00019

Be3 moved by 0.00972 0.01142 0.00000
Be1 0.00529 0.00048 0.00618
Be2 0.00654 0.00009 -0.00164
Be3 -0.16719 -0.16293 0.03709
Be4 -0.00712 0.00050 0.00275
Be5 0.00385 0.00217 0.00745
Be6 -0.00573 0.00832 0.00004
O1 0.01431 -0.01346 0.00296
O2 -0.00176 -0.00343 -0.00091
O3 0.00260 -0.00536 -0.00336
O4 -0.00348 -0.00587 0.00217
O5 -0.01288 -0.00215 0.00652
O6 -0.00135 -0.00166 -0.00027
O7 -0.00523 -0.00526 -0.01164
O8 -0.00062 -0.00055 -0.00290
O9 0.00273 0.00417 -0.00115
O10 -0.00578 0.00498 0.00416
O11 0.03933 0.03761 -0.04529
O12 0.01591 0.02032 -0.00533
O13 0.01393 0.01852 0.00196
O14 0.05707 0.02802 0.01062
O15 -0.00286 0.00061 0.00053
O16 -0.00107 0.00118 -0.00267
O17 -0.00013 -0.00102 -0.00014
O18 -0.00759 -0.00162 -0.01381
O19 0.01729 0.00125 -0.00506
O20 0.00452 -0.00166 0.00123
O21 -0.00062 -0.00205 -0.00100
O22 -0.00234 -0.00133 -0.00063
O23 0.00129 -0.01764 0.00410
O24 0.00000 -0.00391 0.00174
V1 -0.00822 0.04465 0.03447
V2 -0.00912 0.00638 -0.00591
V3 0.00240 0.00815 -0.00025
V4 -0.00454 0.00342 0.00453
V5 0.02489 0.04884 -0.00416
V6 0.00554 -0.00639 -0.00105
Cu1 0.00840 -0.02069 -0.00368
Cu2 0.02639 0.00104 -0.01972
Cu3 -0.00141 0.00529 0.00210
Cu4 -0.00219 0.00720 0.00018
I1 -0.00076 0.00317 -0.00039
I2 -0.00030 0.00064 0.00020

Be3 moved by 0.00000 0.00000 -0.01500
Be1 0.00777 0.00045 0.00106
Be2 0.00618 0.00103 0.00273
Be3 -0.04814 -0.00208 0.19743
Be4 0.00161 0.00062 -0.00707
Be5 0.00328 0.00086 -0.00548
Be6 0.00000 -0.00054 0.00885
O1 0.01117 -0.00788 0.00134
O2 0.00504 0.00657 0.00058
O3 0.00024 -0.00243 -0.00057
O4 -0.00133 -0.00265 0.00314
O5 -0.00904 -0.00187 0.00462
O6 -0.00971 0.00080 0.00464
O7 -0.00261 -0.00101 -0.01429
O8 -0.00373 0.00008 -0.01494
O9 0.00089 0.00090 0.00033
O10 -0.00332 0.00125 0.00382
O11 0.02633 0.01476 -0.06418
O12 0.01971 -0.01062 -0.06293
O13 -0.02049 0.00589 -0.02774
O14 -0.02093 -0.00839 -0.03448
O15 -0.00145 -0.00168 0.00118
O16 0.00224 -0.00339 0.00273
O17 0.00437 -0.00059 0.00795
O18 0.00432 -0.00051 0.00726
O19 -0.00672 0.00159 0.00140
O20 -0.00743 -0.00242 0.00250
O21 0.00143 0.00111 0.00247
O22 -0.00204 0.00102 -0.00173
O23 0.00109 0.00720 -0.00517
O24 -0.00062 -0.00595 -0.00218
V1 -0.00209 -0.02657 -0.01518
V2 -0.00120 0.02544 -0.01666
V3 -0.00009 0.00134 -0.00312
V4 0.01273 -0.03066 0.01004
V5 0.01130 0.02952 0.00934
V6 -0.00148 0.00131 -0.00621
Cu1 0.01411 -0.00975 0.00793
Cu2 0.01433 0.01190 0.00603
Cu3 -0.00362 0.00325 -0.00198
Cu4 -0.00188 -0.00108 -0.00176
I1 0.00054 0.00161 -0.00039
I2 -0.00078 0.00160 -0.00133

O1 moved by -0.01500 0.00000 0.00000
Be1 0.01142 0.00188 0.01138
Be2 0.01800 0.00363 -0.00303
Be3 -0.00961 -0.00707 0.00804
Be4 -0.00354 -0.00068 0.00061
Be5 0.00176 -0.00070 0.00369
Be6 -0.03145 0.01118 0.01237
O1 0.27100 -0.18767 0.03388
O2 -0.01516 -0.00629 0.02250
O3 -0.00101 -0.00217 0.00043
O4 -0.00174 -0.00271 0.00163
O5 -0.03396 0.00667 0.01460
O6 -0.00953 -0.00098 0.00249
O7 -0.00871 0.00137 -0.03982
O8 -0.01245 -0.00562 0.00232
O9 0.00202 0.00267 -0.00013
O10 -0.00382 0.00286 0.00259
O11 0.02870 0.03026 0.00359
O12 0.00145 -0.00239 -0.00210
O13 0.00115 0.00454 -0.00099
O14 0.00135 0.00646 0.00104
O15 -0.00452 -0.00076 0.00187
O16 0.00175 -0.00141 -0.00152
O17 -0.00012 -0.00035 -0.00097
O18 -0.00254 0.00031 -0.00381
O19 0.00836 0.00148 -0.00131
O20 0.00132 -0.00007 -0.00031
O21 -0.00064 -0.00319 -0.00245
O22 -0.01288 0.00246 -0.00711
O23 -0.02731 0.05764 -0.00294
O24 0.00388 -0.00092 0.00060
V1 -0.00581 -0.01970 0.00665
V2 -0.00147 -0.00366 0.00112
V3 0.00877 0.00114 -0.00028
V4 0.01036 0.00934 -0.00391
V5 -0.14220 0.10496 -0.03347
V6 0.00238 -0.00183 -0.00341
Cu1 0.00229 -0.00771 -0.00035
Cu2 0.00210 0.00158 -0.00170
Cu3 -0.00860 0.00389 0.00483
Cu4 -0.04560 0.00175 -0.01996
I1 -0.00008 0.00258 -0.00014
I2 0.00471 -0.00275 -0.00650

O1 moved by 0.01500 0.00000 0.00000
Be1 -0.00998 -0.00041 -0.01322
Be2 -0.01977 -0.00219 0.00477
Be3 0.00967 0.00605 -0.00816
Be4 0.00189 0.00219 -0.00217
Be5 -0.00012 0.00220 -0.00208
Be6 0.03077 -0.01092 -0.01096
O1 -0.26318 0.19210 -0.03268
O2 0.00927 0.00512 -0.02309
O3 0.00254 -0.00289 -0.00411
O4 0.00019 -0.00235 0.00207
O5 0.03529 -0.00820 -0.01477
O6 0.00898 -0.00012 -0.00244
O7 0.00987 -0.00222 0.04132
O8 0.01121 0.00461 -0.00272
O9 0.00218 -0.00055 -0.00338
O10 -0.00036 -0.00075 0.00088
O11 -0.02636 -0.02948 -0.00199
O12 -0.00446 0.00369 0.00042
O13 -0.00193 -0.00594 0.00720
O14 -0.00061 -0.00779 -0.00715
O15 0.00085 -0.00433 -0.00348
O16 0.00194 -0.00366 0.00312
O17 0.00013 -0.00078 0.00156
O18 0.00248 -0.00144 0.00315
O19 -0.00774 -0.00244 0.00023
O20 -0.00182 -0.00085 0.00139
O21 0.00413 0.00538 0.00672
O22 0.00930 -0.00033 0.00277
O23 0.02871 -0.05553 0.00008
O24 -0.00559 0.00192 0.00204
V1 0.00518 0.01879 -0.00533
V2 0.00202 0.00281 -0.00242
V3 -0.00878 0.00144 0.00027
V4 -0.00922 -0.01054 0.00434
V5 0.14536 -0.11335 0.03420
V6 -0.00238 0.00451 0.00347
Cu1 -0.00253 0.00997 0.00210
Cu2 -0.00191 0.00059 -0.00006
Cu3 0.00695 -0.00185 -0.00504
Cu4 0.04237 0.00094 0.01638
I1 0.00009 0.00061 0.00014
I2 -0.00460 0.00602 0.00668

O1 moved by 0.00000 0.00000 -0.01500
Be1 0.00013 0.00155 0.00283
Be2 0.00327 0.00241 -0.00239
Be3 -0.00161 -0.00262 0.00100
Be4 -0.00073 -0.00096 0.00065
Be5 -0.00042 -0.00048 0.00209
Be6 0.01934 -0.02843 -0.05616
O1 0.03937 0.00146 0.17856
O2 0.01946 0.00503 -0.02892
O3 0.00117 -0.00111 -0.00221
O4 0.00068 -0.00096 0.00019
O5 -0.00726 -0.01201 0.01404
O6 0.00163 -0.00019 -0.00212
O7 -0.01110 0.01429 -0.00122
O8 -0.00087 -0.00206 0.00547
O9 0.00155 0.00120 -0.00097
O10 -0.00187 0.00114 0.00114
O11 0.00756 0.00797 0.00272
O12 -0.00205 0.00236 -0.00284
O13 -0.00061 -0.00123 0.00400
O14 0.00062 0.00153 -0.00152
O15 -0.00285 -0.00247 0.00011
O16 0.00306 -0.00286 0.00016
O17 -0.00137 -0.00051 -0.00261
O18 -0.00025 -0.00015 -0.00019
O19 0.00032 0.00072 0.00005
O20 0.00246 -0.00059 -0.00060
O21 0.00144 -0.00019 0.00028
O22 -0.00790 0.00185 -0.00216
O23 0.00380 0.00350 0.00952
O24 -0.00210 -0.01424 -0.01532
V1 0.00061 -0.00345 -0.00077
V2 -0.00080 0.00504 0.00281
V3 0.00172 -0.00067 0.00450
V4 -0.00811 -0.01080 -0.00124
V5 -0.03268 0.04248 -0.06619
V6 0.00035 0.00186 -0.00064
Cu1 0.00079 -0.00085 -0.00014
Cu2 -0.00011 0.00082 -0.00074
Cu3 0.00120 -0.00118 0.00854
Cu4 -0.02458 -0.00169 -0.03260
I1 0.00001 0.00190 -0.00025
I2 -0.00327 -0.00738 -0.01683

O1 moved by 0.00000 0.00000 0.01500
Be1 0.00147 -0.00005 -0.00448
Be2 -0.00471 -0.00089 0.00401
Be3 0.00155 0.00147 -0.00092
Be4 -0.00093 0.00241 -0.00224
Be5 0.00209 0.00195 -0.00050
Be6 -0.02213 0.03133 0.05943
O1 -0.02698 -0.00768 -0.17941
O2 -0.02615 -0.00637 0.02876
O3 0.00040 -0.00394 -0.00150
O4 -0.00222 -0.00409 0.00351
O5 0.00786 0.01091 -0.01384
O6 -0.00230 -0.00093 0.00217
O7 0.01253 -0.01559 0.00197
O8 -0.00024 0.00115 -0.00605
O9 0.00264 0.00095 -0.00250
O10 -0.00235 0.00101 0.00236
O11 -0.00446 -0.00642 -0.00095
O12 -0.00093 -0.00110 0.00111
O13 -0.00014 0.00000 0.00205
O14 0.00015 -0.00280 -0.00460
O15 -0.00087 -0.00258 -0.00165
O16 0.00063 -0.00220 0.00140
O17 0.00141 -0.00060 0.00325
O18 0.00021 -0.00096 -0.00043
O19 0.00023 -0.00160 -0.00112
O20 -0.00303 -0.00032 0.00168
O21 0.00205 0.00231 0.00393
O22 0.00426 0.00028 -0.00201
O23 -0.00177 -0.00252 -0.01249
O24 0.00042 0.01585 0.01858
V1 -0.00116 0.00241 0.00204
V2 0.00138 -0.00613 -0.00412
V3 -0.00171 0.00331 -0.00448
V4 0.00947 0.00983 0.00191
V5 0.03010 -0.04237 0.06402
V6 -0.00034 0.00076 0.00061
Cu1 -0.00097 0.00293 0.00189
Cu2 0.00033 0.00133 -0.00101
Cu3 -0.00296 0.00334 -0.00873
Cu4 0.02403 0.00394 0.03154
I1 -0.00001 0.00131 0.00025
I2 0.00316 0.01038 0.01659

O1 moved by 0.00000 -0.01500 0.00000
Be1 -0.00770 -0.00072 -0.01296
Be2 -0.01786 -0.00098 0.00615
Be3 0.00777 0.00973 -0.00731
Be4 0.00354 0.00374 -0.00201
Be5 -0.00162 0.00201 -0.00170
Be6 0.00598 -0.03250 -0.00802
O1 -0.19114 0.30027 0.00124
O2 0.00285 0.01205 -0.00632
O3 -0.00313 -0.00076 0.00068
O4 0.00001 -0.00165 0.00225
O5 0.03558 0.00816 -0.02729
O6 0.00565 -0.00014 -0.00080
O7 0.00706 0.00853 0.04223
O8 0.00177 0.00107 0.00229
O9 0.00101 -0.00194 -0.00281
O10 0.00041 -0.00189 0.00023
O11 -0.00618 -0.03791 0.00026
O12 -0.00395 -0.00146 -0.00005
O13 -0.00256 -0.00937 0.01023
O14 -0.00024 -0.00934 -0.00829
O15 -0.00043 -0.00564 -0.00390
O16 0.00270 -0.00485 0.00342
O17 -0.00111 -0.00138 -0.00060
O18 0.00282 -0.00151 0.00412
O19 -0.00527 -0.00441 0.00009
O20 0.00167 -0.00135 0.00040
O21 0.00479 0.00661 0.00721
O22 0.00585 0.00654 -0.00270
O23 0.04110 -0.04651 0.00309
O24 -0.00352 -0.01508 -0.02410
V1 0.00238 0.02095 -0.00527
V2 0.00007 0.01234 0.00013
V3 -0.00242 -0.00510 -0.00253
V4 -0.00424 -0.00640 -0.00204
V5 0.13854 -0.20450 0.05209
V6 -0.00190 0.00762 0.00296
Cu1 -0.00225 0.01229 0.00144
Cu2 -0.00119 0.00307 0.00037
Cu3 0.00293 -0.00704 -0.00245
Cu4 -0.01430 -0.01493 -0.01399
I1 0.00078 0.00053 0.00017
I2 -0.00423 0.00189 -0.00591

O1 moved by 0.00000 0.01500 0.00000
Be1 0.00909 0.00219 0.01113
Be2 0.01600 0.00245 -0.00449
Be3 -0.00762 -0.01077 0.00715
Be4 -0.00520 -0.00223 0.00045
Be5 0.00328 -0.00051 0.00329
Be6 -0.00833 0.03392 0.01163
O1 0.18875 -0.29423 -0.00775
O2 -0.00856 -0.01326 0.00508
O3 0.00470 -0.00433 -0.00440
O4 -0.00157 -0.00343 0.00146
O5 -0.03430 -0.00885 0.02655
O6 -0.00610 -0.00096 0.00079
O7 -0.00599 -0.00903 -0.04058
O8 -0.00271 -0.00193 -0.00281
O9 0.00322 0.00407 -0.00074
O10 -0.00460 0.00401 0.00323
O11 0.00911 0.03824 0.00148
O12 0.00090 0.00285 -0.00162
O13 0.00178 0.00800 -0.00402
O14 0.00098 0.00802 0.00218
O15 -0.00324 0.00057 0.00233
O16 0.00100 -0.00021 -0.00184
O17 0.00114 0.00026 0.00123
O18 -0.00285 0.00038 -0.00477
O19 0.00579 0.00350 -0.00118
O20 -0.00222 0.00043 0.00069
O21 -0.00130 -0.00441 -0.00296
O22 -0.00930 -0.00446 -0.00151
O23 -0.04013 0.04796 -0.00591
O24 0.00181 0.01627 0.02718
V1 -0.00297 -0.02177 0.00652
V2 0.00052 -0.01326 -0.00146
V3 0.00236 0.00775 0.00253
V4 0.00529 0.00509 0.00264
V5 -0.12896 0.19291 -0.04919
V6 0.00186 -0.00497 -0.00289
Cu1 0.00195 -0.00996 0.00035
Cu2 0.00137 -0.00095 -0.00213
Cu3 -0.00451 0.00911 0.00220
Cu4 0.01607 0.01754 0.01431
I1 -0.00076 0.00266 -0.00017
I2 0.00424 0.00139 0.00603

O3 moved by -0.01500 0.00000 0.00000
Be1 0.00148 -0.00563 -0.00426
Be2 -0.00453 -0.00882 0.00591
Be3 0.00067 -0.00352 -0.00055
Be4 -0.03558 0.02508 -0.00853
Be5 0.01305 0.01363 0.00256
Be6 0.00195 0.00258 -0.00164
O1 0.00130 -0.00459 0.00078
O2 -0.00404 -0.00145 0.00107
O3 0.24927 -0.21730 -0.13745
O4 -0.02828 -0.02116 0.02557
O5 0.00316 -0.00006 -0.00160
O6 -0.00147 0.00085 0.00155
O7 0.00136 0.00058 0.00365
O8 -0.00148 0.00124 -0.00334
O9 0.00962 0.01092 -0.00395
O10 -0.00187 -0.00250 0.00184
O11 0.00202 0.00337 0.00052
O12 -0.00279 0.00455 -0.00042
O13 0.00051 0.00247 0.00037
O14 -0.00025 0.00200 -0.00072
O15 0.00008 0.00213 0.00052
O16 0.00088 0.00061 -0.00052
O17 -0.01617 0.01463 -0.03099
O18 -0.00736 -0.00289 -0.00872
O19 -0.03622 0.01769 0.01363
O20 -0.00857 -0.00162 0.00310
O21 0.03545 0.00416 0.00825
O22 -0.02215 0.02257 -0.01328
O23 -0.00058 -0.00633 0.00032
O24 -0.00037 -0.00713 0.00112
V1 0.01986 0.00292 -0.00046
V2 0.01018 0.00348 0.01229
V3 -0.17885 0.14504 0.13512
V4 0.00367 -0.00363 0.00025
V5 -0.00321 0.00048 -0.00201
V6 -0.00524 -0.00387 0.00465
Cu1 -0.00172 -0.00155 -0.00036
Cu2 0.00060 -0.00024 -0.00215
Cu3 -0.00457 0.00505 -0.00237
Cu4 0.01010 0.00369 0.00460
I1 -0.00036 0.00069 -0.00418
I2 0.00044 0.00188 -0.00015

O3 moved by 0.01500 0.00000 0.00000
Be1 0.00010 0.00710 0.00260
Be2 0.00299 0.01030 -0.00429
Be3 -0.00068 0.00241 0.00054
Be4 0.03243 -0.02000 0.00629
Be5 -0.01134 -0.01219 -0.00095
Be6 -0.00196 -0.00368 0.00163
O1 0.00485 0.00324 0.00001
O2 -0.00210 0.00014 -0.00183
O3 -0.24913 0.21557 0.14177
O4 0.02697 0.01608 -0.02228
O5 -0.00250 -0.00101 0.00153
O6 0.00083 -0.00197 -0.00152
O7 -0.00027 -0.00149 -0.00311
O8 0.00038 -0.00215 0.00279
O9 -0.00539 -0.00908 0.00046
O10 -0.00237 0.00461 0.00167
O11 0.00099 -0.00208 0.00119
O12 -0.00021 -0.00326 -0.00129
O13 -0.00126 -0.00376 0.00572
O14 0.00100 -0.00326 -0.00536
O15 -0.00381 -0.00724 -0.00210
O16 0.00284 -0.00570 0.00210
O17 0.01639 -0.01562 0.03156
O18 0.00728 0.00178 0.00802
O19 0.03636 -0.01820 -0.01449
O20 0.00802 0.00072 -0.00201
O21 -0.03237 -0.00204 -0.00405
O22 0.01892 -0.02078 0.00903
O23 0.00228 0.00759 -0.00330
O24 -0.00133 0.00843 0.00189
V1 -0.02033 -0.00396 0.00177
V2 -0.00967 -0.00453 -0.01366
V3 0.18181 -0.14917 -0.14210
V4 -0.00235 0.00262 0.00034
V5 0.00181 -0.00149 0.00147
V6 0.00531 0.00662 -0.00472
Cu1 0.00149 0.00369 0.00214
Cu2 -0.00036 0.00239 0.00038
Cu3 0.00283 -0.00290 0.00219
Cu4 -0.00836 -0.00154 -0.00442
I1 0.00034 0.00251 0.00423
I2 -0.00044 0.00133 0.00015

O3 moved by 0.00000 0.00000 -0.01500
Be1 0.00044 0.00818 0.00324
Be2 0.00329 0.00824 -0.00254
Be3 0.00092 0.00066 0.00129
Be4 -0.02330 0.03704 -0.02305
Be5 -0.00510 -0.00887 -0.00295
Be6 -0.00040 -0.00183 0.00302
O1 0.00533 0.00189 0.00002
O2 -0.00328 -0.00104 -0.00205
O3 -0.14319 0.14425 0.24991
O4 0.02339 0.00697 -0.01338
O5 -0.00061 0.00059 0.00010
O6 0.00120 -0.00207 -0.00156
O7 -0.00025 -0.00157 -0.00370
O8 0.00005 -0.00238 0.00280
O9 -0.00108 -0.01080 0.00394
O10 -0.00268 0.00387 0.00085
O11 0.00157 -0.00071 0.00083
O12 -0.00130 -0.00375 -0.00101
O13 0.00061 0.00074 0.00039
O14 -0.00081 -0.00153 -0.00320
O15 -0.00342 -0.00593 -0.00177
O16 0.00342 -0.00612 0.00274
O17 -0.01454 0.01235 -0.01252
O18 0.00134 0.00024 0.00463
O19 0.01804 -0.00871 -0.00372
O20 -0.00024 0.00125 -0.00041
O21 -0.01005 -0.01868 -0.01392
O22 0.01166 -0.01070 0.02869
O23 0.00123 0.00599 -0.00304
O24 -0.00060 0.00062 -0.00070
V1 -0.00738 -0.00379 0.00205
V2 0.00164 -0.00093 0.00549
V3 0.14716 -0.15577 -0.21847
V4 -0.00141 0.00334 0.00056
V5 -0.00126 -0.00219 0.00277
V6 0.00306 0.00592 -0.00554
Cu1 -0.00164 0.00362 0.00287
Cu2 0.00399 0.00239 -0.00093
Cu3 0.00384 0.00103 0.00267
Cu4 -0.00565 -0.00090 -0.00271
I1 -0.00381 -0.00233 -0.00186
I2 -0.00015 0.00144 0.00015

O3 moved by 0.00000 0.00000 0.01500
Be1 0.00116 -0.00667 -0.00488
Be2 -0.00484 -0.00672 0.00422
Be3 -0.00095 -0.00173 -0.00128
Be4 0.02159 -0.03557 0.02225
Be5 0.00672 0.01029 0.00448
Be6 0.00039 0.00070 -0.00302
O1 0.00079 -0.00319 0.00073
O2 -0.00283 -0.00024 0.00127
O3 0.13610 -0.14012 -0.24925
O4 -0.02446 -0.01196 0.01681
O5 0.00123 -0.00172 -0.00014
O6 -0.00184 0.00095 0.00160
O7 0.00133 0.00065 0.00423
O8 -0.00114 0.00145 -0.00333
O9 0.00524 0.01261 -0.00746
O10 -0.00157 -0.00173 0.00269
O11 0.00143 0.00197 0.00088
O12 -0.00166 0.00507 -0.00071
O13 -0.00138 -0.00207 0.00577
O14 0.00161 0.00017 -0.00301
O15 -0.00030 0.00084 0.00019
O16 0.00030 0.00101 -0.00115
O17 0.01453 -0.01328 0.01328
O18 -0.00141 -0.00135 -0.00526
O19 -0.01730 0.00774 0.00247
O20 -0.00020 -0.00217 0.00148
O21 0.01340 0.02052 0.01795
O22 -0.01499 0.01277 -0.03238
O23 0.00049 -0.00467 0.00003
O24 -0.00111 0.00075 0.00372
V1 0.00671 0.00279 -0.00064
V2 -0.00124 -0.00014 -0.00703
V3 -0.13890 0.14964 0.21340
V4 0.00273 -0.00440 0.00001
V5 -0.00005 0.00118 -0.00331
V6 -0.00297 -0.00314 0.00542
Cu1 0.00145 -0.00145 -0.00108
Cu2 -0.00386 -0.00023 -0.00076
Cu3 -0.00557 0.00109 -0.00287
Cu4 0.00734 0.00304 0.00294
I1 0.00389 0.00556 0.00191
I2 0.00014 0.00177 -0.00015

O3 moved by 0.00000 -0.01500 0.00000
Be1 -0.00037 0.01388 0.00261
Be2 0.00124 0.01397 -0.00266
Be3 -0.00039 0.00349 0.00011
Be4 0.02599 -0.06333 0.01217
Be5 -0.00831 -0.01340 -0.00293
Be6 -0.00086 -0.00505 0.00044
O1 0.00342 0.00115 0.00179
O2 -0.00287 0.00024 -0.00195
O3 -0.21627 0.32659 0.14532
O4 0.01797 0.04935 -0.00769
O5 -0.00281 -0.00441 0.00331
O6 0.00213 -0.00303 -0.00204
O7 -0.00036 -0.00238 -0.00271
O8 0.00044 -0.00275 0.00328
O9 -0.00436 -0.04400 0.00117
O10 -0.00453 0.00653 0.00349
O11 0.00046 -0.00559 0.00099
O12 -0.00031 -0.00521 -0.00117
O13 -0.00044 -0.00375 0.00484
O14 0.00005 -0.00297 -0.00418
O15 -0.00539 -0.00998 -0.00391
O16 0.00522 -0.00998 0.00543
O17 0.02237 -0.01064 0.03212
O18 0.00205 0.00144 0.00539
O19 0.02680 -0.00841 -0.01041
O20 0.00749 0.00141 -0.00203
O21 -0.01687 -0.02216 -0.02451
O22 0.02073 -0.02140 0.01109
O23 0.00141 0.00924 -0.00314
O24 -0.00117 0.01106 0.00265
V1 -0.01175 -0.00545 0.00378
V2 -0.00985 -0.00678 -0.01348
V3 0.13843 -0.21500 -0.14681
V4 -0.00254 0.00411 0.00026
V5 0.00371 0.00382 -0.00090
V6 0.01142 0.01539 -0.01445
Cu1 -0.00164 0.00454 0.00547
Cu2 0.00169 0.00329 -0.00124
Cu3 0.00586 -0.00306 0.00565
Cu4 -0.00610 -0.00238 -0.00516
I1 -0.00170 -0.00003 -0.00012
I2 0.00004 0.00162 0.00009

O3 moved by 0.00000 0.01500 0.00000
Be1 0.00195 -0.01246 -0.00429
Be2 -0.00282 -0.01258 0.00433
Be3 0.00039 -0.00462 -0.00010
Be4 -0.03382 0.07277 -0.01560
Be5 0.00990 0.01489 0.00449
Be6 0.00085 0.00396 -0.00043
O1 0.00271 -0.00242 -0.00104
O2 -0.00324 -0.00154 0.00119
O3 0.21675 -0.33639 -0.13896
O4 -0.01928 -0.05351 0.01125
O5 0.00345 0.00331 -0.00333
O6 -0.00275 0.00193 0.00208
O7 0.00144 0.00148 0.00324
O8 -0.00153 0.00186 -0.00385
O9 0.00858 0.04721 -0.00462
O10 0.00038 -0.00443 -0.00007
O11 0.00254 0.00692 0.00071
O12 -0.00269 0.00654 -0.00054
O13 -0.00032 0.00246 0.00128
O14 0.00072 0.00168 -0.00194
O15 0.00173 0.00499 0.00240
O16 -0.00156 0.00499 -0.00393
O17 -0.02241 0.00941 -0.03153
O18 -0.00208 -0.00257 -0.00602
O19 -0.02636 0.00746 0.00936
O20 -0.00803 -0.00233 0.00312
O21 0.02046 0.02418 0.02848
O22 -0.02402 0.02348 -0.01538
O23 0.00029 -0.00800 0.00015
O24 -0.00053 -0.00983 0.00034
V1 0.01119 0.00446 -0.00245
V2 0.01037 0.00578 0.01211
V3 -0.13139 0.21285 0.13905
V4 0.00386 -0.00517 0.00032
V5 -0.00504 -0.00494 0.00036
V6 -0.01154 -0.01280 0.01459
Cu1 0.00146 -0.00238 -0.00376
Cu2 -0.00150 -0.00115 -0.00047
Cu3 -0.00766 0.00519 -0.00587
Cu4 0.00787 0.00451 0.00534
I1 0.00169 0.00321 0.00011
I2 -0.00003 0.00160 -0.00010

O5 moved by -0.01500 0.00000 0.00000
Be1 -0.01272 0.00309 -0.01869
Be2 -0.08087 0.00297 0.01452
Be3 0.01094 0.00750 -0.00938
Be4 -0.00470 0.00071 -0.00146
Be5 0.00398 -0.00002 0.00158
Be6 0.00760 -0.00917 -0.01082
O1 -0.03180 0.03452 -0.00720
O2 -0.01230 -0.00649 0.00160
O3 0.00359 -0.00569 -0.00274
O4 -0.00194 -0.00498 0.00338
O5 0.57285 0.01534 -0.28881
O6 0.00826 -0.00101 -0.00194
O7 0.03563 0.00376 0.05631
O8 -0.04479 -0.00186 -0.03085
O9 0.00713 0.00550 -0.00684
O10 -0.00563 0.00549 0.00604
O11 -0.01433 -0.04546 -0.00020
O12 -0.00819 0.00530 0.00016
O13 -0.00026 -0.00511 0.00655
O14 -0.00256 -0.00157 -0.00180
O15 -0.01473 0.02919 0.03040
O16 0.00679 -0.00823 0.00919
O17 0.00221 -0.00037 0.00284
O18 -0.00225 -0.00034 -0.00284
O19 0.00062 -0.00108 -0.00116
O20 -0.00363 0.00007 0.00139
O21 0.00802 0.00497 0.01101
O22 -0.02723 -0.02196 0.01806
O23 -0.00298 0.00502 -0.00264
O24 -0.00106 0.00399 0.00417
V1 0.00235 -0.00261 0.00343
V2 0.00111 -0.00099 -0.00455
V3 -0.00970 0.01238 -0.01261
V4 0.01147 -0.00006 0.02572
V5 -0.39551 -0.01725 0.22251
V6 -0.01479 -0.01492 -0.01586
Cu1 -0.00959 0.00711 0.00368
Cu2 0.00186 0.00002 -0.00275
Cu3 0.00066 -0.00334 -0.00483
Cu4 0.01789 0.00204 0.00676
I1 -0.00010 0.00176 0.00028
I2 -0.00130 0.00179 -0.00162

O5 moved by 0.01500 0.00000 0.00000
Be1 0.01425 -0.00160 0.01683
Be2 0.09424 -0.00201 -0.01750
Be3 -0.01090 -0.00855 0.00936
Be4 0.00301 0.00078 -0.00012
Be5 -0.00231 0.00151 0.00001
Be6 -0.00761 0.00797 0.01079
O1 0.03745 -0.03536 0.00792
O2 0.00621 0.00525 -0.00233
O3 -0.00206 0.00058 -0.00090
O4 0.00035 -0.00010 0.00034
O5 -0.56662 -0.01452 0.27485
O6 -0.00895 -0.00009 0.00202
O7 -0.03343 -0.00455 -0.05464
O8 0.04439 0.00097 0.03068
O9 -0.00293 -0.00331 0.00340
O10 0.00143 -0.00336 -0.00256
O11 0.01714 0.04612 0.00183
O12 0.00520 -0.00408 -0.00185
O13 -0.00050 0.00378 -0.00041
O14 0.00330 0.00026 -0.00433
O15 0.01107 -0.03447 -0.03215
O16 -0.00310 0.00318 -0.00754
O17 -0.00215 -0.00074 -0.00219
O18 0.00220 -0.00076 0.00220
O19 -0.00005 0.00017 0.00007
O20 0.00308 -0.00098 -0.00030
O21 -0.00453 -0.00281 -0.00668
O22 0.02387 0.02437 -0.02250
O23 0.00468 -0.00367 -0.00037
O24 -0.00063 -0.00267 -0.00116
V1 -0.00293 0.00155 -0.00209
V2 -0.00055 -0.00004 0.00320
V3 0.00987 -0.00967 0.01243
V4 -0.01001 -0.00098 -0.02529
V5 0.37206 0.01488 -0.20514
V6 0.01491 0.01743 0.01568
Cu1 0.00930 -0.00499 -0.00190
Cu2 -0.00164 0.00215 0.00099
Cu3 -0.00241 0.00544 0.00453
Cu4 -0.01609 0.00011 -0.00652
I1 0.00010 0.00144 -0.00027
I2 0.00130 0.00142 0.00163

O5 moved by 0.00000 0.00000 -0.01500
Be1 0.00605 -0.00061 0.01503
Be2 0.00278 0.00111 -0.01663
Be3 -0.00478 -0.00504 0.00462
Be4 0.00225 0.00063 -0.00036
Be5 -0.00161 0.00103 0.00026
Be6 -0.00433 0.00434 0.00597
O1 0.01773 -0.02741 0.01423
O2 -0.00063 0.00013 -0.00254
O3 -0.00078 0.00080 -0.00173
O4 0.00076 -0.00047 0.00027
O5 -0.27596 -0.00807 0.22722
O6 -0.00229 -0.00042 -0.00187
O7 0.01046 -0.00238 -0.03850
O8 -0.00348 -0.00046 0.00483
O9 -0.00159 -0.00313 0.00232
O10 0.00096 -0.00230 -0.00226
O11 0.00384 0.02876 0.00928
O12 0.00060 0.00057 -0.00225
O13 -0.00015 0.00218 0.00056
O14 0.00176 0.00048 -0.00318
O15 0.01279 -0.02496 -0.01699
O16 0.00051 -0.00051 -0.00657
O17 -0.00170 -0.00066 -0.00192
O18 0.00171 -0.00071 0.00187
O19 -0.00019 0.00002 0.00026
O20 0.00184 -0.00065 -0.00024
O21 -0.00128 0.00054 -0.00659
O22 0.02035 0.01506 -0.00891
O23 0.00324 -0.00227 -0.00022
O24 -0.00085 -0.00163 -0.00064
V1 -0.00164 0.00076 -0.00211
V2 -0.00008 -0.00038 0.00265
V3 -0.00031 -0.01018 0.01052
V4 -0.00135 -0.00108 0.00006
V5 0.21692 0.01411 -0.19381
V6 0.00581 0.01584 0.01188
Cu1 0.00476 -0.00280 -0.00256
Cu2 -0.00102 0.00073 0.00118
Cu3 -0.00084 0.00423 0.00578
Cu4 -0.00803 0.00136 -0.00705
I1 -0.00004 0.00185 -0.00015
I2 -0.00217 0.00159 -0.00170

O5 moved by 0.00000 0.00000 0.01500
Be1 -0.00456 0.00210 -0.01667
Be2 -0.00397 0.00040 0.01858
Be3 0.00481 0.00393 -0.00464
Be4 -0.00391 0.00084 -0.00123
Be5 0.00327 0.00044 0.00133
Be6 0.00436 -0.00543 -0.00601
O1 -0.01164 0.02642 -0.01365
O2 -0.00556 -0.00146 0.00175
O3 0.00235 -0.00584 -0.00197
O4 -0.00231 -0.00459 0.00343
O5 0.28729 0.00759 -0.23125
O6 0.00167 -0.00070 0.00184
O7 -0.01000 0.00151 0.03976
O8 0.00220 -0.00047 -0.00553
O9 0.00579 0.00525 -0.00579
O10 -0.00515 0.00443 0.00573
O11 -0.00074 -0.02779 -0.00773
O12 -0.00363 0.00076 0.00054
O13 -0.00061 -0.00348 0.00557
O14 -0.00101 -0.00176 -0.00293
O15 -0.01627 0.01983 0.01557
O16 0.00325 -0.00463 0.00807
O17 0.00174 -0.00045 0.00254
O18 -0.00174 -0.00040 -0.00249
O19 0.00073 -0.00093 -0.00135
O20 -0.00240 -0.00025 0.00132
O21 0.00477 0.00167 0.01070
O22 -0.02363 -0.01289 0.00486
O23 -0.00155 0.00359 -0.00278
O24 -0.00086 0.00294 0.00364
V1 0.00108 -0.00182 0.00342
V2 0.00065 -0.00067 -0.00397
V3 0.00014 0.01271 -0.01051
V4 0.00280 0.00005 0.00067
V5 -0.22881 -0.01569 0.19659
V6 -0.00594 -0.01316 -0.01193
Cu1 -0.00502 0.00493 0.00431
Cu2 0.00123 0.00140 -0.00292
Cu3 -0.00086 -0.00215 -0.00600
Cu4 0.00984 0.00082 0.00724
I1 0.00004 0.00136 0.00016
I2 0.00217 0.00162 0.00172

O5 moved by 0.00000 -0.01500 0.00000
Be1 0.00082 -0.00308 -0.00074
Be2 0.00470 -0.01813 -0.00021
Be3 0.00036 0.00123 -0.00134
Be4 -0.00100 0.00416 -0.00063
Be5 0.00104 0.00331 0.00062
Be6 -0.00006 0.00047 0.00049
O1 0.01044 0.00776 -0.01099
O2 -0.00262 -0.00024 -0.00076
O3 0.00126 -0.00636 -0.00073
O4 -0.00219 -0.00501 0.00336
O5 0.01439 0.06085 -0.00670
O6 0.00014 0.00065 -0.00013
O7 0.00247 0.00543 0.00104
O8 -0.00121 0.00469 -0.00148
O9 0.00114 -0.00208 -0.00176
O10 -0.00046 -0.00154 -0.00032
O11 -0.01493 0.00476 0.01301
O12 -0.00247 0.00166 -0.00041
O13 -0.00079 -0.00159 0.00393
O14 0.00042 -0.00147 -0.00328
O15 0.01110 -0.01260 -0.01603
O16 0.00106 -0.00052 -0.00158
O17 0.00017 -0.00122 0.00051
O18 -0.00011 -0.00122 -0.00049
O19 -0.00024 -0.00138 -0.00080
O20 -0.00025 -0.00097 0.00065
O21 0.00302 0.00216 0.00478
O22 -0.01826 -0.00529 0.00787
O23 0.00041 -0.00040 -0.00135
O24 -0.00073 -0.00028 0.00095
V1 -0.00013 0.00111 0.00087
V2 0.00025 0.00119 -0.00109
V3 0.00059 0.00677 -0.00847
V4 0.00060 -0.00308 0.00103
V5 -0.01415 -0.05829 0.01165
V6 0.00254 0.00714 0.00740
Cu1 0.00144 0.00482 -0.00003
Cu2 -0.00021 0.00122 -0.00039
Cu3 -0.00172 0.00092 -0.00059
Cu4 0.00325 0.00150 0.00163
I1 0.00012 0.00132 0.00034
I2 -0.00021 0.00163 0.00014

O5 moved by 0.00000 0.01500 0.00000
Be1 0.00079 0.00455 -0.00083
Be2 -0.00769 0.01968 0.00225
Be3 -0.00040 -0.00235 0.00134
Be4 -0.00063 -0.00268 -0.00095
Be5 0.00060 -0.00183 0.00096
Be6 0.00003 -0.00153 -0.00046
O1 -0.00442 -0.00925 0.01193
O2 -0.00348 -0.00105 -0.00002
O3 0.00031 0.00136 -0.00304
O4 0.00064 -0.00005 0.00035
O5 -0.01545 -0.06230 0.00894
O6 -0.00078 -0.00177 0.00014
O7 -0.00148 -0.00635 -0.00070
O8 0.00001 -0.00559 0.00089
O9 0.00304 0.00416 -0.00173
O10 -0.00373 0.00366 0.00379
O11 0.01751 -0.00329 -0.01106
O12 -0.00052 -0.00035 -0.00129
O13 0.00002 0.00031 0.00218
O14 0.00034 0.00017 -0.00285
O15 -0.01453 0.00746 0.01423
O16 0.00265 -0.00453 0.00309
O17 -0.00015 0.00011 0.00009
O18 0.00009 0.00011 -0.00012
O19 0.00078 0.00048 -0.00028
O20 -0.00029 0.00006 0.00043
O21 0.00043 -0.00004 -0.00065
O22 0.01504 0.00742 -0.01220
O23 0.00132 0.00167 -0.00165
O24 -0.00098 0.00155 0.00204
V1 -0.00045 -0.00213 0.00044
V2 0.00032 -0.00222 -0.00021
V3 -0.00068 -0.00414 0.00858
V4 0.00072 0.00202 -0.00045
V5 0.01621 0.05760 -0.01477
V6 -0.00254 -0.00445 -0.00736
Cu1 -0.00157 -0.00266 0.00179
Cu2 0.00039 0.00093 -0.00136
Cu3 -0.00002 0.00125 0.00041
Cu4 -0.00156 0.00064 -0.00145
I1 -0.00012 0.00187 -0.00035
I2 0.00023 0.00158 -0.00012

O7 moved by -0.01500 0.00000 0.00000
Be1 -0.03986 0.00202 -0.02453
Be2 -0.00660 0.00168 0.00096
Be3 0.00441 0.00319 -0.00312
Be4 -0.00198 0.00065 -0.00105
Be5 0.00209 0.00055 0.00122
Be6 0.00191 -0.00397 -0.00292
O1 -0.00614 0.00581 -0.01159
O2 -0.01494 -0.00281 -0.00070
O3 0.00159 -0.00343 -0.00264
O4 -0.00171 -0.00351 0.00245
O5 0.03490 0.00143 0.01008
O6 -0.04442 0.00005 -0.00268
O7 0.14886 -0.00094 0.16615
O8 0.00107 -0.00115 0.00652
O9 0.00391 0.00221 -0.00357
O10 -0.00337 0.00223 0.00265
O11 -0.00322 -0.01254 -0.00921
O12 -0.00561 0.00358 -0.00024
O13 0.00021 -0.00126 0.00380
O14 -0.00075 -0.00079 -0.00222
O15 -0.00281 -0.00510 -0.00334
O16 -0.00128 0.00736 -0.01330
O17 0.00082 -0.00030 0.00093
O18 -0.00079 -0.00045 -0.00115
O19 0.00080 -0.00047 -0.00063
O20 -0.00135 -0.00018 0.00063
O21 0.00273 -0.00857 -0.01224
O22 -0.00316 0.00245 -0.00406
O23 0.00001 0.00264 -0.00175
O24 -0.00098 0.00355 0.00178
V1 0.00039 -0.00182 0.00131
V2 0.00015 -0.00174 -0.00149
V3 0.00451 0.00386 0.00452
V4 0.02277 0.00146 -0.01334
V5 -0.08989 -0.00466 -0.09711
V6 0.00447 -0.00246 0.00604
Cu1 -0.00306 0.00313 0.00051
Cu2 0.00133 0.00041 -0.00162
Cu3 -0.00912 0.00311 0.00244
Cu4 0.00539 0.00094 0.00062
I1 0.00016 0.00177 -0.00012
I2 -0.00145 0.00208 0.00198

O7 moved by 0.01500 0.00000 0.00000
Be1 0.04346 -0.00071 0.02673
Be2 0.00510 -0.00021 0.00076
Be3 -0.00453 -0.00430 0.00322
Be4 0.00033 0.00083 -0.00054
Be5 -0.00045 0.00093 0.00036
Be6 -0.00199 0.00287 0.00301
O1 0.01244 -0.00724 0.01204
O2 0.00871 0.00167 -0.00007
O3 -0.00004 -0.00163 -0.00106
O4 0.00015 -0.00155 0.00126
O5 -0.03415 -0.00251 -0.01036
O6 0.04476 -0.00118 0.00300
O7 -0.15193 -0.00010 -0.17059
O8 -0.00222 0.00025 -0.00721
O9 0.00027 -0.00008 0.00011
O10 -0.00083 -0.00010 0.00083
O11 0.00647 0.01407 0.01073
O12 0.00263 -0.00240 -0.00148
O13 -0.00096 0.00002 0.00226
O14 0.00153 -0.00050 -0.00392
O15 -0.00092 0.00004 0.00178
O16 0.00491 -0.01242 0.01483
O17 -0.00079 -0.00082 -0.00031
O18 0.00076 -0.00067 0.00054
O19 -0.00025 -0.00043 -0.00045
O20 0.00083 -0.00073 0.00045
O21 0.00062 0.01064 0.01633
O22 -0.00034 -0.00031 -0.00014
O23 0.00171 -0.00136 -0.00125
O24 -0.00072 -0.00221 0.00119
V1 -0.00097 0.00079 -0.00001
V2 0.00041 0.00068 0.00019
V3 -0.00448 -0.00122 -0.00455
V4 -0.02157 -0.00246 0.01414
V5 0.08987 0.00353 0.09782
V6 -0.00446 0.00513 -0.00608
Cu1 0.00292 -0.00103 0.00121
Cu2 -0.00113 0.00177 -0.00013
Cu3 0.00727 -0.00079 -0.00244
Cu4 -0.00369 0.00120 -0.00044
I1 -0.00016 0.00143 0.00012
I2 0.00142 0.00113 -0.00191

O7 moved by 0.00000 0.00000 -0.01500
Be1 -0.01298 0.00121 -0.02836
Be2 -0.02691 0.00293 0.01091
Be3 0.01123 0.00559 -0.01474
Be4 -0.00315 0.00210 0.00045
Be5 0.00300 0.00170 0.00228
Be6 0.00706 -0.00846 -0.01700
O1 -0.03786 0.04120 -0.00101
O2 -0.00045 -0.00323 0.00539
O3 0.00415 -0.00549 -0.00582
O4 -0.00383 -0.00608 0.00489
O5 0.05657 0.00034 -0.03956
O6 -0.03136 0.00063 0.00512
O7 0.17101 0.02402 0.57244
O8 0.00635 -0.00058 0.01065
O9 0.00706 0.00305 -0.00859
O10 -0.00474 0.00299 0.00427
O11 -0.02595 -0.04959 0.00129
O12 -0.00475 0.00507 0.00177
O13 -0.00042 -0.00617 0.01115
O14 -0.00238 -0.00259 -0.00146
O15 -0.00182 -0.01032 -0.00910
O16 -0.01574 0.02394 -0.03544
O17 0.00047 -0.00106 0.00063
O18 -0.00214 -0.00058 -0.00367
O19 0.00116 -0.00126 -0.00163
O20 -0.00115 -0.00079 0.00106
O21 -0.02111 -0.03313 -0.04621
O22 -0.00242 0.00754 -0.00912
O23 -0.00258 0.00635 -0.00203
O24 0.00175 -0.00653 0.00556
V1 0.00103 -0.00255 0.00403
V2 0.00086 0.00468 -0.00269
V3 0.01290 0.00760 0.01424
V4 0.01277 -0.00456 -0.01796
V5 -0.10067 -0.02120 -0.43540
V6 0.00984 -0.00541 0.01689
Cu1 -0.00668 0.01095 0.00169
Cu2 0.00091 -0.00026 -0.00350
Cu3 -0.01391 0.01488 0.00784
Cu4 0.01112 0.00200 0.00744
I1 0.00048 0.00116 -0.00032
I2 0.00325 -0.00006 -0.00638

O7 moved by 0.00000 0.00000 0.01500
Be1 0.02039 0.00002 0.03344
Be2 0.02493 -0.00142 -0.00925
Be3 -0.01118 -0.00676 0.01450
Be4 0.00150 -0.00063 -0.00201
Be5 -0.00137 -0.00024 -0.00068
Be6 -0.00708 0.00741 0.01673
O1 0.04328 -0.04161 0.00216
O2 -0.00549 0.00187 -0.00613
O3 -0.00261 0.00046 0.00211
O4 0.00230 0.00106 -0.00124
O5 -0.05437 -0.00140 0.03870
O6 0.03015 -0.00174 -0.00525
O7 -0.16605 -0.02303 -0.54427
O8 -0.00737 -0.00034 -0.01093
O9 -0.00286 -0.00093 0.00510
O10 0.00057 -0.00087 -0.00085
O11 0.02840 0.04971 0.00090
O12 0.00176 -0.00367 -0.00345
O13 -0.00033 0.00488 -0.00495
O14 0.00311 0.00130 -0.00461
O15 -0.00186 0.00520 0.00749
O16 0.01960 -0.02921 0.03715
O17 -0.00045 -0.00005 -0.00004
O18 0.00210 -0.00054 0.00304
O19 -0.00061 0.00035 0.00055
O20 0.00062 -0.00011 0.00001
O21 0.02484 0.03579 0.05088
O22 -0.00103 -0.00537 0.00488
O23 0.00424 -0.00499 -0.00094
O24 -0.00342 0.00775 -0.00262
V1 -0.00158 0.00149 -0.00272
V2 -0.00031 -0.00567 0.00143
V3 -0.01285 -0.00499 -0.01404
V4 -0.01126 0.00341 0.01823
V5 0.08940 0.01824 0.39946
V6 -0.00980 0.00805 -0.01673
Cu1 0.00638 -0.00873 0.00000
Cu2 -0.00072 0.00235 0.00176
Cu3 0.01197 -0.01242 -0.00747
Cu4 -0.00925 0.00015 -0.00720
I1 -0.00046 0.00205 0.00032
I2 -0.00328 0.00324 0.00655

O7 moved by 0.00000 -0.01500 0.00000
Be1 0.00081 -0.01992 -0.00061
Be2 -0.00269 -0.00210 0.00152
Be3 0.00357 0.00262 -0.00052
Be4 -0.00082 0.00320 -0.00008
Be5 0.00075 0.00315 0.00093
Be6 -0.00200 -0.00083 -0.00220
O1 0.00487 0.00803 0.01521
O2 0.00203 0.00085 0.00122
O3 0.00182 -0.00447 -0.00297
O4 -0.00247 -0.00484 0.00376
O5 0.00435 0.00534 -0.00190
O6 0.00103 0.00459 0.00000
O7 0.00035 0.07610 0.02237
O8 0.00014 0.00072 -0.00015
O9 0.00100 -0.00075 -0.00117
O10 -0.00025 -0.00098 0.00000
O11 -0.00576 -0.00025 -0.02171
O12 -0.00371 0.00179 -0.00057
O13 -0.00155 -0.00459 0.00500
O14 0.00025 -0.00153 -0.00345
O15 -0.00015 -0.00064 0.00041
O16 0.01012 -0.01048 0.01885
O17 -0.00045 -0.00149 -0.00029
O18 -0.00021 -0.00107 -0.00083
O19 -0.00007 -0.00130 -0.00082
O20 0.00052 -0.00130 0.00052
O21 -0.00925 -0.00929 -0.02288
O22 -0.00213 0.00286 -0.00328
O23 0.00045 0.00043 -0.00119
O24 0.00233 -0.00933 0.00097
V1 -0.00009 0.00089 0.00104
V2 0.00062 0.00724 -0.00045
V3 0.00517 0.00505 0.00219
V4 -0.00041 -0.00569 -0.00005
V5 -0.00156 -0.05830 -0.00601
V6 -0.00469 0.00508 -0.00291
Cu1 -0.00063 0.00472 0.00156
Cu2 -0.00056 0.00169 -0.00036
Cu3 -0.00235 0.00056 -0.00021
Cu4 0.00018 0.00166 0.00073
I1 0.00030 0.00123 -0.00019
I2 0.00117 0.00137 -0.00149

O7 moved by 0.00000 0.01500 0.00000
Be1 0.00022 0.02146 -0.00182
Be2 0.00120 0.00357 0.00007
Be3 -0.00360 -0.00376 0.00057
Be4 -0.00083 -0.00173 -0.00152
Be5 0.00091 -0.00168 0.00064
Be6 0.00201 -0.00020 0.00227
O1 0.00128 -0.00952 -0.01466
O2 -0.00820 -0.00216 -0.00200
O3 -0.00026 -0.00061 -0.00074
O4 0.00092 -0.00023 -0.00006
O5 -0.00396 -0.00644 0.00199
O6 -0.00180 -0.00569 0.00001
O7 0.00119 -0.07754 -0.02462
O8 -0.00126 -0.00163 -0.00039
O9 0.00319 0.00289 -0.00230
O10 -0.00394 0.00312 0.00347
O11 0.00866 0.00170 0.02296
O12 0.00070 -0.00048 -0.00115
O13 0.00077 0.00332 0.00107
O14 0.00052 0.00025 -0.00267
O15 -0.00356 -0.00439 -0.00194
O16 -0.00633 0.00539 -0.01704
O17 0.00050 0.00037 0.00095
O18 0.00019 -0.00005 0.00022
O19 0.00061 0.00039 -0.00026
O20 -0.00109 0.00040 0.00057
O21 0.01284 0.01143 0.02747
O22 -0.00136 -0.00075 -0.00090
O23 0.00127 0.00083 -0.00181
O24 -0.00414 0.01092 0.00200
V1 -0.00048 -0.00192 0.00026
V2 -0.00005 -0.00834 -0.00092
V3 -0.00519 -0.00238 -0.00220
V4 0.00176 0.00465 0.00062
V5 0.00091 0.05745 0.00875
V6 0.00467 -0.00245 0.00289
Cu1 0.00045 -0.00258 0.00021
Cu2 0.00075 0.00045 -0.00139
Cu3 0.00046 0.00163 0.00021
Cu4 0.00155 0.00049 -0.00055
I1 -0.00031 0.00197 0.00020
I2 -0.00118 0.00185 0.00153

O9 moved by -0.01500 0.00000 0.00000
Be1 0.00119 0.01181 -0.00801
Be2 -0.00380 0.01269 0.00759
Be3 0.00235 -0.00338 -0.00122
Be4 -0.03519 -0.01856 -0.00549
Be5 0.01014 -0.00773 0.00323
Be6 0.00036 0.00245 -0.00126
O1 0.00299 -0.00175 -0.00016
O2 -0.00479 -0.00315 -0.00014
O3 0.00826 -0.00882 -0.00497
O4 -0.00055 -0.00009 0.00130
O5 0.00535 -0.00152 -0.00372
O6 -0.00385 -0.00219 0.00308
O7 0.00236 -0.00154 0.00522
O8 -0.00181 -0.00229 -0.00291
O9 0.20440 0.14238 -0.10554
O10 -0.02091 0.01869 0.02039
O11 -0.00143 0.01307 0.00549
O12 -0.00400 0.00301 0.00050
O13 -0.00049 -0.00008 0.00811
O14 -0.00145 0.00446 0.00155
O15 -0.01761 -0.02874 -0.00692
O16 0.03212 -0.01572 0.01192
O17 -0.00675 -0.01059 -0.01991
O18 -0.00867 0.00215 -0.00919
O19 -0.04862 -0.02597 0.01388
O20 -0.00727 0.00073 0.00250
O21 0.00152 -0.00261 0.00132
O22 -0.00097 -0.00344 -0.00132
O23 0.00049 -0.00441 0.00005
O24 -0.00060 -0.00420 0.00043
V1 0.02129 -0.00205 -0.00001
V2 0.00624 0.00429 0.00458
V3 -0.00363 0.00604 0.00330
V4 0.00520 -0.00036 -0.00018
V5 -0.00701 -0.00721 -0.00135
V6 -0.11547 -0.07320 0.07400
Cu1 -0.01798 -0.00097 0.01419
Cu2 0.00350 -0.00143 -0.00867
Cu3 -0.00158 0.00324 -0.00145
Cu4 0.00244 0.00357 0.00181
I1 0.00309 0.00306 -0.00198
I2 0.00114 0.00039 -0.00005

O9 moved by 0.01500 0.00000 0.00000
Be1 0.00036 -0.01038 0.00637
Be2 0.00227 -0.01133 -0.00601
Be3 -0.00236 0.00227 0.00121
Be4 0.03245 0.01718 0.00322
Be5 -0.00846 0.00926 -0.00162
Be6 -0.00038 -0.00356 0.00124
O1 0.00314 0.00046 0.00093
O2 -0.00133 0.00186 -0.00062
O3 -0.00675 0.00412 0.00135
O4 -0.00105 -0.00499 0.00241
O5 -0.00471 0.00039 0.00365
O6 0.00321 0.00108 -0.00303
O7 -0.00128 0.00065 -0.00469
O8 0.00073 0.00140 0.00240
O9 -0.20094 -0.14125 0.10634
O10 0.01685 -0.01665 -0.01707
O11 0.00443 -0.01172 -0.00373
O12 0.00100 -0.00172 -0.00221
O13 -0.00033 -0.00128 -0.00177
O14 0.00221 -0.00571 -0.00762
O15 0.01425 0.02424 0.00537
O16 -0.02895 0.01076 -0.01039
O17 0.00702 0.00949 0.02064
O18 0.00863 -0.00329 0.00850
O19 0.04848 0.02439 -0.01469
O20 0.00674 -0.00164 -0.00143
O21 0.00199 0.00479 0.00291
O22 -0.00255 0.00565 -0.00291
O23 0.00120 0.00564 -0.00300
O24 -0.00110 0.00551 0.00257
V1 -0.02179 0.00104 0.00130
V2 -0.00574 -0.00527 -0.00602
V3 0.00374 -0.00349 -0.00339
V4 -0.00389 -0.00068 0.00074
V5 0.00563 0.00617 0.00081
V6 0.11800 0.07954 -0.07870
Cu1 0.01772 0.00304 -0.01163
Cu2 -0.00329 0.00361 0.00695
Cu3 -0.00018 -0.00111 0.00125
Cu4 -0.00068 -0.00142 -0.00160
I1 -0.00314 0.00018 0.00193
I2 -0.00115 0.00281 0.00004

O9 moved by 0.00000 0.00000 -0.01500
Be1 0.00154 -0.01134 0.00842
Be2 0.00373 -0.01105 -0.00674
Be3 -0.00232 0.00066 0.00207
Be4 -0.01400 -0.02583 -0.03391
Be5 -0.00558 0.00867 -0.00256
Be6 0.00031 -0.00174 0.00229
O1 0.00467 -0.00165 0.00114
O2 -0.00219 0.00087 -0.00099
O3 -0.00148 0.00060 0.00390
O4 -0.00071 -0.00434 0.00096
O5 -0.00482 -0.00056 0.00403
O6 0.00401 0.00151 -0.00400
O7 -0.00131 0.00012 -0.00658
O8 0.00038 0.00131 0.00232
O9 -0.10489 -0.07174 0.26949
O10 0.01679 -0.01281 -0.01754
O11 0.00793 -0.01827 -0.00368
O12 0.00107 -0.00256 -0.00244
O13 0.00565 0.00690 -0.00797
O14 0.00070 -0.00373 -0.00548
O15 0.01004 0.01636 0.03357
O16 -0.01155 0.02007 -0.01993
O17 -0.02202 -0.01730 -0.02519
O18 0.00299 -0.00185 0.00597
O19 0.02338 0.01064 0.00039
O20 0.00046 -0.00085 -0.00087
O21 0.00233 0.00467 0.00291
O22 -0.00232 0.00498 -0.00236
O23 -0.00023 0.00371 -0.00181
O24 -0.00056 0.00056 0.00010
V1 -0.00729 0.00100 0.00033
V2 0.00471 -0.00934 0.01695
V3 0.00085 -0.00190 -0.00271
V4 -0.00371 0.00056 0.00154
V5 0.00485 0.01037 0.00188
V6 0.08692 0.08550 -0.15291
Cu1 0.01203 0.00287 -0.05696
Cu2 -0.00059 0.00381 0.00881
Cu3 -0.00043 0.00064 0.00143
Cu4 -0.00076 -0.00101 -0.00208
I1 -0.00877 0.00953 -0.01173
I2 0.00021 0.00199 -0.00006

O9 moved by 0.00000 0.00000 0.01500
Be1 0.00006 0.01269 -0.01001
Be2 -0.00529 0.01229 0.00834
Be3 0.00232 -0.00173 -0.00208
Be4 0.01192 0.02659 0.03312
Be5 0.00720 -0.00709 0.00406
Be6 -0.00031 0.00059 -0.00227
O1 0.00142 0.00041 -0.00039
O2 -0.00390 -0.00213 0.00023
O3 0.00292 -0.00519 -0.00750
O4 -0.00088 -0.00078 0.00279
O5 0.00542 -0.00053 -0.00408
O6 -0.00459 -0.00260 0.00400
O7 0.00238 -0.00101 0.00712
O8 -0.00144 -0.00217 -0.00281
O9 0.10718 0.06779 -0.27736
O10 -0.02067 0.01471 0.02072
O11 -0.00505 0.01971 0.00535
O12 -0.00404 0.00382 0.00073
O13 -0.00652 -0.00825 0.01420
O14 0.00010 0.00236 -0.00070
O15 -0.01341 -0.02098 -0.03426
O16 0.01511 -0.02468 0.02113
O17 0.02195 0.01600 0.02591
O18 -0.00306 0.00074 -0.00658
O19 -0.02258 -0.01145 -0.00172
O20 -0.00094 -0.00008 0.00195
O21 0.00119 -0.00245 0.00133
O22 -0.00119 -0.00275 -0.00188
O23 0.00191 -0.00236 -0.00119
O24 -0.00115 0.00078 0.00290
V1 0.00658 -0.00201 0.00107
V2 -0.00425 0.00830 -0.01845
V3 -0.00069 0.00438 0.00255
V4 0.00497 -0.00161 -0.00099
V5 -0.00616 -0.01142 -0.00240
V6 -0.08135 -0.07715 0.14777
Cu1 -0.01569 -0.00042 0.06722
Cu2 0.00074 -0.00164 -0.01045
Cu3 -0.00133 0.00148 -0.00164
Cu4 0.00251 0.00312 0.00229
I1 0.00884 -0.00648 0.01191
I2 -0.00023 0.00122 0.00006

O9 moved by 0.00000 -0.01500 0.00000
Be1 0.00063 0.01498 -0.00635
Be2 -0.00104 0.01424 0.00547
Be3 0.00063 -0.00515 -0.00017
Be4 -0.02707 -0.06040 -0.01315
Be5 0.00571 -0.00912 0.00580
Be6 0.00004 0.00307 -0.00055
O1 0.00468 -0.00366 0.00051
O2 -0.00487 -0.00359 -0.00045
O3 0.01081 -0.04863 -0.01365
O4 0.00281 0.00300 -0.00097
O5 0.00471 -0.00367 -0.00419
O6 -0.00473 -0.00315 0.00338
O7 0.00168 -0.00228 0.00225
O8 -0.00171 -0.00250 -0.00219
O9 0.14472 0.25079 -0.06772
O10 -0.01968 0.03220 0.01543
O11 0.00391 0.00522 -0.00240
O12 -0.00291 0.00351 -0.00012
O13 -0.00119 0.00485 0.00450
O14 -0.00087 0.00487 0.00122
O15 -0.02119 -0.02553 -0.00389
O16 0.01363 -0.02488 0.02231
O17 -0.01394 -0.00685 -0.02283
O18 -0.00058 0.00056 -0.00420
O19 -0.03425 -0.01078 0.00905
O20 -0.00672 0.00135 0.00192
O21 -0.00215 -0.00624 -0.00247
O22 0.00184 -0.00624 0.00162
O23 0.00071 -0.00482 0.00018
O24 -0.00096 -0.00449 0.00043
V1 0.01101 -0.00164 -0.00419
V2 0.00734 0.00131 0.00718
V3 -0.01255 0.01600 0.01442
V4 0.00511 -0.00002 -0.00038
V5 -0.00659 -0.00075 0.00118
V6 -0.06725 -0.11053 0.06516
Cu1 0.00493 -0.01922 -0.01031
Cu2 0.00292 -0.00106 -0.00729
Cu3 0.00001 0.00378 -0.00056
Cu4 0.00053 0.00386 0.00093
I1 0.00242 0.00077 0.00509
I2 -0.00053 0.00088 0.00001

O9 moved by 0.00000 0.01500 0.00000
Be1 0.00096 -0.01351 0.00471
Be2 -0.00052 -0.01281 -0.00385
Be3 -0.00064 0.00406 0.00018
Be4 0.02023 0.05471 0.00923
Be5 -0.00410 0.01057 -0.00426
Be6 -0.00005 -0.00419 0.00056
O1 0.00146 0.00236 0.00026
O2 -0.00125 0.00231 -0.00032
O3 -0.00920 0.04258 0.00976
O4 -0.00430 -0.00796 0.00462
O5 -0.00410 0.00257 0.00419
O6 0.00412 0.00204 -0.00336
O7 -0.00060 0.00136 -0.00173
O8 0.00063 0.00160 0.00167
O9 -0.13901 -0.24220 0.07168
O10 0.01567 -0.03047 -0.01209
O11 -0.00094 -0.00402 0.00410
O12 -0.00008 -0.00224 -0.00159
O13 0.00038 -0.00615 0.00169
O14 0.00163 -0.00616 -0.00735
O15 0.01801 0.02081 0.00230
O16 -0.00983 0.02001 -0.02104
O17 0.01400 0.00585 0.02350
O18 0.00054 -0.00165 0.00358
O19 0.03467 0.00995 -0.01015
O20 0.00620 -0.00225 -0.00085
O21 0.00558 0.00835 0.00663
O22 -0.00528 0.00835 -0.00579
O23 0.00100 0.00612 -0.00317
O24 -0.00074 0.00580 0.00257
V1 -0.01161 0.00060 0.00554
V2 -0.00681 -0.00237 -0.00854
V3 0.01244 -0.01337 -0.01428
V4 -0.00381 -0.00099 0.00095
V5 0.00532 -0.00022 -0.00175
V6 0.07022 0.11485 -0.06923
Cu1 -0.00498 0.02110 0.01150
Cu2 -0.00273 0.00320 0.00558
Cu3 -0.00174 -0.00164 0.00037
Cu4 0.00120 -0.00172 -0.00074
I1 -0.00244 0.00249 -0.00510
I2 0.00053 0.00231 -0.00001

O11 moved by -0.01500 0.00000 0.00000
Be1 0.00868 0.00084 0.00598
Be2 0.00918 -0.00008 0.00059
Be3 -0.04168 -0.01399 0.02475
Be4 -0.00382 0.00058 -0.00061
Be5 0.00267 0.00156 0.00216
Be6 -0.00369 0.00295 0.00453
O1 0.03047 -0.00825 0.00632
O2 -0.00009 0.00179 -0.00093
O3 0.00129 -0.00357 -0.00179
O4 -0.00207 -0.00372 0.00204
O5 -0.01532 -0.01646 0.00231
O6 -0.00703 0.00042 0.00214
O7 -0.00432 -0.00764 -0.02687
O8 -0.00469 0.00177 -0.00352
O9 -0.00083 0.00347 0.00473
O10 -0.00460 0.00249 0.00430
O11 0.20516 0.15249 -0.02266
O12 -0.02088 0.00483 0.01465
O13 0.01060 -0.00491 0.00438
O14 -0.01669 -0.02650 -0.00232
O15 -0.00408 -0.00139 -0.00040
O16 0.00032 -0.00089 -0.00103
O17 0.00129 -0.00071 0.00143
O18 -0.00217 -0.00110 -0.00298
O19 0.00440 -0.00096 -0.00084
O20 -0.00080 -0.00077 0.00079
O21 0.00143 -0.00061 0.00057
O22 -0.00315 0.00000 -0.00103
O23 0.00163 -0.00631 0.00011
O24 -0.00005 -0.00183 -0.00010
V1 -0.00146 0.01362 0.00734
V2 -0.00004 0.00341 -0.00295
V3 0.00124 0.00374 -0.00208
V4 0.01054 -0.01445 -0.00174
V5 -0.11886 -0.11410 -0.00672
V6 0.00447 -0.00054 -0.00328
Cu1 -0.03572 0.02049 -0.00344
Cu2 0.00459 0.00331 -0.00380
Cu3 -0.00585 0.00286 0.00177
Cu4 -0.00169 0.00097 -0.00157
I1 0.00028 0.00382 0.00058
I2 0.00132 0.00342 -0.00079

O11 moved by 0.01500 0.00000 0.00000
Be1 -0.00706 0.00063 -0.00761
Be2 -0.01076 0.00156 0.00108
Be3 0.03944 0.01030 -0.02127
Be4 0.00216 0.00088 -0.00095
Be5 -0.00102 -0.00008 -0.00055
Be6 0.00366 -0.00406 -0.00453
O1 -0.02459 0.00705 -0.00571
O2 -0.00601 -0.00307 0.00019
O3 0.00026 -0.00149 -0.00193
O4 0.00051 -0.00134 0.00168
O5 0.01615 0.01598 -0.00227
O6 0.00636 -0.00153 -0.00209
O7 0.00537 0.00678 0.02748
O8 0.00355 -0.00265 0.00298
O9 0.00504 -0.00138 -0.00825
O10 0.00039 -0.00034 -0.00080
O11 -0.20093 -0.15130 0.02026
O12 0.01774 -0.00354 -0.01608
O13 -0.01142 0.00410 0.00137
O14 0.01720 0.02479 -0.00375
O15 0.00035 -0.00369 -0.00117
O16 0.00338 -0.00417 0.00259
O17 -0.00128 -0.00041 -0.00084
O18 0.00212 -0.00001 0.00234
O19 -0.00378 0.00007 -0.00025
O20 0.00030 -0.00015 0.00029
O21 0.00205 0.00274 0.00362
O22 -0.00034 0.00214 -0.00318
O23 0.00008 0.00758 -0.00310
O24 -0.00166 0.00317 0.00311
V1 0.00082 -0.01459 -0.00598
V2 0.00059 -0.00453 0.00168
V3 -0.00123 -0.00109 0.00209
V4 -0.00918 0.01334 0.00223
V5 0.11791 0.11702 0.00661
V6 -0.00442 0.00320 0.00326
Cu1 0.03660 -0.02024 0.00525
Cu2 -0.00439 -0.00114 0.00202
Cu3 0.00412 -0.00071 -0.00197
Cu4 0.00344 0.00118 0.00182
I1 -0.00026 -0.00069 -0.00056
I2 -0.00127 -0.00026 0.00089

O11 moved by 0.00000 0.00000 -0.01500
Be1 0.00062 0.00039 0.00211
Be2 -0.00089 0.00086 -0.00026
Be3 0.03479 0.02390 -0.06228
Be4 -0.00035 0.00202 0.00123
Be5 -0.00055 0.00074 0.00184
Be6 -0.00025 -0.00024 -0.00094
O1 0.00600 -0.00137 0.00225
O2 -0.00431 -0.00143 -0.00236
O3 0.00045 -0.00240 -0.00188
O4 -0.00035 -0.00223 0.00171
O5 -0.00071 0.01153 0.00857
O6 0.00069 -0.00099 -0.00138
O7 -0.00929 -0.02257 0.00049
O8 0.00007 -0.00074 0.00232
O9 0.00674 -0.00220 -0.00626
O10 -0.00075 0.00034 0.00016
O11 -0.01773 -0.01796 0.15981
O12 0.01373 -0.00177 -0.00946
O13 -0.00314 0.03953 -0.02474
O14 0.00167 0.00205 0.00165
O15 -0.00211 -0.00220 -0.00029
O16 0.00148 -0.00197 -0.00065
O17 -0.00236 -0.00101 -0.00350
O18 -0.00002 -0.00068 -0.00052
O19 -0.00231 -0.00370 -0.00066
O20 0.00311 -0.00086 -0.00030
O21 0.00282 0.00092 0.00175
O22 -0.00203 0.00117 -0.00183
O23 0.00096 0.00051 -0.00069
O24 -0.00096 0.00453 0.00225
V1 0.00270 -0.00108 -0.00219
V2 -0.00091 -0.00671 0.00475
V3 0.00004 0.00064 0.00014
V4 -0.00259 0.00732 0.00039
V5 -0.01314 -0.04481 -0.05579
V6 -0.00223 0.00077 0.00418
Cu1 -0.00294 0.01084 -0.01141
Cu2 -0.00148 -0.00079 -0.00106
Cu3 -0.00354 -0.00010 0.00235
Cu4 0.00119 0.00038 -0.00217
I1 -0.00029 0.00208 0.00063
I2 -0.00184 0.00731 -0.00794

O11 moved by 0.00000 0.00000 0.01500
Be1 0.00100 0.00109 -0.00374
Be2 -0.00062 0.00059 0.00189
Be3 -0.03840 -0.02787 0.06482
Be4 -0.00132 -0.00053 -0.00283
Be5 0.00222 0.00074 -0.00028
Be6 0.00022 -0.00080 0.00104
O1 0.00043 -0.00015 -0.00142
O2 -0.00179 0.00014 0.00159
O3 0.00112 -0.00268 -0.00183
O4 -0.00122 -0.00286 0.00201
O5 0.00131 -0.01254 -0.00845
O6 -0.00133 -0.00011 0.00141
O7 0.01065 0.02211 0.00011
O8 -0.00117 -0.00016 -0.00290
O9 -0.00247 0.00430 0.00276
O10 -0.00345 0.00180 0.00333
O11 0.02524 0.02398 -0.15997
O12 -0.01699 0.00306 0.00787
O13 0.00243 -0.04171 0.03128
O14 -0.00085 -0.00328 -0.00782
O15 -0.00161 -0.00284 -0.00125
O16 0.00222 -0.00309 0.00220
O17 0.00242 -0.00010 0.00416
O18 -0.00001 -0.00044 -0.00009
O19 0.00285 0.00277 -0.00041
O20 -0.00371 -0.00004 0.00140
O21 0.00068 0.00121 0.00246
O22 -0.00144 0.00095 -0.00233
O23 0.00076 0.00072 -0.00230
O24 -0.00075 -0.00326 0.00070
V1 -0.00326 0.00008 0.00348
V2 0.00149 0.00566 -0.00607
V3 -0.00006 0.00204 -0.00018
V4 0.00394 -0.00843 0.00022
V5 0.01076 0.04217 0.05408
V6 0.00222 0.00184 -0.00417
Cu1 0.00246 -0.00845 0.01296
Cu2 0.00168 0.00294 -0.00068
Cu3 0.00175 0.00226 -0.00257
Cu4 0.00049 0.00179 0.00231
I1 0.00032 0.00112 -0.00060
I2 0.00180 -0.00401 0.00783

O11 moved by 0.00000 -0.01500 0.00000
Be1 0.01221 -0.00220 0.01488
Be2 0.01994 -0.00273 -0.00554
Be3 -0.01300 -0.03751 0.01383
Be4 -0.00447 0.00628 -0.00140
Be5 0.00480 0.00308 0.00060
Be6 -0.00650 0.01439 0.01055
O1 0.03263 -0.03824 0.00750
O2 -0.00007 -0.00284 -0.00209
O3 0.00350 -0.00877 -0.00319
O4 -0.00467 -0.00838 0.00624
O5 -0.04485 0.00328 0.02780
O6 -0.00491 0.00043 0.00009
O7 -0.01268 -0.00163 -0.04867
O8 -0.00346 0.00065 -0.00459
O9 0.01446 0.00572 -0.02075
O10 -0.00445 0.00394 0.00491
O11 0.14755 0.37923 -0.02342
O12 -0.00541 0.01496 0.00139
O13 -0.00338 -0.04794 0.06003
O14 -0.01473 -0.01624 -0.00156
O15 -0.00188 0.00787 0.00697
O16 -0.00345 0.00606 -0.00615
O17 0.00295 -0.00158 0.00466
O18 -0.00230 -0.00146 -0.00364
O19 -0.00691 -0.01064 -0.00345
O20 -0.00597 -0.00065 0.00254
O21 -0.00129 -0.00437 -0.00290
O22 -0.00184 -0.00405 0.00272
O23 0.00472 -0.01573 0.00099
O24 -0.00074 -0.01576 -0.00543
V1 0.00630 0.01537 0.00298
V2 0.00361 0.02044 -0.00886
V3 0.00224 0.01470 -0.00419
V4 0.00235 -0.00913 0.00303
V5 -0.10456 -0.24880 -0.04240
V6 -0.00551 -0.01799 0.00296
Cu1 0.00715 -0.01222 0.01571
Cu2 0.00042 -0.00385 -0.00489
Cu3 -0.00423 0.00996 0.00294
Cu4 -0.00762 0.00683 -0.00479
I1 0.00118 0.00053 -0.00103
I2 0.00288 -0.00095 0.00560

O11 moved by 0.00000 0.01500 0.00000
Be1 -0.01088 0.00370 -0.01676
Be2 -0.02197 0.00423 0.00723
Be3 0.01069 0.03476 -0.01150
Be4 0.00282 -0.00484 -0.00018
Be5 -0.00315 -0.00162 0.00097
Be6 0.00665 -0.01561 -0.01074
O1 -0.02711 0.03792 -0.00690
O2 -0.00614 0.00147 0.00137
O3 -0.00194 0.00374 -0.00052
O4 0.00314 0.00337 -0.00259
O5 0.04673 -0.00479 -0.02875
O6 0.00447 -0.00158 -0.00010
O7 0.01393 0.00031 0.05064
O8 0.00252 -0.00161 0.00415
O9 -0.01033 -0.00352 0.01723
O10 0.00029 -0.00181 -0.00147
O11 -0.15646 -0.39208 0.01837
O12 0.00296 -0.01375 -0.00344
O13 0.00264 0.04653 -0.05314
O14 0.01535 0.01511 -0.00440
O15 -0.00175 -0.01302 -0.00859
O16 0.00720 -0.01119 0.00777
O17 -0.00291 0.00048 -0.00402
O18 0.00227 0.00036 0.00303
O19 0.00736 0.00961 0.00231
O20 0.00538 -0.00024 -0.00146
O21 0.00478 0.00657 0.00714
O22 -0.00162 0.00624 -0.00698
O23 -0.00307 0.01712 -0.00400
O24 -0.00096 0.01708 0.00846
V1 -0.00684 -0.01663 -0.00178
V2 -0.00304 -0.02159 0.00764
V3 -0.00230 -0.01216 0.00429
V4 -0.00129 0.00850 -0.00247
V5 0.11405 0.26683 0.04512
V6 0.00553 0.02075 -0.00298
Cu1 -0.00491 0.01130 -0.01352
Cu2 -0.00026 0.00590 0.00316
Cu3 0.00263 -0.00786 -0.00323
Cu4 0.00948 -0.00465 0.00511
I1 -0.00105 0.00263 0.00108
I2 -0.00290 0.00407 -0.00555

V1 moved by -0.01500 0.00000 0.00000
Be1 -0.00026 0.00063 -0.00132
Be2 -0.00239 0.00052 0.00153
Be3 0.01301 -0.00175 -0.00179
Be4 -0.06235 0.00142 0.03243
Be5 -0.01375 -0.00074 -0.04102
Be6 0.00941 0.00461 0.00032
O1 -0.00227 0.00193 0.00128
O2 -0.00478 -0.00045 -0.00142
O3 0.02068 -0.01382 -0.00878
O4 0.00912 0.00761 0.00330
O5 0.00298 -0.00040 -0.00140
O6 0.00047 -0.00052 -0.00032
O7 0.00124 -0.00026 0.00161
O8 -0.00070 -0.00080 0.00030
O9 0.02344 0.01221 -0.00853
O10 0.00382 -0.00600 0.00628
O11 0.00042 0.00719 0.00381
O12 -0.00185 -0.00258 -0.00195
O13 -0.00183 0.00164 0.00712
O14 -0.06363 0.05059 0.03078
O15 0.00115 -0.00321 0.00092
O16 0.00215 -0.00254 0.00085
O17 -0.00026 -0.00129 -0.02497
O18 -0.19682 0.01304 -0.22051
O19 -0.39862 -0.00683 0.09209
O20 -0.01827 -0.00012 0.01429
O21 0.00304 0.00177 0.00259
O22 0.00028 0.00259 -0.00109
O23 -0.05315 -0.04329 0.00482
O24 -0.00067 -0.00202 0.00351
V1 0.77107 -0.00710 0.10869
V2 0.01694 0.00221 0.00241
V3 -0.01738 -0.00304 0.00530
V4 0.00062 0.00097 0.00044
V5 -0.00409 -0.00343 -0.00047
V6 -0.01557 0.00387 0.00331
Cu1 -0.02946 -0.01980 -0.01713
Cu2 0.00023 0.00558 0.00490
Cu3 -0.00061 0.00283 -0.00019
Cu4 0.00519 -0.00351 -0.00126
I1 0.00282 0.00071 -0.00130
I2 0.00062 0.00163 0.00057

V1 moved by 0.01500 0.00000 0.00000
Be1 0.00187 0.00086 -0.00039
Be2 0.00084 0.00099 0.00020
Be3 -0.01375 0.00052 0.00150
Be4 0.06186 0.00003 -0.03505
Be5 0.01567 0.00228 0.04249
Be6 -0.00997 -0.00566 -0.00062
O1 0.00872 -0.00342 -0.00049
O2 -0.00129 -0.00090 0.00076
O3 -0.01950 0.00911 0.00532
O4 -0.01073 -0.01262 0.00042
O5 -0.00230 -0.00072 0.00133
O6 -0.00120 -0.00059 0.00041
O7 -0.00013 -0.00065 -0.00100
O8 -0.00044 -0.00014 -0.00086
O9 -0.01964 -0.01042 0.00534
O10 -0.00816 0.00816 -0.00269
O11 0.00270 -0.00595 -0.00215
O12 -0.00122 0.00407 0.00045
O13 0.00132 -0.00304 -0.00113
O14 0.06656 -0.05057 -0.03682
O15 -0.00493 -0.00195 -0.00256
O16 0.00160 -0.00260 0.00076
O17 0.00035 0.00019 0.02604
O18 0.19353 -0.01340 0.20691
O19 0.43623 0.00799 -0.10313
O20 0.01792 -0.00079 -0.01320
O21 0.00051 0.00044 0.00167
O22 -0.00399 -0.00034 -0.00325
O23 0.05669 0.04408 -0.00846
O24 -0.00084 0.00348 -0.00047
V1 -0.81073 0.00192 -0.08247
V2 -0.01690 -0.00339 -0.00393
V3 0.01757 0.00532 -0.00542
V4 0.00082 -0.00209 0.00009
V5 0.00267 0.00250 -0.00012
V6 0.01578 -0.00097 -0.00355
Cu1 0.02944 0.02231 0.01903
Cu2 0.00047 -0.00335 -0.00689
Cu3 -0.00122 -0.00076 -0.00001
Cu4 -0.00330 0.00613 0.00175
I1 -0.00227 0.00240 0.00082
I2 -0.00063 0.00155 -0.00059

V1 moved by 0.00000 0.00000 -0.01500
Be1 0.00257 0.00021 -0.00501
Be2 -0.00085 0.00052 0.00676
Be3 -0.02206 -0.02605 -0.01593
Be4 0.01199 0.00319 -0.01034
Be5 -0.02067 0.00146 -0.06479
Be6 -0.01200 0.01949 -0.01564
O1 0.00907 -0.00658 -0.00100
O2 -0.00128 -0.00142 0.00310
O3 -0.00023 0.00052 -0.00057
O4 0.01233 0.01040 0.00813
O5 0.00309 -0.00035 -0.00280
O6 -0.00419 -0.00011 0.00333
O7 0.00121 -0.00006 0.00368
O8 -0.00138 -0.00071 -0.00231
O9 0.00159 -0.00370 -0.00218
O10 0.00330 -0.00690 0.01951
O11 0.00813 0.00304 -0.00195
O12 -0.00378 0.00884 0.00453
O13 0.00832 -0.00547 0.01286
O14 0.03040 -0.12973 -0.14422
O15 -0.00124 -0.00692 -0.00330
O16 0.00392 -0.00574 0.00378
O17 0.00202 -0.00062 0.01092
O18 -0.23310 0.01542 -0.39582
O19 0.09613 0.00097 -0.09037
O20 -0.01237 -0.00156 0.02284
O21 0.00608 0.00554 0.00664
O22 -0.00728 0.00704 -0.00844
O23 0.01211 0.10716 -0.11938
O24 0.00240 0.00254 0.01137
V1 0.10694 0.00578 0.81943
V2 0.00370 0.00014 -0.03495
V3 -0.01041 -0.01740 0.00080
V4 0.00430 -0.00597 -0.00312
V5 -0.00436 -0.00086 -0.00039
V6 -0.00988 0.01425 -0.00618
Cu1 0.00078 0.00558 0.01339
Cu2 0.01436 -0.00384 -0.03235
Cu3 -0.00315 0.00136 -0.00442
Cu4 0.00293 0.00711 0.01698
I1 0.00043 0.00169 -0.00236
I2 0.00009 0.00176 -0.00023

V1 moved by 0.00000 0.00000 0.01500
Be1 -0.00099 0.00126 0.00334
Be2 -0.00075 0.00098 -0.00507
Be3 0.02227 0.02534 0.01591
Be4 -0.01414 -0.00166 0.00935
Be5 0.02179 -0.00002 0.06530
Be6 0.01202 -0.02076 0.01547
O1 -0.00290 0.00522 0.00182
O2 -0.00481 0.00016 -0.00383
O3 0.00199 -0.00571 -0.00325
O4 -0.01362 -0.01519 -0.00439
O5 -0.00243 -0.00077 0.00273
O6 0.00355 -0.00100 -0.00328
O7 -0.00011 -0.00084 -0.00307
O8 0.00030 -0.00023 0.00181
O9 0.00289 0.00602 -0.00144
O10 -0.00730 0.00882 -0.01589
O11 -0.00519 -0.00172 0.00372
O12 0.00085 -0.00765 -0.00629
O13 -0.00926 0.00406 -0.00672
O14 -0.03248 0.13769 0.14334
O15 -0.00245 0.00182 0.00172
O16 -0.00022 0.00066 -0.00224
O17 -0.00212 -0.00050 -0.01056
O18 0.21293 -0.01498 0.37176
O19 -0.09373 -0.00151 0.08939
O20 0.01166 0.00062 -0.02151
O21 -0.00261 -0.00339 -0.00245
O22 0.00373 -0.00487 0.00420
O23 -0.01182 -0.11123 0.11739
O24 -0.00413 -0.00110 -0.00835
V1 -0.08454 -0.01293 -0.80059
V2 -0.00264 -0.00126 0.03374
V3 0.01021 0.01991 -0.00059
V4 -0.00302 0.00496 0.00364
V5 0.00297 -0.00013 -0.00020
V6 0.00972 -0.01155 0.00639
Cu1 -0.00120 -0.00364 -0.01200
Cu2 -0.01437 0.00614 0.03059
Cu3 0.00140 0.00071 0.00425
Cu4 -0.00114 -0.00466 -0.01665
I1 -0.00024 0.00152 0.00230
I2 -0.00008 0.00141 0.00021

V1 moved by 0.00000 -0.01500 0.00000
Be1 0.00197 -0.00285 0.00068
Be2 -0.00012 -0.00690 0.00057
Be3 -0.02941 -0.03462 -0.02565
Be4 -0.00360 0.00663 0.00211
Be5 0.00186 0.00703 0.00346
Be6 0.03041 -0.03578 0.03515
O1 -0.01633 0.02087 -0.00255
O2 0.00018 0.01220 -0.00601
O3 0.00430 -0.00757 -0.00519
O4 -0.00490 -0.00896 0.00219
O5 -0.00179 0.00106 0.00129
O6 0.00020 0.00115 -0.00015
O7 -0.00078 0.00095 -0.00178
O8 0.00069 0.00736 -0.00548
O9 0.00064 0.00005 -0.00029
O10 -0.00696 0.00299 0.01058
O11 0.01547 0.01663 0.00027
O12 -0.00542 0.02164 0.00523
O13 0.00987 -0.00632 0.01295
O14 0.04066 -0.19357 -0.10625
O15 -0.00348 0.00191 -0.00170
O16 -0.00206 0.00216 -0.00238
O17 0.00057 -0.00311 0.00065
O18 0.01507 -0.05880 0.01675
O19 -0.02024 -0.05857 0.00429
O20 0.00379 -0.00562 0.00240
O21 0.00060 0.00151 0.00221
O22 0.00922 0.00076 0.00467
O23 -0.04491 -0.26738 0.12055
O24 -0.00879 -0.00827 -0.01251
V1 0.00003 0.65703 -0.00490
V2 -0.00256 0.02037 -0.00122
V3 -0.00558 0.01011 -0.00722
V4 0.00023 -0.02216 0.00331
V5 0.00489 -0.02216 0.00127
V6 0.00794 -0.00426 0.00112
Cu1 -0.00425 0.00029 -0.00125
Cu2 0.02018 -0.00660 -0.03094
Cu3 0.00064 0.00126 0.00001
Cu4 -0.00412 -0.04422 -0.01879
I1 -0.00373 -0.00013 0.00073
I2 -0.00040 0.00392 0.00182

V1 moved by 0.00000 0.01500 0.00000
Be1 -0.00040 0.00432 -0.00226
Be2 -0.00147 0.00836 0.00100
Be3 0.03006 0.03382 0.02637
Be4 0.00156 -0.00519 -0.00324
Be5 -0.00022 -0.00564 -0.00101
Be6 -0.02977 0.03417 -0.03438
O1 0.02216 -0.02186 0.00331
O2 -0.00629 -0.01340 0.00515
O3 -0.00259 0.00234 0.00140
O4 0.00311 0.00359 0.00140
O5 0.00236 -0.00217 -0.00129
O6 -0.00075 -0.00226 0.00014
O7 0.00183 -0.00186 0.00226
O8 -0.00173 -0.00823 0.00487
O9 0.00373 0.00229 -0.00330
O10 0.00260 -0.00070 -0.00706
O11 -0.01274 -0.01537 0.00142
O12 0.00252 -0.02039 -0.00714
O13 -0.01076 0.00517 -0.00693
O14 -0.04431 0.20382 0.11223
O15 -0.00010 -0.00685 0.00028
O16 0.00568 -0.00712 0.00387
O17 -0.00057 0.00199 -0.00027
O18 -0.01470 0.05706 -0.01532
O19 0.01913 0.05716 -0.00389
O20 -0.00418 0.00472 -0.00152
O21 0.00277 0.00053 0.00189
O22 -0.01257 0.00129 -0.00871
O23 0.04222 0.24825 -0.11090
O24 0.00696 0.00936 0.01528
V1 0.00907 -0.64705 -0.02353
V2 0.00304 -0.02128 0.00018
V3 0.00563 -0.00705 0.00712
V4 0.00097 0.02109 -0.00263
V5 -0.00604 0.02108 -0.00178
V6 -0.00791 0.00651 -0.00111
Cu1 0.00393 0.00152 0.00278
Cu2 -0.02020 0.00873 0.02956
Cu3 -0.00232 0.00093 -0.00019
Cu4 0.00579 0.04581 0.01860
I1 0.00408 0.00332 -0.00079
I2 0.00043 -0.00080 -0.00187

V3 moved by -0.00972 -0.01142 0.00000
Be1 0.00743 -0.04529 -0.02753
Be2 0.01170 -0.00138 0.00079
Be3 -0.00239 -0.00738 -0.00006
Be4 0.00026 -0.00474 -0.00172
Be5 -0.03524 -0.05440 0.00809
Be6 -0.00401 0.00716 -0.00107
O1 0.00871 -0.00715 0.00004
O2 0.00270 -0.00398 0.00223
O3 -0.00435 -0.07831 -0.02639
O4 -0.22296 -0.24586 0.20094
O5 0.00238 0.00404 -0.00901
O6 -0.01524 0.00325 0.00870
O7 0.00544 0.00576 0.01353
O8 0.00046 -0.00102 0.00341
O9 0.00339 0.00427 -0.00367
O10 -0.00811 0.02023 0.00465
O11 0.00413 0.01236 0.00035
O12 -0.00254 0.00939 -0.00029
O13 -0.00122 0.00225 0.00289
O14 0.00039 0.00603 0.00157
O15 -0.00198 -0.00130 0.00013
O16 -0.00520 0.01780 -0.00629
O17 -0.00337 -0.00088 -0.00191
O18 0.01842 0.00848 0.02189
O19 0.00587 0.00058 -0.00153
O20 0.01557 0.00424 -0.00620
O21 -0.16345 -0.13268 -0.11136
O22 -0.03739 -0.04117 0.00607
O23 0.00317 -0.01207 0.00205
O24 0.00228 -0.01607 0.00221
V1 -0.01456 0.00231 -0.01997
V2 -0.00776 0.00969 0.00689
V3 0.47425 0.55903 -0.04608
V4 0.00646 -0.00391 -0.00389
V5 -0.01469 -0.00528 -0.00067
V6 0.01277 -0.02270 0.00016
Cu1 0.00337 -0.00442 -0.00014
Cu2 -0.00179 -0.00397 0.00021
Cu3 -0.03567 0.00271 -0.01913
Cu4 -0.00678 0.01046 -0.00075
I1 -0.00027 0.00249 0.00246
I2 -0.00018 0.00148 -0.00160

V3 moved by 0.00972 0.01142 0.00000
Be1 -0.00573 0.04595 0.02516
Be2 -0.01295 0.00329 0.00071
Be3 0.00241 0.00628 0.00006
Be4 -0.00159 0.00547 0.00021
Be5 0.03759 0.05692 -0.00656
Be6 0.00404 -0.00829 0.00103
O1 -0.00244 0.00573 0.00084
O2 -0.00890 0.00270 -0.00302
O3 0.00554 0.07259 0.02066
O4 0.23502 0.25495 -0.21729
O5 -0.00173 -0.00509 0.00870
O6 0.01423 -0.00423 -0.00843
O7 -0.00425 -0.00662 -0.01275
O8 -0.00150 0.00004 -0.00370
O9 0.00092 -0.00190 0.00011
O10 0.00393 -0.01834 -0.00113
O11 -0.00115 -0.01104 0.00136
O12 -0.00046 -0.00811 -0.00142
O13 0.00043 -0.00355 0.00326
O14 0.00037 -0.00735 -0.00773
O15 -0.00179 -0.00393 -0.00178
O16 0.00881 -0.02250 0.00776
O17 0.00327 -0.00013 0.00228
O18 -0.01910 -0.00992 -0.02320
O19 -0.00568 -0.00139 0.00055
O20 -0.01647 -0.00525 0.00744
O21 0.15542 0.12616 0.10417
O22 0.03376 0.04333 -0.01121
O23 -0.00143 0.01357 -0.00504
O24 -0.00396 0.01729 0.00082
V1 0.01447 -0.00350 0.02182
V2 0.00855 -0.01065 -0.00814
V3 -0.47553 -0.56116 0.08171
V4 -0.00504 0.00285 0.00424
V5 0.01311 0.00437 0.00010
V6 -0.01273 0.02530 0.00016
Cu1 -0.00354 0.00656 0.00184
Cu2 0.00199 0.00614 -0.00201
Cu3 0.03343 -0.00046 0.01867
Cu4 0.00813 -0.00847 0.00064
I1 0.00028 0.00066 -0.00243
I2 0.00029 0.00173 0.00151

V3 moved by 0.00000 0.00000 -0.01500
Be1 -0.00237 -0.02942 -0.02082
Be2 -0.00378 0.03060 -0.01916
Be3 0.00038 -0.00057 -0.00312
Be4 0.02322 -0.03507 0.00772
Be5 0.02501 0.03670 0.00941
Be6 0.00148 -0.00055 -0.00855
O1 0.00289 -0.00322 0.00493
O2 -0.00344 0.00184 0.00405
O3 0.13504 -0.14088 -0.21472
O4 0.14227 0.14505 -0.21717
O5 -0.01207 -0.00896 0.01039
O6 -0.01297 0.00809 0.01064
O7 0.00510 0.00173 0.01437
O8 0.00397 -0.00266 0.01391
O9 0.00545 0.01541 -0.00435
O10 0.00125 -0.01328 -0.00091
O11 -0.00057 -0.00359 0.00102
O12 -0.00359 0.00490 -0.00069
O13 -0.00071 -0.00251 0.00542
O14 0.00002 0.00125 -0.00066
O15 -0.00487 -0.01399 -0.00604
O16 -0.00116 0.00897 -0.00451
O17 -0.00582 0.00197 -0.01451
O18 -0.00593 -0.00312 -0.01519
O19 -0.00952 0.00423 0.00393
O20 -0.01012 -0.00514 0.00501
O21 -0.08533 -0.06985 -0.11642
O22 -0.08292 0.06766 -0.11707
O23 0.00306 0.00618 0.00296
O24 0.00139 -0.00485 0.00593
V1 0.00511 -0.00770 0.00136
V2 0.00561 0.00665 0.00003
V3 -0.09852 -0.00357 0.71621
V4 0.01062 -0.00842 -0.01546
V5 0.00898 0.00742 -0.01590
V6 0.00000 0.00133 0.01966
Cu1 -0.00094 0.00109 -0.00153
Cu2 -0.00068 0.00107 -0.00325
Cu3 -0.01992 -0.00120 -0.01183
Cu4 -0.01818 0.00323 -0.01175
I1 0.00016 0.00158 -0.01023
I2 0.00242 0.00163 -0.00309

Cu1 moved by -0.01500 0.00000 0.00000
Be1 0.00243 -0.00154 0.00265
Be2 0.00138 -0.00340 -0.00130
Be3 -0.02732 0.01142 0.01442
Be4 0.01344 0.00524 -0.00147
Be5 -0.00474 0.00197 -0.00182
Be6 -0.00186 -0.00195 0.00177
O1 0.00545 -0.00273 0.00125
O2 -0.00106 0.00062 -0.00060
O3 -0.00082 -0.00407 -0.00339
O4 -0.00031 -0.00412 0.00577
O5 -0.00910 0.00094 0.00485
O6 0.00143 -0.00026 -0.00111
O7 -0.00244 -0.00100 -0.00623
O8 0.00069 0.00020 0.00054
O9 -0.01578 0.00598 0.01164
O10 0.00130 -0.00175 0.00107
O11 -0.03528 0.00770 -0.00179
O12 0.00298 0.00031 -0.00243
O13 -0.03321 0.01339 0.02254
O14 0.00902 -0.00293 -0.00798
O15 0.00094 0.00324 0.00153
O16 -0.00096 0.00270 -0.00372
O17 -0.00710 -0.00208 -0.00627
O18 0.00587 -0.00105 0.00438
O19 0.00779 -0.00085 -0.00313
O20 0.00700 -0.00110 0.00003
O21 -0.00044 0.00024 0.00040
O22 -0.00021 0.00061 -0.00075
O23 0.00333 0.00375 -0.00339
O24 -0.00309 0.00555 0.00318
V1 -0.02982 -0.00473 0.00161
V2 0.00016 -0.02059 0.01363
V3 0.00120 0.00482 -0.00081
V4 -0.00366 -0.00041 0.00038
V5 0.01611 0.01810 0.00123
V6 -0.01182 -0.01064 0.01503
Cu1 0.14712 -0.04978 -0.04792
Cu2 -0.00908 -0.00038 -0.00004
Cu3 0.00026 0.00028 0.00124
Cu4 -0.00174 0.00020 -0.00124
I1 -0.02790 0.02637 -0.01366
I2 -0.00018 0.00177 -0.00008

Cu1 moved by 0.01500 0.00000 0.00000
Be1 -0.00085 0.00303 -0.00432
Be2 -0.00298 0.00489 0.00296
Be3 0.02684 -0.01219 -0.01402
Be4 -0.01506 -0.00374 -0.00005
Be5 0.00642 -0.00048 0.00335
Be6 0.00188 0.00084 -0.00175
O1 0.00064 0.00147 -0.00051
O2 -0.00507 -0.00193 -0.00016
O3 0.00239 -0.00097 -0.00029
O4 -0.00126 -0.00093 -0.00209
O5 0.00980 -0.00207 -0.00493
O6 -0.00207 -0.00086 0.00115
O7 0.00354 0.00009 0.00682
O8 -0.00178 -0.00111 -0.00109
O9 0.01991 -0.00392 -0.01597
O10 -0.00549 0.00389 0.00240
O11 0.03704 -0.00432 0.00361
O12 -0.00601 0.00099 0.00072
O13 0.03092 -0.01492 -0.01372
O14 -0.00824 0.00171 0.00188
O15 -0.00460 -0.00828 -0.00303
O16 0.00468 -0.00780 0.00531
O17 0.00720 0.00100 0.00701
O18 -0.00592 -0.00005 -0.00498
O19 -0.00752 -0.00043 0.00176
O20 -0.00764 0.00017 0.00109
O21 0.00394 0.00191 0.00381
O22 -0.00328 0.00154 -0.00346
O23 -0.00159 -0.00242 0.00035
O24 0.00139 -0.00435 -0.00022
V1 0.02909 0.00344 -0.00037
V2 0.00039 0.01979 -0.01510
V3 -0.00121 -0.00221 0.00081
V4 0.00500 -0.00061 0.00020
V5 -0.01753 -0.01929 -0.00177
V6 0.01176 0.01328 -0.01519
Cu1 -0.14474 0.05181 0.04686
Cu2 0.00931 0.00252 -0.00166
Cu3 -0.00202 0.00188 -0.00146
Cu4 0.00350 0.00194 0.00145
I1 0.02902 -0.02472 0.01451
I2 0.00018 0.00143 0.00009

Cu1 moved by 0.00000 0.00000 -0.01500
Be1 0.00086 0.00423 -0.00539
Be2 -0.00122 0.00585 0.00461
Be3 0.01816 -0.00999 0.00688
Be4 -0.00714 -0.02226 -0.02581
Be5 0.00687 -0.00161 -0.00327
Be6 0.00277 0.00109 0.00276
O1 0.00180 -0.00006 -0.00065
O2 -0.00388 -0.00190 -0.00025
O3 -0.00049 0.00212 0.00012
O4 -0.00205 -0.00216 0.00179
O5 0.00314 -0.00145 -0.00349
O6 -0.00218 -0.00105 0.00207
O7 0.00020 0.00022 0.00116
O8 -0.00129 -0.00097 -0.00290
O9 0.01682 -0.01003 -0.06796
O10 -0.00990 0.00748 0.01135
O11 -0.00278 0.01535 -0.01117
O12 -0.00441 0.00464 -0.00104
O13 0.02199 -0.01617 -0.03846
O14 -0.00169 -0.00439 -0.01083
O15 -0.00654 -0.00928 -0.00444
O16 0.00832 -0.00951 0.00999
O17 0.00899 0.00187 0.01736
O18 -0.00003 0.00030 0.00124
O19 0.01318 0.00087 -0.00884
O20 -0.01047 -0.00114 0.00509
O21 0.00338 0.00074 0.00366
O22 -0.00219 0.00021 -0.00280
O23 0.00347 0.00411 -0.00649
O24 -0.00119 -0.00794 -0.00110
V1 -0.01839 -0.00253 0.01337
V2 0.00608 0.02975 -0.03208
V3 0.00011 -0.00007 -0.00241
V4 0.00293 -0.00199 0.00058
V5 -0.00275 -0.00560 0.00395
V6 0.01909 0.01910 -0.03247
Cu1 -0.04743 -0.00972 0.19170
Cu2 0.00092 -0.00110 -0.00446
Cu3 -0.00175 0.00369 -0.00273
Cu4 0.00176 0.00086 0.00125
I1 -0.01263 0.01718 -0.00944
I2 -0.00044 0.00129 -0.00045

Cu1 moved by 0.00000 0.00000 0.01500
Be1 0.00071 -0.00274 0.00372
Be2 -0.00041 -0.00439 -0.00294
Be3 -0.01819 0.00897 -0.00708
Be4 0.00549 0.02325 0.02379
Be5 -0.00521 0.00308 0.00481
Be6 -0.00273 -0.00223 -0.00275
O1 0.00425 -0.00115 0.00139
O2 -0.00225 0.00060 -0.00051
O3 0.00202 -0.00711 -0.00382
O4 0.00048 -0.00292 0.00196
O5 -0.00244 0.00037 0.00338
O6 0.00156 -0.00007 -0.00203
O7 0.00090 -0.00114 -0.00053
O8 0.00021 0.00006 0.00237
O9 -0.00911 0.01179 0.05621
O10 0.00572 -0.00539 -0.00791
O11 0.00590 -0.01387 0.01320
O12 0.00141 -0.00340 -0.00066
O13 -0.02668 0.01420 0.04948
O14 0.00247 0.00304 0.00472
O15 0.00287 0.00424 0.00295
O16 -0.00467 0.00446 -0.00848
O17 -0.00888 -0.00293 -0.01662
O18 -0.00001 -0.00140 -0.00183
O19 -0.01271 -0.00194 0.00754
O20 0.00990 0.00022 -0.00398
O21 0.00011 0.00141 0.00054
O22 -0.00128 0.00195 -0.00140
O23 -0.00182 -0.00275 0.00348
O24 -0.00049 0.00917 0.00403
V1 0.01777 0.00151 -0.01202
V2 -0.00571 -0.03075 0.03086
V3 -0.00008 0.00269 0.00238
V4 -0.00161 0.00097 -0.00003
V5 0.00132 0.00431 -0.00454
V6 -0.01903 -0.01649 0.03232
Cu1 0.04756 0.01374 -0.18620
Cu2 -0.00070 0.00324 0.00275
Cu3 0.00001 -0.00154 0.00251
Cu4 0.00001 0.00126 -0.00103
I1 0.01296 -0.01420 0.00951
I2 0.00043 0.00191 0.00046

Cu1 moved by 0.00000 -0.01500 0.00000
Be1 -0.00213 0.00062 -0.00624
Be2 -0.00746 0.00032 0.00398
Be3 0.01671 0.01363 -0.01082
Be4 0.00342 -0.00294 -0.01818
Be5 -0.00089 0.00060 -0.00079
Be6 0.00217 -0.00734 -0.00148
O1 -0.00579 0.01050 -0.00152
O2 -0.00356 0.00136 -0.00013
O3 -0.00186 0.00094 0.00069
O4 0.00053 -0.00032 0.00056
O5 0.00640 0.00316 -0.00392
O6 0.00075 -0.00041 0.00035
O7 0.00262 0.00318 0.01012
O8 0.00013 0.00017 0.00103
O9 0.00004 -0.01911 0.00000
O10 0.00043 -0.00107 -0.00098
O11 0.02069 -0.00967 0.01042
O12 -0.00371 -0.00423 0.00100
O13 0.00246 -0.01700 0.00342
O14 -0.00188 -0.00874 -0.00596
O15 -0.00186 -0.00661 -0.00473
O16 0.00381 -0.00596 0.00338
O17 -0.00026 -0.00013 0.00129
O18 0.00319 -0.00072 0.00410
O19 0.01391 -0.00104 -0.00258
O20 -0.00122 0.00012 0.00043
O21 0.00381 0.00386 0.00460
O22 -0.00217 0.00379 -0.00427
O23 -0.00032 0.00957 -0.00330
O24 -0.00015 0.00633 0.00136
V1 -0.02145 -0.00110 0.00530
V2 -0.00418 -0.00805 0.00430
V3 -0.00032 -0.00561 -0.00001
V4 0.00098 -0.00035 -0.00151
V5 -0.00667 -0.04536 -0.00507
V6 -0.00226 0.00848 0.00611
Cu1 -0.05031 0.11315 -0.01116
Cu2 0.00155 0.00579 0.00131
Cu3 -0.00068 -0.00260 -0.00097
Cu4 0.00348 -0.00262 0.00090
I1 0.03170 -0.03693 0.01878
I2 0.00033 0.00239 0.00017

Cu1 moved by 0.00000 0.01500 0.00000
Be1 0.00373 0.00083 0.00461
Be2 0.00591 0.00111 -0.00236
Be3 -0.01669 -0.01492 0.01082
Be4 -0.00506 0.00452 0.01634
Be5 0.00255 0.00090 0.00232
Be6 -0.00216 0.00624 0.00152
O1 0.01189 -0.01175 0.00227
O2 -0.00257 -0.00266 -0.00064
O3 0.00339 -0.00598 -0.00437
O4 -0.00210 -0.00476 0.00318
O5 -0.00569 -0.00432 0.00381
O6 -0.00138 -0.00070 -0.00032
O7 -0.00154 -0.00412 -0.00956
O8 -0.00122 -0.00107 -0.00158
O9 0.00405 0.02121 -0.00330
O10 -0.00461 0.00320 0.00446
O11 -0.02008 0.01385 -0.00888
O12 0.00074 0.00553 -0.00273
O13 -0.00316 0.01548 0.00262
O14 0.00264 0.00741 -0.00022
O15 -0.00179 0.00163 0.00322
O16 -0.00013 0.00093 -0.00185
O17 0.00028 -0.00100 -0.00063
O18 -0.00318 -0.00040 -0.00467
O19 -0.01341 0.00003 0.00132
O20 0.00063 -0.00105 0.00069
O21 -0.00032 -0.00171 -0.00039
O22 -0.00133 -0.00164 0.00007
O23 0.00204 -0.00826 0.00027
O24 -0.00156 -0.00516 0.00157
V1 0.02066 0.00013 -0.00391
V2 0.00476 0.00728 -0.00567
V3 0.00035 0.00825 -0.00004
V4 0.00033 -0.00068 0.00208
V5 0.00510 0.04467 0.00457
V6 0.00217 -0.00603 -0.00603
Cu1 0.05132 -0.11286 0.01232
Cu2 -0.00136 -0.00367 -0.00303
Cu3 -0.00108 0.00477 0.00076
Cu4 -0.00174 0.00475 -0.00071
I1 -0.03005 0.03923 -0.01780
I2 -0.00033 0.00082 -0.00016

I1 moved by -0.00972 -0.01142 0.00000
Be1 0.00044 0.00125 -0.00028
Be2 -0.00065 0.00141 0.00030
Be3 0.00077 -0.00208 0.00037
Be4 -0.00093 0.00111 -0.00049
Be5 0.00084 0.00011 -0.00002
Be6 -0.00088 0.00040 0.00019
O1 0.00375 -0.00095 0.00061
O2 -0.00385 -0.00195 -0.00060
O3 -0.00014 -0.00485 -0.00740
O4 -0.00033 -0.00266 0.00237
O5 0.00036 -0.00069 0.00015
O6 -0.00050 -0.00085 -0.00019
O7 0.00078 -0.00054 0.00024
O8 -0.00056 -0.00094 0.00036
O9 0.00521 0.00196 -0.00130
O10 -0.00119 -0.00118 -0.01003
O11 0.00338 0.00059 0.00103
O12 -0.00300 -0.00083 -0.00142
O13 -0.00441 0.00342 0.00396
O14 -0.01702 -0.00424 0.00451
O15 -0.00189 -0.00248 -0.00090
O16 0.00209 -0.00260 0.00109
O17 -0.00109 -0.00062 0.00151
O18 -0.00113 -0.00045 0.00059
O19 -0.00517 -0.00160 -0.00216
O20 -0.00321 0.00036 -0.00035
O21 0.00140 0.00051 0.00120
O22 -0.00148 0.00052 -0.00114
O23 0.00005 0.00237 -0.00236
O24 -0.01045 -0.00495 0.00350
V1 0.00073 -0.00441 0.00089
V2 0.00260 0.00069 -0.00049
V3 -0.00026 0.00226 0.00008
V4 0.00066 0.00246 -0.00012
V5 -0.00093 0.00008 -0.00063
V6 -0.00201 0.00123 0.00157
Cu1 0.00094 -0.00807 0.00457
Cu2 -0.03640 -0.04652 -0.02020
Cu3 -0.00094 0.00156 0.00009
Cu4 0.00034 0.00177 0.00003
I1 0.07409 0.06801 0.02089
I2 0.00001 0.00143 0.00000

I1 moved by 0.00972 0.01142 0.00000
Be1 0.00115 0.00025 -0.00138
Be2 -0.00093 0.00010 0.00137
Be3 -0.00076 0.00104 -0.00034
Be4 -0.00071 0.00035 -0.00109
Be5 0.00080 0.00131 0.00160
Be6 0.00085 -0.00153 -0.00019
O1 0.00237 -0.00033 0.00015
O2 -0.00225 0.00067 -0.00016
O3 0.00170 -0.00020 0.00361
O4 -0.00125 -0.00239 0.00136
O5 0.00026 -0.00043 -0.00018
O6 -0.00013 -0.00027 0.00023
O7 0.00031 -0.00037 0.00031
O8 -0.00052 0.00002 -0.00092
O9 -0.00103 0.00012 -0.00208
O10 -0.00304 0.00328 0.01357
O11 -0.00041 0.00076 0.00069
O12 0.00008 0.00222 -0.00029
O13 0.00373 -0.00470 0.00210
O14 0.01817 0.00312 -0.01071
O15 -0.00183 -0.00262 -0.00068
O16 0.00163 -0.00250 0.00048
O17 0.00110 -0.00049 -0.00088
O18 0.00111 -0.00065 -0.00123
O19 0.00572 0.00072 0.00108
O20 0.00266 -0.00123 0.00145
O21 0.00206 0.00161 0.00299
O22 -0.00199 0.00160 -0.00304
O23 0.00165 -0.00104 -0.00065
O24 0.00840 0.00611 -0.00039
V1 -0.00127 0.00327 0.00033
V2 -0.00198 -0.00174 -0.00080
V3 0.00029 0.00043 -0.00013
V4 0.00067 -0.00353 0.00069
V5 -0.00038 -0.00113 0.00006
V6 0.00199 0.00148 -0.00155
Cu1 -0.00103 0.00989 -0.00273
Cu2 0.03944 0.05153 0.02032
Cu3 -0.00082 0.00058 -0.00028
Cu4 0.00140 0.00036 0.00017
I1 -0.07722 -0.06742 -0.02286
I2 -0.00001 0.00177 0.00000

I1 moved by 0.00000 0.00000 -0.01500
Be1 0.00075 0.00127 -0.00082
Be2 -0.00084 0.00018 0.00087
Be3 0.00062 -0.00056 -0.00039
Be4 -0.00258 0.00199 -0.00302
Be5 -0.00079 -0.00045 -0.00136
Be6 0.00078 -0.00055 0.00047
O1 0.00291 -0.00047 0.00013
O2 -0.00319 -0.00082 -0.00062
O3 -0.00348 -0.00267 -0.00381
O4 -0.00493 -0.00244 0.00004
O5 0.00060 -0.00021 -0.00018
O6 -0.00004 -0.00090 -0.00013
O7 0.00043 -0.00065 -0.00004
O8 -0.00066 -0.00026 -0.00060
O9 0.00010 0.00621 -0.01366
O10 -0.00402 -0.00398 -0.00997
O11 0.00207 -0.00038 0.00148
O12 -0.00093 0.00173 -0.00025
O13 0.00285 -0.00492 0.00772
O14 0.00357 0.00356 0.00159
O15 -0.00171 -0.00257 -0.00034
O16 0.00200 -0.00250 0.00122
O17 0.00217 -0.00078 -0.00093
O18 0.00216 -0.00034 -0.00167
O19 -0.00300 -0.00164 -0.00199
O20 -0.00352 0.00071 -0.00087
O21 0.00155 0.00057 0.00326
O22 -0.00199 0.00163 -0.00097
O23 0.00264 -0.00225 -0.00020
O24 0.00099 0.00353 0.00278
V1 -0.00133 0.00028 -0.00167
V2 -0.00078 -0.00125 -0.00299
V3 0.00378 0.00119 -0.01023
V4 0.00058 -0.00012 0.00091
V5 -0.00075 -0.00094 0.00035
V6 -0.00242 0.00136 -0.00037
Cu1 -0.01431 0.01949 -0.00859
Cu2 -0.01385 -0.01708 -0.01036
Cu3 -0.00045 0.00140 -0.00029
Cu4 0.00133 0.00074 -0.00007
I1 0.03370 0.00128 0.05558
I2 0.00000 0.00161 0.00001
```

### The stretched cell

Its vectors, as rows in Å, are:

```
-7.8793   0.0000  -0.0003
 0.0003   0.0000  -7.8793
 0.0000  -9.2687   0.0000
```

It returned this stress in GPa, positive in tension:

```
0.7804  0.0000  0.0000
0.0000  0.7938  0.0000
0.0000  0.0000  0.7804
```

So its pressure is -0.7862 GPa from the relaxed cell's 0.0013, at a volume +1.20% from it. The largest force left on an atom is 3.3 meV/Å. Its displaced cells returned these forces in eV/Å, with the shifts in Å:

```
at rest
Be1 0.00072 0.00071 -0.00080
Be2 -0.00072 0.00071 0.00080
Be3 0.00000 -0.00061 0.00000
Be4 -0.00080 0.00071 -0.00072
Be5 0.00080 0.00071 0.00072
Be6 0.00000 -0.00061 0.00000
O1 0.00318 -0.00062 0.00042
O2 -0.00318 -0.00062 -0.00042
O3 0.00098 -0.00265 -0.00170
O4 -0.00098 -0.00265 0.00170
O5 0.00015 -0.00056 -0.00007
O6 -0.00015 -0.00056 0.00007
O7 0.00063 -0.00047 0.00031
O8 -0.00063 -0.00047 -0.00031
O9 0.00221 0.00114 -0.00181
O10 -0.00221 0.00114 0.00181
O11 0.00132 0.00050 0.00070
O12 -0.00132 0.00050 -0.00070
O13 -0.00042 -0.00062 0.00318
O14 0.00042 -0.00062 -0.00318
O15 -0.00170 -0.00265 -0.00098
O16 0.00170 -0.00265 0.00098
O17 0.00007 -0.00056 0.00015
O18 -0.00007 -0.00056 -0.00015
O19 0.00031 -0.00047 -0.00063
O20 -0.00031 -0.00047 0.00063
O21 0.00181 0.00114 0.00221
O22 -0.00181 0.00114 -0.00221
O23 0.00070 0.00050 -0.00132
O24 -0.00070 0.00050 0.00132
V1 -0.00031 -0.00050 0.00055
V2 0.00031 -0.00050 -0.00055
V3 0.00000 0.00172 0.00000
V4 0.00055 -0.00050 0.00031
V5 -0.00055 -0.00050 -0.00031
V6 0.00000 0.00172 0.00000
Cu1 -0.00009 0.00114 0.00100
Cu2 0.00009 0.00114 -0.00100
Cu3 -0.00100 0.00114 -0.00009
Cu4 0.00100 0.00114 0.00009
I1 0.00000 0.00152 0.00000
I2 0.00000 0.00152 0.00000

Be1 moved by -0.01500 0.00000 0.00000
Be1 0.23316 -0.01143 -0.00492
Be2 0.00939 0.00049 0.00765
Be3 -0.00913 0.00116 0.00688
Be4 -0.00167 0.00138 -0.00075
Be5 0.00153 0.00207 0.00075
Be6 -0.00627 -0.00258 0.00792
O1 0.01421 -0.00922 -0.00019
O2 0.01593 0.01623 0.00365
O3 0.00173 -0.00378 -0.00197
O4 -0.00468 -0.00473 0.00557
O5 -0.01351 -0.00060 0.00547
O6 -0.07288 -0.00599 0.00148
O7 -0.04011 -0.00023 -0.01391
O8 -0.00658 0.00177 -0.02613
O9 0.00259 0.00093 -0.00102
O10 -0.00512 0.00138 0.00607
O11 0.00924 0.01234 0.00050
O12 0.00847 -0.02044 -0.00082
O13 0.00098 0.00066 0.00177
O14 0.00172 -0.00311 -0.00606
O15 -0.00529 -0.00610 -0.00260
O16 -0.02031 -0.01453 0.00720
O17 0.00051 -0.00070 0.00081
O18 -0.00059 -0.00074 -0.00092
O19 0.00176 -0.00030 -0.00105
O20 0.00092 -0.00124 0.00090
O21 -0.03103 0.01102 0.00584
O22 -0.00506 0.00610 -0.00464
O23 0.00180 0.00027 -0.00262
O24 0.00134 0.00112 0.00114
V1 -0.00137 0.00070 0.00231
V2 -0.00128 -0.00121 -0.00056
V3 0.01373 -0.00174 -0.00275
V4 -0.06375 0.00180 0.04138
V5 -0.01079 -0.00352 -0.03460
V6 0.00777 0.00687 -0.00474
Cu1 0.00157 -0.00189 0.00103
Cu2 0.00224 0.00788 -0.00153
Cu3 -0.02594 0.01836 0.00073
Cu4 -0.00323 -0.00054 0.00274
I1 -0.00026 0.00119 -0.00009
I2 -0.00174 0.00087 0.00008

Be1 moved by 0.01500 0.00000 0.00000
Be1 -0.24390 0.01134 0.01250
Be2 -0.01088 0.00090 -0.00614
Be3 0.00916 -0.00245 -0.00692
Be4 0.00011 0.00005 -0.00067
Be5 0.00003 -0.00064 0.00067
Be6 0.00631 0.00141 -0.00797
O1 -0.00790 0.00800 0.00102
O2 -0.02239 -0.01757 -0.00449
O3 0.00020 -0.00147 -0.00138
O4 0.00279 -0.00053 -0.00223
O5 0.01387 -0.00051 -0.00562
O6 0.08601 0.00524 -0.00555
O7 0.03897 -0.00054 0.01076
O8 0.00530 -0.00268 0.02558
O9 0.00177 0.00129 -0.00253
O10 0.00079 0.00084 -0.00255
O11 -0.00664 -0.01134 0.00091
O12 -0.01115 0.02161 -0.00056
O13 -0.00183 -0.00188 0.00461
O14 -0.00088 0.00189 -0.00029
O15 0.00202 0.00094 0.00078
O16 0.02433 0.00973 -0.00561
O17 -0.00039 -0.00042 -0.00055
O18 0.00046 -0.00039 0.00065
O19 -0.00118 -0.00064 -0.00020
O20 -0.00152 0.00031 0.00036
O21 0.03518 -0.00862 -0.00140
O22 0.00156 -0.00391 0.00030
O23 -0.00040 0.00068 0.00000
O24 -0.00276 -0.00018 0.00149
V1 0.00075 -0.00167 -0.00124
V2 0.00192 0.00024 -0.00050
V3 -0.01412 0.00504 0.00255
V4 0.06584 -0.00291 -0.04121
V5 0.00962 0.00248 0.03391
V6 -0.00814 -0.00326 0.00448
Cu1 -0.00172 0.00416 0.00094
Cu2 -0.00211 -0.00567 -0.00045
Cu3 0.02374 -0.01573 -0.00087
Cu4 0.00520 0.00285 -0.00253
I1 0.00025 0.00185 0.00009
I2 0.00172 0.00215 -0.00012

Be1 moved by 0.00000 0.00000 -0.01500
Be1 -0.00495 -0.00973 0.18626
Be2 0.00622 -0.00241 -0.01591
Be3 -0.00331 -0.00691 0.00176
Be4 0.00327 0.00102 0.00004
Be5 -0.00327 0.00075 -0.00018
Be6 -0.00234 0.00563 0.00241
O1 0.01546 -0.01249 0.00416
O2 -0.00738 -0.00611 -0.00371
O3 -0.00250 0.00091 0.00225
O4 0.00414 0.00093 -0.00148
O5 -0.01699 -0.00056 0.01537
O6 0.01498 0.00062 -0.01799
O7 -0.02338 0.00016 -0.02813
O8 -0.00027 -0.00134 0.01022
O9 -0.00517 -0.00461 0.00732
O10 0.00471 -0.00369 -0.00568
O11 0.00790 0.01621 0.00357
O12 -0.00174 0.00729 -0.00180
O13 -0.00055 0.00365 0.00055
O14 0.00161 0.00183 -0.00224
O15 0.00409 0.00658 0.01146
O16 0.02263 0.02137 -0.02994
O17 -0.00296 -0.00076 -0.00369
O18 0.00236 -0.00079 0.00301
O19 -0.00197 -0.00040 0.00070
O20 0.00206 -0.00047 -0.00057
O21 0.01329 -0.01864 -0.02991
O22 0.00463 -0.00385 0.00734
O23 0.00203 -0.00363 0.00055
O24 -0.00118 -0.00332 -0.00162
V1 -0.00067 0.00107 -0.00364
V2 0.00091 -0.00011 0.00529
V3 -0.01965 -0.01522 -0.02004
V4 0.02239 -0.00179 -0.01489
V5 -0.01412 -0.00352 -0.06101
V6 -0.02334 0.02639 -0.02773
Cu1 0.00340 -0.00429 -0.00367
Cu2 -0.00214 -0.00215 0.00292
Cu3 0.00543 0.00565 0.01419
Cu4 -0.00503 0.00308 -0.00558
I1 -0.00002 0.00226 0.00002
I2 0.00140 0.00136 0.00004

Be1 moved by 0.00000 0.00000 0.01500
Be1 0.01230 0.01178 -0.18492
Be2 -0.00757 0.00383 0.01757
Be3 0.00325 0.00568 -0.00172
Be4 -0.00487 0.00039 -0.00146
Be5 0.00487 0.00067 0.00161
Be6 0.00230 -0.00685 -0.00236
O1 -0.00902 0.01120 -0.00332
O2 0.00110 0.00494 0.00289
O3 0.00445 -0.00617 -0.00559
O4 -0.00611 -0.00622 0.00486
O5 0.01742 -0.00055 -0.01557
O6 -0.01524 -0.00177 0.01847
O7 0.01991 -0.00085 0.02356
O8 -0.00108 0.00042 -0.01097
O9 0.00957 0.00686 -0.01089
O10 -0.00915 0.00596 0.00930
O11 -0.00521 -0.01515 -0.00215
O12 -0.00085 -0.00639 0.00041
O13 -0.00028 -0.00486 0.00580
O14 -0.00077 -0.00307 -0.00414
O15 -0.00746 -0.01177 -0.01335
O16 -0.01977 -0.02973 0.03323
O17 0.00312 -0.00036 0.00398
O18 -0.00251 -0.00034 -0.00330
O19 0.00259 -0.00054 -0.00196
O20 -0.00268 -0.00046 0.00183
O21 -0.01020 0.02322 0.03537
O22 -0.00826 0.00603 -0.01175
O23 -0.00063 0.00461 -0.00319
O24 -0.00020 0.00430 0.00425
V1 0.00004 -0.00206 0.00474
V2 -0.00029 -0.00090 -0.00638
V3 0.01959 0.01888 0.01996
V4 -0.02130 0.00079 0.01562
V5 0.01253 0.00250 0.05985
V6 0.02337 -0.02317 0.02765
Cu1 -0.00357 0.00652 0.00566
Cu2 0.00232 0.00444 -0.00492
Cu3 -0.00734 -0.00348 -0.01436
Cu4 0.00703 -0.00082 0.00576
I1 0.00002 0.00077 -0.00002
I2 -0.00141 0.00167 -0.00004

Be1 moved by 0.00000 -0.01500 0.00000
Be1 -0.00846 0.20921 -0.01768
Be2 -0.00053 0.01360 0.00397
Be3 -0.00027 -0.00003 -0.00028
Be4 -0.00077 -0.01287 -0.00207
Be5 0.00051 -0.01286 0.00139
Be6 0.00009 -0.00143 0.00129
O1 0.00447 -0.00211 0.00128
O2 -0.00622 -0.00236 -0.00212
O3 -0.00556 0.01064 0.00557
O4 0.00872 0.01081 -0.00566
O5 0.00267 -0.00430 -0.00155
O6 -0.00248 -0.01972 -0.00015
O7 0.00203 -0.02156 0.00096
O8 -0.00159 -0.00330 -0.00240
O9 0.01362 0.01553 -0.01361
O10 -0.01444 0.01489 0.01343
O11 0.00141 -0.00256 0.00032
O12 -0.00052 -0.00297 -0.00079
O13 0.00126 0.00232 0.00165
O14 -0.00085 0.00070 -0.00162
O15 -0.01105 -0.01695 -0.01415
O16 -0.03322 -0.06908 0.02239
O17 0.00013 0.00278 0.00007
O18 0.00028 0.00196 0.00067
O19 0.00137 0.00199 -0.00047
O20 -0.00175 0.00205 0.00056
O21 0.02509 -0.04963 -0.01089
O22 0.00599 -0.00880 0.00646
O23 0.00073 0.00298 -0.00215
O24 -0.00201 0.00611 0.00120
V1 -0.00048 -0.00420 -0.00005
V2 0.00063 -0.00805 -0.00027
V3 -0.03235 -0.02950 -0.02957
V4 0.00151 0.00568 0.00166
V5 -0.00322 0.00549 0.00039
V6 0.03467 -0.03844 0.03925
Cu1 -0.00250 0.00103 0.00469
Cu2 0.00428 0.00069 -0.00629
Cu3 0.02150 -0.00233 0.00457
Cu4 -0.00151 0.00098 -0.00125
I1 -0.00010 0.00226 0.00050
I2 -0.00108 0.00133 0.00075

Be1 moved by 0.00000 0.01500 0.00000
Be1 0.01433 -0.20684 0.00384
Be2 -0.00093 -0.01214 -0.00227
Be3 0.00026 -0.00113 0.00027
Be4 -0.00086 0.01426 0.00064
Be5 0.00115 0.01426 0.00006
Be6 -0.00010 0.00013 -0.00130
O1 0.00185 0.00096 -0.00045
O2 -0.00010 0.00123 0.00130
O3 0.00753 -0.01590 -0.00892
O4 -0.01072 -0.01611 0.00904
O5 -0.00223 0.00318 0.00128
O6 0.00082 0.01855 0.00078
O7 -0.00019 0.02059 0.00038
O8 0.00028 0.00239 0.00159
O9 -0.00914 -0.01322 0.00997
O10 0.00992 -0.01256 -0.00975
O11 0.00120 0.00343 0.00108
O12 -0.00210 0.00384 -0.00060
O13 -0.00208 -0.00355 0.00474
O14 0.00168 -0.00195 -0.00475
O15 0.00761 0.01163 0.01217
O16 0.03499 0.05622 -0.01482
O17 0.00004 -0.00389 0.00024
O18 -0.00046 -0.00308 -0.00101
O19 -0.00072 -0.00292 -0.00081
O20 0.00111 -0.00298 0.00071
O21 -0.02352 0.05882 0.01986
O22 -0.00963 0.01108 -0.01090
O23 0.00065 -0.00191 -0.00050
O24 0.00065 -0.00507 0.00145
V1 -0.00014 0.00317 0.00118
V2 -0.00002 0.00703 -0.00084
V3 0.03245 0.03314 0.02987
V4 -0.00054 -0.00668 -0.00084
V5 0.00209 -0.00646 -0.00075
V6 -0.03437 0.04142 -0.03890
Cu1 0.00229 0.00127 -0.00268
Cu2 -0.00404 0.00160 0.00423
Cu3 -0.02374 0.00450 -0.00477
Cu4 0.00353 0.00125 0.00145
I1 0.00010 0.00077 -0.00050
I2 0.00109 0.00172 -0.00075

Be3 moved by -0.00972 -0.01143 0.00000
Be1 -0.00379 0.00096 -0.00771
Be2 -0.00799 0.00130 0.00349
Be3 0.16358 0.16047 -0.02466
Be4 0.00549 0.00096 -0.00435
Be5 -0.00240 -0.00073 -0.00598
Be6 0.00571 -0.00965 0.00004
O1 -0.00827 0.01236 -0.00221
O2 -0.00439 0.00224 0.00016
O3 -0.00092 0.00019 -0.00020
O4 0.00181 0.00078 0.00134
O5 0.01334 0.00121 -0.00651
O6 0.00074 0.00057 0.00039
O7 0.00633 0.00432 0.01276
O8 -0.00056 -0.00026 0.00208
O9 0.00148 -0.00199 -0.00232
O10 0.00156 -0.00282 -0.00062
O11 -0.03049 -0.03165 0.03817
O12 -0.01835 -0.01963 0.00280
O13 -0.01471 -0.01957 0.00421
O14 -0.06007 -0.03318 -0.01899
O15 -0.00080 -0.00586 -0.00246
O16 0.00461 -0.00638 0.00446
O17 0.00020 -0.00011 0.00055
O18 0.00748 0.00046 0.01345
O19 -0.01686 -0.00250 0.00390
O20 -0.00494 0.00070 -0.00007
O21 0.00417 0.00429 0.00537
O22 -0.00132 0.00357 -0.00377
O23 0.00027 0.01915 -0.00693
O24 -0.00164 0.00520 0.00112
V1 0.00821 -0.04534 -0.03354
V2 0.00956 -0.00749 0.00469
V3 -0.00230 -0.00513 0.00025
V4 0.00561 -0.00489 -0.00377
V5 -0.02526 -0.04969 0.00193
V6 -0.00538 0.00948 0.00106
Cu1 -0.00834 0.02316 0.00576
Cu2 -0.02610 0.00163 0.01803
Cu3 -0.00040 -0.00326 -0.00230
Cu4 0.00403 -0.00523 0.00005
I1 0.00084 -0.00021 0.00049
I2 0.00024 0.00255 -0.00012

Be3 moved by 0.00972 0.01143 0.00000
Be1 0.00530 0.00047 0.00613
Be2 0.00661 0.00012 -0.00185
Be3 -0.16090 -0.15936 0.03609
Be4 -0.00710 0.00047 0.00289
Be5 0.00402 0.00214 0.00736
Be6 -0.00570 0.00842 0.00004
O1 0.01465 -0.01362 0.00305
O2 -0.00188 -0.00340 -0.00099
O3 0.00288 -0.00549 -0.00318
O4 -0.00376 -0.00607 0.00207
O5 -0.01305 -0.00230 0.00639
O6 -0.00117 -0.00167 -0.00020
O7 -0.00511 -0.00535 -0.01204
O8 -0.00076 -0.00065 -0.00284
O9 0.00295 0.00427 -0.00129
O10 -0.00597 0.00507 0.00424
O11 0.03777 0.03627 -0.04201
O12 0.01638 0.02031 -0.00508
O13 0.01306 0.01881 0.00165
O14 0.05400 0.02590 0.00811
O15 -0.00261 0.00054 0.00049
O16 -0.00122 0.00107 -0.00252
O17 -0.00003 -0.00102 -0.00019
O18 -0.00758 -0.00157 -0.01369
O19 0.01756 0.00161 -0.00515
O20 0.00413 -0.00162 0.00135
O21 -0.00056 -0.00202 -0.00095
O22 -0.00231 -0.00129 -0.00066
O23 0.00115 -0.01808 0.00427
O24 0.00025 -0.00427 0.00147
V1 -0.00907 0.04400 0.03439
V2 -0.00867 0.00674 -0.00591
V3 0.00230 0.00855 -0.00026
V4 -0.00443 0.00357 0.00445
V5 0.02444 0.04907 -0.00305
V6 0.00536 -0.00603 -0.00105
Cu1 0.00804 -0.02103 -0.00374
Cu2 0.02579 0.00066 -0.01971
Cu3 -0.00163 0.00555 0.00213
Cu4 -0.00205 0.00746 0.00012
I1 -0.00081 0.00326 -0.00047
I2 -0.00024 0.00048 0.00013

Be3 moved by 0.00000 0.00000 -0.01500
Be1 0.00762 0.00044 0.00093
Be2 0.00618 0.00099 0.00255
Be3 -0.04698 -0.00199 0.18907
Be4 0.00151 0.00061 -0.00701
Be5 0.00313 0.00081 -0.00557
Be6 0.00000 -0.00060 0.00881
O1 0.01131 -0.00782 0.00136
O2 0.00493 0.00657 0.00053
O3 0.00047 -0.00255 -0.00044
O4 -0.00149 -0.00276 0.00296
O5 -0.00897 -0.00189 0.00441
O6 -0.00931 0.00080 0.00456
O7 -0.00245 -0.00119 -0.01381
O8 -0.00374 0.00023 -0.01454
O9 0.00104 0.00096 0.00015
O10 -0.00339 0.00133 0.00379
O11 0.02349 0.01268 -0.06059
O12 0.01750 -0.00902 -0.05936
O13 -0.01836 0.00460 -0.02688
O14 -0.01863 -0.00700 -0.03385
O15 -0.00129 -0.00178 0.00095
O16 0.00209 -0.00352 0.00290
O17 0.00438 -0.00062 0.00773
O18 0.00422 -0.00050 0.00737
O19 -0.00666 0.00151 0.00129
O20 -0.00745 -0.00236 0.00258
O21 0.00153 0.00119 0.00257
O22 -0.00209 0.00108 -0.00185
O23 0.00088 0.00715 -0.00491
O24 -0.00052 -0.00619 -0.00229
V1 -0.00164 -0.02621 -0.01526
V2 -0.00070 0.02511 -0.01653
V3 -0.00014 0.00173 -0.00294
V4 0.01193 -0.03004 0.00990
V5 0.01072 0.02895 0.00915
V6 -0.00144 0.00170 -0.00595
Cu1 0.01409 -0.00973 0.00773
Cu2 0.01427 0.01200 0.00558
Cu3 -0.00383 0.00335 -0.00195
Cu4 -0.00184 -0.00106 -0.00175
I1 0.00038 0.00153 -0.00038
I2 -0.00078 0.00152 -0.00099

O1 moved by -0.01500 0.00000 0.00000
Be1 0.01170 0.00201 0.01135
Be2 0.01835 0.00375 -0.00339
Be3 -0.00978 -0.00727 0.00806
Be4 -0.00342 -0.00082 0.00072
Be5 0.00174 -0.00084 0.00361
Be6 -0.03071 0.00974 0.01007
O1 0.26025 -0.18116 0.02954
O2 -0.01582 -0.00650 0.02365
O3 -0.00071 -0.00215 0.00040
O4 -0.00191 -0.00277 0.00145
O5 -0.03460 0.00640 0.01470
O6 -0.00962 -0.00097 0.00265
O7 -0.00875 0.00059 -0.04043
O8 -0.01289 -0.00565 0.00217
O9 0.00223 0.00276 -0.00029
O10 -0.00402 0.00301 0.00271
O11 0.02832 0.03056 0.00337
O12 0.00174 -0.00277 -0.00197
O13 0.00117 0.00464 -0.00090
O14 0.00130 0.00642 0.00095
O15 -0.00429 -0.00087 0.00173
O16 0.00134 -0.00149 -0.00138
O17 -0.00008 -0.00034 -0.00115
O18 -0.00250 0.00035 -0.00357
O19 0.00847 0.00158 -0.00146
O20 0.00122 -0.00009 -0.00022
O21 -0.00058 -0.00320 -0.00248
O22 -0.01281 0.00246 -0.00695
O23 -0.02537 0.05675 -0.00334
O24 0.00400 -0.00066 0.00083
V1 -0.00592 -0.01950 0.00641
V2 -0.00143 -0.00370 0.00127
V3 0.00851 0.00132 0.00011
V4 0.01065 0.00956 -0.00378
V5 -0.14157 0.10148 -0.03340
V6 0.00233 -0.00148 -0.00327
Cu1 0.00224 -0.00794 -0.00037
Cu2 0.00213 0.00164 -0.00187
Cu3 -0.00903 0.00421 0.00524
Cu4 -0.03655 0.00103 -0.01375
I1 -0.00018 0.00252 -0.00018
I2 0.00483 -0.00263 -0.00684

O1 moved by 0.01500 0.00000 0.00000
Be1 -0.01040 -0.00060 -0.01312
Be2 -0.01997 -0.00236 0.00509
Be3 0.00985 0.00613 -0.00818
Be4 0.00183 0.00228 -0.00213
Be5 -0.00016 0.00229 -0.00216
Be6 0.03002 -0.00963 -0.00875
O1 -0.25302 0.18574 -0.02871
O2 0.00972 0.00540 -0.02431
O3 0.00263 -0.00315 -0.00377
O4 -0.00003 -0.00252 0.00194
O5 0.03560 -0.00792 -0.01499
O6 0.00939 -0.00015 -0.00249
O7 0.01009 -0.00145 0.04200
O8 0.01146 0.00460 -0.00264
O9 0.00219 -0.00051 -0.00335
O10 -0.00038 -0.00076 0.00089
O11 -0.02634 -0.03007 -0.00208
O12 -0.00440 0.00377 0.00060
O13 -0.00202 -0.00596 0.00735
O14 -0.00048 -0.00768 -0.00731
O15 0.00092 -0.00447 -0.00373
O16 0.00204 -0.00382 0.00337
O17 0.00021 -0.00079 0.00141
O18 0.00232 -0.00148 0.00324
O19 -0.00778 -0.00256 0.00019
O20 -0.00180 -0.00085 0.00147
O21 0.00420 0.00552 0.00696
O22 0.00908 -0.00020 0.00239
O23 0.02653 -0.05499 0.00082
O24 -0.00540 0.00138 0.00146
V1 0.00525 0.01863 -0.00531
V2 0.00203 0.00288 -0.00236
V3 -0.00851 0.00205 -0.00011
V4 -0.00972 -0.01074 0.00426
V5 0.14516 -0.10988 0.03416
V6 -0.00233 0.00494 0.00333
Cu1 -0.00246 0.01032 0.00237
Cu2 -0.00196 0.00064 -0.00015
Cu3 0.00713 -0.00205 -0.00542
Cu4 0.03404 0.00180 0.01057
I1 0.00020 0.00050 0.00018
I2 -0.00474 0.00574 0.00701

O1 moved by 0.00000 0.00000 -0.01500
Be1 0.00012 0.00159 0.00294
Be2 0.00342 0.00244 -0.00251
Be3 -0.00162 -0.00274 0.00098
Be4 -0.00067 -0.00097 0.00068
Be5 -0.00038 -0.00056 0.00202
Be6 0.01723 -0.02698 -0.05317
O1 0.03510 -0.00067 0.17296
O2 0.02051 0.00532 -0.03013
O3 0.00123 -0.00122 -0.00200
O4 0.00042 -0.00111 0.00012
O5 -0.00785 -0.01190 0.01412
O6 0.00185 -0.00018 -0.00201
O7 -0.01094 0.01388 -0.00167
O8 -0.00102 -0.00227 0.00571
O9 0.00175 0.00130 -0.00110
O10 -0.00204 0.00127 0.00126
O11 0.00745 0.00784 0.00272
O12 -0.00181 0.00229 -0.00256
O13 -0.00060 -0.00109 0.00404
O14 0.00061 0.00160 -0.00158
O15 -0.00267 -0.00258 -0.00006
O16 0.00276 -0.00292 0.00030
O17 -0.00125 -0.00052 -0.00267
O18 -0.00030 -0.00015 -0.00003
O19 0.00053 0.00063 -0.00010
O20 0.00230 -0.00060 -0.00048
O21 0.00153 -0.00015 0.00030
O22 -0.00789 0.00186 -0.00234
O23 0.00320 0.00396 0.00941
O24 -0.00172 -0.01337 -0.01414
V1 0.00042 -0.00368 -0.00072
V2 -0.00076 0.00478 0.00277
V3 0.00169 -0.00033 0.00444
V4 -0.00847 -0.01067 -0.00182
V5 -0.03315 0.04181 -0.06706
V6 0.00035 0.00217 -0.00060
Cu1 0.00076 -0.00086 -0.00004
Cu2 -0.00011 0.00083 -0.00088
Cu3 0.00099 -0.00098 0.00850
Cu4 -0.01795 -0.00187 -0.02843
I1 -0.00001 0.00181 -0.00022
I2 -0.00302 -0.00702 -0.01693

O1 moved by 0.00000 0.00000 0.01500
Be1 0.00133 -0.00014 -0.00454
Be2 -0.00471 -0.00097 0.00408
Be3 0.00156 0.00147 -0.00090
Be4 -0.00094 0.00237 -0.00212
Be5 0.00200 0.00197 -0.00059
Be6 -0.01982 0.02962 0.05621
O1 -0.02296 -0.00521 -0.17369
O2 -0.02747 -0.00661 0.02993
O3 0.00074 -0.00406 -0.00139
O4 -0.00237 -0.00418 0.00327
O5 0.00812 0.01079 -0.01404
O6 -0.00221 -0.00096 0.00218
O7 0.01255 -0.01520 0.00250
O8 -0.00026 0.00134 -0.00636
O9 0.00268 0.00099 -0.00252
O10 -0.00240 0.00103 0.00238
O11 -0.00472 -0.00660 -0.00127
O12 -0.00081 -0.00133 0.00114
O13 -0.00021 -0.00008 0.00226
O14 0.00022 -0.00281 -0.00478
O15 -0.00074 -0.00271 -0.00187
O16 0.00062 -0.00238 0.00166
O17 0.00141 -0.00060 0.00298
O18 0.00014 -0.00097 -0.00026
O19 0.00010 -0.00154 -0.00116
O20 -0.00294 -0.00033 0.00174
O21 0.00210 0.00243 0.00413
O22 0.00411 0.00042 -0.00206
O23 -0.00150 -0.00328 -0.01201
O24 0.00034 0.01465 0.01701
V1 -0.00102 0.00266 0.00178
V2 0.00138 -0.00584 -0.00386
V3 -0.00168 0.00376 -0.00443
V4 0.00961 0.00972 0.00254
V5 0.03087 -0.04180 0.06486
V6 -0.00034 0.00124 0.00057
Cu1 -0.00091 0.00307 0.00204
Cu2 0.00029 0.00145 -0.00113
Cu3 -0.00301 0.00326 -0.00866
Cu4 0.01792 0.00427 0.02744
I1 0.00001 0.00123 0.00022
I2 0.00292 0.00986 0.01668

O1 moved by 0.00000 -0.01500 0.00000
Be1 -0.00799 -0.00083 -0.01273
Be2 -0.01774 -0.00109 0.00633
Be3 0.00792 0.00979 -0.00727
Be4 0.00345 0.00366 -0.00198
Be5 -0.00165 0.00204 -0.00178
Be6 0.00464 -0.03123 -0.00617
O1 -0.18438 0.29036 -0.00094
O2 0.00297 0.01260 -0.00662
O3 -0.00266 -0.00098 0.00066
O4 -0.00016 -0.00177 0.00205
O5 0.03543 0.00827 -0.02703
O6 0.00596 -0.00018 -0.00083
O7 0.00707 0.00940 0.04237
O8 0.00163 0.00112 0.00218
O9 0.00107 -0.00183 -0.00280
O10 0.00036 -0.00183 0.00030
O11 -0.00588 -0.03846 0.00036
O12 -0.00385 -0.00145 0.00022
O13 -0.00263 -0.00928 0.01028
O14 -0.00010 -0.00926 -0.00848
O15 -0.00033 -0.00574 -0.00412
O16 0.00269 -0.00495 0.00364
O17 -0.00098 -0.00136 -0.00069
O18 0.00269 -0.00156 0.00424
O19 -0.00576 -0.00430 0.00009
O20 0.00158 -0.00141 0.00051
O21 0.00484 0.00665 0.00740
O22 0.00565 0.00639 -0.00280
O23 0.04007 -0.04770 0.00393
O24 -0.00316 -0.01478 -0.02310
V1 0.00282 0.02125 -0.00546
V2 0.00013 0.01216 0.00011
V3 -0.00232 -0.00428 -0.00259
V4 -0.00447 -0.00647 -0.00221
V5 0.13306 -0.19703 0.04976
V6 -0.00187 0.00789 0.00283
Cu1 -0.00217 0.01267 0.00184
Cu2 -0.00126 0.00316 0.00027
Cu3 0.00307 -0.00729 -0.00258
Cu4 -0.01444 -0.01490 -0.01393
I1 0.00077 0.00033 0.00017
I2 -0.00409 0.00221 -0.00539

O1 moved by 0.00000 0.01500 0.00000
Be1 0.00923 0.00224 0.01096
Be2 0.01605 0.00250 -0.00472
Be3 -0.00779 -0.01096 0.00712
Be4 -0.00506 -0.00221 0.00056
Be5 0.00326 -0.00060 0.00322
Be6 -0.00699 0.03263 0.00976
O1 0.18262 -0.28489 -0.00535
O2 -0.00892 -0.01374 0.00530
O3 0.00463 -0.00434 -0.00407
O4 -0.00179 -0.00354 0.00135
O5 -0.03450 -0.00897 0.02618
O6 -0.00609 -0.00093 0.00094
O7 -0.00583 -0.00992 -0.04069
O8 -0.00275 -0.00201 -0.00276
O9 0.00338 0.00411 -0.00089
O10 -0.00476 0.00410 0.00331
O11 0.00846 0.03850 0.00108
O12 0.00116 0.00254 -0.00158
O13 0.00178 0.00797 -0.00382
O14 0.00091 0.00799 0.00212
O15 -0.00302 0.00043 0.00215
O16 0.00070 -0.00034 -0.00167
O17 0.00113 0.00024 0.00099
O18 -0.00285 0.00042 -0.00456
O19 0.00636 0.00335 -0.00136
O20 -0.00221 0.00046 0.00076
O21 -0.00121 -0.00432 -0.00293
O22 -0.00925 -0.00416 -0.00163
O23 -0.03940 0.04889 -0.00641
O24 0.00176 0.01567 0.02582
V1 -0.00346 -0.02205 0.00650
V2 0.00051 -0.01305 -0.00122
V3 0.00227 0.00772 0.00260
V4 0.00530 0.00520 0.00286
V5 -0.12362 0.18593 -0.04697
V6 0.00183 -0.00446 -0.00277
Cu1 0.00190 -0.01021 0.00021
Cu2 0.00141 -0.00091 -0.00228
Cu3 -0.00491 0.00949 0.00235
Cu4 0.01640 0.01764 0.01418
I1 -0.00075 0.00269 -0.00017
I2 0.00410 0.00090 0.00552

O3 moved by -0.01500 0.00000 0.00000
Be1 0.00148 -0.00583 -0.00428
Be2 -0.00443 -0.00900 0.00591
Be3 0.00068 -0.00369 -0.00051
Be4 -0.03313 0.02099 -0.00743
Be5 0.01323 0.01385 0.00241
Be6 0.00192 0.00265 -0.00156
O1 0.00153 -0.00429 0.00067
O2 -0.00413 -0.00144 0.00097
O3 0.25215 -0.21536 -0.13733
O4 -0.02972 -0.02093 0.02592
O5 0.00296 -0.00003 -0.00162
O6 -0.00131 0.00082 0.00154
O7 0.00149 0.00063 0.00373
O8 -0.00166 0.00128 -0.00351
O9 0.00967 0.01120 -0.00392
O10 -0.00198 -0.00238 0.00195
O11 0.00190 0.00342 0.00042
O12 -0.00263 0.00447 -0.00031
O13 0.00050 0.00253 0.00044
O14 -0.00027 0.00206 -0.00079
O15 0.00022 0.00208 0.00039
O16 0.00072 0.00058 -0.00039
O17 -0.01669 0.01441 -0.03135
O18 -0.00709 -0.00264 -0.00842
O19 -0.03527 0.01713 0.01391
O20 -0.00874 -0.00160 0.00329
O21 0.03549 0.00490 0.00928
O22 -0.02183 0.02252 -0.01453
O23 -0.00078 -0.00656 0.00050
O24 -0.00018 -0.00750 0.00090
V1 0.01951 0.00309 -0.00083
V2 0.01030 0.00365 0.01256
V3 -0.18343 0.14655 0.13297
V4 0.00352 -0.00365 0.00045
V5 -0.00307 0.00012 -0.00208
V6 -0.00524 -0.00364 0.00456
Cu1 -0.00175 -0.00164 -0.00031
Cu2 0.00058 -0.00024 -0.00227
Cu3 -0.00504 0.00522 -0.00244
Cu4 0.01034 0.00373 0.00458
I1 -0.00018 0.00085 -0.00338
I2 0.00037 0.00170 -0.00011

O3 moved by 0.01500 0.00000 0.00000
Be1 -0.00005 0.00726 0.00267
Be2 0.00304 0.01043 -0.00434
Be3 -0.00069 0.00246 0.00051
Be4 0.03004 -0.01610 0.00540
Be5 -0.01157 -0.01246 -0.00096
Be6 -0.00193 -0.00387 0.00155
O1 0.00487 0.00301 0.00019
O2 -0.00225 0.00019 -0.00182
O3 -0.25214 0.21394 0.14209
O4 0.02805 0.01563 -0.02298
O5 -0.00262 -0.00106 0.00142
O6 0.00099 -0.00195 -0.00139
O7 -0.00022 -0.00157 -0.00312
O8 0.00039 -0.00222 0.00288
O9 -0.00522 -0.00922 0.00028
O10 -0.00248 0.00464 0.00169
O11 0.00075 -0.00243 0.00098
O12 -0.00001 -0.00349 -0.00109
O13 -0.00131 -0.00374 0.00590
O14 0.00109 -0.00325 -0.00553
O15 -0.00364 -0.00742 -0.00236
O16 0.00269 -0.00590 0.00236
O17 0.01702 -0.01541 0.03158
O18 0.00688 0.00153 0.00806
O19 0.03553 -0.01768 -0.01496
O20 0.00812 0.00068 -0.00202
O21 -0.03227 -0.00264 -0.00486
O22 0.01844 -0.02057 0.01008
O23 0.00218 0.00753 -0.00311
O24 -0.00121 0.00850 0.00174
V1 -0.02004 -0.00410 0.00193
V2 -0.00973 -0.00467 -0.01372
V3 0.18685 -0.15033 -0.14011
V4 -0.00241 0.00267 0.00018
V5 0.00190 -0.00110 0.00149
V6 0.00531 0.00718 -0.00462
Cu1 0.00154 0.00391 0.00235
Cu2 -0.00038 0.00252 0.00024
Cu3 0.00305 -0.00295 0.00229
Cu4 -0.00834 -0.00146 -0.00442
I1 0.00016 0.00218 0.00342
I2 -0.00037 0.00134 0.00011

O3 moved by 0.00000 0.00000 -0.01500
Be1 0.00043 0.00798 0.00312
Be2 0.00320 0.00808 -0.00235
Be3 0.00085 0.00062 0.00126
Be4 -0.02201 0.03476 -0.02268
Be5 -0.00499 -0.00865 -0.00296
Be6 -0.00040 -0.00194 0.00295
O1 0.00527 0.00175 0.00011
O2 -0.00342 -0.00096 -0.00200
O3 -0.14286 0.14068 0.23848
O4 0.02372 0.00601 -0.01283
O5 -0.00077 0.00040 0.00003
O6 0.00125 -0.00199 -0.00138
O7 -0.00016 -0.00159 -0.00351
O8 0.00004 -0.00236 0.00273
O9 -0.00091 -0.01053 0.00369
O10 -0.00284 0.00385 0.00106
O11 0.00136 -0.00092 0.00063
O12 -0.00106 -0.00367 -0.00085
O13 0.00055 0.00071 0.00060
O14 -0.00064 -0.00164 -0.00357
O15 -0.00317 -0.00595 -0.00197
O16 0.00317 -0.00619 0.00292
O17 -0.01402 0.01166 -0.01197
O18 0.00134 0.00019 0.00467
O19 0.01810 -0.00865 -0.00416
O20 -0.00028 0.00119 -0.00031
O21 -0.00902 -0.01842 -0.01343
O22 0.01036 -0.01037 0.02832
O23 0.00108 0.00574 -0.00289
O24 -0.00051 0.00050 -0.00077
V1 -0.00749 -0.00365 0.00213
V2 0.00156 -0.00093 0.00527
V3 0.14457 -0.14941 -0.20913
V4 -0.00139 0.00314 0.00043
V5 -0.00104 -0.00195 0.00267
V6 0.00310 0.00633 -0.00537
Cu1 -0.00153 0.00378 0.00301
Cu2 0.00372 0.00237 -0.00075
Cu3 0.00370 0.00118 0.00259
Cu4 -0.00540 -0.00076 -0.00259
I1 -0.00333 -0.00179 -0.00133
I2 -0.00013 0.00140 0.00015

O3 moved by 0.00000 0.00000 0.01500
Be1 0.00102 -0.00652 -0.00471
Be2 -0.00461 -0.00662 0.00399
Be3 -0.00088 -0.00182 -0.00126
Be4 0.02037 -0.03339 0.02196
Be5 0.00656 0.01001 0.00435
Be6 0.00040 0.00069 -0.00295
O1 0.00110 -0.00298 0.00072
O2 -0.00294 -0.00026 0.00115
O3 0.13661 -0.13734 -0.23819
O4 -0.02518 -0.01125 0.01598
O5 0.00107 -0.00153 -0.00020
O6 -0.00156 0.00086 0.00154
O7 0.00142 0.00065 0.00413
O8 -0.00130 0.00141 -0.00334
O9 0.00530 0.01250 -0.00735
O10 -0.00164 -0.00157 0.00262
O11 0.00128 0.00189 0.00077
O12 -0.00155 0.00469 -0.00056
O13 -0.00138 -0.00198 0.00580
O14 0.00151 0.00036 -0.00287
O15 -0.00024 0.00063 0.00001
O16 0.00024 0.00085 -0.00094
O17 0.01412 -0.01261 0.01239
O18 -0.00151 -0.00131 -0.00498
O19 -0.01731 0.00766 0.00274
O20 -0.00024 -0.00213 0.00157
O21 0.01254 0.02039 0.01768
O22 -0.01385 0.01258 -0.03228
O23 0.00032 -0.00471 0.00025
O24 -0.00089 0.00058 0.00343
V1 0.00677 0.00267 -0.00094
V2 -0.00109 -0.00011 -0.00658
V3 -0.13679 0.14466 0.20482
V4 0.00249 -0.00416 0.00019
V5 -0.00006 0.00098 -0.00327
V6 -0.00301 -0.00277 0.00526
Cu1 0.00136 -0.00150 -0.00097
Cu2 -0.00361 -0.00009 -0.00121
Cu3 -0.00569 0.00106 -0.00277
Cu4 0.00736 0.00302 0.00279
I1 0.00339 0.00485 0.00137
I2 0.00012 0.00164 -0.00015

O3 moved by 0.00000 -0.01500 0.00000
Be1 -0.00044 0.01395 0.00273
Be2 0.00139 0.01413 -0.00276
Be3 -0.00045 0.00349 0.00011
Be4 0.02185 -0.05808 0.01060
Be5 -0.00840 -0.01357 -0.00282
Be6 -0.00088 -0.00515 0.00041
O1 0.00369 0.00108 0.00183
O2 -0.00306 0.00027 -0.00195
O3 -0.21457 0.32081 0.14220
O4 0.01742 0.04946 -0.00699
O5 -0.00286 -0.00407 0.00297
O6 0.00222 -0.00301 -0.00190
O7 -0.00033 -0.00242 -0.00277
O8 0.00042 -0.00280 0.00333
O9 -0.00439 -0.04288 0.00089
O10 -0.00464 0.00653 0.00348
O11 0.00028 -0.00583 0.00077
O12 -0.00008 -0.00539 -0.00097
O13 -0.00048 -0.00370 0.00498
O14 0.00015 -0.00292 -0.00435
O15 -0.00520 -0.01019 -0.00419
O16 0.00496 -0.01020 0.00570
O17 0.02271 -0.01032 0.03187
O18 0.00235 0.00144 0.00567
O19 0.02681 -0.00829 -0.01092
O20 0.00751 0.00135 -0.00202
O21 -0.01670 -0.02225 -0.02448
O22 0.02024 -0.02138 0.01194
O23 0.00134 0.00914 -0.00297
O24 -0.00109 0.01108 0.00249
V1 -0.01200 -0.00556 0.00360
V2 -0.00983 -0.00690 -0.01351
V3 0.14121 -0.21624 -0.14322
V4 -0.00258 0.00414 0.00012
V5 0.00358 0.00401 -0.00071
V6 0.01150 0.01588 -0.01404
Cu1 -0.00158 0.00473 0.00566
Cu2 0.00165 0.00339 -0.00127
Cu3 0.00604 -0.00305 0.00571
Cu4 -0.00622 -0.00230 -0.00525
I1 -0.00163 -0.00002 -0.00004
I2 0.00006 0.00160 0.00008

O3 moved by 0.00000 0.01500 0.00000
Be1 0.00187 -0.01259 -0.00435
Be2 -0.00282 -0.01280 0.00438
Be3 0.00045 -0.00473 -0.00010
Be4 -0.02937 0.06722 -0.01372
Be5 0.00994 0.01501 0.00422
Be6 0.00087 0.00394 -0.00040
O1 0.00268 -0.00228 -0.00101
O2 -0.00330 -0.00150 0.00111
O3 0.21488 -0.33028 -0.13576
O4 -0.01915 -0.05387 0.01027
O5 0.00317 0.00297 -0.00312
O6 -0.00252 0.00190 0.00205
O7 0.00158 0.00150 0.00338
O8 -0.00169 0.00189 -0.00398
O9 0.00884 0.04618 -0.00448
O10 0.00027 -0.00429 0.00010
O11 0.00236 0.00686 0.00063
O12 -0.00256 0.00641 -0.00043
O13 -0.00035 0.00248 0.00138
O14 0.00069 0.00169 -0.00202
O15 0.00185 0.00498 0.00229
O16 -0.00162 0.00497 -0.00381
O17 -0.02263 0.00909 -0.03161
O18 -0.00250 -0.00258 -0.00597
O19 -0.02630 0.00732 0.00970
O20 -0.00813 -0.00230 0.00329
O21 0.02044 0.02442 0.02869
O22 -0.02369 0.02360 -0.01644
O23 0.00005 -0.00821 0.00034
O24 -0.00030 -0.01015 0.00014
V1 0.01139 0.00461 -0.00250
V2 0.01041 0.00592 0.01236
V3 -0.13383 0.21460 0.13548
V4 0.00368 -0.00517 0.00052
V5 -0.00469 -0.00509 0.00013
V6 -0.01162 -0.01250 0.01418
Cu1 0.00141 -0.00245 -0.00369
Cu2 -0.00148 -0.00112 -0.00070
Cu3 -0.00810 0.00531 -0.00591
Cu4 0.00824 0.00456 0.00541
I1 0.00163 0.00304 0.00003
I2 -0.00005 0.00144 -0.00008

O5 moved by -0.01500 0.00000 0.00000
Be1 -0.01300 0.00316 -0.01811
Be2 -0.07307 0.00218 0.01364
Be3 0.01094 0.00745 -0.00915
Be4 -0.00466 0.00063 -0.00140
Be5 0.00397 -0.00012 0.00150
Be6 0.00754 -0.00932 -0.01078
O1 -0.03215 0.03457 -0.00759
O2 -0.01266 -0.00662 0.00163
O3 0.00375 -0.00568 -0.00259
O4 -0.00214 -0.00502 0.00311
O5 0.55989 0.01785 -0.28419
O6 0.00794 -0.00110 -0.00187
O7 0.03551 0.00435 0.05532
O8 -0.04452 -0.00189 -0.02980
O9 0.00730 0.00558 -0.00694
O10 -0.00589 0.00564 0.00606
O11 -0.01384 -0.04577 -0.00065
O12 -0.00798 0.00517 0.00039
O13 -0.00030 -0.00503 0.00660
O14 -0.00242 -0.00146 -0.00191
O15 -0.01386 0.02899 0.03040
O16 0.00652 -0.00846 0.00926
O17 0.00221 -0.00036 0.00264
O18 -0.00227 -0.00033 -0.00263
O19 0.00075 -0.00114 -0.00131
O20 -0.00368 0.00011 0.00150
O21 0.00794 0.00516 0.01100
O22 -0.02595 -0.02142 0.01763
O23 -0.00313 0.00501 -0.00247
O24 -0.00096 0.00389 0.00392
V1 0.00214 -0.00271 0.00328
V2 0.00121 -0.00106 -0.00442
V3 -0.00954 0.01213 -0.01209
V4 0.01192 -0.00008 0.02524
V5 -0.39314 -0.01940 0.21887
V6 -0.01437 -0.01438 -0.01576
Cu1 -0.00948 0.00743 0.00398
Cu2 0.00187 0.00007 -0.00291
Cu3 0.00071 -0.00347 -0.00488
Cu4 0.01816 0.00207 0.00659
I1 -0.00004 0.00161 0.00024
I2 -0.00121 0.00176 -0.00137

O5 moved by 0.01500 0.00000 0.00000
Be1 0.01438 -0.00173 0.01630
Be2 0.08582 -0.00113 -0.01675
Be3 -0.01090 -0.00862 0.00913
Be4 0.00302 0.00080 -0.00004
Be5 -0.00234 0.00156 -0.00006
Be6 -0.00756 0.00801 0.01075
O1 0.03804 -0.03536 0.00838
O2 0.00634 0.00544 -0.00243
O3 -0.00183 0.00035 -0.00075
O4 0.00016 -0.00029 0.00030
O5 -0.55300 -0.01703 0.27036
O6 -0.00831 -0.00002 0.00207
O7 -0.03313 -0.00514 -0.05363
O8 0.04393 0.00097 0.02954
O9 -0.00289 -0.00326 0.00336
O10 0.00147 -0.00337 -0.00245
O11 0.01632 0.04614 0.00196
O12 0.00535 -0.00425 -0.00178
O13 -0.00052 0.00377 -0.00022
O14 0.00324 0.00022 -0.00446
O15 0.01050 -0.03449 -0.03253
O16 -0.00313 0.00318 -0.00723
O17 -0.00203 -0.00076 -0.00232
O18 0.00210 -0.00079 0.00232
O19 -0.00010 0.00020 0.00004
O20 0.00305 -0.00105 -0.00024
O21 -0.00431 -0.00286 -0.00646
O22 0.02242 0.02395 -0.02227
O23 0.00452 -0.00395 -0.00017
O24 -0.00042 -0.00287 -0.00127
V1 -0.00277 0.00168 -0.00215
V2 -0.00059 0.00006 0.00329
V3 0.00970 -0.00863 0.01192
V4 -0.01068 -0.00093 -0.02477
V5 0.36971 0.01690 -0.20168
V6 0.01447 0.01768 0.01559
Cu1 0.00922 -0.00519 -0.00195
Cu2 -0.00167 0.00223 0.00089
Cu3 -0.00271 0.00569 0.00460
Cu4 -0.01611 0.00020 -0.00637
I1 0.00004 0.00142 -0.00023
I2 0.00120 0.00128 0.00138

O5 moved by 0.00000 0.00000 -0.01500
Be1 0.00622 -0.00070 0.01467
Be2 0.00301 0.00119 -0.01730
Be3 -0.00474 -0.00505 0.00447
Be4 0.00223 0.00066 -0.00026
Be5 -0.00163 0.00108 0.00019
Be6 -0.00429 0.00426 0.00588
O1 0.01801 -0.02707 0.01441
O2 -0.00064 0.00025 -0.00252
O3 -0.00054 0.00040 -0.00158
O4 0.00049 -0.00067 0.00024
O5 -0.27181 -0.00901 0.22456
O6 -0.00212 -0.00040 -0.00155
O7 0.01080 -0.00264 -0.03871
O8 -0.00258 -0.00049 0.00519
O9 -0.00144 -0.00297 0.00218
O10 0.00094 -0.00230 -0.00217
O11 0.00347 0.02830 0.00919
O12 0.00077 0.00042 -0.00205
O13 -0.00020 0.00215 0.00077
O14 0.00174 0.00045 -0.00332
O15 0.01248 -0.02537 -0.01777
O16 0.00030 -0.00025 -0.00603
O17 -0.00160 -0.00068 -0.00204
O18 0.00160 -0.00073 0.00197
O19 -0.00021 0.00004 0.00019
O20 0.00180 -0.00070 -0.00016
O21 -0.00110 0.00028 -0.00595
O22 0.01924 0.01497 -0.00919
O23 0.00309 -0.00253 -0.00004
O24 -0.00064 -0.00186 -0.00075
V1 -0.00154 0.00085 -0.00214
V2 -0.00010 -0.00026 0.00269
V3 0.00022 -0.00886 0.01000
V4 -0.00162 -0.00109 -0.00038
V5 0.21195 0.01510 -0.19027
V6 0.00597 0.01588 0.01195
Cu1 0.00472 -0.00279 -0.00255
Cu2 -0.00105 0.00080 0.00107
Cu3 -0.00124 0.00454 0.00583
Cu4 -0.00798 0.00147 -0.00695
I1 -0.00006 0.00180 -0.00014
I2 -0.00194 0.00154 -0.00164

O5 moved by 0.00000 0.00000 0.01500
Be1 -0.00487 0.00213 -0.01626
Be2 -0.00387 0.00026 0.01917
Be3 0.00477 0.00381 -0.00450
Be4 -0.00385 0.00076 -0.00117
Be5 0.00324 0.00034 0.00124
Be6 0.00432 -0.00547 -0.00592
O1 -0.01168 0.02614 -0.01376
O2 -0.00579 -0.00152 0.00167
O3 0.00250 -0.00569 -0.00181
O4 -0.00244 -0.00463 0.00316
O5 0.28233 0.00856 -0.22853
O6 0.00181 -0.00072 0.00164
O7 -0.01019 0.00175 0.04006
O8 0.00112 -0.00047 -0.00595
O9 0.00586 0.00523 -0.00579
O10 -0.00535 0.00458 0.00578
O11 -0.00074 -0.02761 -0.00794
O12 -0.00344 0.00060 0.00064
O13 -0.00063 -0.00339 0.00560
O14 -0.00093 -0.00167 -0.00303
O15 -0.01566 0.01998 0.01594
O16 0.00315 -0.00511 0.00794
O17 0.00176 -0.00044 0.00233
O18 -0.00175 -0.00039 -0.00227
O19 0.00083 -0.00097 -0.00146
O20 -0.00243 -0.00023 0.00142
O21 0.00474 0.00207 0.01030
O22 -0.02268 -0.01265 0.00490
O23 -0.00171 0.00355 -0.00259
O24 -0.00076 0.00287 0.00339
V1 0.00092 -0.00189 0.00324
V2 0.00073 -0.00075 -0.00379
V3 -0.00037 0.01221 -0.01000
V4 0.00285 0.00008 0.00115
V5 -0.22330 -0.01669 0.19285
V6 -0.00609 -0.01241 -0.01200
Cu1 -0.00495 0.00505 0.00456
Cu2 0.00123 0.00146 -0.00307
Cu3 -0.00071 -0.00233 -0.00603
Cu4 0.01004 0.00083 0.00711
I1 0.00006 0.00123 0.00014
I2 0.00193 0.00150 0.00166

O5 moved by 0.00000 -0.01500 0.00000
Be1 0.00069 -0.00303 -0.00077
Be2 0.00422 -0.01840 -0.00020
Be3 0.00047 0.00126 -0.00135
Be4 -0.00099 0.00405 -0.00058
Be5 0.00102 0.00324 0.00054
Be6 -0.00007 0.00038 0.00045
O1 0.01029 0.00791 -0.01085
O2 -0.00276 -0.00024 -0.00081
O3 0.00150 -0.00615 -0.00076
O4 -0.00236 -0.00510 0.00313
O5 0.01673 0.06164 -0.00776
O6 0.00038 0.00063 -0.00009
O7 0.00294 0.00558 0.00126
O8 -0.00153 0.00450 -0.00169
O9 0.00130 -0.00174 -0.00178
O10 -0.00058 -0.00140 -0.00015
O11 -0.01507 0.00402 0.01263
O12 -0.00236 0.00157 -0.00023
O13 -0.00083 -0.00160 0.00409
O14 0.00046 -0.00142 -0.00341
O15 0.01057 -0.01239 -0.01601
O16 0.00094 -0.00063 -0.00113
O17 0.00024 -0.00119 0.00037
O18 -0.00019 -0.00119 -0.00034
O19 -0.00020 -0.00141 -0.00089
O20 -0.00029 -0.00097 0.00074
O21 0.00303 0.00228 0.00465
O22 -0.01740 -0.00516 0.00765
O23 0.00021 -0.00050 -0.00116
O24 -0.00056 -0.00044 0.00076
V1 -0.00015 0.00110 0.00077
V2 0.00027 0.00122 -0.00101
V3 0.00026 0.00696 -0.00795
V4 0.00049 -0.00311 0.00120
V5 -0.01588 -0.05897 0.01258
V6 0.00246 0.00719 0.00698
Cu1 0.00135 0.00496 0.00019
Cu2 -0.00023 0.00128 -0.00051
Cu3 -0.00183 0.00095 -0.00059
Cu4 0.00348 0.00157 0.00159
I1 0.00013 0.00120 0.00031
I2 -0.00019 0.00156 0.00011

O5 moved by 0.00000 0.01500 0.00000
Be1 0.00077 0.00444 -0.00076
Be2 -0.00699 0.01987 0.00220
Be3 -0.00051 -0.00251 0.00135
Be4 -0.00059 -0.00262 -0.00085
Be5 0.00057 -0.00181 0.00089
Be6 0.00005 -0.00156 -0.00042
O1 -0.00402 -0.00933 0.01185
O2 -0.00359 -0.00099 -0.00003
O3 0.00047 0.00089 -0.00269
O4 0.00042 -0.00020 0.00027
O5 -0.01812 -0.06309 0.00980
O6 -0.00069 -0.00175 0.00023
O7 -0.00177 -0.00653 -0.00084
O8 0.00015 -0.00543 0.00103
O9 0.00310 0.00398 -0.00186
O10 -0.00384 0.00367 0.00376
O11 0.01728 -0.00286 -0.01099
O12 -0.00027 -0.00057 -0.00116
O13 0.00000 0.00038 0.00226
O14 0.00038 0.00018 -0.00296
O15 -0.01370 0.00702 0.01381
O16 0.00245 -0.00465 0.00304
O17 -0.00010 0.00007 -0.00009
O18 0.00005 0.00007 0.00006
O19 0.00081 0.00048 -0.00037
O20 -0.00032 0.00004 0.00052
O21 0.00058 -0.00002 -0.00028
O22 0.01402 0.00743 -0.01219
O23 0.00120 0.00146 -0.00148
O24 -0.00084 0.00141 0.00187
V1 -0.00048 -0.00208 0.00032
V2 0.00035 -0.00222 -0.00008
V3 -0.00034 -0.00353 0.00804
V4 0.00061 0.00209 -0.00057
V5 0.01810 0.05834 -0.01568
V6 -0.00246 -0.00372 -0.00694
Cu1 -0.00146 -0.00267 0.00183
Cu2 0.00039 0.00100 -0.00150
Cu3 -0.00018 0.00134 0.00043
Cu4 -0.00153 0.00070 -0.00143
I1 -0.00013 0.00183 -0.00031
I2 0.00020 0.00148 -0.00009

O7 moved by -0.01500 0.00000 0.00000
Be1 -0.03774 0.00175 -0.02052
Be2 -0.00662 0.00165 0.00123
Be3 0.00443 0.00307 -0.00305
Be4 -0.00200 0.00064 -0.00099
Be5 0.00213 0.00054 0.00114
Be6 0.00189 -0.00405 -0.00290
O1 -0.00615 0.00577 -0.01148
O2 -0.01541 -0.00272 -0.00080
O3 0.00183 -0.00360 -0.00249
O4 -0.00200 -0.00370 0.00237
O5 0.03452 0.00181 0.01029
O6 -0.04390 0.00027 -0.00165
O7 0.14873 -0.00047 0.15924
O8 0.00100 -0.00126 0.00649
O9 0.00412 0.00233 -0.00370
O10 -0.00356 0.00235 0.00279
O11 -0.00335 -0.01276 -0.00879
O12 -0.00526 0.00343 -0.00008
O13 0.00011 -0.00131 0.00398
O14 -0.00068 -0.00074 -0.00235
O15 -0.00265 -0.00531 -0.00363
O16 -0.00180 0.00766 -0.01346
O17 0.00090 -0.00030 0.00082
O18 -0.00086 -0.00045 -0.00101
O19 0.00086 -0.00051 -0.00076
O20 -0.00146 -0.00019 0.00076
O21 0.00235 -0.00910 -0.01279
O22 -0.00333 0.00260 -0.00426
O23 -0.00012 0.00255 -0.00160
O24 -0.00088 0.00349 0.00162
V1 0.00031 -0.00184 0.00125
V2 0.00022 -0.00172 -0.00150
V3 0.00466 0.00433 0.00451
V4 0.02252 0.00161 -0.01318
V5 -0.09007 -0.00558 -0.09613
V6 0.00442 -0.00220 0.00618
Cu1 -0.00300 0.00334 0.00077
Cu2 0.00130 0.00046 -0.00178
Cu3 -0.00982 0.00353 0.00288
Cu4 0.00565 0.00094 0.00063
I1 0.00017 0.00166 -0.00009
I2 -0.00149 0.00204 0.00202

O7 moved by 0.01500 0.00000 0.00000
Be1 0.04134 -0.00048 0.02272
Be2 0.00527 -0.00022 0.00043
Be3 -0.00456 -0.00431 0.00315
Be4 0.00041 0.00078 -0.00045
Be5 -0.00054 0.00088 0.00029
Be6 -0.00197 0.00283 0.00299
O1 0.01270 -0.00714 0.01202
O2 0.00894 0.00165 -0.00004
O3 0.00011 -0.00169 -0.00090
O4 0.00005 -0.00160 0.00103
O5 -0.03411 -0.00290 -0.01069
O6 0.04456 -0.00141 0.00206
O7 -0.15170 -0.00063 -0.16346
O8 -0.00233 0.00034 -0.00725
O9 0.00028 -0.00007 0.00011
O10 -0.00086 -0.00008 0.00083
O11 0.00623 0.01401 0.01001
O12 0.00265 -0.00254 -0.00133
O13 -0.00094 0.00014 0.00232
O14 0.00154 -0.00049 -0.00404
O15 -0.00076 0.00001 0.00168
O16 0.00511 -0.01296 0.01540
O17 -0.00075 -0.00082 -0.00053
O18 0.00072 -0.00067 0.00073
O19 -0.00023 -0.00042 -0.00050
O20 0.00085 -0.00075 0.00050
O21 0.00114 0.01132 0.01712
O22 -0.00030 -0.00032 -0.00016
O23 0.00154 -0.00156 -0.00104
O24 -0.00051 -0.00244 0.00100
V1 -0.00095 0.00084 -0.00016
V2 0.00039 0.00069 0.00041
V3 -0.00463 -0.00090 -0.00454
V4 -0.02154 -0.00258 0.01403
V5 0.09022 0.00447 0.09667
V6 -0.00441 0.00566 -0.00622
Cu1 0.00287 -0.00114 0.00121
Cu2 -0.00112 0.00184 -0.00022
Cu3 0.00771 -0.00106 -0.00283
Cu4 -0.00369 0.00132 -0.00048
I1 -0.00017 0.00138 0.00009
I2 0.00145 0.00101 -0.00195

O7 moved by 0.00000 0.00000 -0.01500
Be1 -0.00889 0.00090 -0.02354
Be2 -0.02677 0.00272 0.01140
Be3 0.01150 0.00588 -0.01429
Be4 -0.00317 0.00215 0.00052
Be5 0.00307 0.00175 0.00220
Be6 0.00705 -0.00891 -0.01692
O1 -0.03838 0.04136 -0.00147
O2 -0.00068 -0.00312 0.00563
O3 0.00439 -0.00571 -0.00552
O4 -0.00416 -0.00629 0.00471
O5 0.05540 0.00052 -0.03988
O6 -0.03011 0.00080 0.00558
O7 0.16421 0.02761 0.55410
O8 0.00627 -0.00060 0.01008
O9 0.00725 0.00319 -0.00856
O10 -0.00485 0.00305 0.00433
O11 -0.02556 -0.04968 0.00154
O12 -0.00472 0.00491 0.00201
O13 -0.00063 -0.00668 0.01135
O14 -0.00222 -0.00251 -0.00164
O15 -0.00167 -0.01050 -0.00943
O16 -0.01593 0.02382 -0.03436
O17 0.00059 -0.00107 0.00056
O18 -0.00220 -0.00058 -0.00352
O19 0.00122 -0.00134 -0.00179
O20 -0.00121 -0.00079 0.00117
O21 -0.02102 -0.03323 -0.04524
O22 -0.00252 0.00764 -0.00933
O23 -0.00266 0.00633 -0.00192
O24 0.00205 -0.00707 0.00531
V1 0.00088 -0.00255 0.00392
V2 0.00087 0.00492 -0.00272
V3 0.01259 0.00814 0.01389
V4 0.01239 -0.00456 -0.01740
V5 -0.09726 -0.02464 -0.42439
V6 0.00936 -0.00520 0.01686
Cu1 -0.00657 0.01136 0.00220
Cu2 0.00086 -0.00014 -0.00364
Cu3 -0.01438 0.01544 0.00759
Cu4 0.01132 0.00196 0.00775
I1 0.00056 0.00100 -0.00023
I2 0.00372 -0.00027 -0.00688

O7 moved by 0.00000 0.00000 0.01500
Be1 0.01583 0.00032 0.02815
Be2 0.02494 -0.00127 -0.00979
Be3 -0.01143 -0.00716 0.01406
Be4 0.00158 -0.00072 -0.00192
Be5 -0.00148 -0.00034 -0.00075
Be6 -0.00706 0.00774 0.01665
O1 0.04405 -0.04171 0.00268
O2 -0.00548 0.00181 -0.00644
O3 -0.00245 0.00043 0.00212
O4 0.00224 0.00102 -0.00136
O5 -0.05354 -0.00158 0.03889
O6 0.02921 -0.00192 -0.00557
O7 -0.15880 -0.02640 -0.52605
O8 -0.00746 -0.00035 -0.01043
O9 -0.00283 -0.00093 0.00492
O10 0.00046 -0.00079 -0.00076
O11 0.02767 0.04950 0.00035
O12 0.00208 -0.00381 -0.00338
O13 -0.00019 0.00543 -0.00490
O14 0.00302 0.00128 -0.00467
O15 -0.00170 0.00514 0.00743
O16 0.01948 -0.02930 0.03644
O17 -0.00045 -0.00006 -0.00030
O18 0.00204 -0.00054 0.00321
O19 -0.00060 0.00040 0.00052
O20 0.00061 -0.00014 0.00008
O21 0.02489 0.03602 0.05009
O22 -0.00109 -0.00532 0.00486
O23 0.00402 -0.00528 -0.00070
O24 -0.00342 0.00799 -0.00272
V1 -0.00150 0.00152 -0.00283
V2 -0.00027 -0.00587 0.00168
V3 -0.01253 -0.00472 -0.01370
V4 -0.01111 0.00342 0.01771
V5 0.08630 0.02135 0.38915
V6 -0.00931 0.00862 -0.01669
Cu1 0.00629 -0.00900 -0.00024
Cu2 -0.00069 0.00236 0.00164
Cu3 0.01216 -0.01281 -0.00716
Cu4 -0.00920 0.00032 -0.00753
I1 -0.00054 0.00204 0.00023
I2 -0.00376 0.00328 0.00705

O7 moved by 0.00000 -0.01500 0.00000
Be1 0.00061 -0.02034 -0.00065
Be2 -0.00289 -0.00214 0.00165
Be3 0.00357 0.00267 -0.00068
Be4 -0.00081 0.00323 0.00005
Be5 0.00074 0.00317 0.00089
Be6 -0.00193 -0.00117 -0.00244
O1 0.00422 0.00895 0.01487
O2 0.00192 0.00094 0.00138
O3 0.00208 -0.00461 -0.00282
O4 -0.00272 -0.00499 0.00358
O5 0.00479 0.00550 -0.00220
O6 0.00121 0.00441 0.00007
O7 0.00093 0.07734 0.02590
O8 0.00015 0.00073 -0.00018
O9 0.00107 -0.00072 -0.00125
O10 -0.00034 -0.00094 0.00011
O11 -0.00592 -0.00093 -0.02135
O12 -0.00349 0.00169 -0.00041
O13 -0.00151 -0.00442 0.00522
O14 0.00029 -0.00154 -0.00357
O15 -0.00004 -0.00081 0.00018
O16 0.00989 -0.01047 0.01850
O17 -0.00042 -0.00150 -0.00051
O18 -0.00031 -0.00107 -0.00072
O19 -0.00002 -0.00133 -0.00091
O20 0.00055 -0.00133 0.00059
O21 -0.00937 -0.00941 -0.02272
O22 -0.00219 0.00301 -0.00349
O23 0.00026 0.00037 -0.00099
O24 0.00260 -0.00964 0.00094
V1 -0.00013 0.00089 0.00098
V2 0.00062 0.00723 -0.00023
V3 0.00509 0.00549 0.00231
V4 -0.00051 -0.00563 -0.00011
V5 -0.00186 -0.05935 -0.00870
V6 -0.00443 0.00550 -0.00293
Cu1 -0.00065 0.00486 0.00158
Cu2 -0.00059 0.00175 -0.00051
Cu3 -0.00247 0.00062 -0.00051
Cu4 0.00050 0.00176 0.00085
I1 0.00029 0.00112 -0.00017
I2 0.00125 0.00111 -0.00159

O7 moved by 0.00000 0.01500 0.00000
Be1 0.00030 0.02181 -0.00165
Be2 0.00156 0.00355 -0.00011
Be3 -0.00360 -0.00393 0.00074
Be4 -0.00080 -0.00180 -0.00150
Be5 0.00087 -0.00174 0.00054
Be6 0.00194 0.00001 0.00252
O1 0.00218 -0.01038 -0.01421
O2 -0.00833 -0.00219 -0.00223
O3 -0.00013 -0.00070 -0.00058
O4 0.00077 -0.00031 -0.00019
O5 -0.00470 -0.00660 0.00219
O6 -0.00165 -0.00552 0.00005
O7 0.00076 -0.07885 -0.02805
O8 -0.00145 -0.00167 -0.00044
O9 0.00335 0.00299 -0.00236
O10 -0.00408 0.00322 0.00350
O11 0.00847 0.00209 0.02230
O12 0.00084 -0.00067 -0.00100
O13 0.00066 0.00324 0.00108
O14 0.00056 0.00033 -0.00280
O15 -0.00335 -0.00446 -0.00210
O16 -0.00642 0.00515 -0.01631
O17 0.00059 0.00038 0.00084
O18 0.00016 -0.00006 0.00044
O19 0.00063 0.00040 -0.00035
O20 -0.00120 0.00040 0.00068
O21 0.01309 0.01169 0.02752
O22 -0.00144 -0.00076 -0.00091
O23 0.00115 0.00060 -0.00164
O24 -0.00410 0.01094 0.00166
V1 -0.00049 -0.00188 0.00012
V2 0.00000 -0.00831 -0.00093
V3 -0.00511 -0.00203 -0.00231
V4 0.00164 0.00462 0.00074
V5 0.00139 0.05859 0.01124
V6 0.00441 -0.00208 0.00291
Cu1 0.00049 -0.00261 0.00044
Cu2 0.00076 0.00050 -0.00149
Cu3 0.00031 0.00169 0.00057
Cu4 0.00148 0.00051 -0.00069
I1 -0.00029 0.00191 0.00017
I2 -0.00126 0.00195 0.00162

O9 moved by -0.01500 0.00000 0.00000
Be1 0.00111 0.01206 -0.00816
Be2 -0.00364 0.01283 0.00770
Be3 0.00233 -0.00357 -0.00118
Be4 -0.03398 -0.01600 -0.00467
Be5 0.01036 -0.00794 0.00320
Be6 0.00035 0.00248 -0.00125
O1 0.00321 -0.00177 -0.00005
O2 -0.00500 -0.00318 -0.00024
O3 0.00840 -0.00908 -0.00476
O4 -0.00074 -0.00020 0.00110
O5 0.00525 -0.00147 -0.00374
O6 -0.00384 -0.00219 0.00322
O7 0.00255 -0.00160 0.00534
O8 -0.00198 -0.00233 -0.00295
O9 0.20125 0.13842 -0.09757
O10 -0.02158 0.01873 0.02078
O11 -0.00124 0.01267 0.00530
O12 -0.00381 0.00293 0.00065
O13 -0.00059 -0.00007 0.00796
O14 -0.00150 0.00456 0.00156
O15 -0.01709 -0.02896 -0.00802
O16 0.03173 -0.01679 0.01326
O17 -0.00686 -0.01048 -0.01975
O18 -0.00821 0.00189 -0.00891
O19 -0.04767 -0.02591 0.01446
O20 -0.00740 0.00082 0.00268
O21 0.00163 -0.00262 0.00142
O22 -0.00113 -0.00340 -0.00142
O23 0.00028 -0.00466 0.00029
O24 -0.00045 -0.00441 0.00026
V1 0.02084 -0.00183 -0.00046
V2 0.00626 0.00426 0.00474
V3 -0.00365 0.00645 0.00321
V4 0.00524 -0.00040 -0.00009
V5 -0.00695 -0.00714 -0.00155
V6 -0.11526 -0.06963 0.06914
Cu1 -0.01692 -0.00130 0.00897
Cu2 0.00361 -0.00152 -0.00918
Cu3 -0.00172 0.00338 -0.00137
Cu4 0.00255 0.00369 0.00169
I1 0.00326 0.00285 -0.00160
I2 0.00098 0.00040 0.00000

O9 moved by 0.01500 0.00000 0.00000
Be1 0.00029 -0.01069 0.00657
Be2 0.00226 -0.01152 -0.00616
Be3 -0.00235 0.00234 0.00116
Be4 0.03130 0.01465 0.00259
Be5 -0.00872 0.00942 -0.00174
Be6 -0.00037 -0.00370 0.00123
O1 0.00317 0.00054 0.00089
O2 -0.00136 0.00196 -0.00060
O3 -0.00650 0.00415 0.00145
O4 -0.00124 -0.00511 0.00229
O5 -0.00493 0.00033 0.00356
O6 0.00352 0.00107 -0.00306
O7 -0.00129 0.00068 -0.00474
O8 0.00072 0.00141 0.00236
O9 -0.19779 -0.13732 0.09827
O10 0.01729 -0.01656 -0.01733
O11 0.00388 -0.01163 -0.00386
O12 0.00118 -0.00193 -0.00205
O13 -0.00031 -0.00123 -0.00138
O14 0.00234 -0.00576 -0.00788
O15 0.01402 0.02422 0.00611
O16 -0.02888 0.01161 -0.01136
O17 0.00723 0.00936 0.02014
O18 0.00804 -0.00304 0.00855
O19 0.04765 0.02433 -0.01545
O20 0.00679 -0.00176 -0.00142
O21 0.00202 0.00493 0.00303
O22 -0.00254 0.00574 -0.00303
O23 0.00110 0.00560 -0.00288
O24 -0.00094 0.00542 0.00239
V1 -0.02140 0.00085 0.00154
V2 -0.00570 -0.00521 -0.00596
V3 0.00376 -0.00313 -0.00330
V4 -0.00414 -0.00061 0.00070
V5 0.00579 0.00614 0.00097
V6 0.11803 0.07685 -0.07383
Cu1 0.01662 0.00349 -0.00620
Cu2 -0.00342 0.00383 0.00720
Cu3 -0.00030 -0.00112 0.00120
Cu4 -0.00053 -0.00141 -0.00151
I1 -0.00331 0.00021 0.00155
I2 -0.00099 0.00263 0.00000

O9 moved by 0.00000 0.00000 -0.01500
Be1 0.00148 -0.01114 0.00834
Be2 0.00360 -0.01099 -0.00671
Be3 -0.00227 0.00066 0.00196
Be4 -0.01274 -0.02389 -0.03344
Be5 -0.00566 0.00857 -0.00263
Be6 0.00028 -0.00186 0.00221
O1 0.00470 -0.00154 0.00112
O2 -0.00226 0.00091 -0.00098
O3 -0.00118 0.00026 0.00387
O4 -0.00086 -0.00436 0.00094
O5 -0.00501 -0.00052 0.00390
O6 0.00412 0.00140 -0.00390
O7 -0.00128 0.00009 -0.00643
O8 0.00036 0.00125 0.00226
O9 -0.09678 -0.06764 0.24703
O10 0.01700 -0.01236 -0.01710
O11 0.00721 -0.01796 -0.00403
O12 0.00117 -0.00270 -0.00227
O13 0.00552 0.00681 -0.00770
O14 0.00072 -0.00367 -0.00560
O15 0.00923 0.01614 0.03332
O16 -0.01046 0.01954 -0.01933
O17 -0.02092 -0.01636 -0.02398
O18 0.00282 -0.00179 0.00598
O19 0.02338 0.01081 -0.00015
O20 0.00044 -0.00085 -0.00088
O21 0.00229 0.00468 0.00294
O22 -0.00229 0.00497 -0.00243
O23 -0.00025 0.00364 -0.00173
O24 -0.00042 0.00051 0.00000
V1 -0.00725 0.00077 0.00039
V2 0.00456 -0.00905 0.01675
V3 0.00081 -0.00146 -0.00250
V4 -0.00385 0.00066 0.00145
V5 0.00501 0.01016 0.00193
V6 0.08142 0.07852 -0.14434
Cu1 0.00770 0.00363 -0.04492
Cu2 -0.00054 0.00394 0.00882
Cu3 -0.00060 0.00066 0.00138
Cu4 -0.00058 -0.00095 -0.00201
I1 -0.00879 0.00862 -0.01143
I2 0.00017 0.00187 -0.00006

O9 moved by 0.00000 0.00000 0.01500
Be1 -0.00003 0.01245 -0.00988
Be2 -0.00501 0.01219 0.00827
Be3 0.00227 -0.00185 -0.00198
Be4 0.01073 0.02464 0.03277
Be5 0.00724 -0.00705 0.00399
Be6 -0.00028 0.00060 -0.00220
O1 0.00164 0.00036 -0.00030
O2 -0.00408 -0.00211 0.00016
O3 0.00302 -0.00512 -0.00717
O4 -0.00113 -0.00098 0.00250
O5 0.00528 -0.00059 -0.00406
O6 -0.00439 -0.00251 0.00403
O7 0.00253 -0.00101 0.00705
O8 -0.00160 -0.00214 -0.00283
O9 0.09923 0.06436 -0.25462
O10 -0.02112 0.01442 0.02046
O11 -0.00467 0.01910 0.00541
O12 -0.00378 0.00366 0.00086
O13 -0.00647 -0.00811 0.01419
O14 0.00014 0.00237 -0.00083
O15 -0.01233 -0.02101 -0.03444
O16 0.01376 -0.02441 0.02095
O17 0.02099 0.01507 0.02438
O18 -0.00301 0.00067 -0.00627
O19 -0.02252 -0.01165 -0.00136
O20 -0.00100 -0.00010 0.00214
O21 0.00136 -0.00233 0.00153
O22 -0.00136 -0.00261 -0.00203
O23 0.00163 -0.00260 -0.00092
O24 -0.00099 0.00052 0.00264
V1 0.00648 -0.00176 0.00078
V2 -0.00404 0.00804 -0.01803
V3 -0.00066 0.00473 0.00235
V4 0.00490 -0.00168 -0.00085
V5 -0.00610 -0.01118 -0.00251
V6 -0.07624 -0.06982 0.13971
Cu1 -0.01093 -0.00115 0.05457
Cu2 0.00067 -0.00164 -0.01072
Cu3 -0.00141 0.00159 -0.00157
Cu4 0.00259 0.00319 0.00220
I1 0.00886 -0.00573 0.01160
I2 -0.00018 0.00116 0.00006

O9 moved by 0.00000 -0.01500 0.00000
Be1 0.00054 0.01508 -0.00653
Be2 -0.00097 0.01441 0.00561
Be3 0.00062 -0.00525 -0.00018
Be4 -0.02429 -0.05701 -0.01169
Be5 0.00572 -0.00924 0.00570
Be6 0.00005 0.00305 -0.00056
O1 0.00483 -0.00359 0.00057
O2 -0.00507 -0.00358 -0.00053
O3 0.01121 -0.04765 -0.01330
O4 0.00257 0.00281 -0.00104
O5 0.00456 -0.00342 -0.00416
O6 -0.00464 -0.00309 0.00351
O7 0.00183 -0.00233 0.00236
O8 -0.00185 -0.00254 -0.00222
O9 0.14080 0.24409 -0.06421
O10 -0.01976 0.03210 0.01514
O11 0.00357 0.00535 -0.00236
O12 -0.00270 0.00339 0.00003
O13 -0.00115 0.00466 0.00455
O14 -0.00088 0.00487 0.00117
O15 -0.02084 -0.02581 -0.00475
O16 0.01322 -0.02504 0.02238
O17 -0.01373 -0.00680 -0.02252
O18 -0.00097 0.00060 -0.00416
O19 -0.03438 -0.01098 0.00957
O20 -0.00678 0.00142 0.00209
O21 -0.00200 -0.00627 -0.00238
O22 0.00172 -0.00627 0.00159
O23 0.00053 -0.00502 0.00036
O24 -0.00079 -0.00465 0.00027
V1 0.01111 -0.00142 -0.00422
V2 0.00730 0.00133 0.00734
V3 -0.01266 0.01660 0.01384
V4 0.00512 -0.00009 -0.00031
V5 -0.00651 -0.00075 0.00105
V6 -0.06513 -0.10762 0.05972
Cu1 0.00442 -0.01991 -0.00935
Cu2 0.00293 -0.00113 -0.00759
Cu3 -0.00007 0.00392 -0.00050
Cu4 0.00062 0.00399 0.00087
I1 0.00239 0.00100 0.00482
I2 -0.00048 0.00076 0.00002

O9 moved by 0.00000 0.01500 0.00000
Be1 0.00090 -0.01367 0.00494
Be2 -0.00043 -0.01304 -0.00404
Be3 -0.00063 0.00403 0.00019
Be4 0.01768 0.05142 0.00803
Be5 -0.00416 0.01063 -0.00431
Be6 -0.00006 -0.00429 0.00056
O1 0.00155 0.00235 0.00026
O2 -0.00129 0.00235 -0.00030
O3 -0.00921 0.04142 0.00973
O4 -0.00446 -0.00801 0.00438
O5 -0.00428 0.00230 0.00403
O6 0.00436 0.00197 -0.00337
O7 -0.00057 0.00138 -0.00176
O8 0.00059 0.00161 0.00163
O9 -0.13503 -0.23566 0.06767
O10 0.01552 -0.03021 -0.01163
O11 -0.00095 -0.00447 0.00376
O12 0.00008 -0.00243 -0.00143
O13 0.00028 -0.00590 0.00189
O14 0.00171 -0.00610 -0.00755
O15 0.01797 0.02086 0.00278
O16 -0.00972 0.01993 -0.02070
O17 0.01390 0.00579 0.02285
O18 0.00081 -0.00170 0.00386
O19 0.03486 0.01012 -0.01084
O20 0.00619 -0.00235 -0.00083
O21 0.00558 0.00853 0.00677
O22 -0.00530 0.00853 -0.00598
O23 0.00087 0.00600 -0.00299
O24 -0.00060 0.00565 0.00237
V1 -0.01177 0.00041 0.00535
V2 -0.00672 -0.00235 -0.00849
V3 0.01255 -0.01318 -0.01371
V4 -0.00404 -0.00089 0.00093
V5 0.00545 -0.00018 -0.00167
V6 0.06813 0.11282 -0.06368
Cu1 -0.00449 0.02195 0.01091
Cu2 -0.00277 0.00340 0.00561
Cu3 -0.00191 -0.00165 0.00034
Cu4 0.00136 -0.00171 -0.00071
I1 -0.00242 0.00209 -0.00483
I2 0.00048 0.00225 -0.00002

O11 moved by -0.01500 0.00000 0.00000
Be1 0.00868 0.00081 0.00577
Be2 0.00910 -0.00008 0.00036
Be3 -0.04088 -0.01293 0.02218
Be4 -0.00374 0.00058 -0.00053
Be5 0.00266 0.00154 0.00203
Be6 -0.00361 0.00294 0.00446
O1 0.03040 -0.00775 0.00643
O2 -0.00010 0.00190 -0.00091
O3 0.00155 -0.00369 -0.00166
O4 -0.00229 -0.00389 0.00195
O5 -0.01484 -0.01643 0.00207
O6 -0.00684 0.00048 0.00219
O7 -0.00417 -0.00764 -0.02628
O8 -0.00461 0.00171 -0.00371
O9 -0.00035 0.00338 0.00411
O10 -0.00471 0.00253 0.00430
O11 0.19957 0.14623 -0.02312
O12 -0.02160 0.00492 0.01518
O13 0.01027 -0.00555 0.00508
O14 -0.01526 -0.02526 -0.00285
O15 -0.00381 -0.00148 -0.00056
O16 0.00012 -0.00099 -0.00083
O17 0.00134 -0.00073 0.00128
O18 -0.00216 -0.00112 -0.00276
O19 0.00436 -0.00082 -0.00095
O20 -0.00090 -0.00079 0.00091
O21 0.00140 -0.00054 0.00062
O22 -0.00313 0.00009 -0.00115
O23 0.00145 -0.00643 0.00026
O24 0.00013 -0.00217 -0.00024
V1 -0.00157 0.01330 0.00718
V2 0.00007 0.00357 -0.00289
V3 0.00119 0.00414 -0.00193
V4 0.01039 -0.01488 -0.00147
V5 -0.11572 -0.10942 -0.00545
V6 0.00430 -0.00019 -0.00301
Cu1 -0.03488 0.01977 -0.00241
Cu2 0.00456 0.00352 -0.00383
Cu3 -0.00592 0.00314 0.00186
Cu4 -0.00164 0.00113 -0.00156
I1 0.00001 0.00404 0.00043
I2 0.00118 0.00302 -0.00056

O11 moved by 0.01500 0.00000 0.00000
Be1 -0.00720 0.00060 -0.00735
Be2 -0.01052 0.00150 0.00125
Be3 0.03856 0.00907 -0.01880
Be4 0.00213 0.00083 -0.00088
Be5 -0.00107 -0.00011 -0.00058
Be6 0.00359 -0.00418 -0.00446
O1 -0.02427 0.00660 -0.00574
O2 -0.00624 -0.00311 0.00009
O3 0.00040 -0.00161 -0.00174
O4 0.00033 -0.00142 0.00146
O5 0.01532 0.01593 -0.00215
O6 0.00649 -0.00160 -0.00202
O7 0.00540 0.00675 0.02694
O8 0.00330 -0.00262 0.00309
O9 0.00477 -0.00114 -0.00777
O10 0.00028 -0.00025 -0.00065
O11 -0.19547 -0.14513 0.02060
O12 0.01880 -0.00392 -0.01629
O13 -0.01114 0.00479 0.00093
O14 0.01588 0.02365 -0.00348
O15 0.00039 -0.00383 -0.00140
O16 0.00326 -0.00430 0.00278
O17 -0.00121 -0.00040 -0.00101
O18 0.00199 -0.00001 0.00244
O19 -0.00367 -0.00010 -0.00032
O20 0.00032 -0.00015 0.00035
O21 0.00221 0.00281 0.00379
O22 -0.00050 0.00219 -0.00328
O23 -0.00004 0.00740 -0.00289
O24 -0.00153 0.00320 0.00290
V1 0.00088 -0.01424 -0.00603
V2 0.00053 -0.00465 0.00183
V3 -0.00117 -0.00070 0.00194
V4 -0.00925 0.01380 0.00202
V5 0.11492 0.11211 0.00526
V6 -0.00425 0.00363 0.00298
Cu1 0.03569 -0.01933 0.00442
Cu2 -0.00438 -0.00123 0.00180
Cu3 0.00393 -0.00087 -0.00205
Cu4 0.00365 0.00114 0.00179
I1 0.00002 -0.00108 -0.00041
I2 -0.00114 -0.00003 0.00064

O11 moved by 0.00000 0.00000 -0.01500
Be1 0.00053 0.00033 0.00207
Be2 -0.00081 0.00079 -0.00031
Be3 0.03230 0.02175 -0.05886
Be4 -0.00032 0.00206 0.00132
Be5 -0.00052 0.00076 0.00181
Be6 -0.00020 -0.00025 -0.00103
O1 0.00606 -0.00109 0.00245
O2 -0.00446 -0.00151 -0.00228
O3 0.00070 -0.00259 -0.00177
O4 -0.00059 -0.00239 0.00156
O5 -0.00117 0.01130 0.00856
O6 0.00093 -0.00102 -0.00127
O7 -0.00864 -0.02208 0.00092
O8 -0.00001 -0.00076 0.00236
O9 0.00682 -0.00195 -0.00654
O10 -0.00086 0.00040 0.00024
O11 -0.01843 -0.01678 0.15232
O12 0.01428 -0.00179 -0.00906
O13 -0.00275 0.03871 -0.02259
O14 0.00147 0.00188 0.00149
O15 -0.00189 -0.00225 -0.00045
O16 0.00131 -0.00200 -0.00051
O17 -0.00232 -0.00105 -0.00366
O18 -0.00013 -0.00070 -0.00041
O19 -0.00242 -0.00382 -0.00081
O20 0.00300 -0.00091 -0.00019
O21 0.00276 0.00096 0.00181
O22 -0.00209 0.00121 -0.00195
O23 0.00082 0.00024 -0.00049
O24 -0.00081 0.00416 0.00204
V1 0.00275 -0.00086 -0.00228
V2 -0.00088 -0.00626 0.00489
V3 0.00006 0.00116 0.00017
V4 -0.00276 0.00732 0.00003
V5 -0.01186 -0.04291 -0.05621
V6 -0.00237 0.00099 0.00417
Cu1 -0.00228 0.01078 -0.01077
Cu2 -0.00147 -0.00081 -0.00120
Cu3 -0.00338 0.00011 0.00246
Cu4 0.00131 0.00052 -0.00208
I1 -0.00039 0.00196 0.00053
I2 -0.00130 0.00639 -0.00648

O11 moved by 0.00000 0.00000 0.01500
Be1 0.00094 0.00109 -0.00365
Be2 -0.00055 0.00061 0.00189
Be3 -0.03564 -0.02565 0.06108
Be4 -0.00130 -0.00061 -0.00277
Be5 0.00214 0.00068 -0.00039
Be6 0.00017 -0.00092 0.00112
O1 0.00061 -0.00037 -0.00154
O2 -0.00189 0.00029 0.00143
O3 0.00126 -0.00273 -0.00163
O4 -0.00137 -0.00293 0.00185
O5 0.00145 -0.01232 -0.00857
O6 -0.00124 -0.00010 0.00142
O7 0.01016 0.02157 -0.00026
O8 -0.00127 -0.00016 -0.00302
O9 -0.00233 0.00418 0.00290
O10 -0.00356 0.00187 0.00338
O11 0.02531 0.02225 -0.15249
O12 -0.01718 0.00280 0.00778
O13 0.00196 -0.04077 0.02932
O14 -0.00059 -0.00305 -0.00791
O15 -0.00151 -0.00303 -0.00148
O16 0.00207 -0.00329 0.00245
O17 0.00250 -0.00007 0.00399
O18 -0.00002 -0.00043 0.00013
O19 0.00305 0.00287 -0.00044
O20 -0.00367 -0.00002 0.00146
O21 0.00088 0.00130 0.00263
O22 -0.00152 0.00103 -0.00244
O23 0.00059 0.00070 -0.00215
O24 -0.00059 -0.00320 0.00055
V1 -0.00336 -0.00010 0.00336
V2 0.00152 0.00524 -0.00600
V3 -0.00008 0.00231 -0.00021
V4 0.00388 -0.00840 0.00063
V5 0.00973 0.04033 0.05452
V6 0.00235 0.00241 -0.00416
Cu1 0.00183 -0.00825 0.01257
Cu2 0.00164 0.00309 -0.00080
Cu3 0.00133 0.00218 -0.00264
Cu4 0.00063 0.00177 0.00219
I1 0.00041 0.00108 -0.00050
I2 0.00127 -0.00327 0.00640

O11 moved by 0.00000 -0.01500 0.00000
Be1 0.01243 -0.00227 0.01477
Be2 0.02009 -0.00268 -0.00602
Be3 -0.01199 -0.03686 0.01199
Be4 -0.00461 0.00628 -0.00137
Be5 0.00492 0.00315 0.00051
Be6 -0.00660 0.01465 0.01062
O1 0.03319 -0.03860 0.00756
O2 0.00004 -0.00264 -0.00221
O3 0.00390 -0.00897 -0.00311
O4 -0.00494 -0.00852 0.00585
O5 -0.04518 0.00268 0.02743
O6 -0.00477 0.00049 0.00014
O7 -0.01266 -0.00217 -0.04858
O8 -0.00355 0.00069 -0.00461
O9 0.01434 0.00608 -0.02037
O10 -0.00463 0.00404 0.00497
O11 0.14134 0.37364 -0.02201
O12 -0.00546 0.01523 0.00142
O13 -0.00403 -0.04899 0.05944
O14 -0.01365 -0.01575 -0.00208
O15 -0.00170 0.00793 0.00699
O16 -0.00351 0.00599 -0.00604
O17 0.00312 -0.00154 0.00464
O18 -0.00244 -0.00149 -0.00352
O19 -0.00727 -0.01081 -0.00362
O20 -0.00614 -0.00057 0.00268
O21 -0.00130 -0.00435 -0.00290
O22 -0.00181 -0.00399 0.00267
O23 0.00435 -0.01628 0.00136
O24 -0.00046 -0.01632 -0.00558
V1 0.00655 0.01554 0.00273
V2 0.00369 0.02057 -0.00914
V3 0.00204 0.01502 -0.00392
V4 0.00222 -0.00965 0.00325
V5 -0.09911 -0.24359 -0.03933
V6 -0.00563 -0.01764 0.00282
Cu1 0.00744 -0.01111 0.01588
Cu2 0.00039 -0.00386 -0.00496
Cu3 -0.00458 0.01046 0.00310
Cu4 -0.00768 0.00723 -0.00493
I1 0.00125 -0.00010 -0.00110
I2 0.00238 -0.00090 0.00456

O11 moved by 0.00000 0.01500 0.00000
Be1 -0.01125 0.00372 -0.01659
Be2 -0.02196 0.00413 0.00767
Be3 0.00960 0.03388 -0.00968
Be4 0.00301 -0.00490 -0.00006
Be5 -0.00332 -0.00174 0.00092
Be6 0.00674 -0.01598 -0.01081
O1 -0.02744 0.03834 -0.00688
O2 -0.00650 0.00135 0.00141
O3 -0.00195 0.00371 -0.00029
O4 0.00302 0.00327 -0.00251
O5 0.04673 -0.00419 -0.02849
O6 0.00465 -0.00165 -0.00004
O7 0.01410 0.00085 0.05061
O8 0.00242 -0.00167 0.00410
O9 -0.00998 -0.00374 0.01670
O10 0.00024 -0.00179 -0.00140
O11 -0.15023 -0.38653 0.01687
O12 0.00339 -0.01431 -0.00317
O13 0.00321 0.04760 -0.05229
O14 0.01437 0.01469 -0.00412
O15 -0.00162 -0.01331 -0.00901
O16 0.00694 -0.01135 0.00805
O17 -0.00296 0.00043 -0.00432
O18 0.00229 0.00037 0.00324
O19 0.00780 0.00976 0.00230
O20 0.00546 -0.00034 -0.00142
O21 0.00493 0.00667 0.00736
O22 -0.00178 0.00631 -0.00715
O23 -0.00300 0.01739 -0.00401
O24 -0.00093 0.01735 0.00824
V1 -0.00716 -0.01678 -0.00174
V2 -0.00307 -0.02169 0.00814
V3 -0.00208 -0.01169 0.00402
V4 -0.00137 0.00906 -0.00263
V5 0.10849 0.26157 0.04188
V6 0.00565 0.02118 -0.00284
Cu1 -0.00519 0.01024 -0.01352
Cu2 -0.00026 0.00602 0.00298
Cu3 0.00273 -0.00826 -0.00336
Cu4 0.00980 -0.00495 0.00522
I1 -0.00112 0.00310 0.00114
I2 -0.00240 0.00387 -0.00452

V1 moved by -0.01500 0.00000 0.00000
Be1 -0.00033 0.00054 -0.00119
Be2 -0.00230 0.00040 0.00144
Be3 0.01334 -0.00099 -0.00130
Be4 -0.06066 0.00128 0.03301
Be5 -0.01431 -0.00050 -0.04064
Be6 0.00926 0.00375 0.00110
O1 -0.00224 0.00243 0.00115
O2 -0.00488 -0.00045 -0.00144
O3 0.02057 -0.01417 -0.00870
O4 0.00902 0.00749 0.00303
O5 0.00263 -0.00040 -0.00133
O6 0.00069 -0.00052 -0.00030
O7 0.00127 -0.00028 0.00153
O8 -0.00074 -0.00080 0.00025
O9 0.02314 0.01240 -0.00853
O10 0.00370 -0.00586 0.00617
O11 0.00015 0.00734 0.00373
O12 -0.00159 -0.00278 -0.00180
O13 -0.00247 0.00188 0.00713
O14 -0.06447 0.04837 0.03064
O15 0.00124 -0.00312 0.00077
O16 0.00184 -0.00249 0.00087
O17 -0.00066 -0.00144 -0.02463
O18 -0.19314 0.01398 -0.21664
O19 -0.38831 -0.00925 0.09095
O20 -0.01778 -0.00005 0.01423
O21 0.00299 0.00179 0.00264
O22 0.00030 0.00255 -0.00102
O23 -0.05378 -0.04027 0.00372
O24 -0.00091 -0.00237 0.00308
V1 0.75874 -0.00525 0.10594
V2 0.01720 0.00216 0.00209
V3 -0.01724 -0.00206 0.00517
V4 0.00043 0.00097 0.00050
V5 -0.00362 -0.00365 -0.00052
V6 -0.01489 0.00361 0.00355
Cu1 -0.02980 -0.02096 -0.01776
Cu2 -0.00021 0.00538 0.00467
Cu3 -0.00073 0.00292 -0.00021
Cu4 0.00489 -0.00386 -0.00129
I1 0.00318 0.00067 -0.00062
I2 0.00048 0.00159 0.00060

V1 moved by 0.01500 0.00000 0.00000
Be1 0.00180 0.00089 -0.00048
Be2 0.00090 0.00105 0.00025
Be3 -0.01407 -0.00036 0.00103
Be4 0.06021 0.00013 -0.03551
Be5 0.01619 0.00199 0.04195
Be6 -0.00979 -0.00491 -0.00140
O1 0.00893 -0.00386 -0.00029
O2 -0.00143 -0.00083 0.00070
O3 -0.01899 0.00922 0.00556
O4 -0.01101 -0.01274 0.00038
O5 -0.00228 -0.00073 0.00113
O6 -0.00110 -0.00060 0.00052
O7 0.00002 -0.00065 -0.00085
O8 -0.00057 -0.00017 -0.00088
O9 -0.01911 -0.01048 0.00519
O10 -0.00827 0.00816 -0.00243
O11 0.00260 -0.00638 -0.00238
O12 -0.00113 0.00398 0.00060
O13 0.00189 -0.00321 -0.00091
O14 0.06742 -0.04824 -0.03686
O15 -0.00470 -0.00228 -0.00280
O16 0.00160 -0.00289 0.00114
O17 0.00088 0.00033 0.02538
O18 0.18993 -0.01429 0.20368
O19 0.42522 0.01077 -0.10213
O20 0.01735 -0.00090 -0.01297
O21 0.00070 0.00056 0.00185
O22 -0.00414 -0.00016 -0.00355
O23 0.05692 0.04078 -0.00695
O24 -0.00031 0.00352 -0.00040
V1 -0.79773 -0.00040 -0.08043
V2 -0.01709 -0.00333 -0.00338
V3 0.01742 0.00513 -0.00529
V4 0.00079 -0.00206 0.00010
V5 0.00241 0.00276 -0.00012
V6 0.01510 0.00007 -0.00379
Cu1 0.02981 0.02361 0.01992
Cu2 0.00086 -0.00302 -0.00691
Cu3 -0.00136 -0.00071 0.00004
Cu4 -0.00272 0.00659 0.00174
I1 -0.00268 0.00226 0.00017
I2 -0.00049 0.00141 -0.00062

V1 moved by 0.00000 0.00000 -0.01500
Be1 0.00249 0.00010 -0.00500
Be2 -0.00075 0.00044 0.00665
Be3 -0.02202 -0.02617 -0.01590
Be4 0.01229 0.00339 -0.01062
Be5 -0.02132 0.00173 -0.06461
Be6 -0.01132 0.01890 -0.01539
O1 0.00907 -0.00662 -0.00080
O2 -0.00135 -0.00126 0.00291
O3 -0.00031 0.00034 -0.00022
O4 0.01231 0.01043 0.00764
O5 0.00289 -0.00034 -0.00278
O6 -0.00401 -0.00010 0.00332
O7 0.00135 -0.00003 0.00372
O8 -0.00158 -0.00084 -0.00249
O9 0.00135 -0.00356 -0.00207
O10 0.00323 -0.00689 0.01927
O11 0.00789 0.00275 -0.00209
O12 -0.00364 0.00909 0.00472
O13 0.00851 -0.00556 0.01337
O14 0.03103 -0.12431 -0.14383
O15 -0.00120 -0.00680 -0.00347
O16 0.00363 -0.00579 0.00393
O17 0.00224 -0.00062 0.01133
O18 -0.22780 0.01732 -0.39339
O19 0.09292 0.00138 -0.09075
O20 -0.01213 -0.00156 0.02279
O21 0.00618 0.00571 0.00690
O22 -0.00740 0.00712 -0.00861
O23 0.01084 0.10163 -0.11618
O24 0.00261 0.00238 0.01115
V1 0.10442 0.00276 0.81284
V2 0.00328 0.00028 -0.03537
V3 -0.01001 -0.01675 0.00104
V4 0.00425 -0.00618 -0.00273
V5 -0.00430 -0.00079 -0.00050
V6 -0.00896 0.01388 -0.00563
Cu1 0.00117 0.00617 0.01387
Cu2 0.01421 -0.00370 -0.03234
Cu3 -0.00338 0.00141 -0.00434
Cu4 0.00343 0.00765 0.01645
I1 -0.00014 0.00147 -0.00253
I2 0.00005 0.00154 -0.00025

V1 moved by 0.00000 0.00000 0.01500
Be1 -0.00106 0.00133 0.00338
Be2 -0.00069 0.00101 -0.00502
Be3 0.02224 0.02536 0.01589
Be4 -0.01436 -0.00192 0.00978
Be5 0.02237 -0.00032 0.06496
Be6 0.01133 -0.02030 0.01522
O1 -0.00265 0.00533 0.00170
O2 -0.00498 0.00007 -0.00371
O3 0.00245 -0.00575 -0.00329
O4 -0.01398 -0.01545 -0.00421
O5 -0.00254 -0.00079 0.00260
O6 0.00370 -0.00102 -0.00316
O7 -0.00007 -0.00089 -0.00303
O8 0.00032 -0.00013 0.00191
O9 0.00334 0.00601 -0.00168
O10 -0.00746 0.00894 -0.01551
O11 -0.00532 -0.00173 0.00355
O12 0.00108 -0.00819 -0.00617
O13 -0.00955 0.00421 -0.00701
O14 -0.03308 0.13230 0.14291
O15 -0.00218 0.00147 0.00150
O16 -0.00024 0.00048 -0.00200
O17 -0.00222 -0.00051 -0.01127
O18 0.20775 -0.01672 0.36948
O19 -0.09043 -0.00189 0.08954
O20 0.01136 0.00059 -0.02127
O21 -0.00257 -0.00343 -0.00248
O22 0.00371 -0.00482 0.00413
O23 -0.01079 -0.10574 0.11446
O24 -0.00403 -0.00122 -0.00849
V1 -0.08227 -0.01031 -0.79412
V2 -0.00220 -0.00137 0.03439
V3 0.00981 0.02003 -0.00083
V4 -0.00317 0.00521 0.00329
V5 0.00312 -0.00016 -0.00014
V6 0.00881 -0.01038 0.00583
Cu1 -0.00156 -0.00413 -0.01224
Cu2 -0.01427 0.00613 0.03033
Cu3 0.00137 0.00077 0.00419
Cu4 -0.00137 -0.00509 -0.01614
I1 0.00033 0.00157 0.00248
I2 -0.00003 0.00147 0.00023

V1 moved by 0.00000 -0.01500 0.00000
Be1 0.00190 -0.00297 0.00080
Be2 0.00001 -0.00684 0.00037
Be3 -0.02868 -0.03445 -0.02531
Be4 -0.00400 0.00667 0.00250
Be5 0.00209 0.00685 0.00349
Be6 0.02980 -0.03606 0.03525
O1 -0.01603 0.02120 -0.00275
O2 0.00011 0.01204 -0.00578
O3 0.00465 -0.00781 -0.00490
O4 -0.00526 -0.00921 0.00205
O5 -0.00207 0.00103 0.00131
O6 0.00045 0.00116 -0.00019
O7 -0.00073 0.00092 -0.00176
O8 0.00059 0.00732 -0.00574
O9 0.00095 0.00032 -0.00060
O10 -0.00703 0.00306 0.01038
O11 0.01496 0.01665 0.00031
O12 -0.00538 0.02161 0.00495
O13 0.00971 -0.00638 0.01328
O14 0.04010 -0.18657 -0.10303
O15 -0.00310 0.00196 -0.00152
O16 -0.00199 0.00206 -0.00222
O17 0.00065 -0.00317 0.00046
O18 0.01599 -0.05954 0.01896
O19 -0.02341 -0.05970 0.00511
O20 0.00376 -0.00559 0.00263
O21 0.00058 0.00149 0.00227
O22 0.00892 0.00081 0.00451
O23 -0.04311 -0.26224 0.11575
O24 -0.00862 -0.00896 -0.01314
V1 0.00196 0.64694 -0.00744
V2 -0.00247 0.02094 -0.00123
V3 -0.00530 0.01068 -0.00715
V4 0.00017 -0.02202 0.00357
V5 0.00523 -0.02203 0.00124
V6 0.00752 -0.00426 0.00107
Cu1 -0.00451 0.00005 -0.00104
Cu2 0.01969 -0.00712 -0.03053
Cu3 0.00054 0.00134 -0.00011
Cu4 -0.00471 -0.04422 -0.01821
I1 -0.00351 -0.00013 0.00046
I2 -0.00044 0.00417 0.00192

V1 moved by 0.00000 0.01500 0.00000
Be1 -0.00048 0.00439 -0.00232
Be2 -0.00144 0.00824 0.00115
Be3 0.02930 0.03352 0.02602
Be4 0.00202 -0.00528 -0.00349
Be5 -0.00049 -0.00551 -0.00122
Be6 -0.02918 0.03430 -0.03447
O1 0.02210 -0.02211 0.00358
O2 -0.00646 -0.01317 0.00485
O3 -0.00255 0.00235 0.00142
O4 0.00307 0.00361 0.00123
O5 0.00231 -0.00215 -0.00143
O6 -0.00068 -0.00228 0.00030
O7 0.00196 -0.00185 0.00232
O8 -0.00181 -0.00822 0.00505
O9 0.00363 0.00215 -0.00313
O10 0.00245 -0.00063 -0.00670
O11 -0.01258 -0.01568 0.00107
O12 0.00284 -0.02066 -0.00655
O13 -0.01067 0.00529 -0.00702
O14 -0.04364 0.19637 0.10848
O15 -0.00018 -0.00714 -0.00030
O16 0.00531 -0.00725 0.00410
O17 -0.00053 0.00203 -0.00039
O18 -0.01576 0.05774 -0.01729
O19 0.02250 0.05821 -0.00494
O20 -0.00422 0.00466 -0.00156
O21 0.00292 0.00069 0.00205
O22 -0.01241 0.00138 -0.00877
O23 0.04027 0.24293 -0.10609
O24 0.00709 0.00975 0.01553
V1 0.00684 -0.63639 -0.02043
V2 0.00302 -0.02182 0.00041
V3 0.00535 -0.00684 0.00705
V4 0.00081 0.02099 -0.00284
V5 -0.00615 0.02098 -0.00180
V6 -0.00749 0.00732 -0.00107
Cu1 0.00421 0.00187 0.00282
Cu2 -0.01972 0.00936 0.02887
Cu3 -0.00247 0.00097 -0.00005
Cu4 0.00662 0.04593 0.01801
I1 0.00384 0.00316 -0.00051
I2 0.00046 -0.00121 -0.00196

V3 moved by -0.00972 -0.01143 0.00000
Be1 0.00721 -0.04453 -0.02685
Be2 0.01105 -0.00196 0.00102
Be3 -0.00229 -0.00745 -0.00009
Be4 0.00030 -0.00476 -0.00155
Be5 -0.03565 -0.05448 0.00755
Be6 -0.00384 0.00713 -0.00108
O1 0.00850 -0.00674 0.00001
O2 0.00256 -0.00370 0.00222
O3 -0.00599 -0.07807 -0.02361
O4 -0.22685 -0.24850 0.19502
O5 0.00184 0.00365 -0.00803
O6 -0.01447 0.00331 0.00842
O7 0.00568 0.00572 0.01346
O8 0.00041 -0.00094 0.00305
O9 0.00352 0.00444 -0.00373
O10 -0.00826 0.02053 0.00467
O11 0.00391 0.01201 0.00030
O12 -0.00240 0.00933 -0.00021
O13 -0.00116 0.00226 0.00289
O14 0.00039 0.00589 0.00139
O15 -0.00170 -0.00105 0.00013
O16 -0.00526 0.01748 -0.00616
O17 -0.00301 -0.00086 -0.00204
O18 0.01815 0.00796 0.02189
O19 0.00575 0.00058 -0.00160
O20 0.01564 0.00425 -0.00630
O21 -0.15209 -0.12703 -0.10553
O22 -0.03736 -0.04286 0.00682
O23 0.00287 -0.01236 0.00208
O24 0.00255 -0.01616 0.00182
V1 -0.01405 0.00265 -0.01963
V2 -0.00806 0.00965 0.00708
V3 0.46727 0.55769 -0.05013
V4 0.00613 -0.00423 -0.00351
V5 -0.01363 -0.00554 -0.00134
V6 0.01233 -0.02206 0.00016
Cu1 0.00326 -0.00435 0.00014
Cu2 -0.00178 -0.00406 0.00015
Cu3 -0.03561 0.00275 -0.01876
Cu4 -0.00560 0.01062 -0.00032
I1 -0.00041 0.00251 0.00205
I2 0.00015 0.00130 -0.00181

V3 moved by 0.00972 0.01143 0.00000
Be1 -0.00567 0.04517 0.02455
Be2 -0.01216 0.00379 0.00044
Be3 0.00230 0.00623 0.00009
Be4 -0.00158 0.00546 0.00018
Be5 0.03797 0.05698 -0.00615
Be6 0.00386 -0.00838 0.00103
O1 -0.00197 0.00539 0.00095
O2 -0.00902 0.00248 -0.00308
O3 0.00771 0.07214 0.01820
O4 0.23935 0.25804 -0.21154
O5 -0.00152 -0.00473 0.00764
O6 0.01381 -0.00430 -0.00803
O7 -0.00431 -0.00661 -0.01261
O8 -0.00163 -0.00007 -0.00342
O9 0.00102 -0.00194 0.00004
O10 0.00385 -0.01851 -0.00101
O11 -0.00130 -0.01100 0.00109
O12 -0.00024 -0.00835 -0.00118
O13 0.00030 -0.00350 0.00350
O14 0.00044 -0.00714 -0.00778
O15 -0.00175 -0.00441 -0.00216
O16 0.00856 -0.02243 0.00802
O17 0.00302 -0.00016 0.00208
O18 -0.01891 -0.00938 -0.02285
O19 -0.00546 -0.00141 0.00044
O20 -0.01662 -0.00530 0.00772
O21 0.14500 0.12093 0.09891
O22 0.03366 0.04518 -0.01218
O23 -0.00144 0.01356 -0.00471
O24 -0.00392 0.01709 0.00085
V1 0.01388 -0.00380 0.02124
V2 0.00891 -0.01059 -0.00811
V3 -0.47045 -0.56008 0.08520
V4 -0.00493 0.00321 0.00393
V5 0.01228 0.00466 0.00071
V6 -0.01230 0.02545 0.00015
Cu1 -0.00342 0.00662 0.00183
Cu2 0.00196 0.00636 -0.00221
Cu3 0.03312 -0.00038 0.01833
Cu4 0.00721 -0.00850 0.00020
I1 0.00042 0.00047 -0.00202
I2 -0.00005 0.00175 0.00172

V3 moved by 0.00000 0.00000 -0.01500
Be1 -0.00202 -0.02916 -0.02081
Be2 -0.00328 0.03026 -0.01919
Be3 0.00039 -0.00063 -0.00294
Be4 0.02248 -0.03374 0.00719
Be5 0.02421 0.03529 0.00872
Be6 0.00144 -0.00061 -0.00829
O1 0.00340 -0.00325 0.00491
O2 -0.00317 0.00194 0.00396
O3 0.13336 -0.13767 -0.20599
O4 0.13979 0.14107 -0.20797
O5 -0.01172 -0.00845 0.00983
O6 -0.01229 0.00755 0.01018
O7 0.00518 0.00183 0.01406
O8 0.00387 -0.00278 0.01352
O9 0.00547 0.01491 -0.00422
O10 0.00104 -0.01264 -0.00064
O11 -0.00060 -0.00346 0.00089
O12 -0.00326 0.00448 -0.00051
O13 -0.00074 -0.00245 0.00549
O14 0.00006 0.00125 -0.00083
O15 -0.00475 -0.01418 -0.00623
O16 -0.00136 0.00893 -0.00431
O17 -0.00592 0.00188 -0.01425
O18 -0.00614 -0.00303 -0.01459
O19 -0.00900 0.00396 0.00379
O20 -0.00966 -0.00488 0.00504
O21 -0.07991 -0.06775 -0.11634
O22 -0.07774 0.06555 -0.11698
O23 0.00304 0.00616 0.00298
O24 0.00167 -0.00512 0.00558
V1 0.00495 -0.00761 0.00149
V2 0.00551 0.00659 0.00038
V3 -0.10441 -0.00245 0.69725
V4 0.00959 -0.00798 -0.01474
V5 0.00818 0.00702 -0.01525
V6 0.00000 0.00172 0.01901
Cu1 -0.00092 0.00111 -0.00137
Cu2 -0.00069 0.00117 -0.00335
Cu3 -0.02060 -0.00116 -0.01186
Cu4 -0.01857 0.00332 -0.01181
I1 0.00050 0.00149 -0.00846
I2 0.00263 0.00154 -0.00335

Cu1 moved by -0.01500 0.00000 0.00000
Be1 0.00236 -0.00168 0.00267
Be2 0.00145 -0.00345 -0.00143
Be3 -0.02658 0.01120 0.01439
Be4 0.01349 0.00539 -0.00149
Be5 -0.00486 0.00206 -0.00194
Be6 -0.00184 -0.00205 0.00174
O1 0.00552 -0.00264 0.00124
O2 -0.00114 0.00071 -0.00062
O3 -0.00066 -0.00414 -0.00313
O4 -0.00050 -0.00421 0.00535
O5 -0.00916 0.00083 0.00474
O6 0.00162 -0.00026 -0.00106
O7 -0.00230 -0.00104 -0.00610
O8 0.00058 0.00020 0.00046
O9 -0.01456 0.00557 0.00706
O10 0.00130 -0.00171 0.00121
O11 -0.03452 0.00780 -0.00127
O12 0.00314 0.00018 -0.00226
O13 -0.02905 0.01332 0.01651
O14 0.00900 -0.00304 -0.00850
O15 0.00101 0.00317 0.00141
O16 -0.00099 0.00266 -0.00350
O17 -0.00691 -0.00205 -0.00628
O18 0.00585 -0.00107 0.00460
O19 0.00755 -0.00122 -0.00364
O20 0.00729 -0.00125 0.00010
O21 -0.00028 0.00036 0.00062
O22 -0.00034 0.00073 -0.00093
O23 0.00326 0.00375 -0.00329
O24 -0.00283 0.00553 0.00298
V1 -0.03020 -0.00499 0.00187
V2 -0.00024 -0.02011 0.01362
V3 0.00113 0.00513 -0.00080
V4 -0.00371 -0.00052 0.00044
V5 0.01570 0.01754 0.00122
V6 -0.01186 -0.01028 0.01443
Cu1 0.14035 -0.04722 -0.03713
Cu2 -0.00940 -0.00026 -0.00007
Cu3 0.00014 0.00032 0.00122
Cu4 -0.00162 0.00024 -0.00122
I1 -0.02699 0.02478 -0.01313
I2 -0.00018 0.00169 -0.00007

Cu1 moved by 0.01500 0.00000 0.00000
Be1 -0.00093 0.00311 -0.00430
Be2 -0.00290 0.00488 0.00303
Be3 0.02612 -0.01210 -0.01399
Be4 -0.01506 -0.00395 0.00012
Be5 0.00649 -0.00063 0.00333
Be6 0.00186 0.00082 -0.00173
O1 0.00082 0.00144 -0.00043
O2 -0.00524 -0.00196 -0.00021
O3 0.00262 -0.00115 -0.00024
O4 -0.00146 -0.00108 -0.00198
O5 0.00953 -0.00198 -0.00493
O6 -0.00192 -0.00087 0.00122
O7 0.00358 0.00010 0.00676
O8 -0.00185 -0.00115 -0.00108
O9 0.01897 -0.00334 -0.01147
O10 -0.00573 0.00399 0.00243
O11 0.03604 -0.00480 0.00284
O12 -0.00580 0.00081 0.00086
O13 0.02682 -0.01479 -0.00774
O14 -0.00816 0.00189 0.00215
O15 -0.00435 -0.00845 -0.00331
O16 0.00439 -0.00799 0.00549
O17 0.00713 0.00097 0.00668
O18 -0.00601 -0.00004 -0.00488
O19 -0.00721 -0.00013 0.00207
O20 -0.00799 0.00030 0.00121
O21 0.00393 0.00194 0.00382
O22 -0.00329 0.00157 -0.00351
O23 -0.00183 -0.00272 0.00062
O24 0.00144 -0.00463 -0.00038
V1 0.02941 0.00373 -0.00086
V2 0.00083 0.01931 -0.01486
V3 -0.00114 -0.00172 0.00081
V4 0.00482 -0.00046 0.00018
V5 -0.01690 -0.01868 -0.00182
V6 0.01181 0.01370 -0.01460
Cu1 -0.13831 0.04948 0.03649
Cu2 0.00961 0.00252 -0.00189
Cu3 -0.00216 0.00198 -0.00141
Cu4 0.00364 0.00204 0.00140
I1 0.02819 -0.02327 0.01402
I2 0.00017 0.00134 0.00007

Cu1 moved by 0.00000 0.00000 -0.01500
Be1 0.00076 0.00441 -0.00548
Be2 -0.00129 0.00597 0.00473
Be3 0.01821 -0.00983 0.00656
Be4 -0.00718 -0.02215 -0.02578
Be5 0.00683 -0.00181 -0.00352
Be6 0.00285 0.00096 0.00283
O1 0.00177 0.00025 -0.00063
O2 -0.00405 -0.00189 -0.00029
O3 -0.00037 0.00206 0.00030
O4 -0.00224 -0.00237 0.00195
O5 0.00316 -0.00137 -0.00367
O6 -0.00205 -0.00106 0.00215
O7 0.00042 0.00010 0.00157
O8 -0.00141 -0.00096 -0.00295
O9 0.01138 -0.00915 -0.05524
O10 -0.01039 0.00771 0.01156
O11 -0.00202 0.01528 -0.01080
O12 -0.00414 0.00446 -0.00089
O13 0.01579 -0.01636 -0.02989
O14 -0.00157 -0.00463 -0.01127
O15 -0.00638 -0.00972 -0.00499
O16 0.00805 -0.00988 0.01030
O17 0.00913 0.00196 0.01734
O18 0.00019 0.00027 0.00157
O19 0.01356 0.00084 -0.00951
O20 -0.01059 -0.00096 0.00531
O21 0.00339 0.00076 0.00375
O22 -0.00221 0.00022 -0.00293
O23 0.00303 0.00419 -0.00625
O24 -0.00103 -0.00826 -0.00136
V1 -0.01918 -0.00242 0.01363
V2 0.00600 0.02921 -0.03184
V3 0.00027 0.00037 -0.00237
V4 0.00293 -0.00200 0.00061
V5 -0.00301 -0.00629 0.00349
V6 0.01962 0.02006 -0.03156
Cu1 -0.03686 -0.00915 0.16940
Cu2 0.00100 -0.00126 -0.00483
Cu3 -0.00188 0.00380 -0.00272
Cu4 0.00189 0.00084 0.00124
I1 -0.01200 0.01664 -0.00926
I2 -0.00039 0.00117 -0.00029

Cu1 moved by 0.00000 0.00000 0.01500
Be1 0.00066 -0.00296 0.00385
Be2 -0.00020 -0.00455 -0.00311
Be3 -0.01825 0.00870 -0.00675
Be4 0.00558 0.02309 0.02390
Be5 -0.00522 0.00323 0.00490
Be6 -0.00281 -0.00223 -0.00282
O1 0.00452 -0.00138 0.00145
O2 -0.00233 0.00066 -0.00054
O3 0.00229 -0.00729 -0.00368
O4 0.00028 -0.00294 0.00149
O5 -0.00278 0.00027 0.00345
O6 0.00175 -0.00007 -0.00199
O7 0.00086 -0.00104 -0.00087
O8 0.00015 0.00003 0.00234
O9 -0.00388 0.01113 0.04423
O10 0.00598 -0.00548 -0.00797
O11 0.00480 -0.01412 0.01254
O12 0.00150 -0.00350 -0.00049
O13 -0.02012 0.01446 0.04070
O14 0.00242 0.00334 0.00490
O15 0.00302 0.00443 0.00310
O16 -0.00470 0.00459 -0.00838
O17 -0.00890 -0.00304 -0.01693
O18 -0.00034 -0.00138 -0.00184
O19 -0.01300 -0.00194 0.00802
O20 0.00994 0.00002 -0.00402
O21 0.00023 0.00152 0.00068
O22 -0.00140 0.00207 -0.00150
O23 -0.00168 -0.00313 0.00360
O24 -0.00035 0.00920 0.00394
V1 0.01849 0.00144 -0.01248
V2 -0.00558 -0.03019 0.03084
V3 -0.00025 0.00304 0.00234
V4 -0.00182 0.00102 -0.00001
V5 0.00179 0.00504 -0.00412
V6 -0.01956 -0.01664 0.03139
Cu1 0.03695 0.01320 -0.16411
Cu2 -0.00082 0.00352 0.00286
Cu3 -0.00012 -0.00153 0.00253
Cu4 0.00013 0.00140 -0.00105
I1 0.01236 -0.01382 0.00936
I2 0.00039 0.00186 0.00031

Cu1 moved by 0.00000 -0.01500 0.00000
Be1 -0.00230 0.00058 -0.00619
Be2 -0.00747 0.00024 0.00408
Be3 0.01670 0.01412 -0.01087
Be4 0.00377 -0.00265 -0.01788
Be5 -0.00114 0.00059 -0.00100
Be6 0.00221 -0.00766 -0.00148
O1 -0.00595 0.01085 -0.00155
O2 -0.00368 0.00142 -0.00011
O3 -0.00182 0.00095 0.00096
O4 0.00040 -0.00040 0.00048
O5 0.00650 0.00322 -0.00403
O6 0.00093 -0.00042 0.00040
O7 0.00287 0.00325 0.01050
O8 0.00006 0.00016 0.00094
O9 -0.00023 -0.01982 0.00063
O10 0.00048 -0.00114 -0.00099
O11 0.01971 -0.00870 0.01017
O12 -0.00368 -0.00444 0.00124
O13 0.00266 -0.01701 0.00279
O14 -0.00170 -0.00902 -0.00635
O15 -0.00161 -0.00679 -0.00503
O16 0.00357 -0.00606 0.00356
O17 -0.00025 -0.00014 0.00110
O18 0.00338 -0.00076 0.00446
O19 0.01441 -0.00106 -0.00303
O20 -0.00115 0.00015 0.00046
O21 0.00387 0.00399 0.00476
O22 -0.00227 0.00393 -0.00445
O23 -0.00033 0.00987 -0.00334
O24 -0.00007 0.00653 0.00128
V1 -0.02270 -0.00137 0.00574
V2 -0.00390 -0.00861 0.00433
V3 -0.00019 -0.00531 -0.00005
V4 0.00087 -0.00031 -0.00151
V5 -0.00705 -0.04540 -0.00549
V6 -0.00229 0.00891 0.00621
Cu1 -0.04779 0.10985 -0.01047
Cu2 0.00147 0.00598 0.00140
Cu3 -0.00073 -0.00276 -0.00099
Cu4 0.00367 -0.00278 0.00091
I1 0.03046 -0.03433 0.01826
I2 0.00032 0.00237 0.00014

Cu1 moved by 0.00000 0.01500 0.00000
Be1 0.00375 0.00082 0.00462
Be2 0.00607 0.00115 -0.00251
Be3 -0.01668 -0.01553 0.01086
Be4 -0.00536 0.00418 0.01620
Be5 0.00275 0.00086 0.00238
Be6 -0.00220 0.00644 0.00152
O1 0.01230 -0.01204 0.00238
O2 -0.00268 -0.00265 -0.00073
O3 0.00374 -0.00622 -0.00432
O4 -0.00237 -0.00492 0.00294
O5 -0.00612 -0.00440 0.00381
O6 -0.00123 -0.00070 -0.00026
O7 -0.00161 -0.00422 -0.00987
O8 -0.00132 -0.00109 -0.00156
O9 0.00457 0.02204 -0.00417
O10 -0.00488 0.00340 0.00461
O11 -0.01943 0.01262 -0.00887
O12 0.00107 0.00545 -0.00266
O13 -0.00349 0.01554 0.00357
O14 0.00254 0.00775 -0.00008
O15 -0.00173 0.00158 0.00314
O16 -0.00021 0.00080 -0.00163
O17 0.00039 -0.00101 -0.00077
O18 -0.00349 -0.00038 -0.00470
O19 -0.01386 0.00001 0.00157
O20 0.00049 -0.00111 0.00084
O21 -0.00025 -0.00170 -0.00033
O22 -0.00136 -0.00164 0.00003
O23 0.00174 -0.00885 0.00067
O24 -0.00133 -0.00565 0.00129
V1 0.02185 0.00044 -0.00456
V2 0.00452 0.00787 -0.00549
V3 0.00023 0.00874 0.00000
V4 0.00022 -0.00069 0.00213
V5 0.00570 0.04474 0.00495
V6 0.00219 -0.00568 -0.00613
Cu1 0.04893 -0.10956 0.01189
Cu2 -0.00130 -0.00374 -0.00338
Cu3 -0.00128 0.00506 0.00080
Cu4 -0.00167 0.00504 -0.00074
I1 -0.02891 0.03660 -0.01733
I2 -0.00031 0.00066 -0.00013

I1 moved by -0.00972 -0.01143 0.00000
Be1 0.00030 0.00123 -0.00025
Be2 -0.00063 0.00136 0.00023
Be3 0.00083 -0.00232 0.00026
Be4 -0.00089 0.00104 -0.00030
Be5 0.00094 0.00005 0.00016
Be6 -0.00066 0.00040 0.00013
O1 0.00383 -0.00102 0.00064
O2 -0.00406 -0.00200 -0.00065
O3 0.00036 -0.00486 -0.00644
O4 -0.00059 -0.00276 0.00206
O5 0.00019 -0.00072 0.00010
O6 -0.00025 -0.00089 -0.00017
O7 0.00085 -0.00058 0.00027
O8 -0.00063 -0.00096 0.00044
O9 0.00534 0.00226 -0.00201
O10 -0.00110 -0.00086 -0.00935
O11 0.00326 0.00007 0.00078
O12 -0.00323 -0.00144 -0.00130
O13 -0.00484 0.00343 0.00445
O14 -0.01671 -0.00357 0.00446
O15 -0.00170 -0.00255 -0.00105
O16 0.00190 -0.00265 0.00119
O17 -0.00102 -0.00060 0.00122
O18 -0.00113 -0.00046 0.00055
O19 -0.00555 -0.00181 -0.00231
O20 -0.00347 0.00026 -0.00026
O21 0.00149 0.00055 0.00136
O22 -0.00157 0.00058 -0.00135
O23 0.00021 0.00164 -0.00210
O24 -0.00870 -0.00432 0.00291
V1 0.00099 -0.00419 0.00031
V2 0.00284 0.00062 -0.00065
V3 -0.00040 0.00276 0.00030
V4 0.00043 0.00279 -0.00015
V5 -0.00073 0.00029 -0.00064
V6 -0.00218 0.00153 0.00177
Cu1 0.00039 -0.00682 0.00476
Cu2 -0.03471 -0.04380 -0.01959
Cu3 -0.00094 0.00169 0.00009
Cu4 0.00054 0.00187 0.00001
I1 0.07100 0.06341 0.02013
I2 0.00002 0.00136 0.00000

I1 moved by 0.00972 0.01143 0.00000
Be1 0.00114 0.00022 -0.00136
Be2 -0.00080 0.00010 0.00139
Be3 -0.00082 0.00115 -0.00023
Be4 -0.00070 0.00037 -0.00114
Be5 0.00065 0.00132 0.00126
Be6 0.00063 -0.00166 -0.00012
O1 0.00254 -0.00020 0.00020
O2 -0.00228 0.00078 -0.00019
O3 0.00159 -0.00042 0.00297
O4 -0.00138 -0.00254 0.00136
O5 0.00010 -0.00041 -0.00025
O6 -0.00006 -0.00024 0.00034
O7 0.00042 -0.00035 0.00036
O8 -0.00064 0.00002 -0.00108
O9 -0.00093 -0.00003 -0.00151
O10 -0.00335 0.00309 0.01302
O11 -0.00064 0.00098 0.00063
O12 0.00067 0.00254 -0.00011
O13 0.00407 -0.00464 0.00186
O14 0.01792 0.00250 -0.01090
O15 -0.00171 -0.00278 -0.00092
O16 0.00151 -0.00268 0.00078
O17 0.00115 -0.00052 -0.00092
O18 0.00099 -0.00065 -0.00086
O19 0.00618 0.00091 0.00105
O20 0.00284 -0.00117 0.00153
O21 0.00211 0.00171 0.00305
O22 -0.00204 0.00169 -0.00305
O23 0.00119 -0.00060 -0.00055
O24 0.00700 0.00520 -0.00018
V1 -0.00158 0.00308 0.00070
V2 -0.00216 -0.00164 -0.00042
V3 0.00043 0.00071 -0.00034
V4 0.00069 -0.00382 0.00077
V5 -0.00037 -0.00130 0.00001
V6 0.00216 0.00197 -0.00175
Cu1 -0.00046 0.00877 -0.00267
Cu2 0.03767 0.04873 0.01944
Cu3 -0.00107 0.00057 -0.00026
Cu4 0.00145 0.00039 0.00017
I1 -0.07411 -0.06282 -0.02206
I2 -0.00002 0.00168 0.00000

I1 moved by 0.00000 0.00000 -0.01500
Be1 0.00063 0.00120 -0.00079
Be2 -0.00081 0.00020 0.00084
Be3 0.00073 -0.00062 -0.00038
Be4 -0.00227 0.00182 -0.00248
Be5 -0.00054 -0.00035 -0.00098
Be6 0.00078 -0.00061 0.00037
O1 0.00299 -0.00045 0.00019
O2 -0.00336 -0.00078 -0.00064
O3 -0.00247 -0.00270 -0.00311
O4 -0.00434 -0.00263 0.00040
O5 0.00039 -0.00025 -0.00022
O6 0.00008 -0.00087 -0.00005
O7 0.00054 -0.00063 0.00009
O8 -0.00072 -0.00030 -0.00055
O9 0.00060 0.00601 -0.01342
O10 -0.00375 -0.00364 -0.00960
O11 0.00174 -0.00061 0.00123
O12 -0.00090 0.00164 -0.00020
O13 0.00258 -0.00474 0.00797
O14 0.00336 0.00345 0.00160
O15 -0.00157 -0.00271 -0.00061
O16 0.00183 -0.00259 0.00134
O17 0.00200 -0.00076 -0.00100
O18 0.00187 -0.00037 -0.00141
O19 -0.00344 -0.00174 -0.00212
O20 -0.00403 0.00078 -0.00082
O21 0.00166 0.00069 0.00321
O22 -0.00200 0.00165 -0.00124
O23 0.00196 -0.00190 -0.00015
O24 0.00061 0.00288 0.00247
V1 -0.00069 0.00001 -0.00196
V2 -0.00010 -0.00096 -0.00306
V3 0.00315 0.00161 -0.00846
V4 0.00052 -0.00006 0.00079
V5 -0.00060 -0.00096 0.00018
V6 -0.00263 0.00175 0.00015
Cu1 -0.01381 0.01907 -0.00830
Cu2 -0.01332 -0.01652 -0.01032
Cu3 -0.00062 0.00145 -0.00027
Cu4 0.00141 0.00082 -0.00008
I1 0.03254 0.00119 0.05134
I2 0.00000 0.00152 0.00002
```

### The modes' shifts

Each relaxed mode's eigenvector was applied to the two cells' dynamical matrices, which gives its frequency in each to first order and keeps the modes paired. The bulk modulus from the two cells is 1.5968/0.02400 = 66.5 GPa. For the highest mode the slope is (1036.46 − 1028.20)/1.5968 = 5.17 cm⁻¹ per GPa, and its Grüneisen parameter, the modulus times the slope over the frequency, is 66.5 × 5.17/1032.5 = 0.33. An error bar is half the difference between the slopes from squeezing and from stretching, so it holds both the noise and the curvature.

| cm⁻¹ | Symmetry | Squeezed | Stretched | Slope (cm⁻¹ per GPa) | Grüneisen parameter | Kinetic energy and motion |
| --- | --- | --- | --- | --- | --- | --- |
| 65.25 | E | 65.63 | 64.95 | 0.42 ± 0.05 | 0.43 | I 70% |
| 74.66 | E | 74.64 | 74.85 | -0.14 ± 0.12 | -0.12 | O 39%, I 36%, Cu 16% |
| 76.11 | B | 76.34 | 75.88 | 0.29 ± 0.01 | 0.25 | I 78% |
| 83.52 | A | 84.13 | 82.91 | 0.76 ± 0.01 | 0.61 | I 55%, O 19% |
| 89.50 | B | 85.82 | 93.38 | -4.74 ± 0.20 | -3.52 | O 82% |
| 91.52 | E | 90.94 | 92.22 | -0.80 ± 0.09 | -0.58 | O 46%, V 26%, Cu 20% |
| 93.05 | A | 89.71 | 96.58 | -4.30 ± 0.20 | -3.07 | O 81% |
| 114.21 | E | 114.66 | 113.77 | 0.56 ± 0.01 | 0.32 | Cu 39%, O 35%, V 20% |
| 120.72 | E | 120.17 | 121.34 | -0.73 ± 0.06 | -0.40 | O 42%, I 24%, Cu 21% |
| 121.38 | B | 121.06 | 121.70 | -0.40 ± 0.01 | -0.22 | Cu 73%, O 21% |
| 130.36 | A | 130.19 | 130.54 | -0.22 ± 0.01 | -0.11 | Cu 57%, O 24%, V 16% |
| 133.35 | E | 132.93 | 133.89 | -0.60 ± 0.09 | -0.30 | O 46%, Cu 23%, V 19% |
| 133.91 | A | 134.10 | 133.67 | 0.27 ± 0.03 | 0.13 | O 43%, V 35% |
| 138.40 | B | 137.31 | 139.68 | -1.49 ± 0.15 | -0.71 | O 57%, Cu 20%, V 19% |
| 154.84 | E | 155.49 | 154.25 | 0.77 ± 0.03 | 0.33 | O 54%, V 28% |
| 155.76 | A | 156.06 | 155.56 | 0.31 ± 0.06 | 0.13 | Cu 40%, O 32%, V 19% |
| 173.50 | B | 174.81 | 172.18 | 1.65 ± 0.03 | 0.63 | Cu 69%, O 18% |
| 186.20 | E | 187.12 | 185.33 | 1.12 ± 0.02 | 0.40 | O 42%, Cu 31%, V 16% |
| 192.72 | A | 194.06 | 191.44 | 1.64 ± 0.02 | 0.57 | O 43%, Cu 39% |
| 193.71 | B | 193.78 | 193.70 | 0.05 ± 0.05 | 0.02 | O 39%, V 29%, Cu 22% |
| 193.79 | E | 193.87 | 193.80 | 0.04 ± 0.06 | 0.01 | O 66%, V 22% |
| 200.91 | A | 200.11 | 201.81 | -1.06 ± 0.08 | -0.35 | O 78% |
| 208.84 | E | 209.71 | 207.91 | 1.13 ± 0.07 | 0.36 | O 39%, Cu 33% |
| 211.37 | B | 212.67 | 210.03 | 1.65 ± 0.07 | 0.52 | Cu 48%, V 21%, O 20% |
| 215.27 | B | 214.46 | 216.22 | -1.10 ± 0.10 | -0.34 | O 74%, V 23% |
| 227.55 | B | 227.85 | 227.32 | 0.33 ± 0.04 | 0.10 | O 48%, V 31% |
| 228.40 | A | 229.28 | 227.43 | 1.16 ± 0.08 | 0.34 | Cu 34%, V 30%, O 28% |
| 228.92 | E | 229.83 | 228.11 | 1.08 ± 0.05 | 0.31 | O 74% |
| 242.12 | A | 243.07 | 241.32 | 1.10 ± 0.08 | 0.30 | O 70%, Cu 20% |
| 244.56 | B | 243.95 | 245.29 | -0.84 ± 0.10 | -0.23 | O 77%, V 20% |
| 253.65 | E | 255.19 | 252.19 | 1.88 ± 0.02 | 0.49 | O 65%, Cu 15% |
| 268.38 | A | 268.82 | 267.90 | 0.58 ± 0.03 | 0.14 | O 61%, V 20% |
| 275.78 | B | 275.92 | 275.63 | 0.18 ± 0.01 | 0.04 | O 66%, V 33% |
| 285.17 | E | 285.99 | 284.45 | 0.96 ± 0.05 | 0.22 | O 85% |
| 291.00 | B | 292.11 | 289.89 | 1.39 ± 0.02 | 0.32 | O 76% |
| 293.83 | A | 295.47 | 292.27 | 2.00 ± 0.03 | 0.45 | O 68%, V 19% |
| 304.50 | E | 304.39 | 304.60 | -0.13 ± 0.01 | -0.03 | O 74% |
| 324.05 | E | 327.77 | 320.52 | 4.54 ± 0.05 | 0.93 | O 61%, V 24% |
| 331.58 | E | 331.54 | 331.63 | -0.06 ± 0.01 | -0.01 | O 70%, V 17% |
| 341.75 | A | 342.84 | 340.81 | 1.27 ± 0.08 | 0.25 | O 80%, V 19% |
| 344.43 | B | 344.89 | 344.07 | 0.52 ± 0.06 | 0.10 | O 74%, V 21% |
| 348.34 | B | 351.34 | 345.43 | 3.70 ± 0.01 | 0.71 | O 77% |
| 361.28 | E | 361.62 | 360.94 | 0.43 ± 0.01 | 0.08 | O 77% |
| 365.54 | A | 364.54 | 366.55 | -1.26 ± 0.04 | -0.23 | O 83% |
| 377.53 | A | 377.96 | 377.12 | 0.53 ± 0.01 | 0.09 | O 97% |
| 378.36 | B | 378.46 | 378.29 | 0.10 ± 0.02 | 0.02 | O 96% |
| 386.67 | B | 388.11 | 385.30 | 1.76 ± 0.02 | 0.30 | O 95% |
| 390.88 | E | 392.96 | 388.93 | 2.52 ± 0.05 | 0.43 | O 81% |
| 399.24 | A | 400.90 | 397.64 | 2.04 ± 0.01 | 0.34 | O 79% |
| 410.51 | E | 412.67 | 408.44 | 2.65 ± 0.02 | 0.43 | O 70%, V 23% |
| 411.08 | B | 415.29 | 406.89 | 5.26 ± 0.07 | 0.85 | O 72% |
| 414.36 | A | 415.57 | 413.17 | 1.51 ± 0.02 | 0.24 | O 87% |
| 428.53 | E | 433.93 | 423.39 | 6.60 ± 0.06 | 1.02 | O 80% |
| 430.14 | A | 432.15 | 428.18 | 2.48 ± 0.02 | 0.38 | O 89% |
| 437.23 | B | 439.22 | 435.34 | 2.43 ± 0.03 | 0.37 | O 88% |
| 457.44 | B | 460.47 | 454.54 | 3.71 ± 0.03 | 0.54 | O 81% |
| 460.81 | E | 464.82 | 456.91 | 4.95 ± 0.01 | 0.71 | O 70%, V 22% |
| 478.38 | A | 483.71 | 473.24 | 6.56 ± 0.02 | 0.91 | O 84% |
| 497.69 | A | 501.67 | 493.78 | 4.94 ± 0.04 | 0.66 | O 86% |
| 500.26 | B | 503.33 | 497.19 | 3.85 ± 0.06 | 0.51 | O 83% |
| 619.87 | E | 628.56 | 611.14 | 10.91 ± 0.20 | 1.17 | Be 78%, O 18%; stretches Be–O |
| 631.21 | A | 639.04 | 623.39 | 9.80 ± 0.15 | 1.03 | Be 71%, O 23%; stretches Be–O |
| 633.81 | B | 641.95 | 625.69 | 10.18 ± 0.16 | 1.07 | Be 68%, O 26%; stretches Be–O |
| 636.52 | E | 644.80 | 628.25 | 10.36 ± 0.16 | 1.08 | Be 72%, O 27%; stretches Be–O |
| 666.91 | B | 672.14 | 661.52 | 6.65 ± 0.20 | 0.66 | Be 62%, O 31%; stretches Be–O |
| 673.88 | B | 682.34 | 665.28 | 10.68 ± 0.26 | 1.05 | Be 59%, O 41%; stretches Be–O |
| 681.40 | A | 688.89 | 673.63 | 9.55 ± 0.32 | 0.93 | Be 74%, O 25%; stretches Be–O |
| 682.18 | A | 689.72 | 674.40 | 9.60 ± 0.30 | 0.94 | Be 74%, O 25%; stretches Be–O |
| 683.13 | E | 690.87 | 675.21 | 9.81 ± 0.26 | 0.96 | Be 58%, O 37%; stretches Be–O |
| 689.97 | E | 699.82 | 680.04 | 12.38 ± 0.24 | 1.19 | Be 70%, O 28%; stretches Be–O |
| 712.83 | A | 718.63 | 706.89 | 7.35 ± 0.21 | 0.69 | O 59%, V 35%; stretches V–O |
| 722.02 | A | 729.58 | 714.18 | 9.64 ± 0.33 | 0.89 | Be 80%, O 15%; stretches Be–O |
| 727.61 | B | 735.63 | 719.30 | 10.23 ± 0.35 | 0.94 | Be 82%, O 15%; stretches Be–O |
| 736.75 | E | 745.05 | 728.24 | 10.53 ± 0.29 | 0.95 | O 62%, V 28%; stretches V–O |
| 755.49 | E | 762.47 | 748.28 | 8.88 ± 0.28 | 0.78 | O 46%, Be 33%, V 21%; stretches V–O |
| 784.93 | A | 791.44 | 778.16 | 8.31 ± 0.29 | 0.70 | O 61%, V 22%, Be 17%; stretches V–O |
| 789.39 | E | 796.28 | 782.21 | 8.81 ± 0.32 | 0.74 | Be 56%, O 35%; stretches Be–O |
| 791.92 | B | 797.60 | 786.02 | 7.25 ± 0.25 | 0.61 | O 54%, V 26%, Be 19%; stretches V–O |
| 844.73 | E | 850.12 | 839.10 | 6.90 ± 0.26 | 0.54 | O 65%, V 21%; stretches V–O |
| 855.92 | A | 861.26 | 850.38 | 6.81 ± 0.24 | 0.53 | O 80%, V 19%; stretches V–O |
| 872.44 | B | 878.00 | 866.64 | 7.11 ± 0.27 | 0.54 | O 68%, Be 17%; stretches V–O and Be–O |
| 882.92 | B | 887.46 | 878.16 | 5.83 ± 0.23 | 0.44 | O 75%, V 16%; stretches V–O |
| 893.63 | E | 897.15 | 889.67 | 4.69 ± 0.36 | 0.35 | O 67%, V 29%; stretches V–O |
| 903.41 | A | 908.60 | 898.12 | 6.56 ± 0.17 | 0.48 | O 78%, V 19%; stretches V–O |
| 907.78 | B | 913.54 | 901.90 | 7.29 ± 0.19 | 0.53 | O 76%, V 22%; stretches V–O |
| 960.52 | A | 963.80 | 956.81 | 4.38 ± 0.34 | 0.30 | O 87%; stretches V–O |
| 982.85 | E | 989.11 | 976.32 | 8.01 ± 0.30 | 0.54 | O 77%; stretches V–O and Be–O |
| 987.18 | B | 991.09 | 982.89 | 5.14 ± 0.32 | 0.35 | O 78%; stretches V–O and Be–O |
| 1029.45 | A | 1034.37 | 1024.34 | 6.28 ± 0.22 | 0.41 | O 83%; stretches V–O |
| 1031.20 | E | 1036.09 | 1026.05 | 6.29 ± 0.26 | 0.41 | O 79%; stretches V–O |
| 1032.46 | B | 1036.46 | 1028.20 | 5.17 ± 0.24 | 0.33 | O 84%; stretches V–O |

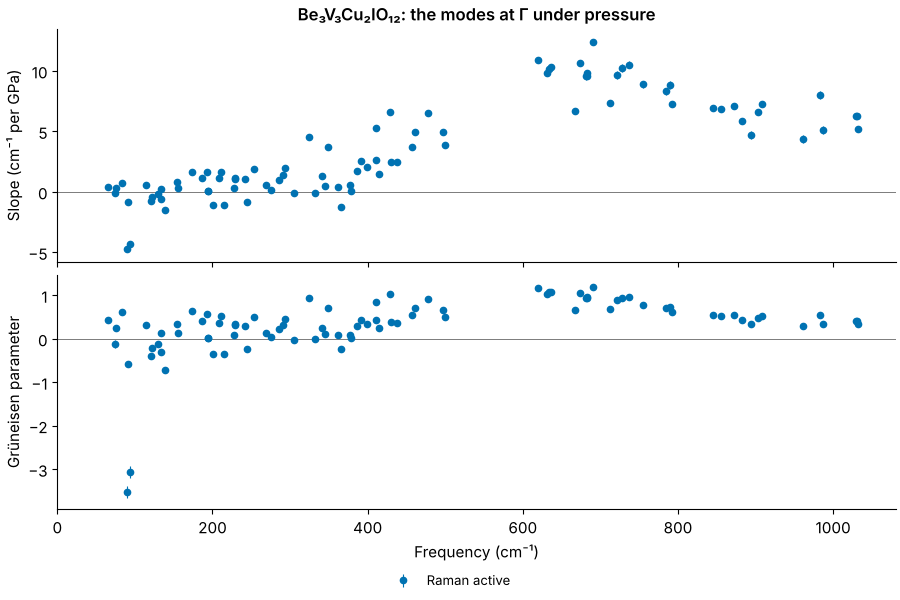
The slope with pressure (top) and the Grüneisen parameter (bottom) of each mode at Γ of polymorph S1 of Be3V3Cu2IO12. An error bar is half the difference between the slopes from squeezing and from stretching.

The error bars are numerical, and rounded up. They leave out the functional's own error, which is usually the larger, and all effects of temperature.


```
Our DFT code, r²SCAN+rVV10+U with spin, the forces in the squeezed cell: 42 atoms (P4_2 at rest), 4×4×3 k-points, 500 eV, 13 s (median of 64 runs) on one NVIDIA GB200 GPU
Our DFT code, r²SCAN+rVV10+U with spin, the forces in the stretched cell: 42 atoms (P4_2 at rest), 4×4×3 k-points, 500 eV, 15 s (median of 64 runs) on one NVIDIA GB200 GPU
```

## The linear electro-optic effect: polymorph S1 of Be3V3Cu2IO12

The modes are from r²SCAN+rVV10 with a Hubbard U of 3.54 eV on Cu, and the response to a field from HSE06, in our DFT code. The log of the vibrations tells of the spins and the U.

A field changes the inverse of ε∞ by r times the field, which is the linear electro-optic effect. In a field too fast for the crystal to change its shape, r has two parts. The electrons' is −4d/n⁴ along a principal axis, from the second-harmonic tensor d that was calculated for the second harmonics, in HSE06. In pm/V, with the light's pairs xx, yy, zz, yz, xz and xy as rows and the field along x, y and z as columns, it is:

```
0.000  0.488  0.000
0.000  0.346  0.000
0.000  0.488  0.000
0.000  0.000  0.511
0.000  0.000  0.000
0.511  0.000  0.000
```

The ions' part comes from modes that both carry a dipole p and have a Raman tensor R. A field E moves the mode by p·E/ω², which changes ε∞ by 4πR/V times that. The dipoles and tensors are those calculated for the infrared and Raman spectra. The tensors are from frozen modes in HSE06, in version 0.2.0. Each mode gives the following to r₃₂, the largest entry of the whole, and to its own largest entry, in pm/V:

| cm⁻¹ | Symmetry | Size of p (e/√amu) | Size of R (Å²/√amu) | To r₃₂ | Its largest |
| --- | --- | --- | --- | --- | --- |
| 65.2 | E | 0.0130 | 1.020 | 0.0000 | 0.0359 |
| 74.7 | E | 0.0390 | 0.914 | 0.0000 | 0.0876 |
| 83.5 | A | 0.0155 | 0.976 | -0.0035 | 0.0939 |
| 91.5 | E | 0.1157 | 0.986 | 0.0000 | 0.1900 |
| 93.0 | A | 0.0252 | 0.219 | 0.0170 | 0.0170 |
| 114.2 | E | 0.1369 | 0.491 | 0.0000 | 0.0741 |
| 120.7 | E | 0.2229 | 0.193 | 0.0000 | 0.0356 |
| 130.4 | A | 0.2418 | 0.908 | 0.3394 | 0.3394 |
| 133.3 | E | 0.1817 | 1.420 | 0.0000 | 0.1817 |
| 133.9 | A | 0.2510 | 1.298 | 0.5065 | 0.5065 |
| 154.8 | E | 0.2648 | 1.012 | 0.0000 | 0.1246 |
| 155.8 | A | 0.1169 | 0.347 | 0.0383 | 0.0412 |
| 186.2 | E | 0.2368 | 2.031 | 0.0000 | 0.1532 |
| 192.7 | A | 0.1800 | 1.103 | -0.0970 | 0.1756 |
| 193.8 | E | 0.1716 | 1.084 | 0.0000 | 0.0718 |
| 200.9 | A | 0.0468 | 2.331 | 0.0600 | 0.0707 |
| 208.8 | E | 0.2670 | 0.759 | 0.0000 | 0.0669 |
| 228.4 | A | 0.3531 | 0.983 | 0.0683 | 0.2678 |
| 228.9 | E | 0.3437 | 0.839 | 0.0000 | 0.0741 |
| 242.1 | A | 0.1132 | 2.135 | -0.0805 | 0.1274 |
| 253.7 | E | 0.1990 | 1.502 | 0.0000 | 0.0660 |
| 268.4 | A | 0.2789 | 0.550 | -0.0499 | 0.0499 |
| 285.2 | E | 0.1960 | 0.527 | 0.0000 | 0.0162 |
| 293.8 | A | 0.1029 | 0.733 | 0.0237 | 0.0237 |
| 304.5 | E | 0.1711 | 0.753 | 0.0000 | 0.0202 |
| 324.1 | E | 0.2435 | 1.825 | 0.0000 | 0.0613 |
| 331.6 | E | 0.0571 | 1.656 | 0.0000 | 0.0107 |
| 341.8 | A | 0.4375 | 0.668 | -0.0097 | 0.1072 |
| 361.3 | E | 0.5472 | 1.090 | 0.0000 | 0.0509 |
| 365.5 | A | 0.1067 | 2.321 | -0.0482 | 0.0482 |
| 377.5 | A | 0.0682 | 2.678 | 0.0228 | 0.0427 |
| 390.9 | E | 0.3123 | 1.507 | 0.0000 | 0.0400 |
| 399.2 | A | 0.1133 | 0.814 | 0.0143 | 0.0143 |
| 410.5 | E | 0.8824 | 1.084 | 0.0000 | 0.0801 |
| 414.4 | A | 0.8834 | 3.398 | 0.4802 | 0.4802 |
| 428.5 | E | 0.6756 | 3.036 | 0.0000 | 0.1569 |
| 430.1 | A | 0.0094 | 1.086 | -0.0008 | 0.0020 |
| 460.8 | E | 0.8793 | 0.779 | 0.0000 | 0.0449 |
| 478.4 | A | 0.2764 | 1.133 | -0.0111 | 0.0566 |
| 497.7 | A | 0.0693 | 1.549 | 0.0077 | 0.0145 |
| 619.9 | E | 1.9575 | 1.185 | 0.0000 | 0.0651 |
| 631.2 | A | 0.1859 | 2.273 | 0.0264 | 0.0264 |
| 636.5 | E | 0.6459 | 3.776 | 0.0000 | 0.0751 |
| 681.4 | A | 0.2120 | 1.707 | 0.0195 | 0.0195 |
| 682.2 | A | 2.5083 | 1.416 | -0.0278 | 0.3274 |
| 683.1 | E | 1.5562 | 1.528 | 0.0000 | 0.0705 |
| 690.0 | E | 0.3681 | 2.955 | 0.0000 | 0.0332 |
| 712.8 | A | 1.9105 | 1.596 | 0.0388 | 0.2525 |
| 722.0 | A | 1.2469 | 0.591 | 0.0069 | 0.0602 |
| 736.7 | E | 2.4560 | 0.636 | 0.0000 | 0.0398 |
| 755.5 | E | 1.5701 | 2.129 | 0.0000 | 0.0844 |
| 784.9 | A | 1.1119 | 0.660 | 0.0164 | 0.0449 |
| 789.4 | E | 1.0183 | 2.219 | 0.0000 | 0.0497 |
| 844.7 | E | 1.4151 | 3.564 | 0.0000 | 0.0815 |
| 855.9 | A | 0.0103 | 5.804 | 0.0005 | 0.0035 |
| 893.6 | E | 2.1353 | 2.633 | 0.0000 | 0.0784 |
| 903.4 | A | 0.3506 | 5.863 | -0.0580 | 0.0616 |
| 960.5 | A | 0.9192 | 9.041 | 0.2086 | 0.2170 |
| 982.9 | E | 1.1713 | 4.253 | 0.0000 | 0.0689 |
| 1029.4 | A | 0.2041 | 11.297 | 0.0582 | 0.0582 |
| 1031.2 | E | 1.7634 | 1.935 | 0.0000 | 0.0461 |

Together with the electrons' part, the tensor at zero strain is:

```
 0.000   2.055   0.000
 0.000   0.054   0.000
 0.000   2.055   0.000
-0.052   0.000   1.384
 0.000   0.000   0.000
 1.384   0.000   0.052
```

So r₃₂ is 0.488 from the electrons plus 1.567 from the ions, or 2.055 pm/V. The estimate for d gives an error of 0.002, an error of 0.0175 Å² in each atom's Raman slopes 0.003, the tests of the frequencies 0.002 and the error of ε∞ 0.002, which is 0.005 in quadrature. A slow field also strains the crystal, which adds a part that isn't included. The light's frequency is taken as zero.

The entries depend on the axes, which are the Cartesian ones of the relaxed cell. Over all directions the largest coefficient is 2.06, with the light polarised along (0.00, 0.00, 1.00) and the field along (0.00, 1.00, 0.00).

### A check with other Raman tensors

The tensors above were kept so that r agrees with the Raman spectrum. Averaged over the symmetry, they are these slopes of the cell's polarisability in Å², for a shift of one atom of each site along each axis, as xx, yy, zz, yz, xz and xy:

```
Be1 x -1.311 0.404 1.109 1.182 1.781 1.365
Be1 y -4.086 -1.061 0.549 -2.349 -2.179 -2.602
Be1 z -3.951 -0.715 0.025 -0.122 -2.458 -0.627
Be3 x 0.000 0.000 0.000 1.957 0.000 -4.409
Be3 y 0.661 -3.680 2.661 0.000 -1.944 0.000
Be3 z 0.000 0.000 0.000 2.487 0.000 -0.023
O1 x -0.615 -2.595 -2.624 2.252 -2.370 -1.490
O1 y 0.850 6.673 4.320 -1.849 2.421 0.350
O1 z 0.028 -1.088 -1.505 3.857 -0.307 0.445
O3 x -8.121 -3.566 -2.590 -0.737 -0.566 0.586
O3 y 4.163 8.290 5.076 1.548 0.853 -0.476
O3 z 4.975 6.234 9.672 3.873 0.303 0.174
O5 x 12.336 3.535 7.221 -1.155 -0.673 -1.072
O5 y 2.184 0.338 0.653 -2.851 0.777 1.168
O5 z -6.256 -4.662 -6.894 1.010 2.604 0.934
O7 x 3.788 -0.863 -0.732 -0.682 3.405 0.490
O7 y 1.503 0.506 2.118 4.830 -0.280 -0.632
O7 z 7.542 5.331 15.454 4.645 1.821 -2.940
O9 x -1.604 -0.429 -1.124 -2.008 0.444 -1.812
O9 y -1.597 -2.399 -1.212 -1.659 -1.004 0.272
O9 z 0.149 1.298 5.770 0.353 -0.266 1.944
O11 x -5.360 -3.502 -3.684 1.455 -0.706 1.772
O11 y 1.241 -9.211 -4.070 0.732 3.267 0.846
O11 z -0.567 -1.720 -0.878 -1.370 0.051 0.776
V1 x -7.835 1.973 0.310 -1.502 5.076 -2.950
V1 y -1.870 3.010 -2.452 0.414 4.156 1.198
V1 z 3.840 -5.387 5.191 -0.175 1.518 1.908
V3 x 0.000 0.000 0.000 6.303 0.000 -1.616
V3 y -1.609 -7.625 -6.798 0.000 -0.066 0.000
V3 z 0.000 0.000 0.000 -0.815 0.000 -0.856
Cu1 x -8.050 -3.125 0.095 -1.098 -2.594 -0.008
Cu1 y -0.505 5.516 0.468 -2.055 -0.174 -5.775
Cu1 z -1.792 -2.778 -4.558 1.102 -4.700 0.484
I1 x 0.000 0.000 0.000 0.089 0.000 -8.135
I1 y -6.702 -12.021 -2.878 0.000 -3.796 0.000
I1 z 0.000 0.000 0.000 -7.621 0.000 -1.554
```

With them the tensor at zero strain, in pm/V, is:

```
 0.000   2.017   0.000
 0.000   0.087   0.000
 0.000   2.017   0.000
-0.047   0.000   1.389
 0.000   0.000   0.000
 1.389   0.000   0.047
```

So they differ from the spectrum's by 3.1% in root mean square, have an estimated error of 2.1% of their largest entry, and give r₃₂ = 2.02, which is 1.9% from the first value.

The error bars are numerical, and rounded up. They leave out the functional's own error, which is usually the larger, and all effects of temperature.

## Thermal expansion and heat capacity of polymorph S1

The phonons here are calculated in the learned interatomic potential that was used for the structure search.

A harmonic crystal doesn't expand. A real one does because its frequencies change with strain, so that straining it can lower the phonons' free energy at the cost of some elastic energy. Two routes are taken. The first expands to first order about the static structure, which gives every direction. The second finds the least of the free energy over several volumes, which also gives the bulk modulus against temperature, but it keeps the static shape of the cell at each volume. Neither includes the change of frequency that the phonons' own amplitudes bring.

### Polymorph S1

The structure (P4_2, 42 atoms) was taken from DFT and relaxed again in the learned potential, since phonons need a structure at rest in the forces that are used. Its volume went from 13.479 to 13.624 Å³ per atom, a change of 1.1%, and the furthest that an atom moved within the cell was 0.029 Å. The conventional cell is then a = 7.860, b = 7.860 and c = 9.261 Å, with α = 90.0°, β = 90.0° and γ = 90.0°.

The force constants come from moving each of the 42 atoms of the primitive cell by ±0.02 Å along three axes, in a supercell of 2982 atoms whose shortest repeat is 36.4 Å. On a mesh of 8×8×6 wave vectors, which avoids Γ, the frequencies reach 31.79 THz and average 13.06 THz. The lowest is 0.35 THz, so none is imaginary.

The mesh's modes are spread as follows, per atom of the crystal. Each mode is divided among the elements by their shares of its kinetic energy.

| Frequency (THz) | All | Be | O | V | Cu | I |
| --- | --- | --- | --- | --- | --- | --- |
| 0.00 to 1.06 | 0.0053 | 0.0002 | 0.0016 | 0.0012 | 0.0011 | 0.0013 |
| 1.06 to 2.12 | 0.1193 | 0.0020 | 0.0248 | 0.0120 | 0.0166 | 0.0639 |
| 2.12 to 3.18 | 0.1837 | 0.0046 | 0.0767 | 0.0287 | 0.0359 | 0.0378 |
| 3.18 to 4.24 | 0.2078 | 0.0060 | 0.0887 | 0.0381 | 0.0620 | 0.0131 |
| 4.24 to 5.30 | 0.1631 | 0.0056 | 0.0768 | 0.0324 | 0.0375 | 0.0108 |
| 5.30 to 6.36 | 0.1684 | 0.0054 | 0.0870 | 0.0270 | 0.0406 | 0.0084 |
| 6.36 to 7.42 | 0.1669 | 0.0050 | 0.0849 | 0.0280 | 0.0427 | 0.0064 |
| 7.42 to 8.48 | 0.1303 | 0.0053 | 0.0868 | 0.0228 | 0.0148 | 0.0006 |
| 8.48 to 9.54 | 0.1543 | 0.0054 | 0.1154 | 0.0229 | 0.0102 | 0.0003 |
| 9.54 to 10.60 | 0.1404 | 0.0058 | 0.1027 | 0.0241 | 0.0076 | 0.0001 |
| 10.60 to 11.66 | 0.1548 | 0.0061 | 0.1275 | 0.0167 | 0.0044 | 0.0001 |
| 11.66 to 12.72 | 0.1724 | 0.0083 | 0.1367 | 0.0221 | 0.0052 | 0.0001 |
| 12.72 to 13.78 | 0.1148 | 0.0078 | 0.0926 | 0.0114 | 0.0030 | 0.0001 |
| 13.78 to 14.83 | 0.0709 | 0.0046 | 0.0557 | 0.0083 | 0.0022 | 0.0000 |
| 14.83 to 15.89 | 0.0476 | 0.0018 | 0.0398 | 0.0051 | 0.0008 | 0.0000 |
| 18.01 to 19.07 | 0.1150 | 0.0805 | 0.0304 | 0.0039 | 0.0001 | 0.0000 |
| 19.07 to 20.13 | 0.1303 | 0.0891 | 0.0366 | 0.0045 | 0.0001 | 0.0000 |
| 20.13 to 21.19 | 0.1122 | 0.0636 | 0.0391 | 0.0094 | 0.0001 | 0.0000 |
| 21.19 to 22.25 | 0.0864 | 0.0324 | 0.0379 | 0.0160 | 0.0001 | 0.0000 |
| 22.25 to 23.31 | 0.0565 | 0.0272 | 0.0219 | 0.0074 | 0.0001 | 0.0000 |
| 23.31 to 24.37 | 0.0818 | 0.0253 | 0.0413 | 0.0151 | 0.0001 | 0.0000 |
| 24.37 to 25.43 | 0.0352 | 0.0067 | 0.0209 | 0.0075 | 0.0001 | 0.0000 |
| 25.43 to 26.49 | 0.0909 | 0.0078 | 0.0650 | 0.0180 | 0.0001 | 0.0000 |
| 26.49 to 27.55 | 0.0635 | 0.0046 | 0.0451 | 0.0137 | 0.0000 | 0.0000 |
| 27.55 to 28.61 | 0.0394 | 0.0027 | 0.0281 | 0.0086 | 0.0000 | 0.0000 |
| 28.61 to 29.67 | 0.0701 | 0.0070 | 0.0559 | 0.0071 | 0.0001 | 0.0000 |
| 29.67 to 30.73 | 0.0239 | 0.0030 | 0.0185 | 0.0025 | 0.0000 | 0.0000 |
| 30.73 to 31.79 | 0.0946 | 0.0048 | 0.0757 | 0.0140 | 0.0001 | 0.0000 |

#### Heat capacity and entropy

With x = hν/kT, a mode adds k·x²eˣ/(eˣ − 1)² to the heat capacity, k[x/(eˣ − 1) − ln(1 − e⁻ˣ)] to the entropy, and hν/2 + kT ln(1 − e⁻ˣ) to the free energy. These are averaged over the mesh, and given per atom. The mean square frequency is 245.25 THz², which corresponds to a Debye temperature of (h/k)·√(5⟨ν²⟩/3) = 970 K.

| T (K) | Free energy (meV) | Energy (meV) | Entropy (k) | Cv (k) | Cv (J/(g K)) |
| --- | --- | --- | --- | --- | --- |
| 0 | 81.04 | 81.04 | 0.0000 | 0.0000 | 0.0000 |
| 30 | 81.00 | 81.14 | 0.0559 | 0.1475 | 0.0412 |
| 40 | 80.93 | 81.32 | 0.1128 | 0.2544 | 0.0710 |
| 50 | 80.80 | 81.58 | 0.1814 | 0.3643 | 0.1016 |
| 75 | 80.20 | 82.66 | 0.3802 | 0.6313 | 0.1761 |
| 100 | 79.15 | 84.29 | 0.5959 | 0.8760 | 0.2444 |
| 125 | 77.63 | 86.41 | 0.8153 | 1.0942 | 0.3053 |
| 150 | 75.64 | 88.98 | 1.0322 | 1.2872 | 0.3591 |
| 200 | 70.29 | 95.26 | 1.4487 | 1.6118 | 0.4497 |
| 250 | 63.20 | 102.78 | 1.8373 | 1.8711 | 0.5220 |
| 300 | 54.50 | 111.30 | 2.1974 | 2.0772 | 0.5795 |
| 350 | 44.30 | 120.62 | 2.5303 | 2.2398 | 0.6249 |
| 400 | 32.73 | 130.55 | 2.8381 | 2.3678 | 0.6606 |
| 450 | 19.88 | 140.98 | 3.1231 | 2.4690 | 0.6888 |
| 500 | 5.84 | 151.80 | 3.3876 | 2.5496 | 0.7113 |
| 600 | −25.45 | 174.31 | 3.8635 | 2.6666 | 0.7440 |
| 700 | −60.57 | 197.65 | 4.2808 | 2.7449 | 0.7658 |
| 800 | −99.09 | 221.55 | 4.6511 | 2.7993 | 0.7810 |
| 900 | −140.62 | 245.85 | 4.9832 | 2.8384 | 0.7919 |
| 1000 | −184.88 | 270.44 | 5.2838 | 2.8672 | 0.7999 |

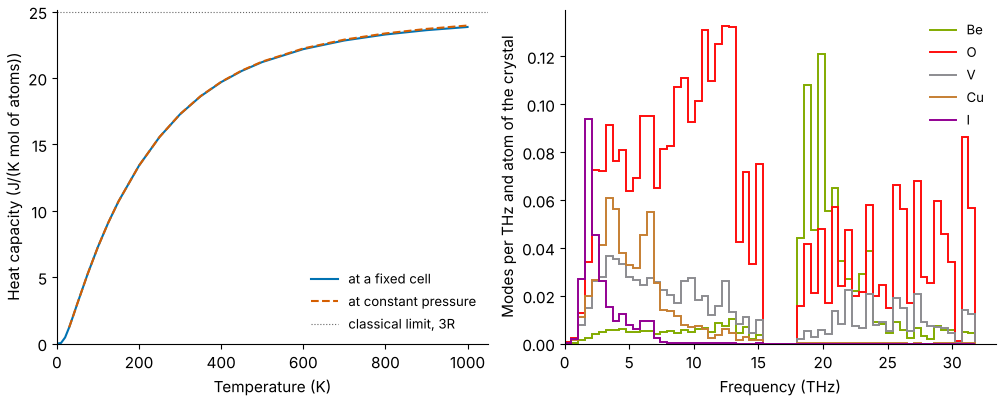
The lattice's heat capacity in S1 (left), and the density of the phonons from which it comes, divided among the elements by their shares of each mode's kinetic energy (right).

#### Stiffness

The cell was strained by ±0.6% in each of the six Voigt directions, with shears as engineering strains, and its atoms were relaxed each time. x, y and z are the Cartesian axes in which the conventional cell's unit vectors are a = (1.000, 0.000, 0.000), b = (0.000, 1.000, 0.000), c = (0.000, 0.000, 1.000). Stresses are in GPa, and positive in tension.

| Strain | xx | yy | zz | yz | xz | xy | Energy (meV/atom) | Largest shift (Å) |
| --- | --- | --- | --- | --- | --- | --- | --- | --- |
| +xx | 0.703 | 0.258 | 0.242 | 0.000 | 0.000 | −0.042 | 0.182 | 0.020 |
| −xx | −0.718 | −0.268 | −0.252 | 0.000 | 0.000 | 0.045 | 0.185 | 0.021 |
| +yy | 0.258 | 0.703 | 0.242 | 0.000 | 0.000 | 0.042 | 0.182 | 0.020 |
| −yy | −0.268 | −0.718 | −0.252 | 0.000 | 0.000 | −0.045 | 0.185 | 0.021 |
| +zz | 0.245 | 0.245 | 0.644 | 0.000 | 0.000 | 0.000 | 0.166 | 0.012 |
| −zz | −0.250 | −0.250 | −0.644 | 0.000 | 0.000 | 0.000 | 0.166 | 0.012 |
| +yz | 0.000 | 0.001 | 0.001 | 0.190 | 0.000 | 0.000 | 0.051 | 0.014 |
| −yz | 0.000 | 0.001 | 0.001 | −0.190 | 0.000 | 0.000 | 0.051 | 0.014 |
| +xz | 0.001 | 0.000 | 0.001 | 0.000 | 0.190 | 0.000 | 0.051 | 0.014 |
| −xz | 0.001 | 0.000 | 0.001 | 0.000 | −0.190 | 0.000 | 0.051 | 0.014 |
| +xy | −0.044 | 0.043 | −0.001 | 0.000 | 0.000 | 0.264 | 0.070 | 0.007 |
| −xy | 0.043 | −0.044 | −0.001 | 0.000 | 0.000 | −0.264 | 0.070 | 0.007 |

Each column of the stiffness is the difference between two such stresses over 0.012. So C₁₁ = (0.703 − (−0.718))/0.012 = 118.4 GPa. Making the matrix symmetric and giving it the relaxed structure's symmetry changes no entry by more than 0.1 GPa.

| C (GPa) | xx | yy | zz | yz | xz | xy |
| --- | --- | --- | --- | --- | --- | --- |
| xx | 118.4 | 43.8 | 41.2 | 0.0 | 0.0 | −7.2 |
| yy | 43.8 | 118.4 | 41.2 | 0.0 | 0.0 | 7.2 |
| zz | 41.2 | 41.2 | 107.3 | 0.0 | 0.0 | 0.0 |
| yz | 0.0 | 0.0 | 0.0 | 31.7 | 0.0 | 0.0 |
| xz | 0.0 | 0.0 | 0.0 | 0.0 | 31.7 | 0.0 |
| xy | −7.2 | 7.2 | 0.0 | 0.0 | 0.0 | 44.0 |

Its least eigenvalue is 31.7 GPa, so it resists every strain. Its inverse is the compliance S, and one over the sum of S's upper left nine entries is the static bulk modulus under even pressure, 66.1 GPa.

#### Grüneisen parameters

The force constants were calculated again in each of the twelve strained cells. A mode with eigenvector e and angular frequency ω then has γᵢ = −⟨e|∂D/∂εᵢ|e⟩/(2ω²) = −∂ln ω/∂εᵢ, where D is the dynamical matrix, and its volume parameter is the mean of γ along x, y and z. The optical modes at Γ are these. Each tensor is given the relaxed structure's symmetry, since a supercell can have less. Modes within 0.005 THz share their mean. No separate long-range electric term is added to the phonons, so the splitting of longitudinal from transverse optical modes is missing at Γ and rough near it.

| Mode | THz | Mostly | γ xx | γ yy | γ zz | γ volume |
| --- | --- | --- | --- | --- | --- | --- |
| 4 | 1.96 | I 76% | 1.14 | 1.14 | −0.10 | 0.72 |
| 5 | 1.96 | I 75% | 1.14 | 1.14 | −0.10 | 0.72 |
| 6 | 2.28 | O 40% | −0.20 | −0.20 | −0.62 | −0.34 |
| 7 | 2.28 | O 40% | −0.20 | −0.20 | −0.62 | −0.34 |
| 8 | 2.29 | I 79% | 0.49 | 0.49 | 0.24 | 0.41 |
| 9 | 2.50 | I 56% | 0.72 | 0.72 | 0.35 | 0.59 |
| 10 | 2.66 | O 84% | −3.66 | −3.66 | −2.91 | −3.41 |
| 11 | 2.78 | O 51% | −0.85 | −0.85 | −0.77 | −0.83 |
| 12 | 2.78 | O 46% | −0.85 | −0.85 | −0.77 | −0.83 |
| 13 | 2.79 | O 79% | −3.00 | −3.00 | −1.89 | −2.63 |
| 14 | 3.49 | Cu 38% | 0.30 | 0.30 | 0.00 | 0.20 |
| 15 | 3.49 | Cu 38% | 0.30 | 0.30 | 0.00 | 0.20 |
| 16 | 3.68 | O 40% | −0.51 | −0.51 | −0.35 | −0.46 |
| 17 | 3.68 | O 40% | −0.51 | −0.51 | −0.35 | −0.46 |
| 18 | 3.73 | Cu 73% | −0.41 | −0.41 | −0.06 | −0.29 |
| 19 | 3.93 | Cu 50% | 0.13 | 0.13 | −0.04 | 0.07 |
| 20 | 3.96 | O 50% | −0.20 | −0.20 | −0.25 | −0.21 |
| 21 | 3.96 | O 50% | −0.20 | −0.20 | −0.25 | −0.21 |
| 22 | 4.05 | O 39% | −0.05 | −0.05 | 0.31 | 0.07 |
| 23 | 4.16 | O 56% | −0.76 | −0.76 | −0.31 | −0.61 |
| 24 | 4.69 | O 54% | 0.28 | 0.28 | 0.18 | 0.25 |
| 25 | 4.70 | O 54% | 0.28 | 0.28 | 0.18 | 0.25 |
| 26 | 4.70 | Cu 40% | 0.13 | 0.13 | 0.04 | 0.10 |
| 27 | 5.23 | Cu 69% | 0.90 | 0.90 | 0.30 | 0.70 |
| 28 | 5.63 | O 43% | 0.45 | 0.45 | 0.24 | 0.38 |
| 29 | 5.63 | O 43% | 0.45 | 0.45 | 0.24 | 0.38 |
| 30 | 5.80 | O 44% | 0.57 | 0.57 | 0.49 | 0.54 |
| 31 | 5.87 | O 66% | 0.01 | 0.01 | −0.14 | −0.04 |
| 32 | 5.88 | O 66% | 0.01 | 0.01 | −0.14 | −0.04 |
| 33 | 5.89 | O 42% | 0.05 | 0.05 | 0.04 | 0.04 |
| 34 | 6.12 | O 78% | −0.16 | −0.16 | −0.42 | −0.25 |
| 35 | 6.32 | O 39% | 0.13 | 0.13 | 0.64 | 0.30 |
| 36 | 6.32 | O 39% | 0.13 | 0.13 | 0.64 | 0.30 |
| 37 | 6.41 | Cu 48% | 0.40 | 0.40 | 0.68 | 0.49 |
| 38 | 6.50 | O 65% | −0.30 | −0.30 | −0.36 | −0.32 |
| 39 | 6.87 | O 50% | 0.28 | 0.28 | −0.18 | 0.13 |
| 40 | 6.91 | O 74% | 0.36 | 0.36 | 0.41 | 0.37 |
| 41 | 6.92 | O 74% | 0.36 | 0.36 | 0.41 | 0.37 |
| 42 | 6.94 | Cu 32% | 0.32 | 0.32 | 0.33 | 0.33 |
| 43 | 7.33 | O 71% | 0.30 | 0.30 | 0.19 | 0.26 |
| 44 | 7.44 | O 76% | −0.06 | −0.06 | −0.40 | −0.18 |
| 45 | 7.63 | O 65% | 0.57 | 0.57 | 0.27 | 0.47 |
| 46 | 7.63 | O 65% | 0.57 | 0.57 | 0.27 | 0.47 |
| 47 | 8.12 | O 57% | −0.06 | −0.06 | 0.36 | 0.08 |
| 48 | 8.30 | O 68% | −0.05 | −0.05 | 0.16 | 0.02 |
| 49 | 8.56 | O 86% | 0.23 | 0.23 | 0.24 | 0.23 |
| 50 | 8.57 | O 86% | 0.23 | 0.23 | 0.24 | 0.23 |
| 51 | 8.78 | O 77% | 0.53 | 0.53 | 0.09 | 0.38 |
| 52 | 8.84 | O 68% | 0.65 | 0.65 | 0.23 | 0.51 |
| 53 | 9.27 | O 72% | −0.16 | −0.16 | 0.05 | −0.09 |
| 54 | 9.27 | O 72% | −0.16 | −0.16 | 0.05 | −0.09 |
| 55 | 9.78 | O 60% | 1.08 | 1.08 | 0.66 | 0.94 |
| 56 | 9.78 | O 60% | 1.08 | 1.08 | 0.66 | 0.94 |
| 57 | 10.04 | O 70% | −0.03 | −0.03 | −0.09 | −0.05 |
| 58 | 10.04 | O 70% | −0.03 | −0.03 | −0.09 | −0.05 |
| 59 | 10.31 | O 82% | 0.59 | 0.59 | 0.12 | 0.44 |
| 60 | 10.32 | O 67% | 0.76 | 0.76 | 0.49 | 0.67 |
| 61 | 10.54 | O 82% | 0.40 | 0.40 | 0.01 | 0.27 |
| 62 | 10.88 | O 76% | −0.18 | −0.18 | 0.47 | 0.04 |
| 63 | 10.88 | O 76% | −0.18 | −0.18 | 0.47 | 0.04 |
| 64 | 11.11 | O 81% | −0.10 | −0.10 | −0.59 | −0.27 |
| 65 | 11.31 | O 96% | 0.05 | 0.05 | −0.01 | 0.03 |
| 66 | 11.32 | O 97% | 0.19 | 0.19 | 0.06 | 0.15 |
| 67 | 11.67 | O 95% | 0.39 | 0.39 | 0.11 | 0.29 |
| 68 | 11.73 | O 81% | 0.45 | 0.45 | 0.37 | 0.42 |
| 69 | 11.73 | O 81% | 0.45 | 0.45 | 0.37 | 0.42 |
| 70 | 11.98 | O 82% | 0.37 | 0.37 | 0.15 | 0.29 |
| 71 | 12.41 | O 69% | 0.24 | 0.24 | 0.56 | 0.34 |
| 72 | 12.41 | O 69% | 0.24 | 0.24 | 0.56 | 0.34 |
| 73 | 12.45 | O 69% | 0.82 | 0.82 | 0.73 | 0.79 |
| 74 | 12.51 | O 84% | 0.04 | 0.04 | 0.37 | 0.15 |
| 75 | 12.88 | O 79% | 1.48 | 1.48 | 0.38 | 1.11 |
| 76 | 12.88 | O 79% | 1.48 | 1.48 | 0.38 | 1.11 |
| 77 | 12.96 | O 89% | 0.45 | 0.45 | 0.24 | 0.38 |
| 78 | 13.25 | O 89% | 0.46 | 0.46 | −0.05 | 0.29 |
| 79 | 13.79 | O 80% | 0.80 | 0.80 | 0.31 | 0.64 |
| 80 | 13.83 | O 69% | 0.79 | 0.79 | 0.72 | 0.76 |
| 81 | 13.84 | O 69% | 0.79 | 0.79 | 0.72 | 0.76 |
| 82 | 14.44 | O 82% | 1.13 | 1.13 | 0.78 | 1.01 |
| 83 | 14.98 | O 83% | 0.61 | 0.61 | 0.36 | 0.53 |
| 84 | 14.99 | O 86% | 0.82 | 0.82 | 0.36 | 0.66 |
| 85 | 18.44 | Be 77% | 1.19 | 1.19 | 1.65 | 1.35 |
| 86 | 18.44 | Be 77% | 1.19 | 1.19 | 1.65 | 1.35 |
| 87 | 18.87 | Be 71% | 0.89 | 0.89 | 1.62 | 1.13 |
| 88 | 18.87 | Be 71% | 0.89 | 0.89 | 1.62 | 1.13 |
| 89 | 18.91 | Be 65% | 1.08 | 1.08 | 1.03 | 1.06 |
| 90 | 19.07 | Be 67% | 0.93 | 0.93 | 1.45 | 1.11 |
| 91 | 19.61 | Be 52% | 1.13 | 1.13 | 0.99 | 1.08 |
| 92 | 19.74 | Be 68% | 1.12 | 1.12 | 1.34 | 1.19 |
| 93 | 19.74 | Be 68% | 1.12 | 1.12 | 1.34 | 1.19 |
| 94 | 19.94 | Be 70% | 0.74 | 0.74 | 0.83 | 0.77 |
| 95 | 20.05 | Be 73% | 1.06 | 1.06 | 1.41 | 1.18 |
| 96 | 20.10 | Be 69% | 0.94 | 0.94 | 1.08 | 0.99 |
| 97 | 20.74 | Be 52% | 0.74 | 0.74 | 1.43 | 0.97 |
| 98 | 20.74 | Be 52% | 0.74 | 0.74 | 1.43 | 0.97 |
| 99 | 21.15 | O 45% | 0.52 | 0.52 | 0.76 | 0.60 |
| 100 | 21.59 | Be 77% | 1.05 | 1.05 | 0.85 | 0.98 |
| 101 | 21.64 | Be 80% | 0.85 | 0.85 | 0.99 | 0.89 |
| 102 | 21.94 | O 58% | 0.92 | 0.92 | 0.98 | 0.94 |
| 103 | 21.94 | O 59% | 0.92 | 0.92 | 0.98 | 0.94 |
| 104 | 22.45 | O 45% | 0.86 | 0.86 | 0.90 | 0.87 |
| 105 | 22.45 | O 45% | 0.86 | 0.86 | 0.90 | 0.87 |
| 106 | 23.56 | Be 56% | 0.76 | 0.76 | 0.62 | 0.72 |
| 107 | 23.56 | Be 56% | 0.76 | 0.76 | 0.62 | 0.72 |
| 108 | 23.57 | O 63% | 0.79 | 0.79 | 0.62 | 0.73 |
| 109 | 23.80 | O 54% | 0.54 | 0.54 | 0.71 | 0.60 |
| 110 | 25.45 | O 65% | 0.45 | 0.45 | 0.61 | 0.50 |
| 111 | 25.45 | O 65% | 0.45 | 0.45 | 0.61 | 0.50 |
| 112 | 25.77 | O 81% | 0.45 | 0.45 | 0.61 | 0.50 |
| 113 | 26.44 | O 78% | 0.44 | 0.44 | 0.57 | 0.48 |
| 114 | 26.74 | O 62% | 0.45 | 0.45 | 0.52 | 0.47 |
| 115 | 26.99 | O 66% | 0.29 | 0.29 | 0.46 | 0.35 |
| 116 | 26.99 | O 66% | 0.29 | 0.29 | 0.46 | 0.35 |
| 117 | 27.22 | O 78% | 0.51 | 0.51 | 0.42 | 0.48 |
| 118 | 27.40 | O 75% | 0.57 | 0.57 | 0.44 | 0.53 |
| 119 | 28.73 | O 86% | 0.21 | 0.21 | 0.53 | 0.31 |
| 120 | 29.52 | O 77% | 0.33 | 0.33 | 0.48 | 0.38 |
| 121 | 29.64 | O 77% | 0.60 | 0.60 | 0.46 | 0.55 |
| 122 | 29.65 | O 77% | 0.60 | 0.60 | 0.46 | 0.55 |
| 123 | 30.97 | O 83% | 0.43 | 0.43 | 0.23 | 0.36 |
| 124 | 30.99 | O 82% | 0.52 | 0.52 | 0.27 | 0.44 |
| 125 | 31.00 | O 78% | 0.48 | 0.48 | 0.30 | 0.42 |
| 126 | 31.00 | O 78% | 0.48 | 0.48 | 0.30 | 0.42 |

Over the whole mesh, with the branches numbered by frequency at each wave vector:

| Branch | Range (THz) | Mean γ | Its standard deviation | Heat capacity at 300 K (k) | Mostly |
| --- | --- | --- | --- | --- | --- |
| 1 | 0.35 to 1.62 | −0.66 | 0.60 | 0.996 | I 45% |
| 2 | 0.46 to 1.75 | −0.19 | 0.57 | 0.995 | I 48% |
| 3 | 0.74 to 1.87 | 0.38 | 0.45 | 0.994 | I 61% |
| 4 | 1.74 to 1.94 | 0.58 | 0.40 | 0.993 | I 70% |
| 5 | 1.85 to 2.13 | −0.34 | 1.40 | 0.991 | I 45% |
| 6 | 2.04 to 2.24 | −1.37 | 1.26 | 0.990 | O 41% |
| 7 | 2.15 to 2.48 | −0.91 | 0.85 | 0.989 | O 39% |
| 8 | 2.33 to 2.55 | −1.01 | 0.73 | 0.988 | O 42% |
| 9 | 2.47 to 2.70 | −0.72 | 0.53 | 0.986 | O 43% |
| 10 | 2.56 to 2.88 | −0.77 | 0.80 | 0.984 | O 44% |
| 11 | 2.68 to 2.97 | −0.63 | 0.78 | 0.983 | O 42% |
| 12 | 2.80 to 3.08 | −0.53 | 0.39 | 0.982 | O 42% |
| 13 | 2.86 to 3.23 | −0.44 | 0.28 | 0.980 | O 44% |
| 14 | 3.13 to 3.44 | −0.38 | 0.34 | 0.978 | O 44% |
| 15 | 3.28 to 3.50 | −0.36 | 0.28 | 0.976 | O 45% |
| 16 | 3.43 to 3.65 | −0.41 | 0.19 | 0.974 | O 45% |
| 17 | 3.51 to 3.70 | −0.35 | 0.18 | 0.973 | O 42% |
| 18 | 3.61 to 3.77 | −0.20 | 0.17 | 0.971 | O 42% |
| 19 | 3.72 to 3.86 | −0.12 | 0.14 | 0.970 | O 39% |
| 20 | 3.81 to 4.10 | −0.11 | 0.17 | 0.967 | O 41% |
| 21 | 3.94 to 4.20 | −0.13 | 0.13 | 0.965 | O 43% |
| 22 | 3.97 to 4.41 | −0.04 | 0.10 | 0.963 | O 45% |
| 23 | 4.17 to 4.50 | −0.07 | 0.10 | 0.960 | O 47% |
| 24 | 4.42 to 4.67 | 0.02 | 0.12 | 0.957 | O 48% |
| 25 | 4.53 to 4.76 | −0.01 | 0.13 | 0.955 | O 50% |
| 26 | 4.61 to 4.95 | 0.10 | 0.12 | 0.952 | O 45% |
| 27 | 4.79 to 5.17 | 0.13 | 0.20 | 0.950 | O 45% |
| 28 | 4.98 to 5.54 | 0.15 | 0.16 | 0.946 | O 48% |
| 29 | 5.13 to 5.57 | 0.19 | 0.09 | 0.943 | O 48% |
| 30 | 5.32 to 5.73 | 0.18 | 0.10 | 0.939 | O 49% |
| 31 | 5.48 to 5.82 | 0.16 | 0.10 | 0.935 | O 52% |
| 32 | 5.57 to 5.97 | 0.21 | 0.12 | 0.931 | O 49% |
| 33 | 5.67 to 6.19 | 0.15 | 0.10 | 0.928 | O 52% |
| 34 | 5.84 to 6.34 | 0.25 | 0.10 | 0.924 | O 52% |
| 35 | 6.05 to 6.41 | 0.22 | 0.12 | 0.921 | O 58% |
| 36 | 6.18 to 6.52 | 0.28 | 0.09 | 0.918 | O 53% |
| 37 | 6.33 to 6.57 | 0.33 | 0.11 | 0.915 | O 47% |
| 38 | 6.48 to 6.73 | 0.30 | 0.13 | 0.912 | O 49% |
| 39 | 6.56 to 6.88 | 0.22 | 0.13 | 0.909 | O 52% |
| 40 | 6.67 to 6.99 | 0.29 | 0.11 | 0.906 | O 49% |
| 41 | 6.75 to 7.15 | 0.36 | 0.12 | 0.902 | O 51% |
| 42 | 7.00 to 7.42 | 0.32 | 0.16 | 0.897 | O 52% |
| 43 | 7.20 to 7.76 | 0.27 | 0.20 | 0.891 | O 60% |
| 44 | 7.38 to 7.88 | 0.29 | 0.19 | 0.885 | O 63% |
| 45 | 7.56 to 8.00 | 0.28 | 0.14 | 0.880 | O 68% |
| 46 | 7.76 to 8.14 | 0.28 | 0.13 | 0.875 | O 71% |
| 47 | 7.86 to 8.39 | 0.27 | 0.12 | 0.870 | O 67% |
| 48 | 8.15 to 8.48 | 0.36 | 0.20 | 0.864 | O 65% |
| 49 | 8.45 to 8.73 | 0.30 | 0.11 | 0.857 | O 75% |
| 50 | 8.57 to 8.83 | 0.29 | 0.09 | 0.852 | O 77% |
| 51 | 8.71 to 9.02 | 0.23 | 0.12 | 0.847 | O 76% |
| 52 | 8.87 to 9.25 | 0.20 | 0.09 | 0.842 | O 76% |
| 53 | 9.09 to 9.28 | 0.12 | 0.11 | 0.838 | O 74% |
| 54 | 9.26 to 9.46 | 0.07 | 0.15 | 0.832 | O 72% |
| 55 | 9.36 to 9.68 | 0.42 | 0.20 | 0.827 | O 70% |
| 56 | 9.53 to 9.90 | 0.42 | 0.23 | 0.820 | O 70% |
| 57 | 9.81 to 9.98 | 0.26 | 0.21 | 0.814 | O 70% |
| 58 | 10.00 to 10.14 | 0.08 | 0.09 | 0.809 | O 72% |
| 59 | 10.16 to 10.39 | 0.13 | 0.13 | 0.802 | O 77% |
| 60 | 10.34 to 10.54 | 0.19 | 0.08 | 0.797 | O 76% |
| 61 | 10.52 to 10.79 | 0.15 | 0.14 | 0.790 | O 78% |
| 62 | 10.61 to 10.95 | 0.15 | 0.11 | 0.786 | O 77% |
| 63 | 10.77 to 11.06 | 0.26 | 0.14 | 0.780 | O 81% |
| 64 | 10.92 to 11.14 | 0.23 | 0.15 | 0.775 | O 83% |
| 65 | 11.06 to 11.30 | 0.19 | 0.08 | 0.771 | O 86% |
| 66 | 11.20 to 11.45 | 0.17 | 0.07 | 0.765 | O 84% |
| 67 | 11.40 to 11.86 | 0.39 | 0.08 | 0.756 | O 84% |
| 68 | 11.45 to 11.88 | 0.36 | 0.09 | 0.752 | O 82% |
| 69 | 11.75 to 11.96 | 0.37 | 0.07 | 0.748 | O 82% |
| 70 | 11.82 to 12.12 | 0.33 | 0.06 | 0.743 | O 83% |
| 71 | 11.85 to 12.42 | 0.47 | 0.10 | 0.735 | O 77% |
| 72 | 12.31 to 12.47 | 0.68 | 0.06 | 0.728 | O 74% |
| 73 | 12.42 to 12.52 | 0.48 | 0.13 | 0.726 | O 77% |
| 74 | 12.52 to 12.65 | 0.39 | 0.12 | 0.721 | O 79% |
| 75 | 12.64 to 12.91 | 0.59 | 0.16 | 0.714 | O 82% |
| 76 | 12.84 to 13.07 | 0.44 | 0.15 | 0.708 | O 83% |
| 77 | 12.96 to 13.22 | 0.51 | 0.16 | 0.703 | O 84% |
| 78 | 13.08 to 13.31 | 0.61 | 0.19 | 0.698 | O 80% |
| 79 | 13.43 to 13.71 | 0.63 | 0.07 | 0.685 | O 74% |
| 80 | 13.74 to 14.08 | 0.92 | 0.09 | 0.671 | O 77% |
| 81 | 13.90 to 14.30 | 0.74 | 0.10 | 0.664 | O 77% |
| 82 | 14.19 to 14.69 | 0.89 | 0.12 | 0.652 | O 81% |
| 83 | 14.88 to 15.01 | 0.61 | 0.05 | 0.634 | O 84% |
| 84 | 14.95 to 15.06 | 0.73 | 0.07 | 0.631 | O 84% |
| 85 | 18.38 to 18.51 | 1.27 | 0.11 | 0.506 | Be 71% |
| 86 | 18.40 to 18.63 | 1.22 | 0.07 | 0.503 | Be 71% |
| 87 | 18.60 to 18.83 | 1.23 | 0.08 | 0.498 | Be 70% |
| 88 | 18.78 to 19.17 | 1.15 | 0.05 | 0.491 | Be 69% |
| 89 | 18.88 to 19.22 | 1.12 | 0.09 | 0.487 | Be 69% |
| 90 | 18.96 to 19.32 | 1.06 | 0.07 | 0.482 | Be 69% |
| 91 | 19.46 to 19.73 | 1.17 | 0.06 | 0.467 | Be 62% |
| 92 | 19.62 to 19.90 | 1.08 | 0.07 | 0.461 | Be 65% |
| 93 | 19.84 to 20.05 | 1.14 | 0.07 | 0.454 | Be 72% |
| 94 | 19.97 to 20.14 | 1.09 | 0.07 | 0.452 | Be 72% |
| 95 | 20.07 to 20.25 | 0.94 | 0.12 | 0.448 | Be 73% |
| 96 | 20.14 to 20.57 | 0.81 | 0.13 | 0.442 | Be 72% |
| 97 | 20.70 to 21.04 | 0.92 | 0.05 | 0.427 | Be 48% |
| 98 | 20.79 to 21.09 | 0.88 | 0.03 | 0.423 | Be 53% |
| 99 | 21.05 to 21.50 | 0.88 | 0.11 | 0.416 | O 42% |
| 100 | 21.13 to 21.56 | 0.95 | 0.02 | 0.411 | Be 58% |
| 101 | 21.35 to 21.87 | 0.84 | 0.06 | 0.399 | O 49% |
| 102 | 21.81 to 22.14 | 0.89 | 0.07 | 0.390 | O 49% |
| 103 | 22.01 to 22.55 | 0.95 | 0.04 | 0.383 | O 43% |
| 104 | 22.37 to 23.01 | 0.92 | 0.03 | 0.369 | Be 53% |
| 105 | 22.59 to 23.30 | 0.78 | 0.05 | 0.357 | Be 46% |
| 106 | 23.30 to 23.65 | 0.70 | 0.06 | 0.346 | O 50% |
| 107 | 23.53 to 23.93 | 0.65 | 0.03 | 0.341 | O 48% |
| 108 | 23.63 to 24.20 | 0.64 | 0.05 | 0.335 | O 51% |
| 109 | 23.81 to 25.30 | 0.57 | 0.03 | 0.320 | O 57% |
| 110 | 24.60 to 25.46 | 0.54 | 0.03 | 0.304 | O 60% |
| 111 | 25.48 to 25.79 | 0.49 | 0.01 | 0.287 | O 65% |
| 112 | 25.72 to 26.05 | 0.48 | 0.01 | 0.283 | O 75% |
| 113 | 25.90 to 26.45 | 0.48 | 0.01 | 0.275 | O 73% |
| 114 | 26.10 to 26.64 | 0.49 | 0.03 | 0.269 | O 73% |
| 115 | 26.89 to 27.33 | 0.42 | 0.03 | 0.253 | O 71% |
| 116 | 27.12 to 27.77 | 0.46 | 0.02 | 0.247 | O 71% |
| 117 | 27.24 to 28.36 | 0.46 | 0.03 | 0.241 | O 70% |
| 118 | 27.43 to 28.45 | 0.40 | 0.04 | 0.231 | O 72% |
| 119 | 28.59 to 29.17 | 0.36 | 0.03 | 0.217 | O 83% |
| 120 | 28.65 to 29.45 | 0.41 | 0.02 | 0.211 | O 78% |
| 121 | 29.49 to 29.72 | 0.54 | 0.02 | 0.201 | O 79% |
| 122 | 29.60 to 30.10 | 0.56 | 0.03 | 0.195 | O 77% |
| 123 | 30.72 to 30.93 | 0.41 | 0.01 | 0.178 | O 83% |
| 124 | 30.90 to 31.02 | 0.42 | 0.01 | 0.176 | O 82% |
| 125 | 31.04 to 31.53 | 0.41 | 0.01 | 0.170 | O 78% |
| 126 | 31.11 to 31.79 | 0.42 | 0.01 | 0.165 | O 77% |

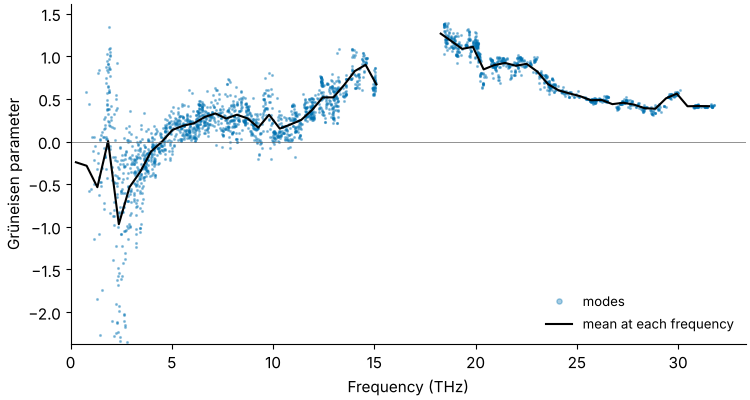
The volume Grüneisen parameters of 2,500 modes of S1 picked at random from the mesh, of which 12 lie outside the plot. A positive one softens as the crystal swells. Modes with a negative one hold 23.6% of the heat capacity at 300 K.

#### Expansion to first order

Warming at a fixed cell builds up a thermal pressure, positive in compression, whose slope with temperature is Σ c·γᵢ/V over the modes, where c is a mode's heat capacity. Letting the cell yield turns that into α = S·Σ c·γ/V. At 300 K, Cv = 2.0772 k per atom and V = 13.624 Å³ per atom, so Cv/V = 2.1051 MPa/K.

| Direction | γ, weighted by heat capacity | Thermal pressure's slope (MPa/K) | α (10⁻⁶/K) |
| --- | --- | --- | --- |
| xx | 0.231 | 0.485 | 2.57 |
| yy | 0.231 | 0.485 | 2.57 |
| zz | 0.185 | 0.390 | 1.67 |
| yz | 0.000 | 0.000 | 0.00 |
| xz | 0.000 | 0.000 | 0.00 |
| xy | 0.000 | 0.000 | 0.00 |

The first three add up to a volume coefficient of 6.8×10⁻⁶/K, and the shears are engineering strains. The tensor's principal values are 1.7, 2.6, 2.6×10⁻⁶/K. Zero-point motion alone swells the static cell by 0.79% in volume. The heat capacity at constant pressure adds T·V·α·C·α, which is 0.0009 k per atom at 300 K.

| T (K) | γ = αBV/Cv | α along a (10⁻⁶/K) | along b | along c | α volume | Volume over the static one (%) | Cp (J/(K mol of atoms)) |
| --- | --- | --- | --- | --- | --- | --- | --- |
| 30 | −0.396 | −0.17 | −0.17 | −0.56 | −0.90 | 0.786 | 1.226 |
| 40 | −0.361 | −0.30 | −0.30 | −0.80 | −1.41 | 0.785 | 2.115 |
| 50 | −0.309 | −0.39 | −0.39 | −0.95 | −1.73 | 0.784 | 3.029 |
| 75 | −0.186 | −0.36 | −0.36 | −1.07 | −1.80 | 0.779 | 5.249 |
| 100 | −0.095 | −0.13 | −0.13 | −1.01 | −1.28 | 0.775 | 7.284 |
| 125 | −0.026 | 0.20 | 0.20 | −0.84 | −0.44 | 0.773 | 9.097 |
| 150 | 0.029 | 0.57 | 0.57 | −0.57 | 0.57 | 0.773 | 10.702 |
| 200 | 0.114 | 1.33 | 1.33 | 0.16 | 2.82 | 0.782 | 13.402 |
| 250 | 0.173 | 2.01 | 2.01 | 0.95 | 4.96 | 0.801 | 15.561 |
| 300 | 0.214 | 2.57 | 2.57 | 1.67 | 6.80 | 0.831 | 17.278 |
| 350 | 0.242 | 3.02 | 3.02 | 2.26 | 8.30 | 0.869 | 18.636 |
| 400 | 0.262 | 3.38 | 3.38 | 2.75 | 9.50 | 0.913 | 19.707 |
| 450 | 0.276 | 3.66 | 3.66 | 3.13 | 10.45 | 0.963 | 20.556 |
| 500 | 0.287 | 3.89 | 3.89 | 3.44 | 11.21 | 1.017 | 21.233 |
| 600 | 0.301 | 4.21 | 4.21 | 3.89 | 12.31 | 1.135 | 22.221 |
| 700 | 0.310 | 4.43 | 4.43 | 4.19 | 13.05 | 1.263 | 22.887 |
| 800 | 0.316 | 4.58 | 4.58 | 4.40 | 13.56 | 1.396 | 23.355 |
| 900 | 0.320 | 4.69 | 4.69 | 4.55 | 13.93 | 1.533 | 23.694 |
| 1000 | 0.323 | 4.77 | 4.77 | 4.66 | 14.20 | 1.674 | 23.949 |

Under 30 K the mesh is too coarse for the few modes that count.

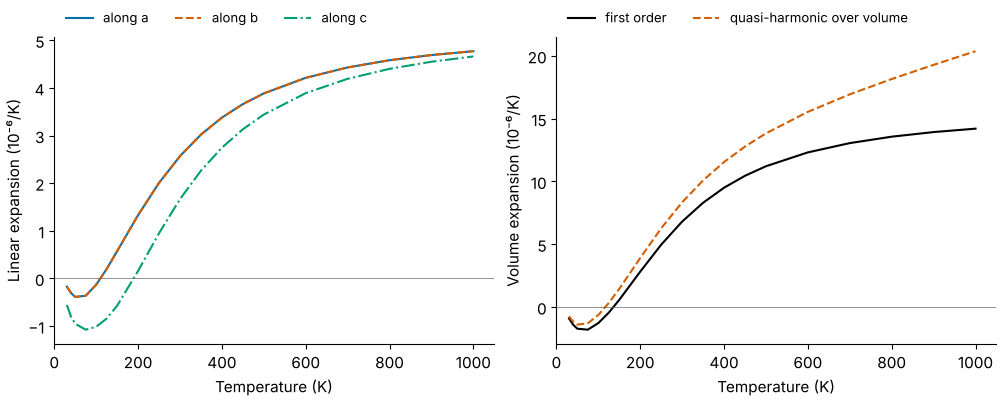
The coefficients of thermal expansion of S1, along the conventional cell's axes to first order (left) and of its volume (right). The quasi-harmonic curve ends where its least free energy leaves the volumes in the fit, or at 1,000 K.

#### The quasi-harmonic approximation over volume

At each of these volumes the cell's shape and the atoms were relaxed in the static potential, and the phonons were calculated again. Energies are in meV per atom, the static one being measured from the static minimum.

| Change (%) | Volume (Å³/atom) | Static energy | Static pressure (GPa) | Lowest mode (THz) | Mean (THz) | Phonons' free energy at 0 K | 300 K | 600 K | 900 K | In the fit |
| --- | --- | --- | --- | --- | --- | --- | --- | --- | --- | --- |
| −3.5 | 13.147 | 3.61 | 2.481 | 0.34 | 13.309 | 82.56 | 56.01 | −23.45 | −137.97 | yes |
| −2.0 | 13.351 | 1.16 | 1.377 | 0.35 | 13.205 | 81.91 | 55.39 | −24.25 | −139.02 | yes |
| −1.0 | 13.487 | 0.29 | 0.675 | 0.36 | 13.134 | 81.48 | 54.95 | −24.83 | −139.79 | yes |
| 0.0 | 13.624 | 0.00 | 0.000 | 0.35 | 13.063 | 81.04 | 54.50 | −25.45 | −140.62 | yes |
| 1.0 | 13.760 | 0.28 | −0.647 | 0.36 | 12.992 | 80.59 | 54.03 | −26.09 | −141.49 | yes |
| 2.0 | 13.896 | 1.09 | −1.270 | 0.37 | 12.920 | 80.15 | 53.54 | −26.78 | −142.43 | yes |
| 3.5 | 14.100 | 3.29 | −2.157 | 0.37 | 12.810 | 79.47 | 52.76 | −27.90 | −143.98 | yes |
| 5.0 | 14.305 | 6.57 | −2.983 | 0.37 | 12.699 | 78.78 | 51.90 | −29.19 | −145.78 | yes |
| 7.0 | 14.577 | 12.53 | −4.010 | 0.37 | 12.554 | 77.88 | 50.83 | −30.77 | −147.97 | yes |
| 9.5 | 14.918 | 22.30 | −5.164 | 0.36 | 12.367 | 76.72 | 49.22 | −33.31 | −151.57 | yes |

The static energy is fitted by a third-order Birch–Murnaghan curve, which gives the calculated pressures within 0.02 GPa, and the phonons' free energy by a parabola, which misses it at 300 K by at most 0.046 meV per atom. Their sum F is least at the equilibrium volume. There B = V·∂²F/∂V², α = (∂s/∂V)/B with s the entropy, and Cp = Cv + T·V·B·α².

| T (K) | Volume (Å³/atom) | B (GPa) | α volume (10⁻⁶/K) | The same to first order | Cp (J/(K mol of atoms)) |
| --- | --- | --- | --- | --- | --- |
| 0 | 13.7325 | 64.1 | 0.0 | 0.0 | 0.000 |
| 50 | 13.7320 | 64.0 | −1.4 | −1.7 | 3.022 |
| 75 | 13.7316 | 63.9 | −1.3 | −1.8 | 5.250 |
| 100 | 13.7311 | 63.8 | −0.6 | −1.3 | 7.295 |
| 125 | 13.7311 | 63.6 | 0.3 | −0.4 | 9.117 |
| 150 | 13.7316 | 63.4 | 1.5 | 0.6 | 10.730 |
| 200 | 13.7334 | 63.0 | 3.9 | 2.8 | 13.443 |
| 250 | 13.7369 | 62.6 | 6.3 | 5.0 | 15.608 |
| 300 | 13.7418 | 62.1 | 8.3 | 6.8 | 17.329 |
| 350 | 13.7480 | 61.5 | 10.1 | 8.3 | 18.688 |
| 400 | 13.7555 | 61.0 | 11.5 | 9.5 | 19.760 |
| 450 | 13.7639 | 60.4 | 12.8 | 10.5 | 20.609 |
| 500 | 13.7732 | 59.9 | 13.8 | 11.2 | 21.286 |
| 600 | 13.7936 | 58.7 | 15.5 | 12.3 | 22.278 |
| 700 | 13.8157 | 57.5 | 16.9 | 13.1 | 22.951 |
| 800 | 13.8401 | 56.3 | 18.2 | 13.6 | 23.428 |
| 900 | 13.8662 | 55.1 | 19.3 | 13.9 | 23.780 |
| 1000 | 13.8936 | 53.8 | 20.4 | 14.2 | 24.051 |

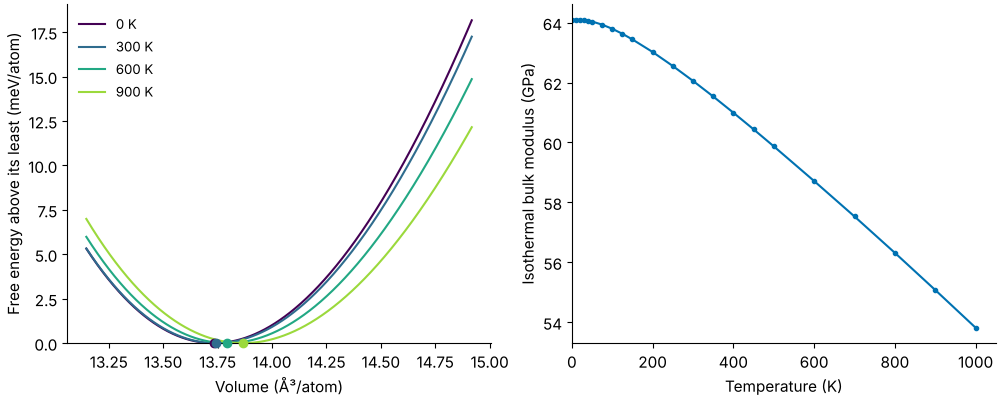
The fitted quasi-harmonic free energy of S1 against volume, each curve measured from its own lowest value, with a dot on each minimum that lies inside the range (left). The bulk modulus is the curvature at the minimum (right).

#### Error bars

The first-order calculation was repeated with a supercell of 1344 atoms, a mesh of 6×6×4 and strains of ±1.0%. Its lowest mode is 0.60 THz. At 300 K the two runs give the following.

| Run | α along a (10⁻⁶/K) | along b | along c | α volume | γ = αBV/Cv | Static B (GPa) | Cp (J/(K mol of atoms)) | Entropy (J/(K mol of atoms)) |
| --- | --- | --- | --- | --- | --- | --- | --- | --- |
| Main | 2.57 | 2.57 | 1.67 | 6.80 | 0.21 | 66.08 | 17.28 | 18.27 |
| Repeated | 2.46 | 2.46 | 1.69 | 6.62 | 0.21 | 66.10 | 17.28 | 18.27 |

The fit over volume was repeated without an outer volume.

| Fit | B (GPa) | α volume (10⁻⁶/K) |
| --- | --- | --- |
| All volumes | 62.06 | 8.34 |
| Without the smallest | 62.18 | 8.25 |
| Without the largest | 62.22 | 8.33 |

The potential was tested against r²SCAN+rVV10 (with 2 of the cell's spins up and 2 down, and U = 3.40 eV on Cu, from the calculation of U) in a cell of 42 atoms of S1, at rest and with every atom moved at random by about 0.06 Å along each axis, one way and then the opposite way. The part of the forces that changes sign is harmonic, and the part that keeps its sign is anharmonic.

| Part | DFT's rms force (eV/Å) | The potential's over DFT's, by least squares | Rms miss |
| --- | --- | --- | --- |
| Harmonic | 1.8730 | 1.01 | 2% |
| Anharmonic | 0.5488 | 1.00 | 3% |

Scaling each set of constants to match DFT gives a further row. The expansion goes as the cubic constants over the square of the harmonic ones, γ as their plain ratio, B as the harmonic ones, and the entropy as −1.5R times their logarithm.

| Value | Source | Arithmetic | Change |
| --- | --- | --- | --- |
| Volume expansion, first order (10⁻⁶/K) | supercell, mesh and strain | 6.62 − 6.80 | −0.18 |
| Volume expansion, first order (10⁻⁶/K) | the two theories | 8.34 − 6.80 | 1.54 |
| Volume expansion, first order (10⁻⁶/K) | the potential against DFT | 6.80 × (1.01²/1.00 − 1) | 0.14 |
| Volume expansion, quasi-harmonic over volume (10⁻⁶/K) | the two theories | 6.80 − 8.34 | −1.54 |
| Volume expansion, quasi-harmonic over volume (10⁻⁶/K) | the fit's range | 8.25 − 8.34 | −0.09 |
| Volume expansion, quasi-harmonic over volume (10⁻⁶/K) | the potential against DFT | 8.34 × (1.01²/1.00 − 1) | 0.17 |
| Grüneisen parameter, αBV/Cv | supercell, mesh and strain | 0.21 − 0.21 | 0.00 |
| Grüneisen parameter, αBV/Cv | the two theories | 1.54 × 0.0314, which is BV/Cv in 10⁶ K | 0.05 |
| Grüneisen parameter, αBV/Cv | the potential against DFT | 0.21 × (1.01/1.00 − 1) | 0.00 |
| Cp (J/(K mol of atoms)) | supercell, mesh and strain | 17.28 − 17.28 | 0.00 |
| Cp (J/(K mol of atoms)) | the expansion's bar | 2 × 1.56/6.80 × 0.01, which is Cp − Cv | 0.00 |
| Vibrational entropy (J/(K mol of atoms)) | supercell, mesh and strain | 18.27 − 18.27 | 0.00 |
| Vibrational entropy (J/(K mol of atoms)) | the potential against DFT | 1.5R × ln 1.01 | 0.12 |
| Static bulk modulus (GPa) | supercell, mesh and strain | 66.10 − 66.08 | 0.02 |
| Static bulk modulus (GPa) | the potential against DFT | 66.08 × (1/1.01 − 1) | −0.65 |
| Bulk modulus, quasi-harmonic over volume (GPa) | the fit's range | 62.22 − 62.06 | 0.16 |
| Bulk modulus, quasi-harmonic over volume (GPa) | the potential against DFT | 62.06 × (1/1.01 − 1) | −0.61 |

A value's bar is the root of the sum of the squares of its changes, and at least one in the last place that is printed.

### The polymorph's values

| At 300 K | Value | Error bar | The bar covers |
| --- | --- | --- | --- |
| Volume expansion, first order (10⁻⁶/K) | 6.8 | ±1.6 | supercell, mesh and strain; the two theories; the potential against DFT |
| Volume expansion, quasi-harmonic over volume (10⁻⁶/K) | 8.3 | ±1.6 | the two theories; the fit's range; the potential against DFT |
| Grüneisen parameter, αBV/Cv | 0.21 | ±0.05 | supercell, mesh and strain; the two theories; the potential against DFT |
| Cp (J/(K mol of atoms)) | 17.28 | ±0.01 | supercell, mesh and strain; the expansion's bar |
| Vibrational entropy (J/(K mol of atoms)) | 18.27 | ±0.12 | supercell, mesh and strain; the potential against DFT |
| Static bulk modulus (GPa) | 66.1 | ±0.7 | supercell, mesh and strain; the potential against DFT |
| Bulk modulus, quasi-harmonic over volume (GPa) | 62.1 | ±0.6 | the fit's range; the potential against DFT |
| Cp (J/(g K)) | 0.580 | ±0.001 | supercell, mesh and strain; the expansion's bar |
| Debye temperature of the hot limit, from the mean square frequency (K) | 970 | not calculated | nothing |

The linear expansion of S1 at 300 K, to first order and in 10⁻⁶/K, is:

| Run | Along a | Along b | Along c | Least principal value | Middle | Greatest |
| --- | --- | --- | --- | --- | --- | --- |
| Main | 2.6 | 2.6 | 1.7 | 1.7 | 2.6 | 2.6 |
| Repeated with other settings | 2.5 | 2.5 | 1.7 | 1.7 | 2.5 | 2.5 |

No bar covers anharmonicity beyond the quasi-harmonic level or the functional's error. The test against DFT enters only as overall ratios of the forces in a fixed cell, and strains nothing, so the potential's error can be far over these bars, most of all in the bulk modulus. The potential has no spins, so magnetic order, its heat capacity and its coupling to the lattice are left out. No separate long-range electric term is added to the phonons, so the splitting of longitudinal from transverse optical modes is missing at Γ and rough near it. Values above room temperature assume that the phase survives.

## Optical properties of Be3V3Cu2IO12 in polymorph S1

It is one ordered structure, in space group P42.

#### Set-up

The cell has 42 atoms, and these vectors in Å, which fix the axes x, y and z and all fractional coordinates: a₁ = (7.8349, 0.0000, 0.0000); a₂ = (0.0000, 7.8349, 0.0000); a₃ = (0.0000, 0.0000, 9.2222). The ground state is that of r²SCAN+rVV10 in VASP, at 600 eV on a 2×2×2 mesh, with 324 valence electrons. A Hubbard U − J of 3.4 eV on the d shell of Cu is added, as calculated in VASP for this composition, chosen within the range tried to match HSE06's moment, and the structure is kept as it was relaxed, without a U and with the relaxation's own spins. The spins are in the lowest collinear order that was found for a cell of 42 atoms, with opposed sublattices.

```
       N       E                     dE             d eps       ncg     rms          rms(c)
DAV:   1     0.101448693888E+05    0.10145E+05   -0.14647E+05  5336   0.262E+03
DAV:   2     0.238449056744E+04   -0.77604E+04   -0.73264E+04  5936   0.124E+03
DAV:   3     0.145650881228E+03   -0.22388E+04   -0.20901E+04  8792   0.862E+02
DAV:   4    -0.474961067454E+03   -0.62061E+03   -0.56001E+03  9536   0.584E+02
DAV:   5    -0.624411010001E+03   -0.14945E+03   -0.14390E+03  9600   0.359E+02
DAV:   6    -0.648417624595E+03   -0.24007E+02   -0.23733E+02  9560   0.154E+02    0.674E+01
DAV:   7    -0.447917670194E+03    0.20050E+03   -0.12580E+02  8616   0.171E+02    0.383E+01
DAV:   8    -0.450172883079E+03   -0.22552E+01   -0.19694E+02  9280   0.131E+02    0.475E+01
DAV:   9    -0.438207998991E+03    0.11965E+02   -0.43851E+01  9216   0.967E+01    0.317E+01
DAV:  10    -0.437885133551E+03    0.32287E+00   -0.49864E+00  9416   0.177E+01    0.305E+01
DAV:  11    -0.438220324955E+03   -0.33519E+00   -0.55710E-01  9504   0.716E+00    0.328E+01
DAV:  12    -0.453198524748E+03   -0.14978E+02   -0.10096E+02  9032   0.829E+01    0.449E+01
DAV:  13    -0.437639376185E+03    0.15559E+02   -0.31155E+01  9384   0.535E+01    0.263E+01
DAV:  14    -0.436696159518E+03    0.94322E+00   -0.10303E+01  9520   0.208E+01    0.118E+01
DAV:  15    -0.437138476291E+03   -0.44232E+00   -0.55036E-01  7344   0.171E+01    0.124E+01
DAV:  16    -0.436788711160E+03    0.34977E+00   -0.53886E-01  9256   0.952E+00    0.896E+00
DAV:  17    -0.436530792655E+03    0.25792E+00   -0.17423E+00  8944   0.790E+00    0.113E+00
DAV:  18    -0.436544156303E+03   -0.13364E-01   -0.17007E-01  8944   0.534E+00    0.408E-01
DAV:  19    -0.436547251970E+03   -0.30957E-02   -0.25969E-02  9496   0.140E+00    0.485E-01
DAV:  20    -0.436545691689E+03    0.15603E-02   -0.42701E-03  9272   0.651E-01    0.301E-01
DAV:  21    -0.436545319140E+03    0.37255E-03   -0.17711E-03  8104   0.717E-01    0.182E-01
DAV:  22    -0.436545528098E+03   -0.20896E-03   -0.19245E-03  9072   0.339E-01    0.160E-01
DAV:  23    -0.436545397762E+03    0.13034E-03   -0.31544E-04  7704   0.325E-01    0.749E-02
DAV:  24    -0.436545376878E+03    0.20884E-04   -0.42859E-04  8024   0.137E-01    0.268E-02
DAV:  25    -0.436545371929E+03    0.49490E-05   -0.96835E-06  3768   0.874E-02
   1 F= -.43654537E+03 E0= -.43654537E+03  d E =-.447036E-31  mag=    -0.0000
```

Its density was then held while many empty bands were found on other meshes. ε₂ is the sum of the squared dipoles of all the vertical transitions at each energy, integrated by tetrahedra, and ε₁ follows from it by the Kramers–Kronig relation. This treats electrons and holes as independent, so it has no excitons, no local fields and no transitions that need a phonon. These are the optical run's main settings.

```
ENCUT = 600
NBANDS = 329
ISMEAR = -5
SIGMA = 0.03
ISPIN = 2
LDAU = True
LDAUL = -1 -1 -1 2 -1
LDAUU = 0.0 0.0 0.0 3.4 0.0
METAGGA = R2SCAN
LUSE_VDW = True
BPARAM = 11.95
CPARAM = 0.0093
ICHARG = 11
LOPTICS = True
OMEGAMAX = 120
NEDOS = 12001
CSHIFT = 1e-06
```

#### Convergence

On the 2×2×2 mesh VASP's real part begins with the static tensor:

```
  frequency dependent      REAL DIELECTRIC FUNCTION (independent particle, no local field effects) density-density
     E(ev)        X           Y           Z          XY          YZ          ZX
    0.000000    4.633964    4.633964    4.432066    0.000000    0.000000    0.000000
```

On the 3×3×3 mesh VASP's real part begins with the static tensor:

```
  frequency dependent      REAL DIELECTRIC FUNCTION (independent particle, no local field effects) density-density
     E(ev)        X           Y           Z          XY          YZ          ZX
    0.000000    4.693854    4.693854    4.498442    0.000000    0.000000    0.000000
```

| Mesh | Distinct points | Bands | Complete to (eV) | Least direct gap (eV) | ε₁(0) along x | Along y | Along z | Mean |
| --- | --- | --- | --- | --- | --- | --- | --- | --- |
| 2×2×2 | 6 | 336 | 24.49 | 1.450 | 4.634 | 4.634 | 4.432 | 4.567 |
| 3×3×3 | 6 | 336 | 24.47 | 1.465 | 4.694 | 4.694 | 4.498 | 4.629 |

A run is complete up to its top band's lowest level, measured from the valence top. VASP rounds the number of bands up to suit its processors, so two meshes can have unlike numbers. The finer mesh is the one used from here on. As a check, the static limit was also summed directly from the dipoles at the mesh's points, as ε = 1 + (8π e²/V) Σ w r²/ΔE, where r² is the squared dipole as a mean over x, y and z, with e² = 14.400 eV Å, V = 566.11 Å³ and w each point's weight with its spins. That gives 4.562, against 4.629 from VASP. Up to 22 eV, where both runs are complete, this sum is 4.463 on the coarser mesh and 4.458 on the finer. The table shows how this sum and the oscillator strengths build up with the transitions' energy.

| Up to (eV) | ε₁(0) so far | Electrons' worth of strength |
| --- | --- | --- |
| 2 | 1.026 | 0.03 |
| 3 | 1.263 | 0.70 |
| 4 | 1.587 | 2.34 |
| 5 | 2.182 | 7.26 |
| 6 | 2.633 | 12.93 |
| 7 | 3.019 | 19.51 |
| 8 | 3.337 | 26.86 |
| 9 | 3.613 | 34.97 |
| 10 | 3.784 | 41.28 |
| 12 | 3.995 | 51.58 |
| 14 | 4.135 | 61.24 |
| 16 | 4.239 | 70.83 |
| 18 | 4.330 | 81.58 |
| 20 | 4.400 | 91.82 |
| 22 | 4.458 | 102.32 |
| 24 | 4.497 | 110.77 |
| 26 | 4.522 | 117.20 |
| 28 | 4.534 | 120.85 |
| 30 | 4.538 | 122.26 |
| all | 4.562 | 142.13 |

A complete set of bands would give about the cell's 324 electrons, so 182 are missing, all in transitions above 24.47 eV. One electron's strength at the energy ΔE adds (4π e² ħ²/mV)/ΔE² = 2.44 eV²/ΔE² to the static permittivity. So the permittivity here is too low, by at most 182 × 2.44/24.47² = 0.74, and by less as far as those transitions lie higher.

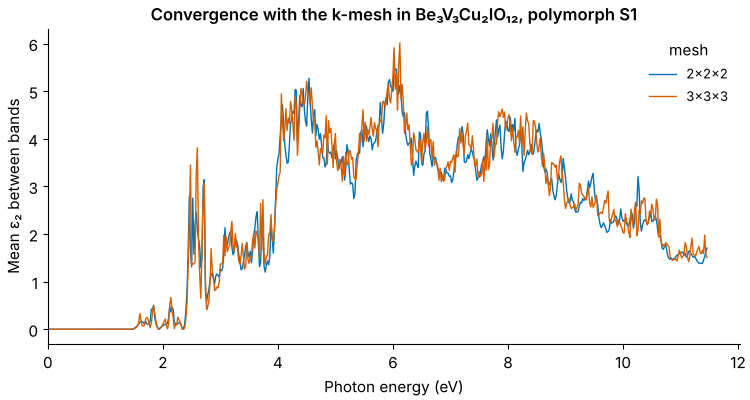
The mean ε₂ of transitions between bands on each k-mesh, as calculated, with no shift and no further smoothing.

#### The gap

The band edges were sought on the finer mesh and in a further run at the held density, at Γ and at the points where the band edges lay without a U. These are VASP's levels in eV round the gap, where the edges and the least direct gap lie. The two spins have the same levels, so either stands for both.

```
 spin component 1
 k-point     1 :       0.0000    0.0000    0.3333
  band No.  band energies     occupation
    161       2.0125      1.00000
    162       2.1233      1.00000
    163       3.5879      0.00000
    164       3.8017      0.00000
```

So r²SCAN+rVV10+U has the valence top at (0, 0, 0.333) and the conduction bottom at (0, 0, 0.333), and its gap is 3.5879 − 2.1233 = 1.465 eV. The least direct gap is 1.465 eV, at (0, 0, 0.333).

A semilocal functional tends to make gaps too narrow, so the levels were calculated again in the hybrid HSE06, with no U. A gap needs fewer k-points than a spectrum does. It was run at 500 eV on a 2×2×2 mesh, with the points where the band edges lay without a U added at no weight where the mesh lacks them. r²SCAN+U was run first with the same settings and no rVV10, to give the starting orbitals and a gap to compare with.

```
 spin component 1
 k-point     4 :       0.0000    0.0000    0.5000
  band No.  band energies     occupation
    161       2.0282      1.00000
    162       2.1441      1.00000
    163       3.5886      0.00000
    164       3.8121      0.00000
```

Its gap is 3.5886 − 2.1441 = 1.445 eV, and its least direct gap among these few points 1.444 eV. The hybrid then took these settings and cycles.

```
ENCUT = 500
NBANDS = 192
ISPIN = 2
GGA = PE
LHFCALC = True
HFSCREEN = 0.20787
PRECFOCK = Fast
```

```
       N       E                     dE             d eps       ncg     rms          rms(c)
DAV:   1    -0.374998424654E+03   -0.37500E+03   -0.56824E+00  9808   0.333E+01    0.432E+00
DAV:   2    -0.374639362216E+03    0.35906E+00   -0.67136E-01 10080   0.126E+01    0.177E+00
DAV:   3    -0.374692437813E+03   -0.53076E-01   -0.31016E-01 10096   0.728E+00    0.212E+00
DAV:   4    -0.374673935670E+03    0.18502E-01   -0.44508E-02  9632   0.252E+00    0.142E+00
DAV:   5    -0.374674453004E+03   -0.51733E-03   -0.35804E-02  9584   0.216E+00    0.839E-01
DAV:   6    -0.374674317666E+03    0.13534E-03   -0.13127E-03  4064   0.131E+00    0.610E-01
DAV:   7    -0.374673821961E+03    0.49570E-03   -0.10790E-03  4032   0.754E-01    0.446E-01
DAV:   8    -0.374674035038E+03   -0.21308E-03   -0.30152E-03  5072   0.528E-01
   1 F= -.37467404E+03 E0= -.37467404E+03  d E =-.124762E-61  mag=    -0.0000
```

These are its levels at every point that was run.

```
 spin component 1
 k-point     1 :       0.0000    0.0000    0.0000
  band No.  band energies     occupation
    161       1.5719      1.00000
    162       1.6878      1.00000
    163       4.0032      0.00000
    164       4.2009      0.00000
 k-point     2 :       0.5000    0.0000    0.0000
  band No.  band energies     occupation
    161       1.5281      1.00000
    162       1.6589      1.00000
    163       4.1221      0.00000
    164       4.1894      0.00000
 k-point     3 :       0.5000    0.5000    0.0000
  band No.  band energies     occupation
    161       1.4555      1.00000
    162       1.6944      1.00000
    163       4.1227      0.00000
    164       4.2314      0.00000
 k-point     4 :       0.0000    0.0000    0.5000
  band No.  band energies     occupation
    161       1.5712      1.00000
    162       1.7000      1.00000
    163       3.9548      0.00000
    164       4.2027      0.00000
 k-point     5 :       0.5000    0.0000    0.5000
  band No.  band energies     occupation
    161       1.5234      1.00000
    162       1.6542      1.00000
    163       4.1225      0.00000
    164       4.1533      0.00000
 k-point     6 :       0.5000    0.5000    0.5000
  band No.  band energies     occupation
    161       1.5155      1.00000
    162       1.6467      1.00000
    163       4.1225      0.00000
    164       4.1888      0.00000
 k-point     7 :       0.0000    0.0000    0.3333
  band No.  band energies     occupation
    161       1.5715      1.00000
    162       1.6972      1.00000
    163       3.9664      0.00000
    164       4.2022      0.00000
 spin component 2
 k-point     1 :       0.0000    0.0000    0.0000
  band No.  band energies     occupation
    161       1.5719      1.00000
    162       1.6878      1.00000
    163       4.0032      0.00000
    164       4.2009      0.00000
 k-point     2 :       0.5000    0.0000    0.0000
  band No.  band energies     occupation
    161       1.5645      1.00000
    162       1.6433      1.00000
    163       4.0482      0.00000
    164       4.2457      0.00000
 k-point     3 :       0.5000    0.5000    0.0000
  band No.  band energies     occupation
    161       1.4555      1.00000
    162       1.6944      1.00000
    163       4.1227      0.00000
    164       4.2314      0.00000
 k-point     4 :       0.0000    0.0000    0.5000
  band No.  band energies     occupation
    161       1.5712      1.00000
    162       1.7000      1.00000
    163       3.9548      0.00000
    164       4.2027      0.00000
 k-point     5 :       0.5000    0.0000    0.5000
  band No.  band energies     occupation
    161       1.5543      1.00000
    162       1.6425      1.00000
    163       4.0011      0.00000
    164       4.2522      0.00000
 k-point     6 :       0.5000    0.5000    0.5000
  band No.  band energies     occupation
    161       1.5155      1.00000
    162       1.6467      1.00000
    163       4.1225      0.00000
    164       4.1888      0.00000
 k-point     7 :       0.0000    0.0000    0.3333
  band No.  band energies     occupation
    161       1.5715      1.00000
    162       1.6972      1.00000
    163       3.9664      0.00000
    164       4.2022      0.00000
```

The valence top lies at (0, 0, 0.5) and the conduction bottom at (0, 0, 0.5), so the gap is 3.9548 − 1.7000 = 2.255 eV. Among these points the least direct gap is 2.255 eV, at (0, 0, 0.5). At the same settings the hybrid thus changes the gap by +0.810 eV. Those settings, with no rVV10, a lower cutoff and fewer points, take the gap from r²SCAN+rVV10+U's 1.465 to 1.444 eV, which no error bar here covers. Against the gap of the spectrum's own bands, HSE06's lies 2.2548 − 1.4646 = 0.7902 eV higher. Moving all their empty levels up by that puts their least direct gap at 1.465 + 0.790 = 2.25 eV.

For an error bar both were run again on a 2×2×1 mesh. First r²SCAN+U, then HSE06:

```
 spin component 1
 k-point     4 :       0.0000    0.0000    0.3333
  band No.  band energies     occupation
    161       2.0308      1.00000
    162       2.1418      1.00000
    163       3.5964      0.00000
    164       3.8092      0.00000
```

```
 spin component 1
 k-point     4 :       0.0000    0.0000    0.3333
  band No.  band energies     occupation
    161       1.5760      1.00000
    162       1.7016      1.00000
    163       3.9621      0.00000
    164       4.1982      0.00000
```

Here the gaps are 3.5964 − 2.1418 = 1.455 eV and 3.9621 − 1.7016 = 2.260 eV, so the hybrid's change is +0.806 eV. HSE06's gaps on the two meshes differ by |2.2548 − 2.2605| = 0.0057 eV.

Heavy atoms' orbitals make up part of the band edges, so r²SCAN+U was also run with spinors and spin–orbit coupling, self-consistently on a 2×2×2 mesh with the points where the band edges lay without a U added, and with the spins along z. Without the coupling it gave edges that are already printed above. These are the edges with it, where each level holds one electron.

```
 k-point     4 :       0.5000    0.5000    0.0000
  band No.  band energies     occupation
    321       2.0141      1.00000
    322       2.0173      1.00000
    323       2.2165      1.00000
    324       2.2184      1.00000
    325       3.7534      0.00000
    326       3.7538      0.00000
    327       3.8369      0.00000
    328       3.8430      0.00000
 k-point     5 :       0.0000    0.0000    0.5000
  band No.  band energies     occupation
    321       2.1115      1.00000
    322       2.1130      1.00000
    323       2.2103      1.00000
    324       2.2114      1.00000
    325       3.5947      0.00000
    326       3.5957      0.00000
    327       3.8146      0.00000
    328       3.8162      0.00000
```

The gap goes from 3.5886 − 2.1441 = 1.445 eV to 3.5947 − 2.2184 = 1.376 eV, a change of -0.068 eV. Added to HSE06's gap, that gives 2.19 eV. The spectrum below leaves the coupling out.

#### Which transitions are allowed

A transition's oscillator strength along an axis is f = ΔE |r|² / (ħ²/2m), with r the dipole between its two states, read from VASP's file WAVEDER. It is added up over degenerate levels, for one spin. ħ²/2m is 3.810 eV Å². Here and below, physical constants are CODATA's. V1 is the highest filled band and C1 the lowest empty one. Here a transition counts as allowed if f reaches 0.05 along some axis, as forbidden if it stays under 0.001, and as weak in between. These are the lowest at the points of the further run, among those from at most the 11 highest filled bands to at most the 7 lowest empty ones, with r²SCAN+rVV10+U's own energies.

At (0, 0, 0.333):

| ΔE (eV) | From | To | r² along x, y, z (Å²) | f along x | f along y | f along z | Kind |
| --- | --- | --- | --- | --- | --- | --- | --- |
| 1.465 | V1 (I p 70% and O p 24%) | C1 (Cu d 63%, V d 18% and O p 10%) | 0.0018, 0.0021, 0.0000 | 0.0007 | 0.0008 | 0.0000 | forbidden |
| 1.575 | V2 (I p 70% and O p 24%) | C1 (Cu d 63%, V d 18% and O p 10%) | 0.0600, 0.0052, 0.0000 | 0.0248 | 0.0022 | 0.0000 | weak |
| 1.678 | V1 (I p 70% and O p 24%) | C2 (Cu d 62%, V d 16% and O p 12%) | 0.0000, 0.0000, 0.0030 | 0.0000 | 0.0000 | 0.0013 | weak |
| 1.789 | V2 (I p 70% and O p 24%) | C2 (Cu d 62%, V d 16% and O p 12%) | 0.0000, 0.0000, 0.0053 | 0.0000 | 0.0000 | 0.0025 | weak |
| 1.980 | V3 (I p 36%, O p 35% and Cu d 18%) | C1 (Cu d 63%, V d 18% and O p 10%) | 0.0270, 0.0049, 0.0000 | 0.0140 | 0.0026 | 0.0000 | weak |
| 2.100 | V4 (O p 38%, I p 37% and Cu d 16%) | C1 (Cu d 63%, V d 18% and O p 10%) | 0.0000, 0.0000, 0.0822 | 0.0000 | 0.0000 | 0.0453 | weak |
| 2.194 | V3 (I p 36%, O p 35% and Cu d 18%) | C2 (Cu d 62%, V d 16% and O p 12%) | 0.0000, 0.0000, 0.0100 | 0.0000 | 0.0000 | 0.0057 | weak |
| 2.313 | V4 (O p 38%, I p 37% and Cu d 16%) | C2 (Cu d 62%, V d 16% and O p 12%) | 0.0017, 0.0160, 0.0000 | 0.0010 | 0.0097 | 0.0000 | weak |
| 2.378 | V5 (O p 68%, Cu d 13% and I p 13%) | C1 (Cu d 63%, V d 18% and O p 10%) | 0.3229, 0.0634, 0.0000 | 0.2016 | 0.0396 | 0.0000 | allowed |
| 2.521 | V6 (O p 42%, I p 28% and Cu d 20%) | C1 (Cu d 63%, V d 18% and O p 10%) | 0.0000, 0.0000, 0.1029 | 0.0000 | 0.0000 | 0.0681 | allowed |

At Γ:

| ΔE (eV) | From | To | r² along x, y, z (Å²) | f along x | f along y | f along z | Kind |
| --- | --- | --- | --- | --- | --- | --- | --- |
| 1.512 | V1 (I p 71% and O p 24%) | C1 (Cu d 64%, V d 16% and O p 11%) | 0.0123, 0.0051, 0.0000 | 0.0049 | 0.0020 | 0.0000 | weak |
| 1.606 | V2 (I p 70% and O p 24%) | C1 (Cu d 64%, V d 16% and O p 11%) | 0.0309, 0.0009, 0.0000 | 0.0130 | 0.0004 | 0.0000 | weak |
| 1.689 | V1 (I p 71% and O p 24%) | C2 (Cu d 61%, V d 17% and O p 11%) | 0.0000, 0.0000, 0.0079 | 0.0000 | 0.0000 | 0.0035 | weak |
| 1.784 | V2 (I p 70% and O p 24%) | C2 (Cu d 61%, V d 17% and O p 11%) | 0.0000, 0.0000, 0.0002 | 0.0000 | 0.0000 | 0.0001 | forbidden |
| 2.014 | V3 (I p 37%, O p 32% and Cu d 19%) | C1 (Cu d 64%, V d 16% and O p 11%) | 0.0034, 0.0173, 0.0000 | 0.0018 | 0.0091 | 0.0000 | weak |
| 2.113 | V4 (O p 39%, I p 37% and Cu d 16%) | C1 (Cu d 64%, V d 16% and O p 11%) | 0.0000, 0.0000, 0.0045 | 0.0000 | 0.0000 | 0.0025 | weak |
| 2.192 | V3 (I p 37%, O p 32% and Cu d 19%) | C2 (Cu d 61%, V d 17% and O p 11%) | 0.0000, 0.0000, 0.0175 | 0.0000 | 0.0000 | 0.0101 | weak |
| 2.290 | V4 (O p 39%, I p 37% and Cu d 16%) | C2 (Cu d 61%, V d 17% and O p 11%) | 0.0013, 0.0015, 0.0000 | 0.0008 | 0.0009 | 0.0000 | forbidden |
| 2.457 | V5 (O p 68%, I p 14% and Cu d 12%) | C1 (Cu d 64%, V d 16% and O p 11%) | 0.2346, 0.0600, 0.0000 | 0.1513 | 0.0387 | 0.0000 | allowed |
| 2.525 | V6 (O p 43%, I p 27% and Cu d 21%) | C1 (Cu d 64%, V d 16% and O p 11%) | 0.0000, 0.0000, 0.0761 | 0.0000 | 0.0000 | 0.0505 | allowed |

The lowest transition, at (0, 0, 0.333), goes from I p 70% and O p 24% to Cu d 63%, V d 18% and O p 10%. It is forbidden. The lowest allowed one at the points listed lies 0.913 eV higher, at (0, 0, 0.333).

#### The spectrum

These are rows of VASP's imaginary part, every 0.1 eV and then every 0.5, on the 3×3×3 mesh, from just under the gap, before any shift.

```
  frequency dependent IMAGINARY DIELECTRIC FUNCTION (independent particle, no local field effects) density-density
     E(ev)      X         Y         Z        XY        YZ        ZX
    1.200000    0.000000    0.000000    0.000000    0.000000    0.000000    0.000000
    1.300000    0.000000    0.000000    0.000000    0.000000    0.000000    0.000000
    1.400000    0.000000    0.000000    0.000000    0.000000    0.000000    0.000000
    1.500000    0.016131    0.016131    0.002006    0.000000    0.000000    0.000000
    1.600000    0.473279    0.473279    0.089672    0.000000    0.000000    0.000000
    1.700000    0.132955    0.132955    0.114689    0.000000    0.000000    0.000000
    1.800000    0.145145    0.145145    0.049936    0.000000    0.000000    0.000000
    1.900000    0.046399    0.046399    0.068398    0.000000    0.000000    0.000000
    2.000000    0.092388    0.092388    0.112170    0.000000    0.000000    0.000000
    2.100000    0.000933    0.000933    0.020121    0.000000    0.000000    0.000000
    2.200000    0.000000    0.000000    0.000000    0.000000    0.000000    0.000000
    2.300000    0.097528    0.097528    0.275895    0.000000    0.000000    0.000000
    2.400000    0.286766    0.286766    0.093217    0.000000    0.000000    0.000000
    2.500000    0.676498    0.676498    0.537482    0.000000    0.000000    0.000000
    2.600000    2.268268    2.268268    3.441656    0.000000    0.000000    0.000000
    2.700000    2.806819    2.806819    2.077929    0.000000    0.000000    0.000000
    2.800000    0.620834    0.620834    0.521005    0.000000    0.000000    0.000000
    2.900000    0.575231    0.575231    1.214014    0.000000    0.000000    0.000000
    3.000000    1.581367    1.581367    1.287145    0.000000    0.000000    0.000000
    3.100000    2.353275    2.353275    2.170015    0.000000    0.000000    0.000000
    3.200000    2.190979    2.190979    2.706812    0.000000    0.000000    0.000000
    3.300000    1.664625    1.664625    1.217487    0.000000    0.000000    0.000000
    3.400000    1.333436    1.333436    1.648956    0.000000    0.000000    0.000000
    3.500000    1.420014    1.420014    1.526200    0.000000    0.000000    0.000000
    3.600000    1.541782    1.541782    1.428899    0.000000    0.000000    0.000000
    3.700000    3.014355    3.014355    4.685273    0.000000    0.000000    0.000000
    3.800000    1.832920    1.832920    1.012942    0.000000    0.000000    0.000000
    3.900000    1.452521    1.452521    2.055820    0.000000    0.000000    0.000000
    4.000000    3.081312    3.081312    2.089229    0.000000    0.000000    0.000000
    4.100000    4.597260    4.597260    2.034134    0.000000    0.000000    0.000000
    4.200000    4.585367    4.585367    3.566975    0.000000    0.000000    0.000000
    4.300000    5.426337    5.426337    2.738760    0.000000    0.000000    0.000000
    4.400000    5.500769    5.500769    3.964120    0.000000    0.000000    0.000000
    4.500000    5.160675    5.160675    5.291075    0.000000    0.000000    0.000000
    4.600000    4.485903    4.485903    4.082323    0.000000    0.000000    0.000000
    4.700000    3.577516    3.577516    4.098654    0.000000    0.000000    0.000000
    4.800000    4.316958    4.316958    3.719171    0.000000    0.000000    0.000000
    4.900000    4.297822    4.297822    3.814351    0.000000    0.000000    0.000000
    5.000000    4.131498    4.131498    2.975025    0.000000    0.000000    0.000000
    5.100000    3.780428    3.780428    2.376205    0.000000    0.000000    0.000000
    5.200000    3.716954    3.716954    2.321940    0.000000    0.000000    0.000000
    5.300000    4.164409    4.164409    3.753896    0.000000    0.000000    0.000000
    5.400000    4.217316    4.217316    2.989241    0.000000    0.000000    0.000000
    5.500000    4.239505    4.239505    3.194622    0.000000    0.000000    0.000000
    5.600000    4.570892    4.570892    3.674066    0.000000    0.000000    0.000000
    5.700000    4.919907    4.919907    2.965214    0.000000    0.000000    0.000000
    5.800000    5.014725    5.014725    2.892744    0.000000    0.000000    0.000000
    5.900000    5.431937    5.431937    5.620540    0.000000    0.000000    0.000000
    6.000000    5.348780    5.348780    5.236089    0.000000    0.000000    0.000000
    6.100000    5.084462    5.084462    6.355784    0.000000    0.000000    0.000000
    6.200000    4.014704    4.014704    4.507929    0.000000    0.000000    0.000000
    6.300000    3.940975    3.940975    3.876242    0.000000    0.000000    0.000000
    6.400000    3.860692    3.860692    3.732035    0.000000    0.000000    0.000000
    6.500000    2.826740    2.826740    4.648650    0.000000    0.000000    0.000000
    6.600000    3.964569    3.964569    5.578442    0.000000    0.000000    0.000000
    6.700000    3.639837    3.639837    5.096426    0.000000    0.000000    0.000000
    6.800000    2.879681    2.879681    2.817145    0.000000    0.000000    0.000000
    6.900000    2.961805    2.961805    3.364775    0.000000    0.000000    0.000000
    7.000000    3.624204    3.624204    3.469095    0.000000    0.000000    0.000000
    7.100000    3.523589    3.523589    4.913450    0.000000    0.000000    0.000000
    7.200000    4.433866    4.433866    3.863364    0.000000    0.000000    0.000000
    7.300000    4.422361    4.422361    4.064372    0.000000    0.000000    0.000000
    7.400000    3.905722    3.905722    3.413856    0.000000    0.000000    0.000000
    7.500000    3.564579    3.564579    3.393016    0.000000    0.000000    0.000000
    7.600000    3.195396    3.195396    4.910819    0.000000    0.000000    0.000000
    7.700000    3.620319    3.620319    4.487320    0.000000    0.000000    0.000000
    7.800000    3.414479    3.414479    4.845068    0.000000    0.000000    0.000000
    7.900000    4.383895    4.383895    5.316699    0.000000    0.000000    0.000000
    8.000000    4.381008    4.381008    4.143095    0.000000    0.000000    0.000000
    8.100000    4.289715    4.289715    3.783143    0.000000    0.000000    0.000000
    8.200000    4.090305    4.090305    2.943088    0.000000    0.000000    0.000000
    8.300000    4.169081    4.169081    3.072353    0.000000    0.000000    0.000000
    8.400000    4.057913    4.057913    3.340278    0.000000    0.000000    0.000000
    8.500000    4.022960    4.022960    3.667417    0.000000    0.000000    0.000000
    8.600000    3.260621    3.260621    3.088732    0.000000    0.000000    0.000000
    8.700000    3.008378    3.008378    3.439971    0.000000    0.000000    0.000000
    8.800000    3.339555    3.339555    3.583612    0.000000    0.000000    0.000000
    8.900000    3.726336    3.726336    3.389770    0.000000    0.000000    0.000000
    9.000000    2.534549    2.534549    2.291108    0.000000    0.000000    0.000000
    9.100000    2.490068    2.490068    2.211017    0.000000    0.000000    0.000000
    9.200000    2.614972    2.614972    2.529985    0.000000    0.000000    0.000000
    9.300000    2.962968    2.962968    2.517331    0.000000    0.000000    0.000000
    9.400000    3.185899    3.185899    2.397904    0.000000    0.000000    0.000000
    9.500000    2.970107    2.970107    1.881546    0.000000    0.000000    0.000000
    9.600000    2.647088    2.647088    1.916521    0.000000    0.000000    0.000000
    9.700000    3.117196    3.117196    1.680498    0.000000    0.000000    0.000000
    9.800000    2.640988    2.640988    1.764477    0.000000    0.000000    0.000000
    9.900000    2.408253    2.408253    1.657764    0.000000    0.000000    0.000000
   10.000000    2.427591    2.427591    1.491937    0.000000    0.000000    0.000000
   10.100000    2.129920    2.129920    1.770333    0.000000    0.000000    0.000000
   10.200000    2.882086    2.882086    1.549812    0.000000    0.000000    0.000000
   10.300000    2.433764    2.433764    1.641672    0.000000    0.000000    0.000000
   10.400000    2.422583    2.422583    1.650171    0.000000    0.000000    0.000000
   10.500000    2.531636    2.531636    2.854112    0.000000    0.000000    0.000000
   10.600000    2.122365    2.122365    1.488114    0.000000    0.000000    0.000000
   10.700000    1.549448    1.549448    1.547582    0.000000    0.000000    0.000000
   10.800000    1.930340    1.930340    1.624715    0.000000    0.000000    0.000000
   10.900000    1.574134    1.574134    1.325820    0.000000    0.000000    0.000000
   11.000000    1.606883    1.606883    1.099402    0.000000    0.000000    0.000000
   11.100000    1.922753    1.922753    1.320515    0.000000    0.000000    0.000000
   11.200000    2.143730    2.143730    1.536384    0.000000    0.000000    0.000000
   11.300000    1.875168    1.875168    1.383130    0.000000    0.000000    0.000000
   11.400000    1.740432    1.740432    1.254514    0.000000    0.000000    0.000000
   11.500000    1.674278    1.674278    1.234711    0.000000    0.000000    0.000000
   12.000000    1.551896    1.551896    1.487057    0.000000    0.000000    0.000000
   12.500000    1.689960    1.689960    1.482739    0.000000    0.000000    0.000000
   13.000000    1.322106    1.322106    1.248384    0.000000    0.000000    0.000000
   13.500000    1.235863    1.235863    1.315869    0.000000    0.000000    0.000000
   14.000000    1.281736    1.281736    1.436804    0.000000    0.000000    0.000000
   14.500000    1.131895    1.131895    1.417701    0.000000    0.000000    0.000000
   15.000000    1.199358    1.199358    1.424260    0.000000    0.000000    0.000000
   15.500000    1.137423    1.137423    1.383445    0.000000    0.000000    0.000000
   16.000000    1.130541    1.130541    1.242357    0.000000    0.000000    0.000000
   16.500000    1.183812    1.183812    1.287305    0.000000    0.000000    0.000000
   17.000000    1.154217    1.154217    1.382473    0.000000    0.000000    0.000000
   17.500000    1.146461    1.146461    1.250134    0.000000    0.000000    0.000000
   18.000000    0.970191    0.970191    1.279780    0.000000    0.000000    0.000000
   18.500000    1.035355    1.035355    1.187001    0.000000    0.000000    0.000000
   19.000000    0.954994    0.954994    1.041118    0.000000    0.000000    0.000000
   19.500000    0.934287    0.934287    0.964192    0.000000    0.000000    0.000000
   20.000000    0.962586    0.962586    0.889947    0.000000    0.000000    0.000000
   20.500000    1.015985    1.015985    0.923074    0.000000    0.000000    0.000000
   21.000000    1.125508    1.125508    1.034895    0.000000    0.000000    0.000000
   21.500000    0.872238    0.872238    0.910661    0.000000    0.000000    0.000000
   22.000000    0.843112    0.843112    0.806626    0.000000    0.000000    0.000000
   22.500000    0.831334    0.831334    0.656377    0.000000    0.000000    0.000000
   23.000000    0.697099    0.697099    0.612358    0.000000    0.000000    0.000000
   23.500000    0.711138    0.711138    0.548554    0.000000    0.000000    0.000000
   24.000000    0.552307    0.552307    0.545964    0.000000    0.000000    0.000000
```

Every transition under 30 eV was moved up by the 0.790 eV that brings the gap to HSE06's, with its dipole kept, and ε₁ was found again. That takes the mean static permittivity from 4.63 to 4.20, with principal values from 4.09 to 4.26.

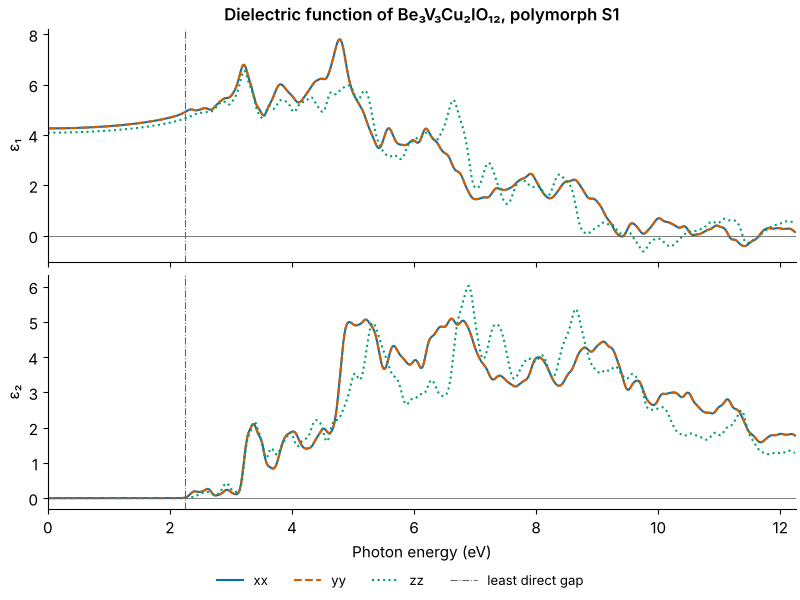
The real (top) and imaginary (bottom) diagonal parts of the dielectric tensor from independent transitions in r²SCAN+rVV10+U, moved up by 0.79 eV to HSE06's gap, smoothed by 0.05 eV.

The table gives the tensor that results, in the axes above, each value as a mean over 0.02 eV. The complex index is n + ik = √ε, the absorption coefficient is α = 4πk/λ, and the reflectance face on is |(√ε − 1)/(√ε + 1)|². In the table n, k and α are those of the mean of the tensor's diagonal, and R is the mean over its three principal polarisations.

| Energy (eV) | ε₁ xx | ε₁ yy | ε₁ zz | ε₂ xx | ε₂ yy | ε₂ zz | n | k | α (1/µm) | R (%) |
| --- | --- | --- | --- | --- | --- | --- | --- | --- | --- | --- |
| 0.0 | 4.26 | 4.26 | 4.09 | 0.00 | 0.00 | 0.00 | 2.050 | 0.000 | 0.00 | 11.9 |
| 0.5 | 4.28 | 4.28 | 4.11 | 0.00 | 0.00 | 0.00 | 2.055 | 0.000 | 0.00 | 11.9 |
| 1.0 | 4.35 | 4.35 | 4.17 | 0.00 | 0.00 | 0.00 | 2.071 | 0.000 | 0.00 | 12.2 |
| 1.3 | 4.41 | 4.41 | 4.23 | 0.00 | 0.00 | 0.00 | 2.087 | 0.000 | 0.00 | 12.4 |
| 1.4 | 4.44 | 4.44 | 4.26 | 0.00 | 0.00 | 0.00 | 2.093 | 0.000 | 0.00 | 12.5 |
| 1.5 | 4.47 | 4.47 | 4.29 | 0.00 | 0.00 | 0.00 | 2.100 | 0.000 | 0.00 | 12.6 |
| 1.6 | 4.50 | 4.50 | 4.32 | 0.00 | 0.00 | 0.00 | 2.108 | 0.000 | 0.00 | 12.7 |
| 1.7 | 4.54 | 4.54 | 4.35 | 0.00 | 0.00 | 0.00 | 2.117 | 0.000 | 0.00 | 12.8 |
| 1.8 | 4.59 | 4.59 | 4.39 | 0.00 | 0.00 | 0.00 | 2.126 | 0.000 | 0.00 | 13.0 |
| 1.9 | 4.63 | 4.63 | 4.44 | 0.00 | 0.00 | 0.00 | 2.137 | 0.000 | 0.00 | 13.1 |
| 2.0 | 4.69 | 4.69 | 4.49 | 0.00 | 0.00 | 0.00 | 2.150 | 0.000 | 0.00 | 13.3 |
| 2.1 | 4.76 | 4.76 | 4.54 | 0.00 | 0.00 | 0.00 | 2.164 | 0.000 | 0.00 | 13.5 |
| 2.2 | 4.84 | 4.84 | 4.61 | 0.00 | 0.00 | 0.00 | 2.183 | 0.000 | 0.00 | 13.8 |
| 2.3 | 4.99 | 4.99 | 4.70 | 0.02 | 0.02 | 0.00 | 2.212 | 0.004 | 0.09 | 14.2 |
| 2.4 | 4.92 | 4.92 | 4.78 | 0.36 | 0.36 | 0.07 | 2.208 | 0.059 | 1.43 | 14.2 |
| 2.5 | 5.05 | 5.05 | 4.92 | 0.23 | 0.23 | 0.24 | 2.238 | 0.052 | 1.31 | 14.6 |
| 2.6 | 5.26 | 5.26 | 5.03 | 0.29 | 0.29 | 0.12 | 2.277 | 0.051 | 1.35 | 15.2 |
| 2.7 | 4.97 | 4.97 | 4.88 | 0.02 | 0.02 | 0.03 | 2.223 | 0.006 | 0.16 | 14.4 |
| 2.8 | 5.31 | 5.31 | 5.25 | 0.11 | 0.11 | 0.16 | 2.301 | 0.028 | 0.79 | 15.5 |
| 2.9 | 5.65 | 5.65 | 5.66 | 0.17 | 0.17 | 0.61 | 2.379 | 0.066 | 1.94 | 16.7 |
| 3.0 | 5.51 | 5.51 | 5.21 | 0.05 | 0.05 | 0.07 | 2.326 | 0.012 | 0.38 | 15.9 |
| 3.1 | 5.87 | 5.87 | 5.48 | 0.07 | 0.07 | 0.20 | 2.396 | 0.024 | 0.76 | 16.9 |
| 3.2 | 7.21 | 7.21 | 6.79 | 0.49 | 0.49 | 0.18 | 2.660 | 0.073 | 2.35 | 20.6 |
| 3.3 | 5.72 | 5.72 | 4.96 | 1.44 | 1.44 | 1.20 | 2.356 | 0.289 | 9.66 | 16.9 |
| 3.4 | 4.50 | 4.50 | 4.08 | 2.67 | 2.67 | 3.25 | 2.189 | 0.655 | 22.56 | 17.4 |
| 3.5 | 4.86 | 4.86 | 4.80 | 2.89 | 2.89 | 2.84 | 2.287 | 0.627 | 22.26 | 18.3 |
| 3.6 | 5.40 | 5.40 | 5.81 | 0.81 | 0.81 | 0.73 | 2.359 | 0.165 | 6.04 | 16.6 |
| 3.7 | 5.55 | 5.55 | 4.71 | 0.64 | 0.64 | 1.18 | 2.302 | 0.178 | 6.68 | 15.8 |
| 3.8 | 6.12 | 6.12 | 5.44 | 1.41 | 1.41 | 1.29 | 2.444 | 0.280 | 10.80 | 18.1 |
| 3.9 | 5.79 | 5.79 | 5.15 | 1.92 | 1.92 | 1.53 | 2.391 | 0.374 | 14.78 | 17.8 |
| 4.0 | 5.54 | 5.54 | 4.49 | 1.92 | 1.92 | 2.20 | 2.320 | 0.434 | 17.59 | 17.3 |
| 4.1 | 5.08 | 5.08 | 5.15 | 1.66 | 1.66 | 1.37 | 2.285 | 0.342 | 14.20 | 16.2 |
| 4.2 | 5.34 | 5.34 | 5.16 | 1.25 | 1.25 | 1.69 | 2.318 | 0.301 | 12.81 | 16.5 |
| 4.3 | 5.77 | 5.77 | 5.70 | 1.36 | 1.36 | 1.66 | 2.417 | 0.302 | 13.18 | 17.8 |
| 4.4 | 6.21 | 6.21 | 5.18 | 1.84 | 1.84 | 1.96 | 2.452 | 0.384 | 17.11 | 18.7 |
| 4.5 | 6.50 | 6.50 | 4.62 | 2.05 | 2.05 | 2.40 | 2.463 | 0.440 | 20.05 | 19.2 |
| 4.6 | 6.42 | 6.42 | 5.97 | 1.70 | 1.70 | 1.24 | 2.522 | 0.307 | 14.30 | 19.3 |
| 4.7 | 7.23 | 7.23 | 5.18 | 1.76 | 1.76 | 2.05 | 2.584 | 0.360 | 17.13 | 20.3 |
| 4.8 | 7.90 | 7.90 | 5.76 | 3.60 | 3.60 | 2.23 | 2.741 | 0.574 | 27.92 | 23.3 |
| 4.9 | 6.49 | 6.49 | 6.07 | 4.77 | 4.77 | 2.66 | 2.635 | 0.772 | 38.36 | 23.7 |
| 5.0 | 5.66 | 5.66 | 6.08 | 4.97 | 4.97 | 3.71 | 2.566 | 0.887 | 44.94 | 24.1 |
| 5.1 | 5.11 | 5.11 | 5.18 | 5.65 | 5.65 | 3.14 | 2.467 | 0.976 | 50.45 | 24.0 |
| 5.2 | 4.71 | 4.71 | 5.84 | 5.55 | 5.55 | 3.93 | 2.472 | 1.013 | 53.39 | 24.6 |
| 5.3 | 4.02 | 4.02 | 5.03 | 4.98 | 4.98 | 5.32 | 2.352 | 1.083 | 58.15 | 24.2 |
| 5.4 | 3.22 | 3.22 | 3.84 | 4.52 | 4.52 | 4.58 | 2.135 | 1.063 | 58.19 | 22.1 |
| 5.5 | 3.71 | 3.71 | 3.41 | 3.43 | 3.43 | 3.92 | 2.087 | 0.861 | 48.01 | 18.8 |
| 5.6 | 4.50 | 4.50 | 3.14 | 4.21 | 4.21 | 3.74 | 2.211 | 0.916 | 52.01 | 20.7 |
| 5.7 | 3.60 | 3.60 | 3.23 | 4.38 | 4.38 | 3.76 | 2.110 | 0.989 | 57.13 | 20.7 |
| 5.8 | 3.50 | 3.50 | 2.69 | 4.18 | 4.18 | 3.09 | 2.029 | 0.941 | 55.33 | 19.2 |
| 5.9 | 3.48 | 3.48 | 3.79 | 3.68 | 3.68 | 2.44 | 2.054 | 0.796 | 47.58 | 17.6 |
| 6.0 | 3.92 | 3.92 | 3.58 | 3.85 | 3.85 | 2.67 | 2.116 | 0.817 | 49.67 | 18.4 |
| 6.1 | 3.44 | 3.44 | 3.85 | 3.50 | 3.50 | 3.22 | 2.063 | 0.825 | 51.04 | 18.0 |
| 6.2 | 4.54 | 4.54 | 4.15 | 4.36 | 4.36 | 2.99 | 2.269 | 0.860 | 54.04 | 20.5 |
| 6.3 | 3.74 | 3.74 | 3.76 | 4.53 | 4.53 | 3.37 | 2.160 | 0.960 | 61.28 | 20.8 |
| 6.4 | 3.73 | 3.73 | 3.78 | 4.97 | 4.97 | 3.09 | 2.178 | 0.997 | 64.68 | 21.4 |
| 6.5 | 3.17 | 3.17 | 4.15 | 4.86 | 4.86 | 2.88 | 2.117 | 0.992 | 65.35 | 21.2 |
| 6.6 | 3.16 | 3.16 | 5.25 | 5.33 | 5.33 | 3.03 | 2.218 | 1.029 | 68.84 | 23.1 |
| 6.7 | 2.64 | 2.64 | 4.94 | 5.00 | 5.00 | 5.23 | 2.182 | 1.164 | 79.07 | 24.4 |
| 6.8 | 2.31 | 2.31 | 4.54 | 5.46 | 5.46 | 5.92 | 2.173 | 1.291 | 89.01 | 26.3 |
| 6.9 | 1.83 | 1.83 | 3.42 | 5.30 | 5.30 | 6.74 | 2.073 | 1.393 | 97.43 | 27.3 |
| 7.0 | 1.42 | 1.42 | 2.05 | 4.08 | 4.08 | 4.42 | 1.751 | 1.197 | 84.91 | 22.2 |
| 7.1 | 1.33 | 1.33 | 1.86 | 3.70 | 3.70 | 3.57 | 1.653 | 1.107 | 79.65 | 20.1 |
| 7.2 | 1.41 | 1.41 | 2.89 | 3.67 | 3.67 | 3.93 | 1.748 | 1.074 | 78.37 | 20.1 |
| 7.3 | 1.96 | 1.96 | 2.57 | 3.14 | 3.14 | 4.87 | 1.799 | 1.034 | 76.48 | 18.9 |
| 7.4 | 1.83 | 1.83 | 1.77 | 3.59 | 3.59 | 4.99 | 1.768 | 1.147 | 85.99 | 21.1 |
| 7.5 | 1.76 | 1.76 | 1.14 | 3.37 | 3.37 | 4.35 | 1.668 | 1.108 | 84.25 | 20.1 |
| 7.6 | 1.93 | 1.93 | 1.50 | 3.30 | 3.30 | 3.16 | 1.658 | 0.981 | 75.60 | 17.4 |
| 7.7 | 2.29 | 2.29 | 2.21 | 3.19 | 3.19 | 3.42 | 1.766 | 0.924 | 72.08 | 16.9 |
| 7.8 | 2.27 | 2.27 | 2.29 | 3.44 | 3.44 | 3.67 | 1.798 | 0.978 | 77.31 | 18.1 |
| 7.9 | 2.63 | 2.63 | 1.80 | 3.43 | 3.43 | 4.20 | 1.833 | 1.005 | 80.45 | 19.0 |
| 8.0 | 2.05 | 2.05 | 1.81 | 4.12 | 4.12 | 3.70 | 1.791 | 1.111 | 90.10 | 20.6 |
| 8.1 | 1.58 | 1.58 | 1.68 | 4.11 | 4.11 | 4.11 | 1.736 | 1.183 | 97.13 | 21.9 |
| 8.2 | 1.32 | 1.32 | 1.37 | 3.69 | 3.69 | 3.47 | 1.612 | 1.123 | 93.32 | 20.2 |
| 8.3 | 1.58 | 1.58 | 2.15 | 3.27 | 3.27 | 3.24 | 1.655 | 0.985 | 82.88 | 17.5 |
| 8.4 | 2.03 | 2.03 | 2.56 | 3.14 | 3.14 | 4.13 | 1.779 | 0.976 | 83.09 | 17.9 |
| 8.5 | 2.36 | 2.36 | 2.25 | 3.62 | 3.62 | 4.71 | 1.862 | 1.069 | 92.14 | 20.2 |
| 8.6 | 2.32 | 2.32 | 2.25 | 3.53 | 3.53 | 5.30 | 1.873 | 1.100 | 95.89 | 20.7 |
| 8.7 | 2.07 | 2.07 | 0.36 | 4.22 | 4.22 | 5.18 | 1.772 | 1.281 | 112.95 | 24.4 |
| 8.8 | 1.71 | 1.71 | 0.18 | 4.53 | 4.53 | 4.36 | 1.707 | 1.311 | 116.91 | 25.0 |
| 8.9 | 1.36 | 1.36 | 0.18 | 3.94 | 3.94 | 3.63 | 1.568 | 1.223 | 110.34 | 22.9 |
| 9.0 | 1.35 | 1.35 | 0.44 | 4.46 | 4.46 | 3.66 | 1.638 | 1.280 | 116.72 | 24.0 |
| 9.1 | 1.22 | 1.22 | 0.85 | 4.72 | 4.72 | 3.62 | 1.671 | 1.303 | 120.18 | 24.3 |
| 9.2 | 0.76 | 0.76 | 0.47 | 3.96 | 3.96 | 3.21 | 1.489 | 1.247 | 116.24 | 23.2 |
| 9.3 | -0.02 | -0.02 | 0.31 | 3.85 | 3.85 | 3.76 | 1.398 | 1.365 | 128.68 | 26.6 |
| 9.4 | -0.05 | -0.05 | 0.17 | 3.57 | 3.57 | 3.51 | 1.337 | 1.329 | 126.59 | 26.0 |
| 9.5 | 0.25 | 0.25 | 0.04 | 2.78 | 2.78 | 3.22 | 1.248 | 1.174 | 113.01 | 22.3 |
| 9.6 | 0.51 | 0.51 | -0.32 | 3.37 | 3.37 | 3.56 | 1.356 | 1.266 | 123.18 | 24.3 |
| 9.7 | 0.26 | 0.26 | -0.36 | 3.60 | 3.60 | 3.56 | 1.350 | 1.329 | 130.70 | 26.0 |
| 9.8 | 0.19 | 0.19 | -0.53 | 2.71 | 2.71 | 2.36 | 1.128 | 1.149 | 114.16 | 23.4 |
| 9.9 | 0.38 | 0.38 | -0.16 | 2.55 | 2.55 | 2.55 | 1.174 | 1.085 | 108.88 | 20.6 |
| 10.0 | 0.91 | 0.91 | -0.06 | 2.66 | 2.66 | 2.46 | 1.274 | 1.018 | 103.19 | 18.5 |
| 10.1 | 0.48 | 0.48 | -0.27 | 2.95 | 2.95 | 2.51 | 1.234 | 1.136 | 116.31 | 21.9 |
| 10.2 | 0.38 | 0.38 | -0.52 | 3.10 | 3.10 | 2.22 | 1.202 | 1.167 | 120.63 | 23.6 |
| 10.3 | 0.45 | 0.45 | -0.20 | 3.03 | 3.03 | 1.88 | 1.202 | 1.101 | 114.90 | 21.4 |
| 10.4 | 0.42 | 0.42 | -0.06 | 2.75 | 2.75 | 1.85 | 1.167 | 1.050 | 110.71 | 20.0 |
| 10.5 | 0.22 | 0.22 | 0.29 | 3.13 | 3.13 | 1.86 | 1.217 | 1.112 | 118.37 | 20.7 |
| 10.6 | 0.18 | 0.18 | 0.23 | 2.66 | 2.66 | 1.81 | 1.136 | 1.046 | 112.37 | 19.6 |
| 10.7 | 0.09 | 0.09 | 0.35 | 2.47 | 2.47 | 1.72 | 1.097 | 1.012 | 109.78 | 18.9 |
| 10.8 | 0.29 | 0.29 | 0.52 | 2.28 | 2.28 | 1.52 | 1.102 | 0.919 | 100.59 | 16.1 |
| 10.9 | 0.34 | 0.34 | 0.63 | 2.11 | 2.11 | 1.72 | 1.109 | 0.892 | 98.53 | 15.4 |
| 11.0 | 0.35 | 0.35 | 0.39 | 3.05 | 3.05 | 1.67 | 1.220 | 1.061 | 118.34 | 19.2 |
| 11.1 | 0.43 | 0.43 | 0.68 | 2.83 | 2.83 | 2.01 | 1.249 | 1.023 | 115.04 | 18.0 |
| 11.2 | -0.37 | -0.37 | 0.60 | 2.49 | 2.49 | 1.76 | 1.049 | 1.072 | 121.73 | 21.5 |
| 11.3 | -0.22 | -0.22 | 0.41 | 2.69 | 2.69 | 2.37 | 1.133 | 1.139 | 130.40 | 22.5 |
| 11.4 | -0.40 | -0.40 | -0.76 | 2.18 | 2.18 | 2.51 | 0.956 | 1.197 | 138.27 | 27.2 |
| 11.5 | -0.22 | -0.22 | -0.20 | 1.76 | 1.76 | 1.75 | 0.882 | 0.995 | 115.98 | 22.2 |
| 11.6 | -0.25 | -0.25 | -0.18 | 1.68 | 1.68 | 1.53 | 0.840 | 0.968 | 113.82 | 22.3 |
| 11.7 | 0.15 | 0.15 | 0.10 | 1.55 | 1.55 | 1.30 | 0.896 | 0.819 | 97.10 | 16.0 |
| 11.8 | 0.24 | 0.24 | 0.23 | 1.73 | 1.73 | 1.14 | 0.946 | 0.811 | 96.94 | 14.9 |
| 11.9 | 0.08 | 0.08 | 0.35 | 1.80 | 1.80 | 1.31 | 0.953 | 0.859 | 103.62 | 16.2 |
| 12.0 | 0.19 | 0.19 | 0.35 | 1.96 | 1.96 | 1.33 | 1.003 | 0.874 | 106.27 | 15.9 |
| 12.1 | 0.28 | 0.28 | 0.59 | 1.86 | 1.86 | 1.41 | 1.034 | 0.828 | 101.56 | 14.2 |
| 12.2 | 0.34 | 0.34 | 0.53 | 2.02 | 2.02 | 1.31 | 1.056 | 0.842 | 104.17 | 14.3 |
| 12.5 | 0.28 | 0.28 | 0.65 | 1.75 | 1.75 | 1.38 | 1.021 | 0.797 | 100.95 | 13.5 |
| 13.0 | 0.48 | 0.48 | 0.60 | 1.36 | 1.36 | 1.25 | 0.985 | 0.673 | 88.64 | 10.3 |
| 13.5 | 0.34 | 0.34 | 0.72 | 1.51 | 1.51 | 1.46 | 1.010 | 0.742 | 101.50 | 12.2 |
| 14.0 | 0.50 | 0.50 | 0.75 | 1.62 | 1.62 | 1.53 | 1.066 | 0.744 | 105.59 | 11.6 |
| 14.5 | 0.46 | 0.46 | 0.57 | 1.41 | 1.41 | 1.41 | 0.998 | 0.708 | 103.99 | 11.2 |
| 15.0 | 0.34 | 0.34 | 0.63 | 1.23 | 1.23 | 1.22 | 0.930 | 0.657 | 99.84 | 10.7 |
| 15.5 | 0.46 | 0.46 | 0.72 | 1.18 | 1.18 | 1.31 | 0.970 | 0.629 | 98.86 | 9.4 |
| 16.0 | 0.45 | 0.45 | 0.65 | 1.21 | 1.21 | 1.38 | 0.973 | 0.653 | 105.86 | 10.0 |
| 16.5 | 0.62 | 0.62 | 0.68 | 1.23 | 1.23 | 1.36 | 1.017 | 0.627 | 104.85 | 8.8 |
| 17.0 | 0.50 | 0.50 | 0.53 | 1.33 | 1.33 | 1.37 | 0.986 | 0.682 | 117.55 | 10.6 |
| 17.5 | 0.46 | 0.46 | 0.63 | 1.12 | 1.12 | 1.29 | 0.949 | 0.619 | 109.73 | 9.3 |
| 18.0 | 0.53 | 0.53 | 0.55 | 1.23 | 1.23 | 1.41 | 0.983 | 0.654 | 119.39 | 9.8 |
| 18.5 | 0.41 | 0.41 | 0.45 | 1.04 | 1.04 | 1.21 | 0.894 | 0.612 | 114.78 | 9.8 |
| 19.0 | 0.44 | 0.44 | 0.36 | 1.20 | 1.20 | 1.18 | 0.916 | 0.651 | 125.32 | 10.5 |
| 19.5 | 0.39 | 0.39 | 0.38 | 1.04 | 1.04 | 1.17 | 0.877 | 0.617 | 122.03 | 10.1 |
| 20.0 | 0.42 | 0.42 | 0.31 | 0.98 | 0.98 | 1.05 | 0.854 | 0.588 | 119.29 | 9.7 |
| 20.5 | 0.42 | 0.42 | 0.31 | 0.90 | 0.90 | 0.96 | 0.832 | 0.554 | 115.11 | 9.2 |
| 21.0 | 0.48 | 0.48 | 0.44 | 0.93 | 0.93 | 0.97 | 0.873 | 0.540 | 115.01 | 8.1 |
| 21.5 | 0.50 | 0.50 | 0.47 | 0.92 | 0.92 | 0.98 | 0.879 | 0.534 | 116.33 | 7.8 |
| 22.0 | 0.20 | 0.20 | 0.08 | 0.98 | 0.98 | 1.43 | 0.808 | 0.701 | 156.21 | 14.0 |
| 22.5 | 0.20 | 0.20 | 0.02 | 0.87 | 0.87 | 0.87 | 0.713 | 0.608 | 138.63 | 13.8 |
| 23.0 | 0.19 | 0.19 | 0.11 | 0.87 | 0.87 | 0.72 | 0.707 | 0.581 | 135.34 | 13.1 |
| 23.5 | 0.19 | 0.19 | 0.18 | 0.79 | 0.79 | 0.69 | 0.697 | 0.544 | 129.56 | 12.2 |
| 24.0 | 0.15 | 0.15 | 0.18 | 0.66 | 0.66 | 0.65 | 0.647 | 0.507 | 123.31 | 12.9 |
| 24.5 | 0.14 | 0.14 | 0.18 | 0.63 | 0.63 | 0.59 | 0.627 | 0.492 | 122.26 | 13.2 |
| 25.0 | 0.15 | 0.15 | 0.24 | 0.58 | 0.58 | 0.56 | 0.623 | 0.459 | 116.24 | 12.4 |

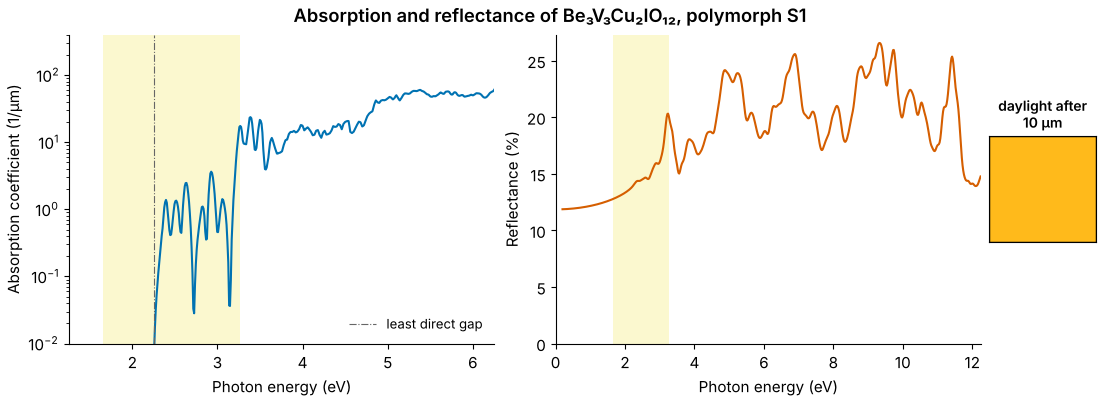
The absorption coefficient of the mean permittivity (left), and the reflectance face on as a mean over polarisations, smoothed by 0.05 eV (middle), moved up by 0.79 eV to HSE06's gap. Yellow marks the visible range. The square is the colour of daylight after 10 µm of the crystal, with no loss to reflection.

Daylight that has passed 10 µm of the crystal has the CIELAB coordinates L* 84, a* 29, b* 84, which is orange. With no shift it has L* 39, a* -20, b* 61, which is dark yellow. Daylight and the eye are the CIE's standards, D65 and the observer of 1931.

These are the most prominent peaks of the mean ε₂ between bands below 12 eV, after smoothing by 0.1 eV. The shares are those of the transitions within 0.25 eV of each, by the shells on which they start and end.

| Energy (eV) | ε₂ | Largest shares |
| --- | --- | --- |
| 3.38 | 1.84 | O p → Cu d 31%, Cu d → Cu d 12% and I p → Cu d 11% |
| 5.28 | 4.72 | O p → V d 47%, O p → O p 13% and Cu d → V d 9% |
| 6.82 | 5.10 | O p → V d 42%, O p → O p 14% and Cu d → V d 12% |
| 8.72 | 4.33 | O p → V d 27%, Cu d → V d 15% and O p → O p 12% |

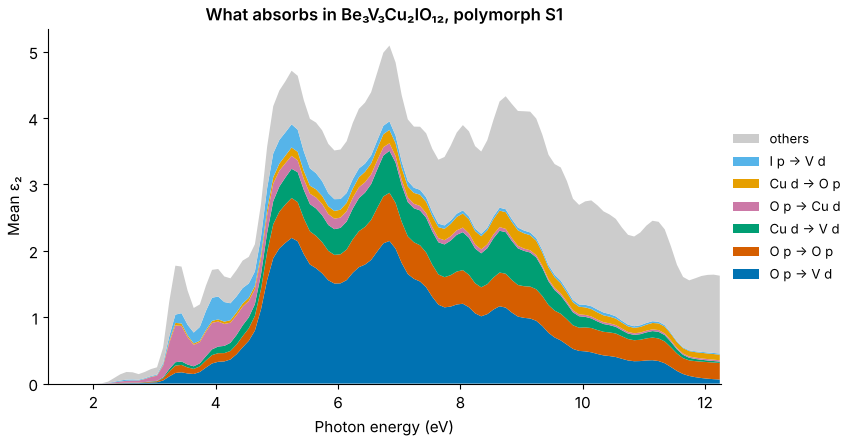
The mean ε₂, moved up by 0.79 eV to HSE06's gap, smoothed by 0.1 eV and split by the shells on which its transitions start and end. The shares are those at the coarser mesh's points, by the states' weights in the atoms' spheres.

#### Energy loss and films

A fast electron loses energy in proportion to −Im(1/ε), which peaks at a plasmon, where ε₁ passes through zero. A peak at which ε₁ stays far from zero comes from transitions between bands, and the main plasmon can lie above the range shown. Local fields, which are left out, move such peaks, and transitions above 30 eV count here only by their static part. The curve is highest near the end of its range, and isn't reliable there, since local fields can damp such a rise strongly and the calculated bands are running out.

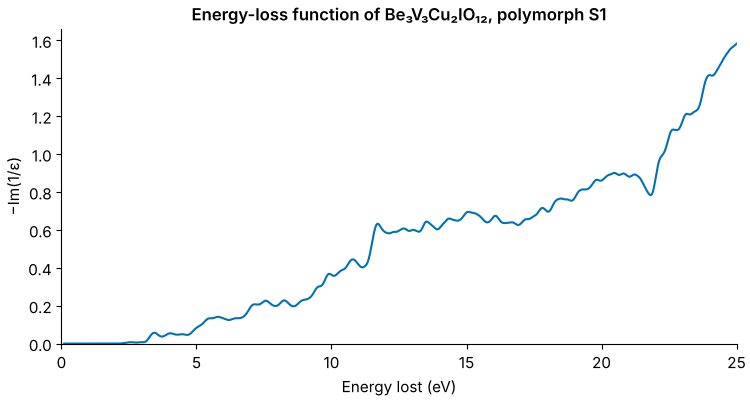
The loss function of the mean permittivity, as fast electrons would see it at small angles, moved up by 0.79 eV to HSE06's gap, smoothed by 0.1 eV.

A free-standing film of thickness d passes the share |(1 − r²) e^(iδ) / (1 − r² e^(2iδ))|² of the light, with r = (√ε − 1)/(√ε + 1) and δ = 2π √ε d/λ. The table gives it in %, for the mean permittivity.

| Wavelength (nm) | 50 nm | 200 nm | 1000 nm |
| --- | --- | --- | --- |
| 193 | 2.9 | 0.0 | 0.0 |
| 248 | 7.1 | 0.0 | 0.0 |
| 355 | 25.8 | 1.4 | 0.0 |
| 405 | 50.4 | 44.4 | 16.1 |
| 486 | 54.8 | 71.4 | 38.8 |
| 589 | 62.2 | 58.2 | 63.3 |
| 656 | 66.4 | 68.5 | 59.0 |
| 1064 | 82.5 | 79.6 | 95.1 |
| 1550 | 90.7 | 61.9 | 67.8 |
| 2500 | 96.1 | 68.8 | 66.8 |

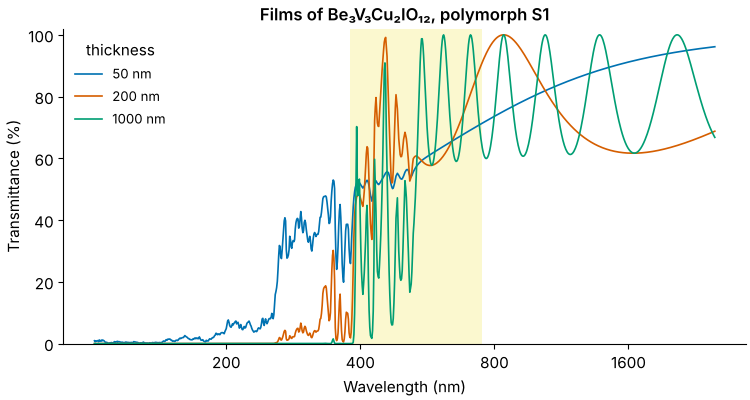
The transmittance of free-standing films of fine grains, with their interference fringes, moved up by 0.79 eV to HSE06's gap. Yellow marks the visible range.

#### Refractive index

Under the gap the principal indices are the roots of the tensor's eigenvalues, and the birefringence is the greatest less the least. The lattice's part, which lowers the index in the infrared, is left out.

| Wavelength (nm) | Least | Middle | Greatest | Mean | Birefringence |
| --- | --- | --- | --- | --- | --- |
| 589 | 2.133 | 2.181 | 2.181 | 2.165 | 0.049 |
| 656 | 2.105 | 2.151 | 2.151 | 2.136 | 0.046 |
| 1064 | 2.050 | 2.093 | 2.093 | 2.079 | 0.043 |
| 1550 | 2.035 | 2.077 | 2.077 | 2.063 | 0.042 |
| 2500 | 2.028 | 2.069 | 2.069 | 2.055 | 0.042 |
| 5000 | 2.024 | 2.065 | 2.065 | 2.052 | 0.041 |

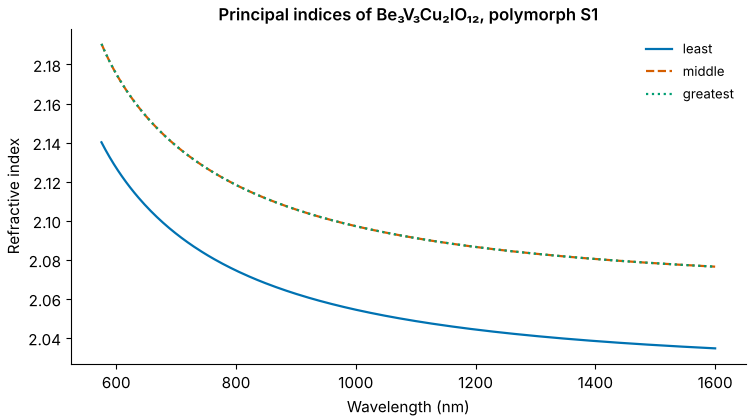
The three principal refractive indices where the crystal doesn't absorb by direct transitions, moved up by 0.79 eV to HSE06's gap. The lattice's part is left out.

Up to 1.69 eV the mean permittivity fits Sellmeier's form n² = 2.7255 + 1.4789 λ²/(λ² − 0.08346), with λ in µm, and misses by 1.0e-04 as a root mean square. From it come the group index, n − λ dn/dλ, and the dispersion of the group velocity, λ³/(2πc²) d²n/dλ². The lattice's part, which turns the dispersion negative in the infrared, is left out.

| Wavelength (nm) | Index | Group index | Dispersion (fs²/mm) |
| --- | --- | --- | --- |
| 1064 | 2.079 | 2.140 | 379 |
| 1550 | 2.063 | 2.090 | 230 |
| 2500 | 2.055 | 2.065 | 133 |

#### As a solar absorber

A film of thickness d with a mirror behind it absorbs the share 1 − exp(−2αd) of each energy in the standard spectrum AM1.5G (ASTM G173, 1000 W/m²), which gives its short-circuit current J. Its dark current is taken as the emission of a perfect absorber with its gap of 2.2548 eV, without spin–orbit coupling, at 300 K: J₀ = 2πq (kT)³ (x² + 2x + 2) exp(−x)/(h³c²) = 2.81e-32 mA/cm², with q the electron's charge and x the gap over kT. So a weak edge lowers the current, and isn't allowed to raise the open-circuit voltage, V = kT ln(J/J₀ + 1)/q. The efficiency is the greatest power on the diode's curve, J × V × the fill factor, over the sunlight's. All the sunlight above the gap would give 9.7 mA/cm² and 17.4%, which is Shockley and Queisser's limit. Defects, reflection and transport are left out.

| Thickness (nm) | J (mA/cm²) | Share of the light above the gap (%) | V (V) | Fill factor | Efficiency (%) |
| --- | --- | --- | --- | --- | --- |
| 50 | 1.38 | 14 | 1.886 | 0.928 | 2.4 |
| 100 | 2.19 | 23 | 1.898 | 0.929 | 3.9 |
| 200 | 3.28 | 34 | 1.909 | 0.929 | 5.8 |
| 500 | 5.19 | 54 | 1.921 | 0.929 | 9.3 |
| 1000 | 6.70 | 69 | 1.927 | 0.930 | 12.0 |
| 2000 | 7.88 | 81 | 1.931 | 0.930 | 14.1 |
| 5000 | 8.75 | 90 | 1.934 | 0.930 | 15.7 |

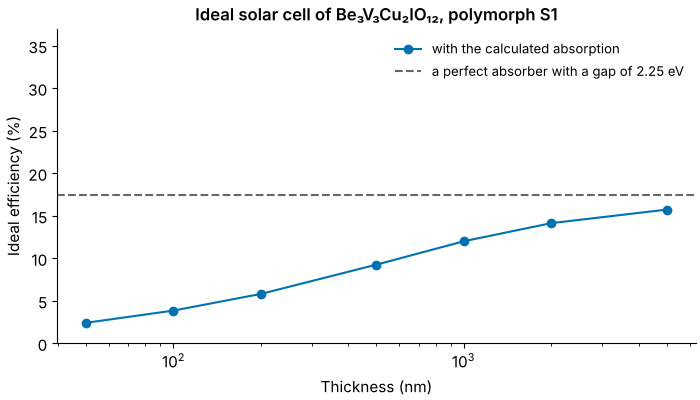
An ideal solar cell's efficiency against the film's thickness, with two passes of the light and a perfect absorber's dark current.

#### Error bars

Each value was found again from the coarser mesh's spectrum, and with the gap raised by its own error bar. Its error bar is the root of the sum of the two changes' squares. That covers the sampling of the Brillouin zone alone. The last column has each value with r²SCAN+rVV10+U's own gap, and so shows how much it hangs on the functional. Neither covers excitons, local fields or the lattice's motion.

|  | Finer mesh | Coarser mesh | Gap raised by its error bar | ± | With no shift |
| --- | --- | --- | --- | --- | --- |
| Mean electronic permittivity after the shift | 4.204 | 4.150 | 4.202 | 0.055 | 4.629 |
| Least principal permittivity | 4.092 | 4.033 | 4.089 | 0.059 | 4.498 |
| Greatest principal permittivity | 4.260 | 4.208 | 4.258 | 0.052 | 4.694 |
| Mean index at 589 nm | 2.1652 | 2.1516 | 2.1639 | 0.0137 | – |
| Birefringence at 589 nm without local fields | 0.0489 | 0.0512 | 0.0488 | 0.0023 | – |
| Energy at which absorption first reaches 1 per µm (eV) | 2.373 | 2.564 | 2.382 | 0.191 | 1.595 |
| Absorption 0.5 eV above the least direct gap (1/µm) | 0.24 | 0.22 | 0.24 | 0.02 | 0.17 |
| Absorption 1 eV above the least direct gap (1/µm) | 15.95 | 14.37 | 15.47 | 1.64 | 11.63 |
| Ideal solar efficiency of a 500 nm film (%) | 9.26 | 9.40 | 9.14 | 0.19 | 16.99 |
| Ideal solar efficiency of a 2 µm film (%) | 14.14 | 14.59 | 13.92 | 0.50 | 25.09 |
| Solar limit of a perfect absorber with the same gap (%) | 17.43 | 17.43 | 17.31 | 0.12 | 32.55 |
| Reflectance at 589 nm (%) | 13.55 | 13.35 | 13.53 | 0.20 | 17.27 |

The error bar of HSE06's gaps is the 0.0057 eV between its two meshes, and covers the mesh alone.

#### Limits

The shift rests on HSE06. Another hybrid can give another gap, which the error bars don't cover.

Local fields differ between the axes, so they can change the birefringence by far more than its error bar here. A self-consistent response to a field includes them, and this spectrum doesn't.

Transitions within an open shell (d–d or f–f), which are weak but can set a crystal's colour, aren't described by independent electrons. Nor are the multiplets and the pull of a hole left in such a shell, so an edge that starts on one is rough.



Further known sources of error: the limited number of empty bands.

## Carrier masses and polarons of Be3V3Cu2IO12 (S1)

The bands are VASP's, in r²SCAN, with a Hubbard U where the polymorph has one.

The values are those of state S1, which stands for the polymorph.

### The bands

The cell, in Å, is the one relaxed in r²SCAN+rVV10, with 42 atoms. Tensors below are in its Cartesian frame, directions in square brackets are the nearest short multiples of its vectors, within 8°, and k-points are fractions of its reciprocal vectors.

```
    7.8349     0.0000     0.0000
    0.0000     7.8349     0.0000
    0.0000     0.0000     9.2222
```

The density was found in r²SCAN+U without spin–orbit coupling, in VASP, with plane waves to 500 eV on a 4×4×3 mesh. rVV10, which serves the forces, is left out. U − J is 3.4 eV on Cu d, as fixed by matching HSE06's moment in this compound. The moments were started opposed, as in the lowest of the calculated orders, and the cell ended with 0.0 μB. That state is kept at every temperature.

VASP printed these iterations, with the energy, its change and the residuals:

```
       N       E                     dE             d eps       ncg     rms          rms(c)
DAV:   1     0.911339579892E+04    0.91134E+04   -0.13896E+05 10640   0.210E+03
DAV:   2     0.191825986437E+04   -0.71951E+04   -0.68319E+04 12648   0.110E+03
DAV:   3    -0.480122884527E+02   -0.19663E+04   -0.18128E+04 17280   0.730E+02
DAV:   4    -0.568982051829E+03   -0.52097E+03   -0.48648E+03 18392   0.488E+02
DAV:   5    -0.650818515982E+03   -0.81836E+02   -0.80462E+02 17552   0.223E+02
DAV:   6    -0.661292476606E+03   -0.10474E+02   -0.10368E+02 18456   0.645E+01    0.678E+01
DAV:   7    -0.458100064203E+03    0.20319E+03   -0.12449E+02 17080   0.148E+02    0.384E+01
DAV:   8    -0.457056220760E+03    0.10438E+01   -0.16126E+02 18432   0.112E+02    0.440E+01
DAV:   9    -0.447250094257E+03    0.98061E+01   -0.33319E+01 17968   0.744E+01    0.294E+01
DAV:  10    -0.447116061776E+03    0.13403E+00   -0.33711E+00 17832   0.110E+01    0.278E+01
DAV:  11    -0.452574369290E+03   -0.54583E+01   -0.74772E+00 17984   0.413E+01    0.281E+01
DAV:  12    -0.447052050614E+03    0.55223E+01   -0.41342E+00 18168   0.470E+01    0.114E+01
DAV:  13    -0.446838701019E+03    0.21335E+00   -0.14916E+00 16632   0.109E+01    0.937E+00
DAV:  14    -0.446768895092E+03    0.69806E-01   -0.42195E-01 18120   0.804E+00    0.858E+00
DAV:  15    -0.446672380382E+03    0.96515E-01   -0.15601E-01 18000   0.399E+00    0.644E+00
DAV:  16    -0.446709407421E+03   -0.37027E-01   -0.22410E-02 17672   0.204E+00    0.634E+00
DAV:  17    -0.446547485600E+03    0.16192E+00   -0.15077E-01 17512   0.408E+00    0.423E+00
DAV:  18    -0.446505001239E+03    0.42484E-01   -0.57991E-02 18544   0.173E+00    0.304E+00
DAV:  19    -0.446476820423E+03    0.28181E-01   -0.33152E-02 17920   0.160E+00    0.210E+00
DAV:  20    -0.446462752854E+03    0.14068E-01   -0.32318E-02 17800   0.157E+00    0.106E+00
DAV:  21    -0.446457986933E+03    0.47659E-02   -0.15229E-02 18088   0.123E+00    0.363E-01
DAV:  22    -0.446457566264E+03    0.42067E-03   -0.20872E-03 14600   0.516E-01    0.270E-01
DAV:  23    -0.446457291125E+03    0.27514E-03   -0.44530E-03 17016   0.484E-01    0.548E-02
DAV:  24    -0.446457282768E+03    0.83572E-05   -0.12977E-04  7296   0.201E-01    0.784E-02
DAV:  25    -0.446457304374E+03   -0.21606E-04   -0.14034E-04  6552   0.118E-01    0.478E-02
DAV:  26    -0.446457336753E+03   -0.32378E-04   -0.68184E-05  6384   0.150E-01    0.599E-02
DAV:  27    -0.446457340136E+03   -0.33831E-05   -0.57426E-05  6072   0.710E-02
   1 F= -.44645734E+03 E0= -.44645734E+03  d E =-.102492E-22  mag=    -0.0000
```

Transport needs the bands' slopes within a few kT of each edge, which a uniform mesh smooths over where a valley is narrow. So the levels were found on a 6×6×6 mesh. No band bends sharply enough near an edge to need a finer spacing there. The mesh has 80 distinct k-points. 14 valence and 10 conduction levels come within 1.2 eV of the edges, and BoltzTraP2 fitted each by a Fourier series that reaches 102 Å in real space.

These are the levels in eV that VASP returned at those k-points, beginning with the nearest to either edge. V1 is the highest valence level and C1 the lowest conduction level.

| k | V3 | V2 | V1 | C1 | C2 | C3 |
| --- | --- | --- | --- | --- | --- | --- |
| (0, 0, 0.5) | 2.0290 | 2.1451 | 2.1451 | 3.5866 | 3.5866 | 3.8099 |
| (0, 0, 0.333) | 2.0300 | 2.1412 | 2.1412 | 3.5974 | 3.5974 | 3.8093 |
| (0.5, 0.5, 0) | 1.9024 | 2.1394 | 2.1394 | 3.7459 | 3.7459 | 3.8331 |
| (0, 0.167, 0.5) | 2.0237 | 2.1282 | 2.1311 | 3.5985 | 3.6149 | 3.8079 |
| (0.167, 0, 0.5) | 2.0237 | 2.1282 | 2.1311 | 3.5985 | 3.6149 | 3.8079 |
| (0, 0, 0.167) | 2.0324 | 2.1331 | 2.1331 | 3.6200 | 3.6200 | 3.8082 |
| (0.333, 0.5, 0) | 1.9227 | 2.1312 | 2.1324 | 3.7239 | 3.7428 | 3.8262 |
| (0.5, 0.333, 0) | 1.9227 | 2.1312 | 2.1324 | 3.7239 | 3.7428 | 3.8262 |
| (0.333, 0.333, 0) | 1.9429 | 2.1240 | 2.1291 | 3.7163 | 3.7219 | 3.8237 |
| (0.333, −0.333, 0) | 1.9429 | 2.1240 | 2.1291 | 3.7163 | 3.7219 | 3.8237 |
| (0, 0, 0) | 2.0338 | 2.1289 | 2.1289 | 3.6317 | 3.6317 | 3.8076 |
| (0.5, 0.5, 0.167) | 1.9167 | 2.1289 | 2.1289 | 3.7456 | 3.7456 | 3.8227 |
| (0, 0.167, 0.333) | 2.0248 | 2.1254 | 2.1286 | 3.6091 | 3.6246 | 3.8077 |
| (0.167, 0, 0.333) | 2.0248 | 2.1254 | 2.1286 | 3.6091 | 3.6246 | 3.8077 |
| (0, 0.167, 0.167) | 2.0273 | 2.1194 | 2.1235 | 3.6313 | 3.6446 | 3.8076 |
| (0.167, 0, 0.167) | 2.0273 | 2.1194 | 2.1235 | 3.6313 | 3.6446 | 3.8076 |
| (0.333, 0.5, 0.167) | 1.9351 | 2.1222 | 2.1230 | 3.7187 | 3.7422 | 3.8167 |
| (0.5, 0.333, 0.167) | 1.9351 | 2.1222 | 2.1230 | 3.7187 | 3.7422 | 3.8167 |
| (0.167, 0.167, 0.5) | 2.0167 | 2.1150 | 2.1211 | 3.6206 | 3.6283 | 3.8070 |
| (0.167, −0.167, 0.5) | 2.0167 | 2.1150 | 2.1211 | 3.6206 | 3.6283 | 3.8070 |
| (0, 0.167, 0) | 2.0287 | 2.1163 | 2.1208 | 3.6429 | 3.6550 | 3.8077 |
| (0.167, 0, 0) | 2.0287 | 2.1163 | 2.1208 | 3.6429 | 3.6550 | 3.8077 |
| (0.333, 0.333, 0.167) | 1.9524 | 2.1173 | 2.1205 | 3.7096 | 3.7179 | 3.8173 |
| (0.333, −0.333, 0.167) | 1.9524 | 2.1173 | 2.1205 | 3.7096 | 3.7179 | 3.8173 |
| (0.167, 0.167, 0.333) | 2.0155 | 2.1160 | 2.1192 | 3.6305 | 3.6372 | 3.8079 |
| (0.167, −0.167, 0.333) | 2.0155 | 2.1160 | 2.1192 | 3.6305 | 3.6372 | 3.8079 |
| (0.167, 0.167, 0) | 2.0119 | 2.1131 | 2.1191 | 3.6621 | 3.6653 | 3.8109 |
| (0.167, −0.167, 0) | 2.0119 | 2.1131 | 2.1191 | 3.6621 | 3.6653 | 3.8109 |
| (0.167, 0.167, 0.167) | 2.0131 | 2.1152 | 2.1180 | 3.6513 | 3.6557 | 3.8098 |
| (0.167, −0.167, 0.167) | 2.0131 | 2.1152 | 2.1180 | 3.6513 | 3.6557 | 3.8098 |
| (0.167, 0.333, 0) | 1.9869 | 2.1079 | 2.1171 | 3.6818 | 3.7069 | 3.8236 |
| (0.333, −0.167, 0) | 1.9869 | 2.1079 | 2.1171 | 3.6818 | 3.7069 | 3.8236 |
| (0.167, −0.333, 0) | 1.9895 | 2.1089 | 2.1125 | 3.6801 | 3.7156 | 3.8043 |
| (0.333, 0.167, 0) | 1.9895 | 2.1089 | 2.1125 | 3.6801 | 3.7156 | 3.8043 |
| (0.167, 0.333, 0.167) | 1.9901 | 2.1054 | 2.1122 | 3.6727 | 3.6999 | 3.8215 |
| (0.333, −0.167, 0.167) | 1.9901 | 2.1054 | 2.1122 | 3.6727 | 3.7000 | 3.8215 |
| (0.167, 0.5, 0) | 1.9767 | 2.1088 | 2.1106 | 3.6897 | 3.7411 | 3.8074 |
| (0.5, 0.167, 0) | 1.9767 | 2.1088 | 2.1106 | 3.6897 | 3.7411 | 3.8074 |
| (0, 0.333, 0.5) | 2.0141 | 2.0954 | 2.1039 | 3.6213 | 3.6828 | 3.7948 |
| (0.333, 0, 0.5) | 2.0141 | 2.0954 | 2.1039 | 3.6213 | 3.6828 | 3.7948 |
| (0.167, −0.333, 0.167) | 1.9939 | 2.1073 | 2.1075 | 3.6695 | 3.7112 | 3.7990 |
| (0.333, 0.167, 0.167) | 1.9939 | 2.1073 | 2.1075 | 3.6695 | 3.7112 | 3.7990 |
| (0.167, 0.5, 0.167) | 1.9820 | 2.1030 | 2.1058 | 3.6800 | 3.7405 | 3.7990 |
| (0.5, 0.167, 0.167) | 1.9820 | 2.1030 | 2.1058 | 3.6800 | 3.7405 | 3.7990 |
| (0, 0.333, 0) | 2.0220 | 2.0925 | 2.1046 | 3.6646 | 3.7080 | 3.8038 |
| (0.333, 0, 0) | 2.0220 | 2.0925 | 2.1046 | 3.6646 | 3.7080 | 3.8038 |
| (0, 0.333, 0.167) | 2.0199 | 2.0934 | 2.1045 | 3.6533 | 3.7019 | 3.8009 |
| (0.333, 0, 0.167) | 2.0199 | 2.0934 | 2.1045 | 3.6533 | 3.7019 | 3.8009 |
| (0, 0.333, 0.333) | 2.0160 | 2.0948 | 2.1041 | 3.6317 | 3.6893 | 3.7964 |
| (0.333, 0, 0.333) | 2.0160 | 2.0948 | 2.1041 | 3.6317 | 3.6893 | 3.7964 |
| (0.167, −0.333, 0.333) | 2.0037 | 2.0962 | 2.1039 | 3.6492 | 3.7016 | 3.7901 |
| (0.333, 0.167, 0.333) | 2.0037 | 2.0962 | 2.1039 | 3.6492 | 3.7016 | 3.7901 |
| (0.5, 0.5, 0.333) | 1.9502 | 2.1027 | 2.1027 | 3.7451 | 3.7451 | 3.8033 |
| (0.167, −0.333, 0.5) | 2.0094 | 2.0897 | 2.1021 | 3.6394 | 3.6965 | 3.7865 |
| (0.333, 0.167, 0.5) | 2.0094 | 2.0897 | 2.1021 | 3.6394 | 3.6965 | 3.7865 |
| (0.333, 0.333, 0.333) | 1.9748 | 2.0996 | 2.1018 | 3.6960 | 3.7093 | 3.8062 |
| (0.333, −0.333, 0.333) | 1.9748 | 2.0996 | 2.1018 | 3.6960 | 3.7093 | 3.8062 |
| (0.167, 0.333, 0.333) | 1.9965 | 2.1000 | 2.1016 | 3.6549 | 3.6858 | 3.8186 |
| (0.333, −0.167, 0.333) | 1.9965 | 2.1000 | 2.1016 | 3.6549 | 3.6858 | 3.8186 |
| (0.333, 0.5, 0.333) | 1.9635 | 2.1000 | 2.1006 | 3.7076 | 3.7406 | 3.7993 |
| (0.5, 0.333, 0.333) | 1.9635 | 2.1000 | 2.1006 | 3.7076 | 3.7406 | 3.7993 |
| (0, 0.5, 0.5) | 2.0101 | 2.0794 | 2.0907 | 3.6326 | 3.7445 | 3.7615 |
| (0.5, 0, 0.5) | 2.0101 | 2.0794 | 2.0907 | 3.6326 | 3.7445 | 3.7615 |
| (0.167, 0.333, 0.5) | 1.9998 | 2.0957 | 2.0971 | 3.6463 | 3.6788 | 3.8176 |
| (0.333, −0.167, 0.5) | 1.9998 | 2.0957 | 2.0971 | 3.6463 | 3.6788 | 3.8176 |
| (0, 0.5, 0) | 2.0207 | 2.0813 | 2.0962 | 3.6754 | 3.7439 | 3.7940 |
| (0.5, 0, 0) | 2.0207 | 2.0813 | 2.0962 | 3.6754 | 3.7439 | 3.7940 |
| (0.167, 0.5, 0.333) | 1.9935 | 2.0898 | 2.0955 | 3.6611 | 3.7387 | 3.7838 |
| (0.5, 0.167, 0.333) | 1.9935 | 2.0898 | 2.0955 | 3.6611 | 3.7387 | 3.7838 |
| (0, 0.5, 0.167) | 2.0180 | 2.0809 | 2.0948 | 3.6642 | 3.7440 | 3.7854 |
| (0.5, 0, 0.167) | 2.0180 | 2.0809 | 2.0948 | 3.6642 | 3.7440 | 3.7854 |
| (0.333, 0.333, 0.5) | 1.9892 | 2.0859 | 2.0923 | 3.6891 | 3.7047 | 3.8014 |
| (0.333, −0.333, 0.5) | 1.9892 | 2.0859 | 2.0923 | 3.6891 | 3.7047 | 3.8014 |
| (0, 0.5, 0.333) | 2.0128 | 2.0800 | 2.0921 | 3.6428 | 3.7443 | 3.7693 |
| (0.5, 0, 0.333) | 2.0128 | 2.0800 | 2.0921 | 3.6428 | 3.7443 | 3.7693 |
| (0.167, 0.5, 0.5) | 2.0003 | 2.0821 | 2.0898 | 3.6520 | 3.7373 | 3.7772 |
| (0.5, 0.167, 0.5) | 2.0003 | 2.0821 | 2.0898 | 3.6520 | 3.7373 | 3.7772 |
| (0.333, 0.5, 0.5) | 1.9816 | 2.0844 | 2.0865 | 3.7018 | 3.7395 | 3.7915 |
| (0.5, 0.333, 0.5) | 1.9816 | 2.0844 | 2.0865 | 3.7018 | 3.7395 | 3.7915 |
| (0.5, 0.5, 0.5) | 1.9722 | 2.0843 | 2.0843 | 3.7449 | 3.7449 | 3.7942 |

BoltzTraP2 returned 2.1451 eV for the valence band's top and 3.5866 eV for the conduction band's bottom. Their difference is a gap of 1.442 eV, against 0.840 eV in the run that relaxed the cell, which had rVV10 and other settings, and no Hubbard term. The gap is left as it is, with no hybrid's correction.

A series can swing between its points, so 32 further k-points beside the edges were calculated and kept out of the fit:

| k | V1 calculated | V1 fitted | C1 calculated | C1 fitted |
| --- | --- | --- | --- | --- |
| (0.012, −0.005, 0.174) | 2.1334 | 2.1334 | 3.6191 | 3.6192 |
| (0.009, 0.026, 0.148) | 2.1320 | 2.1320 | 3.6226 | 3.6227 |
| (−0.032, 0.016, 0.214) | 2.1348 | 2.1348 | 3.6144 | 3.6145 |
| (−0.059, 0.068, 0.129) | 2.1283 | 2.1283 | 3.6292 | 3.6295 |
| (0.012, −0.005, 0.341) | 2.1414 | 2.1414 | 3.5966 | 3.5967 |
| (0.009, 0.026, 0.315) | 2.1400 | 2.1400 | 3.6001 | 3.6002 |
| (−0.032, 0.016, 0.381) | 2.1422 | 2.1423 | 3.5932 | 3.5932 |
| (−0.059, 0.068, 0.295) | 2.1355 | 2.1355 | 3.6073 | 3.6077 |
| (0.012, −0.005, −0.493) | 2.1450 | 2.1450 | 3.5867 | 3.5867 |
| (0.009, 0.026, 0.481) | 2.1445 | 2.1446 | 3.5872 | 3.5872 |
| (−0.032, 0.016, −0.453) | 2.1440 | 2.1440 | 3.5883 | 3.5884 |
| (−0.059, 0.068, 0.462) | 2.1406 | 2.1406 | 3.5924 | 3.5929 |
| (0.012, 0.162, 0.341) | 2.1293 | 2.1292 | 3.6080 | 3.6079 |
| (0.009, 0.193, 0.315) | 2.1244 | 2.1244 | 3.6150 | 3.6149 |
| (−0.032, 0.183, 0.381) | 2.1274 | 2.1274 | 3.6065 | 3.6068 |
| (−0.059, 0.235, 0.295) | 2.1174 | 2.1174 | 3.6249 | 3.6253 |
| (0.012, 0.162, −0.493) | 2.1315 | 2.1315 | 3.5982 | 3.5982 |
| (0.009, 0.193, 0.481) | 2.1267 | 2.1267 | 3.6023 | 3.6023 |
| (−0.032, 0.183, −0.453) | 2.1286 | 2.1286 | 3.6017 | 3.6021 |
| (−0.059, 0.235, 0.462) | 2.1199 | 2.1199 | 3.6101 | 3.6107 |
| (0.178, −0.005, −0.493) | 2.1291 | 2.1292 | 3.6001 | 3.6001 |
| (0.175, 0.026, 0.481) | 2.1299 | 2.1299 | 3.5998 | 3.6001 |
| (0.135, 0.016, −0.453) | 2.1354 | 2.1355 | 3.5955 | 3.5958 |
| (0.108, 0.068, 0.462) | 2.1368 | 2.1368 | 3.5961 | 3.5968 |
| (0.345, 0.495, 0.007) | 2.1333 | 2.1332 | 3.7265 | 3.7265 |
| (0.342, −0.474, −0.019) | 2.1332 | 2.1332 | 3.7252 | 3.7251 |
| (0.301, −0.484, 0.047) | 2.1288 | 2.1290 | 3.7161 | 3.7160 |
| (0.274, −0.432, −0.038) | 2.1261 | 2.1265 | 3.7086 | 3.7083 |
| (−0.488, 0.495, 0.007) | 2.1394 | 2.1393 | 3.7458 | 3.7458 |
| (−0.491, −0.474, −0.019) | 2.1391 | 2.1391 | 3.7452 | 3.7452 |
| (0.468, −0.484, 0.047) | 2.1383 | 2.1382 | 3.7447 | 3.7448 |
| (0.441, −0.432, −0.038) | 2.1371 | 2.1370 | 3.7411 | 3.7413 |

Over all the bands, weighted by how near each level is to its edge, the root mean square miss is 0.2 meV. The series doesn't overshoot the calculated edges.

### Valleys and band edges

A valley is a minimum of a band's distance from the gap. Minima with a barrier of under 15 meV between them count as one valley, which is placed at a point of symmetry if it holds one, and its depth is that of its lowest point. These lie within 0.3 eV of their edge. Copies are those that symmetry makes, less any that are joined in that way, and more copies or bands hold more carriers at the same energy. Each band here holds one electron to a cell, since the two spins are counted apart.

| Carriers | k | Depth (eV) | Copies | Bands |
| --- | --- | --- | --- | --- |
| holes | (0, 0, 0.5) | 0.000 | 1 | 2 |
| holes | (0.5, 0.5, 0) | 0.006 | 1 | 2 |
| holes | (0, 0, 0) | 0.111 | 1 | 2 |
| electrons | (0, 0, 0.5) | 0.000 | 1 | 2 |
| electrons | (0, 0.5, 0.5) | 0.175 | 1 | 1 |
| electrons | (0.5, 0, 0.5) | 0.175 | 1 | 1 |

The highest valence band is 0.07 eV wide among the calculated points, and the lowest conduction band 0.16 eV.

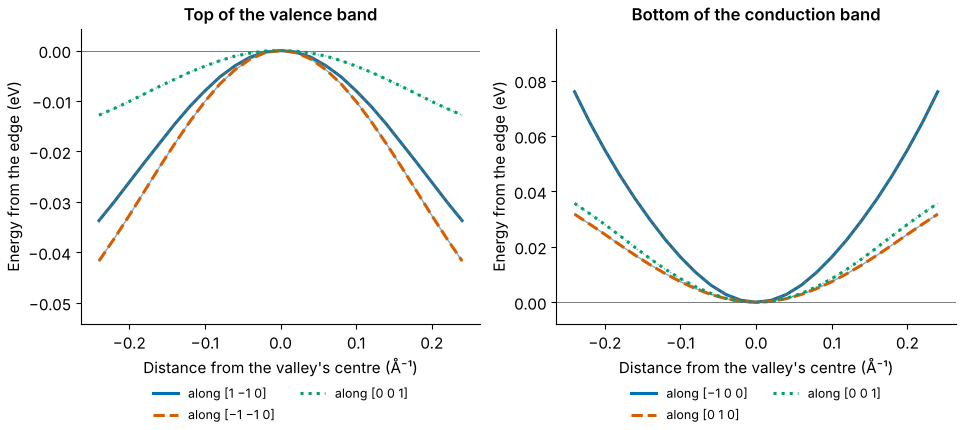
The interpolated bands of Be3V3Cu2IO12 (S1) near each edge, in r²SCAN+U, along the three principal axes of that side's conductivity. Thick lines are the band at the edge, and thin ones any of the next three that come into view. The two panels have their own scales.

The band at the holes' edge, in eV from that edge, through k = (0, 0, 0.5):

| Distance (Å⁻¹) | Along [1 −1 0] | Along [−1 −1 0] | Along [0 0 1] |
| --- | --- | --- | --- |
| −0.24 | −0.0337 | −0.0417 | −0.0128 |
| −0.22 | −0.0300 | −0.0373 | −0.0115 |
| −0.20 | −0.0261 | −0.0327 | −0.0101 |
| −0.18 | −0.0222 | −0.0279 | −0.0086 |
| −0.16 | −0.0184 | −0.0231 | −0.0071 |
| −0.14 | −0.0146 | −0.0185 | −0.0057 |
| −0.12 | −0.0111 | −0.0141 | −0.0043 |
| −0.10 | −0.0080 | −0.0101 | −0.0031 |
| −0.08 | −0.0052 | −0.0066 | −0.0020 |
| −0.06 | −0.0030 | −0.0038 | −0.0011 |
| −0.04 | −0.0013 | −0.0017 | −0.0005 |
| −0.02 | −0.0003 | −0.0004 | −0.0001 |
| 0.00 | 0.0000 | 0.0000 | 0.0000 |
| 0.02 | −0.0003 | −0.0004 | −0.0001 |
| 0.04 | −0.0013 | −0.0017 | −0.0005 |
| 0.06 | −0.0030 | −0.0038 | −0.0011 |
| 0.08 | −0.0052 | −0.0066 | −0.0020 |
| 0.10 | −0.0080 | −0.0101 | −0.0031 |
| 0.12 | −0.0111 | −0.0141 | −0.0043 |
| 0.14 | −0.0146 | −0.0185 | −0.0057 |
| 0.16 | −0.0184 | −0.0231 | −0.0071 |
| 0.18 | −0.0222 | −0.0279 | −0.0086 |
| 0.20 | −0.0261 | −0.0327 | −0.0101 |
| 0.22 | −0.0300 | −0.0373 | −0.0115 |
| 0.24 | −0.0337 | −0.0417 | −0.0128 |

Its rise is its mean move away from the gap at ±0.04 Å⁻¹, and a parabola has m/mₑ = 3.81 eV Å² × k² over that rise. These masses are the fitted series' at this one point, and the next section's average over all the warm carriers.

| Along | Rise (meV) | Mass (mₑ) |
| --- | --- | --- |
| [1 −1 0] | 1.30 | 4.7 |
| [−1 −1 0] | 1.70 | 3.6 |
| [0 0 1] | 0.50 | 12 |

The band at the electrons' edge, in eV from that edge, through k = (0, 0, 0.5):

| Distance (Å⁻¹) | Along [−1 0 0] | Along [0 1 0] | Along [0 0 1] |
| --- | --- | --- | --- |
| −0.24 | 0.0760 | 0.0318 | 0.0357 |
| −0.22 | 0.0650 | 0.0282 | 0.0320 |
| −0.20 | 0.0550 | 0.0245 | 0.0281 |
| −0.18 | 0.0458 | 0.0207 | 0.0240 |
| −0.16 | 0.0374 | 0.0170 | 0.0198 |
| −0.14 | 0.0297 | 0.0135 | 0.0157 |
| −0.12 | 0.0226 | 0.0103 | 0.0119 |
| −0.10 | 0.0163 | 0.0074 | 0.0085 |
| −0.08 | 0.0108 | 0.0049 | 0.0056 |
| −0.06 | 0.0062 | 0.0028 | 0.0032 |
| −0.04 | 0.0028 | 0.0013 | 0.0014 |
| −0.02 | 0.0007 | 0.0003 | 0.0003 |
| 0.00 | 0.0000 | 0.0000 | 0.0000 |
| 0.02 | 0.0007 | 0.0003 | 0.0003 |
| 0.04 | 0.0028 | 0.0013 | 0.0014 |
| 0.06 | 0.0062 | 0.0028 | 0.0032 |
| 0.08 | 0.0108 | 0.0049 | 0.0056 |
| 0.10 | 0.0163 | 0.0074 | 0.0085 |
| 0.12 | 0.0226 | 0.0103 | 0.0119 |
| 0.14 | 0.0297 | 0.0135 | 0.0157 |
| 0.16 | 0.0374 | 0.0170 | 0.0198 |
| 0.18 | 0.0458 | 0.0207 | 0.0240 |
| 0.20 | 0.0550 | 0.0245 | 0.0281 |
| 0.22 | 0.0650 | 0.0282 | 0.0320 |
| 0.24 | 0.0760 | 0.0318 | 0.0357 |

Its rises and masses are found in the same way.

| Along | Rise (meV) | Mass (mₑ) |
| --- | --- | --- |
| [−1 0 0] | 2.80 | 2.2 |
| [0 1 0] | 1.30 | 4.7 |
| [0 0 1] | 1.40 | 4.4 |

### Effective masses

The mass that counts for conduction averages over every valley and band that the carriers occupy. With one time τ between collisions, σ = ne²τ/m, so the calculated σ/τ and n give the tensor 1/m without any knowledge of τ.

For holes at 300 K, BoltzTraP2 returned these densities and conductivities, with σ/τ in 10¹⁶ S/(m s):

| Fermi level into the band (eV) | Holes per cm³ | xx | xy | xz | yy | yz | zz |
| --- | --- | --- | --- | --- | --- | --- | --- |
| −0.290 | 1.33×10¹⁶ | 0.0017 | 0.0000 | 0.0000 | 0.0017 | 0.0000 | 0.0012 |
| −0.270 | 2.89×10¹⁶ | 0.0036 | 0.0000 | 0.0000 | 0.0036 | 0.0000 | 0.0026 |
| −0.250 | 6.27×10¹⁶ | 0.0078 | 0.0000 | 0.0000 | 0.0078 | 0.0000 | 0.0056 |
| −0.230 | 1.36×10¹⁷ | 0.0169 | 0.0000 | 0.0000 | 0.0169 | 0.0000 | 0.0121 |
| −0.210 | 2.95×10¹⁷ | 0.0367 | 0.0000 | 0.0000 | 0.0367 | 0.0000 | 0.0261 |
| −0.190 | 6.39×10¹⁷ | 0.0794 | 0.0000 | 0.0000 | 0.0794 | 0.0000 | 0.0567 |
| −0.170 | 1.38×10¹⁸ | 0.1721 | 0.0000 | 0.0000 | 0.1721 | 0.0000 | 0.1228 |
| −0.150 | 3.00×10¹⁸ | 0.3727 | 0.0000 | 0.0000 | 0.3727 | 0.0000 | 0.2659 |
| −0.130 | 6.49×10¹⁸ | 0.8058 | 0.0000 | 0.0000 | 0.8058 | 0.0000 | 0.5750 |
| −0.110 | 1.40×10¹⁹ | 1.7375 | 0.0000 | 0.0000 | 1.7375 | 0.0000 | 1.2404 |
| −0.090 | 3.02×10¹⁹ | 3.7237 | 0.0000 | 0.0000 | 3.7237 | 0.0000 | 2.6607 |
| −0.070 | 6.47×10¹⁹ | 7.8784 | 0.0000 | 0.0000 | 7.8784 | 0.0000 | 5.6397 |

Between those rows, the 1.0×10¹⁷ holes per cm³ of a net doping of 10¹⁷ have this σ/τ, in the same unit:

```
    0.012443     0.000000     0.000000
    0.000000     0.012443     0.000000
    0.000000     0.000000     0.008876
```

Dividing by ne²/mₑ = 0.2818, also in that unit, gives 1/m in 1/mₑ:

```
    0.04416     0.00000     0.00000
    0.00000     0.04416     0.00000
    0.00000     0.00000     0.03150
```

Its principal masses are 23 along [1 −1 0], 23 along [1 1 0] and over 30 along [0 0 1]. The conductivity mass of grains side by side is their harmonic mean, 25.0 mₑ. The Fermi level lies 0.238 eV from the edge, inside the gap, where one parabolic band of free electrons would hold 2.53×10¹⁵ per cm³. The density-of-states mass is therefore (1.00×10¹⁷/2.53×10¹⁵)^(2/3) = 11.6 mₑ.

With four different tenths of the k-points left out of the fit, though never the two at the edges, the conductivity mass is 25.06, 24.99, 25.10 and 25.14. Its largest change, 0.10 mₑ, is taken as the error from the sampling.

For electrons at 300 K, BoltzTraP2 returned these densities and conductivities, with σ/τ in 10¹⁶ S/(m s):

| Fermi level into the band (eV) | Electrons per cm³ | xx | xy | xz | yy | yz | zz |
| --- | --- | --- | --- | --- | --- | --- | --- |
| −0.262 | 1.14×10¹⁶ | 0.0057 | 0.0000 | 0.0000 | 0.0057 | 0.0000 | 0.0027 |
| −0.242 | 2.47×10¹⁶ | 0.0124 | 0.0000 | 0.0000 | 0.0124 | 0.0000 | 0.0058 |
| −0.222 | 5.35×10¹⁶ | 0.0269 | 0.0000 | 0.0000 | 0.0269 | 0.0000 | 0.0127 |
| −0.202 | 1.16×10¹⁷ | 0.0583 | 0.0000 | 0.0000 | 0.0583 | 0.0000 | 0.0274 |
| −0.182 | 2.52×10¹⁷ | 0.1263 | 0.0000 | 0.0000 | 0.1263 | 0.0000 | 0.0594 |
| −0.162 | 5.45×10¹⁷ | 0.2736 | 0.0000 | 0.0000 | 0.2736 | 0.0000 | 0.1288 |
| −0.142 | 1.18×10¹⁸ | 0.5925 | 0.0000 | 0.0000 | 0.5925 | 0.0000 | 0.2788 |
| −0.122 | 2.56×10¹⁸ | 1.2819 | 0.0000 | 0.0000 | 1.2818 | 0.0000 | 0.6027 |
| −0.102 | 5.52×10¹⁸ | 2.7674 | 0.0000 | 0.0000 | 2.7673 | 0.0000 | 1.2994 |
| −0.082 | 1.19×10¹⁹ | 5.9464 | 0.0000 | 0.0000 | 5.9462 | 0.0000 | 2.7839 |
| −0.062 | 2.54×10¹⁹ | 12.6534 | −0.0001 | 0.0000 | 12.6528 | 0.0000 | 5.8872 |
| −0.042 | 5.36×10¹⁹ | 26.4011 | −0.0002 | 0.0000 | 26.3999 | 0.0000 | 12.1256 |

Between those rows, the 1.0×10¹⁷ electrons per cm³ of a net doping of 10¹⁷ have this σ/τ, in the same unit:

```
    0.050203     0.000000     0.000000
    0.000000     0.050201     0.000000
    0.000000     0.000000     0.023631
```

Dividing by ne²/mₑ = 0.2818, also in that unit, gives 1/m in 1/mₑ:

```
    0.17815     0.00000     0.00000
    0.00000     0.17815     0.00000
    0.00000     0.00000     0.08386
```

Its principal masses are 5.6 along [1 0 0], 5.6 along [0 1 0] and 12 along [0 0 1]. The conductivity mass of grains side by side is their harmonic mean, 6.82 mₑ. The Fermi level lies 0.205 eV from the edge, inside the gap, where one parabolic band of free electrons would hold 8.89×10¹⁵ per cm³. The density-of-states mass is therefore (1.00×10¹⁷/8.89×10¹⁵)^(2/3) = 5.02 mₑ.

With four different tenths of the k-points left out of the fit, though never the two at the edges, the conductivity mass is 6.815, 6.808, 6.815 and 6.799. Its largest change, 0.017 mₑ, is taken as the error from the sampling. BoltzTraP2's four fits and sums, for both carriers, took 13 s on 4 CPUs (Intel Xeon @ 2.80GHz).

Hotter carriers reach further from the edge, where a band is no longer a parabola and other valleys begin:

| Carriers | T (K) | Lightest | Middle | Heaviest | Conductivity mass | Density-of-states mass |
| --- | --- | --- | --- | --- | --- | --- |
| holes | 300 | 22.6 | 22.6 | over 30 | 25.0 | 11.6 |
| holes | 600 | over 30 | over 30 | over 30 | over 30 | 9.23 |
| holes | 900 | over 30 | over 30 | over 30 | over 30 | 7.62 |
| electrons | 300 | 5.61 | 5.61 | 11.9 | 6.82 | 5.02 |
| electrons | 600 | 9.08 | 9.08 | 27.1 | 11.7 | 5.10 |
| electrons | 900 | 13.5 | 13.5 | over 30 | 17.7 | 4.83 |

### Polarons

A carrier in a polar crystal polarises the ions round it, and drags that cloud along. The coupling comes from the gap between the electronic permittivity ε∞ and the static one ε₀, which were calculated with the infrared response:

```
    3.904     0.000     0.000
    0.000     3.904     0.000
    0.000     0.000     3.727
```

```
    7.363     0.000     0.000
    0.000     7.363     0.000
    0.000     0.000     7.715
```

For long waves along x, y and z the longitudinal modes are the zeros of ε(ω), and each contributes a part of 1/ε∞ − 1/ε₀, here divided by three for the mean over the directions. The strongest are:

| Wave along | Energy (meV) | Frequency (THz) | Part of 1/ε∞ − 1/ε₀ |
| --- | --- | --- | --- |
| z | 108.8 | 26.31 | 0.0168 |
| z | 122.8 | 29.70 | 0.0126 |
| x | 132.9 | 32.13 | 0.0120 |
| y | 132.9 | 32.13 | 0.0120 |
| y | 116.0 | 28.04 | 0.0070 |
| x | 116.0 | 28.04 | 0.0070 |
| z | 112.8 | 27.28 | 0.0043 |
| x | 99.9 | 24.16 | 0.0036 |
| y | 99.9 | 24.16 | 0.0036 |
| z | 17.1 | 4.13 | 0.0028 |
| z | 52.8 | 12.77 | 0.0025 |
| x | 123.2 | 29.80 | 0.0022 |
| y | 123.2 | 29.80 | 0.0022 |
| y | 106.3 | 25.70 | 0.0017 |
| x | 106.3 | 25.70 | 0.0017 |
| x | 96.6 | 23.35 | 0.0016 |
| y | 96.6 | 23.35 | 0.0016 |
| y | 57.9 | 14.00 | 0.0015 |
| x | 57.9 | 14.00 | 0.0015 |
| z | 95.8 | 23.17 | 0.0014 |
| z | 28.7 | 6.94 | 0.0012 |
| z | 127.8 | 30.91 | 0.0010 |
| y | 79.5 | 19.22 | 0.0010 |
| x | 79.5 | 19.22 | 0.0010 |
| y | 53.6 | 12.96 | 0.0009 |
| x | 53.6 | 12.96 | 0.0009 |
| x | 15.1 | 3.65 | 0.0009 |
| y | 15.1 | 3.65 | 0.0009 |
| x | 19.4 | 4.68 | 0.0008 |
| y | 19.4 | 4.68 | 0.0008 |

All of them add up to 0.1265. They are replaced by the one phonon that a slow carrier would absorb as often, which is 64.9 meV at 300 K.

For holes, with their conductivity mass at 300 K, Fröhlich's coupling is α = (1/ε∞ − 1/ε₀) √(m Ry/ħω) = 0.1265 × √(25.0 × 13.606/0.0649) = 9.16. Feynman's model ties the carrier by a spring to a second particle that stands for the cloud, and chooses its two frequencies v and w, in units of ω, to make the energy least. At 0 K they are 10.26 and 1.27, which binds the polaron by 766 meV. At 300 K the free energy is least for 12.81 and 1.45. The length √(ħ/mω) is 2.2 Å, so the radius is 2.2 × √(3v/(2(v² − w²))) = 0.75 Å. That is under 5 Å, no more than a few bonds, so the continuum fails: its binding isn't to be believed, and its mass and mobility aren't given. Such a carrier is likely to trap itself on one site and move by hopping.

For electrons, with their conductivity mass at 300 K, Fröhlich's coupling is α = (1/ε∞ − 1/ε₀) √(m Ry/ħω) = 0.1265 × √(6.82 × 13.606/0.0649) = 4.78. Feynman's model ties the carrier by a spring to a second particle that stands for the cloud, and chooses its two frequencies v and w, in units of ω, to make the energy least. At 0 K they are 3.94 and 2.19, which binds the polaron by 336 meV. At 300 K the free energy is least for 5.50 and 2.25. The length √(ħ/mω) is 4.2 Å, so the radius is 4.2 × √(3v/(2(v² − w²))) = 2.4 Å. That is under 5 Å, no more than a few bonds, so the continuum fails: its binding isn't to be believed, and its mass and mobility aren't given. Such a carrier is likely to trap itself on one site and move by hopping.

| Carriers | T (K) | Phonon (meV) | α | v | w | Radius (Å) |
| --- | --- | --- | --- | --- | --- | --- |
| holes | 300 | 64.9 | 9.16 | 12.81 | 1.45 | 0.75 |
| holes | 600 | 75.0 | 8.52 | 12.88 | 2.37 | 0.70 |
| holes | 900 | 77.2 | 8.40 | 14.51 | 3.75 | 0.66 |
| electrons | 300 | 64.9 | 4.78 | 5.50 | 2.25 | 2.4 |
| electrons | 600 | 75.0 | 4.45 | 7.15 | 3.67 | 2.1 |
| electrons | 900 | 77.2 | 4.38 | 9.29 | 5.40 | 1.9 |

The model takes one round, parabolic band, with its mass at 300 K in every row, and one phonon, and leaves out the short-range pull of the lattice, which can trap a carrier even where the radius is large.

### The undoped crystal, and its dopants

A band holds carriers as N = 2(m kT/2πħ²)^(3/2) levels at its edge would, with m the density-of-states mass above. Heat then excites nᵢ = √(N_c N_v) exp(−E_g/2kT) of each kind. The gap is 1.442 eV, as these bands have it, and is kept at its value for atoms at rest.

| T (K) | N_c (per cm³) | N_v (per cm³) | E_g/2kT | nᵢ (per cm³) | Fermi level above the valence top (eV) |
| --- | --- | --- | --- | --- | --- |
| 300 | 2.82×10²⁰ | 9.93×10²⁰ | 27.88 | 4.12×10⁸ | 0.737 |
| 600 | 8.18×10²⁰ | 1.99×10²¹ | 13.94 | 1.13×10¹⁵ | 0.744 |
| 900 | 1.39×10²¹ | 2.74×10²¹ | 9.29 | 1.79×10¹⁷ | 0.747 |

A singly charged acceptor that kept the band's shape would hold one of its holes as a hydrogen atom does. With the mean static permittivity of 7.480, it is bound by 13.606 eV × 25.0/7.480² = 6090 meV, at a radius of 0.529 Å × 7.480/25.0 = 0.16 Å. That is under 5 Å, too small for this picture, so the real level depends on the dopant and is likely to be deep.

A singly charged donor that kept the band's shape would hold one of its electrons as a hydrogen atom does. With the mean static permittivity of 7.480, it is bound by 13.606 eV × 6.82/7.480² = 1660 meV, at a radius of 0.529 Å × 7.480/6.82 = 0.58 Å. That is under 5 Å, too small for this picture, so the real level depends on the dopant and is likely to be deep.

### Limits

A mass's error bar is its largest change when a tenth of the k-points is left out of the fit. That covers the sampling alone, and not the functional or the model. Spin–orbit coupling is left out of S1, though heavy elements make up much of a band edge in the run that relaxed the cell, so that side's mass is uncertain. Any open shell's filling is the one in which the run settled, and wasn't compared with others. No Boltzmann mobility is given. Moments that heat has disordered would scatter the carriers and change their bands, which this calculation leaves out. Whether the crystal can be doped is a question for its defects.

## The gap against temperature of Be3V3Cu2IO12 in polymorph S1

Structure: S1 (P42), 42 atoms
Spins: collinear, with opposed sublattices (Cu↑, Cu↑, Cu↓, Cu↓), held fully ordered at every temperature; U − J: Cu 3.4 eV, from the calculation of the Hubbard U

Atoms move even at 0 K, and that moves the band edges. The shift is found here by freezing the motion. In a supercell every phonon is given its root mean square amplitude at a temperature, with a random sign, and DFT gives the levels of that one arrangement. Each pattern of signs is calculated forward and reversed, which cancels every term that is odd in the displacements, and several patterns show how much is left of the cross terms between modes. The same signs serve at every temperature. Freezing the atoms is sound between levels that lie far more than a phonon's energy apart, and is rough for closer ones.

The levels are from VASP with r²SCAN+rVV10+U at a cutoff of 500 eV. The density is summed at the one wave vector (¼, ¼, ¼) of the supercell, which can split degenerate levels a little, and the wave vectors of the band edges are added with no weight. The weighted point alone sets the Fermi level, so the occupations that VASP prints at the others mean nothing, and the edges are found by counting bands. Only differences from the same supercell at rest are used. A single edge's shift is measured from the cell's mean electrostatic potential, and only the gap's is free of that reference.

### The magnetic state

The crystal's own cell was first run in r²SCAN+rVV10+U with its moment free, at 600 eV and on a 3×3×3 mesh. VASP's last line, and its levels at the edges, were:

```
   1 F= -.43654702E+03 E0= -.43654702E+03  d E =-.927018E-30  mag=     0.0000
 spin component 1
 k-point     4 :       0.0000    0.0000    0.3333
  band No.  band energies     occupation
    161       2.0121      1.00000
    162       2.1229      1.00000
    163       3.5882      0.00000
    164       3.8021      0.00000
```

The moments within the atoms' spheres, in μB, are +0.68 on Cu, +0.68 on Cu, −0.68 on Cu and −0.68 on Cu, and the gap is 1.465 eV. Every supercell is held at this cell's net moment, 0 μB for each cell in it, and takes these edges' wave vectors. The supercells' energies can't be compared with this one, as their cutoff and wave vectors differ.

### The supercells and their phonons

A displaced supercell samples only the phonons whose waves fit it, so it should be wide in every direction. Among the multiples of the cell of its size, the roundest was taken, and a smaller one to show how much the size matters.

| Supercell | Atoms | Rows, in the cell's vectors | Lengths (Å) | Volume (Å³) |
| --- | --- | --- | --- | --- |
| Main | 84 | −1 −1 0; −1 1 0; −1 0 −1 | 11.08, 11.08, 12.10 | 1132 |
| Small | 42 | 1 0 0; 0 1 0; 0 0 1 | 7.83, 7.83, 9.22 | 566 |

The phonons come from PET-MAD, a potential learned from r²SCAN, which is the one meant here unless another is named, by displacements of 0.02 Å at DFT's lattice. Its atoms were first relaxed, and moved by at most 0.034 Å. The modes are then laid on DFT's own positions. The main supercell has 249 modes besides the translations, all real. Their frequencies in THz are:

```
1.40 1.64 1.96 1.96 2.05 2.06 2.08 2.19 2.24 2.31 2.33 2.40 2.48 2.55 2.56 2.61
2.62 2.72 2.85 2.85 2.86 2.87 3.09 3.13 3.24 3.26 3.35 3.38 3.47 3.48 3.49 3.59
3.60 3.60 3.60 3.72 3.97 3.99 4.00 4.01 4.10 4.11 4.35 4.36 4.47 4.51 4.52 4.64
4.65 4.89 5.04 5.05 5.07 5.11 5.34 5.44 5.45 5.45 5.56 5.57 5.60 5.64 5.76 5.78
5.88 6.11 6.12 6.15 6.20 6.21 6.22 6.32 6.37 6.42 6.44 6.68 6.73 6.74 6.75 6.83
6.97 7.04 7.29 7.45 7.46 7.56 7.72 7.73 7.77 7.90 8.06 8.19 8.20 8.20 8.21 8.30
8.31 8.55 8.67 8.71 8.74 8.82 8.98 9.02 9.03 9.30 9.37 9.38 9.51 9.59 9.60 9.76
9.78 9.93 10.09 10.10 10.12 10.13 10.14 10.27 10.34 10.60 10.61 10.72 10.73 10.81 10.85 10.93
11.00 11.25 11.34 11.40 11.41 11.42 11.46 11.47 11.70 11.71 11.82 11.90 11.91 11.92 11.93 12.17
12.41 12.46 12.47 12.56 12.59 12.64 12.74 12.75 12.80 13.11 13.26 13.62 13.63 13.64 13.81 13.81
14.03 14.37 14.42 14.43 14.53 18.33 18.35 18.43 18.44 18.46 18.63 18.71 18.73 18.85 18.90 18.93
18.98 19.27 19.63 19.65 20.08 20.19 20.21 20.24 20.27 20.30 20.48 20.65 20.66 20.81 20.82 20.83
20.86 20.95 21.11 21.16 21.21 21.39 21.41 21.59 21.64 21.71 21.99 21.99 22.06 22.43 22.58 22.59
22.80 22.90 22.94 22.96 23.30 23.31 23.81 23.83 24.41 24.45 24.46 24.57 24.73 24.75 25.03 25.05
25.30 26.49 26.63 26.63 26.68 26.87 27.09 27.64 27.67 27.68 27.72 28.29 28.56 28.87 28.87 28.88
28.88 30.25 30.35 30.48 30.52 30.69 30.71 30.91 30.92
```

A mode of angular frequency ω has the mean square amplitude σ² = (ħ/2ω) coth(ħω/2kT), in coordinates weighted by the square root of the mass. Summed over the modes, that gives each element's root mean square displacement along one axis, in pm:

| T (K) | Be | O | V | Cu | I |
| --- | --- | --- | --- | --- | --- |
| 0 | 6.0 | 6.1 | 3.7 | 4.3 | 3.9 |
| 75 | 6.2 | 6.5 | 4.0 | 4.9 | 5.1 |
| 150 | 6.7 | 7.6 | 4.7 | 6.1 | 6.8 |
| 300 | 8.0 | 9.8 | 6.2 | 8.3 | 9.4 |
| 600 | 10.4 | 13.5 | 8.6 | 11.7 | 13.2 |

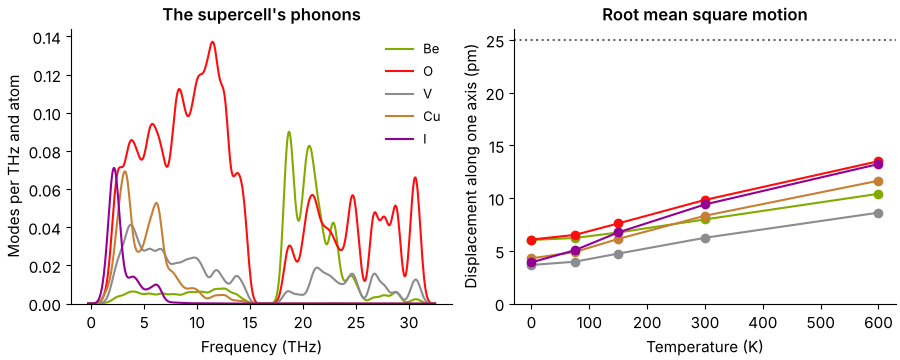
The phonons from which the supercell of 84 atoms is displaced, divided among the elements by their shares of each mode's kinetic energy (left), and each element's harmonic motion (right). Temperatures at which any element passes the dotted line aren't used.

Harmonic motion is taken as a guide only up to 25 pm, and the supercells are displaced as at 0, 300 and 600 K.

### The main supercell, of 84 atoms

At rest its 648 electrons fill 324 and 324 bands in the two spins. VASP's settings, its cycles and its levels round the gap were:

```
ENCUT = 500
EDIFF = 2.52e-05
NBANDS = 400
ISMEAR = 0
SIGMA = 0.02
ISPIN = 2
NUPDOWN = 0
LDAU = True
LDAUL = -1 -1 -1 2 -1
LDAUU = 0.0 0.0 0.0 3.4 0.0
METAGGA = R2SCAN
LUSE_VDW = True
BPARAM = 11.95
CPARAM = 0.0093
ISYM = -1
```

```
       N       E                     dE             d eps       ncg     rms          rms(c)
DAV:   1     0.182098542661E+05    0.18210E+05   -0.27533E+05  3555   0.207E+03
DAV:   2     0.385014051698E+04   -0.14360E+05   -0.13591E+05  4200   0.107E+03
DAV:   3    -0.883841305202E+02   -0.39385E+04   -0.36241E+04  5850   0.715E+02
DAV:   4    -0.112318335542E+04   -0.10348E+04   -0.96498E+03  6165   0.479E+02
DAV:   5    -0.128317708004E+04   -0.15999E+03   -0.15731E+03  5985   0.221E+02
DAV:   6    -0.130221455593E+04   -0.19037E+02   -0.18832E+02  6270   0.612E+01    0.958E+01
DAV:   7    -0.896294885000E+03    0.40592E+03   -0.24222E+02  5685   0.145E+02    0.539E+01
DAV:   8    -0.893234515967E+03    0.30604E+01   -0.29578E+02  6180   0.109E+02    0.611E+01
DAV:   9    -0.874657312419E+03    0.18577E+02   -0.59028E+01  6090   0.703E+01    0.415E+01
DAV:  10    -0.874273032459E+03    0.38428E+00   -0.58805E+00  5970   0.104E+01    0.397E+01
DAV:  11    -0.886904800134E+03   -0.12632E+02   -0.15212E+01  6120   0.440E+01    0.454E+01
DAV:  12    -0.875323055610E+03    0.11582E+02   -0.11598E+01  6045   0.574E+01    0.227E+01
DAV:  13    -0.874743828116E+03    0.57923E+00   -0.35957E+00  5985   0.122E+01    0.211E+01
DAV:  14    -0.874869711125E+03   -0.12588E+00   -0.45250E-01  6225   0.118E+01    0.218E+01
DAV:  15    -0.875235447719E+03   -0.36574E+00   -0.36816E-01  6135   0.440E+00    0.213E+01
DAV:  16    -0.875571086476E+03   -0.33564E+00   -0.68602E-02  6090   0.414E+00    0.212E+01
DAV:  17    -0.874729566965E+03    0.84152E+00   -0.15173E-01  6090   0.408E+00    0.189E+01
DAV:  18    -0.874345018574E+03    0.38455E+00   -0.17794E-01  6120   0.206E+00    0.168E+01
DAV:  19    -0.874240113276E+03    0.10491E+00   -0.35388E-02  6270   0.941E-01    0.161E+01
DAV:  20    -0.874208326583E+03    0.31787E-01   -0.21347E-03  6090   0.246E-01    0.160E+01
DAV:  21    -0.874142937855E+03    0.65389E-01   -0.32656E-03  5880   0.421E-01    0.157E+01
DAV:  22    -0.873685651736E+03    0.45729E+00   -0.31292E-01  5940   0.342E+00    0.126E+01
DAV:  23    -0.873323134389E+03    0.36252E+00   -0.30135E-01  6135   0.307E+00    0.960E+00
DAV:  24    -0.873267772064E+03    0.55362E-01   -0.20249E-02  6000   0.922E-01    0.911E+00
DAV:  25    -0.872986065890E+03    0.28171E+00   -0.37075E-01  5940   0.356E+00    0.587E+00
DAV:  26    -0.872846805635E+03    0.13926E+00   -0.33699E-01  6135   0.350E+00    0.273E+00
DAV:  27    -0.872811338710E+03    0.35467E-01   -0.12287E-01  6060   0.224E+00    0.750E-01
DAV:  28    -0.872810474336E+03    0.86437E-03   -0.11023E-02  5340   0.786E-01    0.503E-01
DAV:  29    -0.872810758541E+03   -0.28420E-03   -0.14046E-03  5670   0.206E-01    0.533E-01
DAV:  30    -0.872810019803E+03    0.73874E-03   -0.13230E-03  5730   0.221E-01    0.343E-01
DAV:  31    -0.872809644815E+03    0.37499E-03   -0.64926E-04  5595   0.144E-01    0.232E-01
DAV:  32    -0.872809385326E+03    0.25949E-03   -0.81558E-04  5715   0.188E-01    0.755E-02
DAV:  33    -0.872809356041E+03    0.29285E-04   -0.90932E-05  2850   0.916E-02    0.311E-02
DAV:  34    -0.872809368317E+03   -0.12276E-04   -0.25843E-05  2130   0.684E-02
   1 F= -.87280937E+03 E0= -.87280937E+03  d E =-.486312E-31  mag=    -0.0000
```

```
 spin component 2
 k-point     2 :       0.0000    0.0000   -0.3333
  band No.  band energies     occupation
    319       1.6226      1.00000
    320       1.6501      1.00000
    321       1.8980      1.00000
    322       2.0130      1.00000
    323       2.1115      1.00000
    324       2.1243      1.00000
    325       3.5858      0.00000
    326       3.7367      0.00000
    327       3.7997      0.00000
    328       3.8120      0.00000
    329       4.6334      0.00000
    330       4.6843      0.00000
 spin component 1
 k-point     2 :       0.0000    0.0000   -0.3333
  band No.  band energies     occupation
    319       1.6239      1.00000
    320       1.6500      1.00000
    321       1.8982      1.00000
    322       2.0136      1.00000
    323       2.1113      1.00000
    324       2.1238      1.00000
    325       3.5853      0.00000
    326       3.7363      0.00000
    327       3.7988      0.00000
    328       3.8109      0.00000
    329       4.6333      0.00000
    330       4.6845      0.00000
```

In the supercell's zone the valence edge lies at (0, 0, −0.333) in spin 2 (the other spin's is within 10 meV), and the conduction edge at (0, 0, −0.333) in spin 1 (the other spin's is within 10 meV). The gap at rest is 3.5853 − 2.1243 = 1.4610 eV, the energy is −872.8094 eV, and the root mean square force 0.052 eV/Å.

Vibrations mix levels that are closer than a phonon's energy, which here reaches 128 meV. So each edge is followed as the mean of a group of levels, cut off at the widest spacing that starts within 100 meV of the edge and ends beyond 35 meV. That is the mean of 2 levels within 0.013 eV for the valence edge, at 2.1179 eV, and one level for the conduction edge, at 3.5853 eV. Their separation at rest is 1.4674 eV, and its change is taken as the gap's shift.

#### Main supercell at 0 K

Pattern 1, forward: 24 cycles, energy −869.3967 eV, root mean square force 0.964 eV/Å.

```
 spin component 2
 k-point     2 :       0.0000    0.0000   -0.3333
  band No.  band energies     occupation
    319       1.6308      1.00000
    320       1.7144      1.00000
    321       1.8758      1.00000
    322       2.0039      1.00000
    323       2.0554      1.00000
    324       2.1500      1.00000
    325       3.3876      0.00000
    326       3.6203      0.00000
    327       3.7032      0.00000
    328       3.8238      0.00000
    329       4.4100      0.00000
    330       4.4683      0.00000
 spin component 1
 k-point     2 :       0.0000    0.0000   -0.3333
  band No.  band energies     occupation
    319       1.5819      1.00000
    320       1.7361      1.00000
    321       1.8646      1.00000
    322       2.0132      1.00000
    323       2.0957      1.00000
    324       2.1321      1.00000
    325       3.4889      0.00000
    326       3.6459      0.00000
    327       3.7100      0.00000
    328       3.8896      0.00000
    329       4.2959      0.00000
    330       4.4601      0.00000
```

Pattern 1, reversed: 26 cycles, energy −869.3233 eV, root mean square force 1.022 eV/Å.

```
 spin component 2
 k-point     2 :       0.0000    0.0000   -0.3333
  band No.  band energies     occupation
    319       1.6918      1.00000
    320       1.7556      1.00000
    321       1.9326      1.00000
    322       2.0393      1.00000
    323       2.1302      1.00000
    324       2.1767      1.00000
    325       3.5533      0.00000
    326       3.7270      0.00000
    327       3.8335      0.00000
    328       4.0683      0.00000
    329       4.3229      0.00000
    330       4.4065      0.00000
 spin component 1
 k-point     2 :       0.0000    0.0000   -0.3333
  band No.  band energies     occupation
    319       1.7152      1.00000
    320       1.8033      1.00000
    321       1.9359      1.00000
    322       2.0530      1.00000
    323       2.1392      1.00000
    324       2.1566      1.00000
    325       3.5131      0.00000
    326       3.7389      0.00000
    327       3.8366      0.00000
    328       3.8546      0.00000
    329       4.3691      0.00000
    330       4.4099      0.00000
```

Pattern 2, forward: 26 cycles, energy −869.3572 eV, root mean square force 0.939 eV/Å.

```
 spin component 2
 k-point     2 :       0.0000    0.0000   -0.3333
  band No.  band energies     occupation
    319       1.6967      1.00000
    320       1.8499      1.00000
    321       1.9243      1.00000
    322       2.0165      1.00000
    323       2.0570      1.00000
    324       2.1663      1.00000
    325       3.2648      0.00000
    326       3.4165      0.00000
    327       3.5590      0.00000
    328       3.7666      0.00000
    329       4.2123      0.00000
    330       4.3022      0.00000
 spin component 1
 k-point     2 :       0.0000    0.0000   -0.3333
  band No.  band energies     occupation
    319       1.5622      1.00000
    320       1.6807      1.00000
    321       1.8437      1.00000
    322       1.9483      1.00000
    323       2.0542      1.00000
    324       2.2403      1.00000
    325       3.5850      0.00000
    326       3.7833      0.00000
    327       3.8571      0.00000
    328       4.1331      0.00000
    329       4.1586      0.00000
    330       4.3023      0.00000
```

Pattern 2, reversed: 25 cycles, energy −869.1245 eV, root mean square force 1.043 eV/Å.

```
 spin component 2
 k-point     2 :       0.0000    0.0000   -0.3333
  band No.  band energies     occupation
    319       1.6141      1.00000
    320       1.6969      1.00000
    321       1.8615      1.00000
    322       2.0542      1.00000
    323       2.1647      1.00000
    324       2.2870      1.00000
    325       3.6548      0.00000
    326       3.8817      0.00000
    327       4.0306      0.00000
    328       4.1919      0.00000
    329       4.5473      0.00000
    330       4.5948      0.00000
 spin component 1
 k-point     2 :       0.0000    0.0000   -0.3333
  band No.  band energies     occupation
    319       1.7928      1.00000
    320       1.9110      1.00000
    321       1.9775      1.00000
    322       2.0607      1.00000
    323       2.1423      1.00000
    324       2.2309      1.00000
    325       3.1742      0.00000
    326       3.6027      0.00000
    327       3.6742      0.00000
    328       3.8283      0.00000
    329       4.5489      0.00000
    330       4.5871      0.00000
```

Pattern 3, forward: 25 cycles, energy −869.1927 eV, root mean square force 1.033 eV/Å.

```
 spin component 2
 k-point     2 :       0.0000    0.0000   -0.3333
  band No.  band energies     occupation
    319       1.6319      1.00000
    320       1.7850      1.00000
    321       1.8125      1.00000
    322       2.0445      1.00000
    323       2.1503      1.00000
    324       2.1827      1.00000
    325       3.5619      0.00000
    326       3.6934      0.00000
    327       3.8610      0.00000
    328       3.8995      0.00000
    329       4.4492      0.00000
    330       4.4756      0.00000
 spin component 1
 k-point     2 :       0.0000    0.0000   -0.3333
  band No.  band energies     occupation
    319       1.6797      1.00000
    320       1.7143      1.00000
    321       1.8725      1.00000
    322       1.9889      1.00000
    323       2.0656      1.00000
    324       2.2602      1.00000
    325       3.2443      0.00000
    326       3.5638      0.00000
    327       3.6492      0.00000
    328       3.9304      0.00000
    329       4.4064      0.00000
    330       4.4822      0.00000
```

Pattern 3, reversed: 30 cycles, energy −869.4678 eV, root mean square force 0.947 eV/Å.

```
 spin component 2
 k-point     2 :       0.0000    0.0000   -0.3333
  band No.  band energies     occupation
    319       1.7206      1.00000
    320       1.8348      1.00000
    321       1.9647      1.00000
    322       2.0489      1.00000
    323       2.1511      1.00000
    324       2.2155      1.00000
    325       3.4940      0.00000
    326       3.6313      0.00000
    327       3.7869      0.00000
    328       3.8285      0.00000
    329       4.4504      0.00000
    330       4.5631      0.00000
 spin component 1
 k-point     2 :       0.0000    0.0000   -0.3333
  band No.  band energies     occupation
    319       1.6596      1.00000
    320       1.7057      1.00000
    321       1.8805      1.00000
    322       1.9942      1.00000
    323       2.0688      1.00000
    324       2.2829      1.00000
    325       3.4870      0.00000
    326       3.7669      0.00000
    327       3.8578      0.00000
    328       4.1524      0.00000
    329       4.4574      0.00000
    330       4.5547      0.00000
```

| Pattern | Separation, forward (eV) | Reversed (eV) | Their mean (eV) | Less that at rest (meV) | Valence edge's shift (meV) | Conduction edge's shift (meV) |
| --- | --- | --- | --- | --- | --- | --- |
| 1 | 1.3862 | 1.3597 | 1.3729 | −94.5 | +10.2 | −84.3 |
| 2 | 1.4733 | 0.9484 | 1.2108 | −256.6 | +50.9 | −205.7 |
| 3 | 1.0778 | 1.3037 | 1.1907 | −276.7 | +57.0 | −219.7 |

The mean shift of the gap is −209.2 meV, with a standard error of 57.7 meV over the 3 patterns.

#### Main supercell at 300 K

Pattern 1, forward: 25 cycles, energy −868.0878 eV, root mean square force 0.997 eV/Å.

```
 spin component 2
 k-point     2 :       0.0000    0.0000   -0.3333
  band No.  band energies     occupation
    319       1.6949      1.00000
    320       1.7389      1.00000
    321       1.8886      1.00000
    322       2.0234      1.00000
    323       2.0489      1.00000
    324       2.2330      1.00000
    325       3.2852      0.00000
    326       3.5738      0.00000
    327       3.6460      0.00000
    328       3.8368      0.00000
    329       4.3827      0.00000
    330       4.4322      0.00000
 spin component 1
 k-point     2 :       0.0000    0.0000   -0.3333
  band No.  band energies     occupation
    319       1.5832      1.00000
    320       1.8079      1.00000
    321       1.8425      1.00000
    322       2.0645      1.00000
    323       2.1313      1.00000
    324       2.1782      1.00000
    325       3.4924      0.00000
    326       3.6128      0.00000
    327       3.7397      0.00000
    328       3.8485      0.00000
    329       4.2346      0.00000
    330       4.4286      0.00000
```

Pattern 1, reversed: 26 cycles, energy −867.9295 eV, root mean square force 1.061 eV/Å.

```
 spin component 2
 k-point     2 :       0.0000    0.0000   -0.3333
  band No.  band energies     occupation
    319       1.6996      1.00000
    320       1.8052      1.00000
    321       1.9429      1.00000
    322       2.0463      1.00000
    323       2.1000      1.00000
    324       2.2001      1.00000
    325       3.4858      0.00000
    326       3.7477      0.00000
    327       3.8424      0.00000
    328       4.1163      0.00000
    329       4.2887      0.00000
    330       4.3646      0.00000
 spin component 1
 k-point     2 :       0.0000    0.0000   -0.3333
  band No.  band energies     occupation
    319       1.7248      1.00000
    320       1.8580      1.00000
    321       1.9424      1.00000
    322       2.0584      1.00000
    323       2.1381      1.00000
    324       2.1774      1.00000
    325       3.5224      0.00000
    326       3.6882      0.00000
    327       3.7729      0.00000
    328       3.8329      0.00000
    329       4.3199      0.00000
    330       4.3876      0.00000
```

Pattern 2, forward: 24 cycles, energy −867.9000 eV, root mean square force 0.995 eV/Å.

```
 spin component 2
 k-point     2 :       0.0000    0.0000   -0.3333
  band No.  band energies     occupation
    319       1.7366      1.00000
    320       1.8283      1.00000
    321       1.9984      1.00000
    322       2.0207      1.00000
    323       2.1091      1.00000
    324       2.2378      1.00000
    325       3.2023      0.00000
    326       3.3782      0.00000
    327       3.5150      0.00000
    328       3.7656      0.00000
    329       4.1642      0.00000
    330       4.2696      0.00000
 spin component 1
 k-point     2 :       0.0000    0.0000   -0.3333
  band No.  band energies     occupation
    319       1.6363      1.00000
    320       1.6970      1.00000
    321       1.8443      1.00000
    322       1.9381      1.00000
    323       2.0163      1.00000
    324       2.3169      1.00000
    325       3.5597      0.00000
    326       3.7798      0.00000
    327       3.8404      0.00000
    328       4.0891      0.00000
    329       4.2294      0.00000
    330       4.2719      0.00000
```

Pattern 2, reversed: 24 cycles, energy −867.6021 eV, root mean square force 1.114 eV/Å.

```
 spin component 2
 k-point     2 :       0.0000    0.0000   -0.3333
  band No.  band energies     occupation
    319       1.6462      1.00000
    320       1.7543      1.00000
    321       1.8721      1.00000
    322       2.1232      1.00000
    323       2.2052      1.00000
    324       2.3450      1.00000
    325       3.6374      0.00000
    326       3.8749      0.00000
    327       4.0418      0.00000
    328       4.2427      0.00000
    329       4.5236      0.00000
    330       4.5372      0.00000
 spin component 1
 k-point     2 :       0.0000    0.0000   -0.3333
  band No.  band energies     occupation
    319       1.7854      1.00000
    320       1.9381      1.00000
    321       2.0210      1.00000
    322       2.0826      1.00000
    323       2.2131      1.00000
    324       2.2964      1.00000
    325       2.9948      0.00000
    326       3.5781      0.00000
    327       3.6546      0.00000
    328       3.8237      0.00000
    329       4.4909      0.00000
    330       4.5574      0.00000
```

Pattern 3, forward: 25 cycles, energy −867.8110 eV, root mean square force 1.085 eV/Å.

```
 spin component 2
 k-point     2 :       0.0000    0.0000   -0.3333
  band No.  band energies     occupation
    319       1.6425      1.00000
    320       1.8131      1.00000
    321       1.8912      1.00000
    322       2.0924      1.00000
    323       2.1411      1.00000
    324       2.2303      1.00000
    325       3.5518      0.00000
    326       3.6600      0.00000
    327       3.8111      0.00000
    328       3.8712      0.00000
    329       4.4325      0.00000
    330       4.4889      0.00000
 spin component 1
 k-point     2 :       0.0000    0.0000   -0.3333
  band No.  band energies     occupation
    319       1.6777      1.00000
    320       1.6990      1.00000
    321       1.8877      1.00000
    322       2.0339      1.00000
    323       2.0510      1.00000
    324       2.3123      1.00000
    325       3.1904      0.00000
    326       3.5325      0.00000
    327       3.6438      0.00000
    328       3.9854      0.00000
    329       4.4205      0.00000
    330       4.4668      0.00000
```

Pattern 3, reversed: 25 cycles, energy −868.1727 eV, root mean square force 0.981 eV/Å.

```
 spin component 2
 k-point     2 :       0.0000    0.0000   -0.3333
  band No.  band energies     occupation
    319       1.7245      1.00000
    320       1.8715      1.00000
    321       2.0086      1.00000
    322       2.1051      1.00000
    323       2.1405      1.00000
    324       2.2323      1.00000
    325       3.4895      0.00000
    326       3.6340      0.00000
    327       3.7854      0.00000
    328       3.8319      0.00000
    329       4.4359      0.00000
    330       4.5413      0.00000
 spin component 1
 k-point     2 :       0.0000    0.0000   -0.3333
  band No.  band energies     occupation
    319       1.6759      1.00000
    320       1.7506      1.00000
    321       1.9090      1.00000
    322       2.0448      1.00000
    323       2.0634      1.00000
    324       2.2989      1.00000
    325       3.3685      0.00000
    326       3.7120      0.00000
    327       3.8284      0.00000
    328       4.1821      0.00000
    329       4.4299      0.00000
    330       4.5284      0.00000
```

| Pattern | Separation, forward (eV) | Reversed (eV) | Their mean (eV) | Less that at rest (meV) | Valence edge's shift (meV) | Conduction edge's shift (meV) |
| --- | --- | --- | --- | --- | --- | --- |
| 1 | 1.3514 | 1.3723 | 1.3619 | −105.5 | +27.6 | −77.9 |
| 2 | 1.3862 | 0.7197 | 1.0530 | −414.4 | +106.4 | −308.1 |
| 3 | 1.0047 | 1.1821 | 1.0934 | −374.0 | +68.2 | −305.9 |

The mean shift of the gap is −298.0 meV, with a standard error of 96.9 meV over the 3 patterns.

#### Main supercell at 600 K

Pattern 1, forward: 24 cycles, energy −865.2993 eV, root mean square force 1.157 eV/Å.

```
 spin component 2
 k-point     2 :       0.0000    0.0000   -0.3333
  band No.  band energies     occupation
    319       1.7124      1.00000
    320       1.8002      1.00000
    321       1.8780      1.00000
    322       2.0255      1.00000
    323       2.0767      1.00000
    324       2.3223      1.00000
    325       3.1718      0.00000
    326       3.5091      0.00000
    327       3.5860      0.00000
    328       3.8110      0.00000
    329       4.3128      0.00000
    330       4.3411      0.00000
 spin component 1
 k-point     2 :       0.0000    0.0000   -0.3333
  band No.  band energies     occupation
    319       1.6053      1.00000
    320       1.8063      1.00000
    321       1.8900      1.00000
    322       2.1040      1.00000
    323       2.1685      1.00000
    324       2.2414      1.00000
    325       3.4534      0.00000
    326       3.5508      0.00000
    327       3.7176      0.00000
    328       3.8062      0.00000
    329       4.1271      0.00000
    330       4.3358      0.00000
```

Pattern 1, reversed: 26 cycles, energy −864.9645 eV, root mean square force 1.239 eV/Å.

```
 spin component 2
 k-point     2 :       0.0000    0.0000   -0.3333
  band No.  band energies     occupation
    319       1.7439      1.00000
    320       1.8765      1.00000
    321       1.9708      1.00000
    322       2.0694      1.00000
    323       2.1002      1.00000
    324       2.2265      1.00000
    325       3.4315      0.00000
    326       3.7523      0.00000
    327       3.8467      0.00000
    328       4.1647      0.00000
    329       4.1896      0.00000
    330       4.2932      0.00000
 spin component 1
 k-point     2 :       0.0000    0.0000   -0.3333
  band No.  band energies     occupation
    319       1.7547      1.00000
    320       1.9169      1.00000
    321       1.9773      1.00000
    322       2.0809      1.00000
    323       2.1607      1.00000
    324       2.2104      0.99992
    325       3.5094      0.00000
    326       3.6271      0.00000
    327       3.7536      0.00000
    328       3.8295      0.00000
    329       4.2091      0.00000
    330       4.3306      0.00000
```

Pattern 2, forward: 25 cycles, energy −864.9002 eV, root mean square force 1.163 eV/Å.

```
 spin component 2
 k-point     2 :       0.0000    0.0000   -0.3333
  band No.  band energies     occupation
    319       1.7889      1.00000
    320       1.8144      1.00000
    321       2.0160      1.00000
    322       2.0356      1.00000
    323       2.2373      1.00000
    324       2.3604      1.00000
    325       3.1034      0.00000
    326       3.2971      0.00000
    327       3.4563      0.00000
    328       3.7613      0.00000
    329       4.0660      0.00000
    330       4.1896      0.00000
 spin component 1
 k-point     2 :       0.0000    0.0000   -0.3333
  band No.  band energies     occupation
    319       1.7429      1.00000
    320       1.8036      1.00000
    321       1.8510      1.00000
    322       1.9368      1.00000
    323       2.0074      1.00000
    324       2.4334      1.00000
    325       3.5312      0.00000
    326       3.7622      0.00000
    327       3.8187      0.00000
    328       3.9898      0.00000
    329       4.1638      0.00000
    330       4.3020      0.00000
```

Pattern 2, reversed: 23 cycles, energy −864.3684 eV, root mean square force 1.340 eV/Å.

```
 spin component 2
 k-point     2 :       0.0000    0.0000   -0.3333
  band No.  band energies     occupation
    319       1.6924      1.00000
    320       1.8301      1.00000
    321       1.9440      1.00000
    322       2.1900      1.00000
    323       2.2596      1.00000
    324       2.4247      1.00000
    325       3.6093      0.00000
    326       3.8879      0.00000
    327       4.0615      0.00000
    328       4.3095      0.00000
    329       4.4393      0.00000
    330       4.4708      0.00000
 spin component 1
 k-point     2 :       0.0000    0.0000   -0.3333
  band No.  band energies     occupation
    319       1.8236      1.00000
    320       1.9820      1.00000
    321       2.1136      1.00000
    322       2.1516      1.00000
    323       2.3033      1.00000
    324       2.3721      1.00000
    325       2.7731      0.00000
    326       3.5481      0.00000
    327       3.6266      0.00000
    328       3.8201      0.00000
    329       4.3884      0.00000
    330       4.4941      0.00000
```

Pattern 3, forward: 25 cycles, energy −864.8672 eV, root mean square force 1.279 eV/Å.

```
 spin component 2
 k-point     2 :       0.0000    0.0000   -0.3333
  band No.  band energies     occupation
    319       1.6637      1.00000
    320       1.8295      1.00000
    321       1.9804      1.00000
    322       2.1262      1.00000
    323       2.1714      1.00000
    324       2.3160      1.00000
    325       3.5309      0.00000
    326       3.6289      0.00000
    327       3.7767      0.00000
    328       3.8639      0.00000
    329       4.3991      0.00000
    330       4.4526      0.00000
 spin component 1
 k-point     2 :       0.0000    0.0000   -0.3333
  band No.  band energies     occupation
    319       1.6847      1.00000
    320       1.7329      1.00000
    321       1.9056      1.00000
    322       2.0563      1.00000
    323       2.0773      1.00000
    324       2.4036      1.00000
    325       3.0849      0.00000
    326       3.4834      0.00000
    327       3.6085      0.00000
    328       4.0180      0.00000
    329       4.3871      0.00000
    330       4.4323      0.00000
```

Pattern 3, reversed: 25 cycles, energy −865.4719 eV, root mean square force 1.120 eV/Å.

```
 spin component 2
 k-point     2 :       0.0000    0.0000   -0.3333
  band No.  band energies     occupation
    319       1.7472      1.00000
    320       1.9033      1.00000
    321       2.0602      1.00000
    322       2.1587      1.00000
    323       2.1799      1.00000
    324       2.2736      1.00000
    325       3.4546      0.00000
    326       3.6015      0.00000
    327       3.7583      0.00000
    328       3.8409      0.00000
    329       4.3786      0.00000
    330       4.4800      0.00000
 spin component 1
 k-point     2 :       0.0000    0.0000   -0.3333
  band No.  band energies     occupation
    319       1.7145      1.00000
    320       1.8545      1.00000
    321       1.9357      1.00000
    322       2.0616      1.00000
    323       2.0995      1.00000
    324       2.3403      1.00000
    325       3.2360      0.00000
    326       3.6588      0.00000
    327       3.8019      0.00000
    328       4.2261      0.00000
    329       4.3605      0.00000
    330       4.4600      0.00000
```

| Pattern | Separation, forward (eV) | Reversed (eV) | Their mean (eV) | Less that at rest (meV) | Valence edge's shift (meV) | Conduction edge's shift (meV) |
| --- | --- | --- | --- | --- | --- | --- |
| 1 | 1.2539 | 1.3460 | 1.3000 | −167.4 | +63.5 | −103.9 |
| 2 | 1.2324 | 0.4309 | 0.8317 | −635.8 | +202.6 | −433.2 |
| 3 | 0.8412 | 1.0093 | 0.9252 | −542.2 | +117.3 | −424.9 |

The mean shift of the gap is −448.5 meV, with a standard error of 143.1 meV over the 3 patterns.

### The small supercell, of 42 atoms

At rest its 324 electrons fill 162 and 162 bands in the two spins. VASP's settings, its cycles and its levels round the gap were:

```
ENCUT = 500
EDIFF = 1.26e-05
NBANDS = 200
ISMEAR = 0
SIGMA = 0.02
ISPIN = 2
NUPDOWN = 0
LDAU = True
LDAUL = -1 -1 -1 2 -1
LDAUU = 0.0 0.0 0.0 3.4 0.0
METAGGA = R2SCAN
LUSE_VDW = True
BPARAM = 11.95
CPARAM = 0.0093
ISYM = -1
```

```
       N       E                     dE             d eps       ncg     rms          rms(c)
DAV:   1     0.834068906549E+04    0.83407E+04   -0.14512E+05  1920   0.200E+03
DAV:   2     0.156372423923E+04   -0.67770E+04   -0.63613E+04  2265   0.102E+03
DAV:   3    -0.233796629149E+03   -0.17975E+04   -0.16254E+04  2985   0.629E+02
DAV:   4    -0.606463464568E+03   -0.37267E+03   -0.35652E+03  3150   0.395E+02
DAV:   5    -0.648415147286E+03   -0.41952E+02   -0.41358E+02  3270   0.140E+02
DAV:   6    -0.651978233015E+03   -0.35631E+01   -0.35165E+01  3165   0.298E+01    0.681E+01
DAV:   7    -0.448142430151E+03    0.20384E+03   -0.11456E+02  2985   0.140E+02    0.377E+01
DAV:   8    -0.445285079404E+03    0.28574E+01   -0.11544E+02  3180   0.991E+01    0.407E+01
DAV:   9    -0.437090270931E+03    0.81948E+01   -0.19794E+01  3120   0.602E+01    0.285E+01
DAV:  10    -0.436833824064E+03    0.25645E+00   -0.20171E+00  3090   0.777E+00    0.274E+01
DAV:  11    -0.441332865919E+03   -0.44990E+01   -0.59319E+00  3105   0.358E+01    0.273E+01
DAV:  12    -0.437255169366E+03    0.40777E+01   -0.34844E+00  3240   0.412E+01    0.125E+01
DAV:  13    -0.437067149938E+03    0.18802E+00   -0.93043E-01  3075   0.683E+00    0.111E+01
DAV:  14    -0.436718173970E+03    0.34898E+00   -0.50550E-01  3225   0.101E+01    0.879E+00
DAV:  15    -0.436811837537E+03   -0.93664E-01   -0.60527E-02  3225   0.280E+00    0.824E+00
DAV:  16    -0.436765076464E+03    0.46761E-01   -0.61555E-02  3120   0.205E+00    0.739E+00
DAV:  17    -0.436594463573E+03    0.17061E+00   -0.80710E-02  3195   0.329E+00    0.571E+00
DAV:  18    -0.436518161204E+03    0.76302E-01   -0.59316E-02  3180   0.216E+00    0.428E+00
DAV:  19    -0.436456147293E+03    0.62014E-01   -0.71040E-02  3150   0.212E+00    0.290E+00
DAV:  20    -0.436433406337E+03    0.22741E-01   -0.38471E-02  3210   0.161E+00    0.179E+00
DAV:  21    -0.436420080321E+03    0.13326E-01   -0.35037E-02  3180   0.166E+00    0.747E-01
DAV:  22    -0.436418380398E+03    0.16999E-02   -0.91593E-03  3345   0.749E-01    0.274E-01
DAV:  23    -0.436418062151E+03    0.31825E-03   -0.22931E-03  3180   0.425E-01    0.644E-02
DAV:  24    -0.436418095204E+03   -0.33053E-04   -0.40782E-04  2970   0.150E-01    0.614E-02
DAV:  25    -0.436418217220E+03   -0.12202E-03   -0.15387E-04  2490   0.163E-01    0.101E-01
DAV:  26    -0.436418164217E+03    0.53004E-04   -0.11699E-05  1245   0.910E-02    0.729E-02
DAV:  27    -0.436418154049E+03    0.10168E-04   -0.67465E-05  1860   0.540E-02
   1 F= -.43641815E+03 E0= -.43641815E+03  d E =-.826047E-61  mag=    -0.0000
```

```
 spin component 2
 k-point     2 :       0.0000    0.0000    0.3333
  band No.  band energies     occupation
    157       1.0707      1.00000
    158       1.2116      1.00000
    159       1.4887      1.00000
    160       1.6065      1.00000
    161       2.0117      1.00000
    162       2.1237      1.00000
    163       3.5879      0.00000
    164       3.8011      0.00000
    165       4.7578      0.00000
    166       4.7642      0.00000
    167       4.8885      0.00000
    168       4.9005      0.00000
 spin component 1
 k-point     2 :       0.0000    0.0000    0.3333
  band No.  band energies     occupation
    157       1.0677      1.00000
    158       1.2104      1.00000
    159       1.4901      1.00000
    160       1.6095      1.00000
    161       2.0131      1.00000
    162       2.1227      1.00000
    163       3.5829      0.00000
    164       3.7969      0.00000
    165       4.7563      0.00000
    166       4.7634      0.00000
    167       4.8879      0.00000
    168       4.8991      0.00000
```

In the supercell's zone the valence edge lies at (0, 0, 0.333) in spin 2 (the other spin's is within 10 meV), and the conduction edge at (0, 0, 0.333) in spin 1 (the other spin's is within 10 meV). The gap at rest is 3.5829 − 2.1237 = 1.4592 eV, the energy is −436.4182 eV, and the root mean square force 0.051 eV/Å.

Vibrations mix levels that are closer than a phonon's energy, which here reaches 127 meV. So each edge is followed as the mean of a group of levels, cut off at the widest spacing that starts within 100 meV of the edge and ends beyond 35 meV. That is one level for the valence edge, at 2.1237 eV, and one level for the conduction edge, at 3.5829 eV. Their separation at rest is 1.4592 eV, and its change is taken as the gap's shift.

#### Small supercell at 300 K

Pattern 1, forward: 22 cycles, energy −434.0508 eV, root mean square force 1.029 eV/Å.

```
 spin component 2
 k-point     2 :       0.0000    0.0000    0.3333
  band No.  band energies     occupation
    157       1.1295      1.00000
    158       1.3320      1.00000
    159       1.5229      1.00000
    160       1.7413      1.00000
    161       2.0187      1.00000
    162       2.0830      1.00000
    163       3.4956      0.00000
    164       3.6373      0.00000
    165       4.4864      0.00000
    166       4.6031      0.00000
    167       4.6924      0.00000
    168       4.7760      0.00000
 spin component 1
 k-point     2 :       0.0000    0.0000    0.3333
  band No.  band energies     occupation
    157       1.2100      1.00000
    158       1.2566      1.00000
    159       1.4796      1.00000
    160       1.5593      1.00000
    161       1.9299      1.00000
    162       2.1468      1.00000
    163       3.5764      0.00000
    164       3.9305      0.00000
    165       4.4273      0.00000
    166       4.5807      0.00000
    167       4.6459      0.00000
    168       4.7204      0.00000
```

Pattern 1, reversed: 26 cycles, energy −433.9412 eV, root mean square force 1.122 eV/Å.

```
 spin component 2
 k-point     2 :       0.0000    0.0000    0.3333
  band No.  band energies     occupation
    157       1.2013      1.00000
    158       1.2824      1.00000
    159       1.4477      1.00000
    160       1.6613      1.00000
    161       2.0012      1.00000
    162       2.2876      1.00000
    163       3.6204      0.00000
    164       3.9221      0.00000
    165       4.6661      0.00000
    166       4.7445      0.00000
    167       4.8560      0.00000
    168       4.9200      0.00000
 spin component 1
 k-point     2 :       0.0000    0.0000    0.3333
  band No.  band energies     occupation
    157       1.1616      1.00000
    158       1.3268      1.00000
    159       1.5334      1.00000
    160       1.7706      1.00000
    161       2.0903      1.00000
    162       2.1960      1.00000
    163       3.4154      0.00000
    164       3.7546      0.00000
    165       4.7126      0.00000
    166       4.7789      0.00000
    167       4.8741      0.00000
    168       4.9249      0.00000
```

Pattern 2, forward: 24 cycles, energy −433.9480 eV, root mean square force 1.078 eV/Å.

```
 spin component 2
 k-point     2 :       0.0000    0.0000    0.3333
  band No.  band energies     occupation
    157       1.3026      1.00000
    158       1.4721      1.00000
    159       1.5259      1.00000
    160       1.5860      1.00000
    161       1.8464      1.00000
    162       2.3546      1.00000
    163       3.5082      0.00000
    164       3.9880      0.00000
    165       4.5192      0.00000
    166       4.5554      0.00000
    167       4.6426      0.00000
    168       4.6805      0.00000
 spin component 1
 k-point     2 :       0.0000    0.0000    0.3333
  band No.  band energies     occupation
    157       1.2128      1.00000
    158       1.3245      1.00000
    159       1.6530      1.00000
    160       1.8316      1.00000
    161       1.9684      1.00000
    162       2.2701      1.00000
    163       3.4045      0.00000
    164       3.7257      0.00000
    165       4.5479      0.00000
    166       4.5926      0.00000
    167       4.6924      0.00000
    168       4.7048      0.00000
```

Pattern 2, reversed: 24 cycles, energy −434.0070 eV, root mean square force 1.068 eV/Å.

```
 spin component 2
 k-point     2 :       0.0000    0.0000    0.3333
  band No.  band energies     occupation
    157       1.1683      1.00000
    158       1.3039      1.00000
    159       1.6474      1.00000
    160       1.8068      1.00000
    161       1.9054      1.00000
    162       2.2891      0.99999
    163       3.3783      0.00000
    164       3.7481      0.00000
    165       4.5923      0.00000
    166       4.6979      0.00000
    167       4.8358      0.00000
    168       4.8925      0.00000
 spin component 1
 k-point     2 :       0.0000    0.0000    0.3333
  band No.  band energies     occupation
    157       1.2781      1.00000
    158       1.3449      1.00000
    159       1.4989      1.00000
    160       1.5926      1.00000
    161       1.7941      1.00000
    162       2.3866      1.00000
    163       3.5219      0.00000
    164       3.8191      0.00000
    165       4.5300      0.00000
    166       4.6895      0.00000
    167       4.7700      0.00000
    168       4.8937      0.00000
```

| Pattern | Separation, forward (eV) | Reversed (eV) | Their mean (eV) | Less that at rest (meV) | Valence edge's shift (meV) | Conduction edge's shift (meV) |
| --- | --- | --- | --- | --- | --- | --- |
| 1 | 1.4934 | 1.1278 | 1.3106 | −148.6 | +61.6 | −87.0 |
| 2 | 1.0499 | 1.2328 | 1.1414 | −317.8 | +198.2 | −119.7 |

The mean shift of the gap is −233.2 meV, with a standard error of 84.6 meV over the 2 patterns.

### Wider groups of levels

Displacements also make the edge's levels repel those a little further out. That narrows the gap in the real crystal too, but a supercell holds only a few of those levels, and one that happens to lie close can push far too hard. In a flat band the outermost level is also just that of the site which the displacements favour most. The mean of a wider group, cut off at the widest spacing between 0.15 and 0.35 eV from the edge, has none of these effects among its own levels, real or not, though it keeps those with deeper ones, and may take in other bands that move differently. Its difference from the edge's own shift is counted as an error. In the main supercell the wide groups have 4 and 4 of the valence and conduction levels, whose means lie 1.6961 eV apart at rest. In the small supercell the wide groups have 2 and 2 of the valence and conduction levels, whose means lie 1.6222 eV apart at rest.

| Supercell | T (K) | Pattern | Separation, forward (eV) | Reversed (eV) | Their mean less that at rest (meV) |
| --- | --- | --- | --- | --- | --- |
| Main | 0 | 1 | 1.6623 | 1.6661 | −31.9 |
| Main | 0 | 2 | 1.7986 | 1.4780 | −57.8 |
| Main | 0 | 3 | 1.5494 | 1.7210 | −60.9 |
| Main | 300 | 1 | 1.6249 | 1.6318 | −67.8 |
| Main | 300 | 2 | 1.7258 | 1.3764 | −145.0 |
| Main | 300 | 3 | 1.4993 | 1.6511 | −120.9 |
| Main | 600 | 1 | 1.5564 | 1.5882 | −123.9 |
| Main | 600 | 2 | 1.6132 | 1.2374 | −270.9 |
| Main | 600 | 3 | 1.4002 | 1.5626 | −214.7 |
| Small | 300 | 1 | 1.7026 | 1.4406 | −50.6 |
| Small | 300 | 2 | 1.4646 | 1.5733 | −103.3 |

### The amplitudes against DFT's forces

The displaced supercells also test the amplitudes. DFT's forces F do the work W = −F·u against the displacements u, which for harmonic motion is twice the energy E above rest. So 2E − W/2 is the quadratic part of DFT's energy, which should equal the potential's harmonic energy, and W/2 − E is the quartic part.

| T (K) | Pattern | Potential's harmonic energy (eV) | E, mean of the pair (eV) | W, mean of the pair (eV) | Quadratic part (eV) | Quartic part (eV) |
| --- | --- | --- | --- | --- | --- | --- |
| 0 | 1 | 3.320 | 3.449 | 6.915 | 3.441 | 0.008 |
| 0 | 2 | 3.320 | 3.568 | 7.193 | 3.540 | 0.028 |
| 0 | 3 | 3.320 | 3.479 | 6.971 | 3.473 | 0.006 |
| 300 | 1 | 4.581 | 4.801 | 9.650 | 4.777 | 0.024 |
| 300 | 2 | 4.581 | 5.058 | 10.293 | 4.970 | 0.088 |
| 300 | 3 | 4.581 | 4.817 | 9.661 | 4.805 | 0.013 |
| 600 | 1 | 7.209 | 7.677 | 15.604 | 7.553 | 0.125 |
| 600 | 2 | 7.209 | 8.175 | 16.930 | 7.885 | 0.290 |
| 600 | 3 | 7.209 | 7.640 | 15.420 | 7.570 | 0.070 |

The mean work over twice the potential's mean harmonic energy is r = 1.058 at 0 K, r = 1.077 at 300 K and r = 1.109 at 600 K. A ratio above 1, from either part, means that DFT's own amplitudes would be smaller. Their squares, and with them the shift, go as 1/√r at 0 K and nearer to 1/r when warm.

### Polar waves longer than the supercell

A periodic supercell holds no wave longer than itself, and so misses the long-range field of those longitudinal optical phonons, which binds a free electron and a free hole. That part is added by Fröhlich's model, to lowest order, over a sphere of wave vectors with the volume of the supercell's zone. Its radius is q = (6π²/1132)^(1/3) = 0.3740 Å⁻¹. A phonon of energy ħω and strength s moves an edge of mass m into the gap by s (e²k/π) [(n + 1) arctan(q/k) + (n/2) ln|(q − k)/(q + k)|], where k = √(2mω/ħ), n is its Bose occupation and e² = 14.400 eV Å. The second term, for absorption, works against the first, so this part need not grow on warming. Its singularity at q = k is rounded off over a tenth of k.

The phonons and strengths are the poles of the inverse of the direction-averaged permittivity, from this structure's Born charges, modes at Γ and electronic permittivity, ε∞ = 3.845. Those three are taken from the calculation of the permittivity and Born charges, by perturbation theory and finite displacements. The strengths add up to 0.1257, which is 1/ε∞ less the inverse of the static permittivity. The bands' curvatures are second differences of VASP's r²SCAN levels in the relaxed structure, at each edge and 0.05 Å⁻¹ to either side of it:

| Inverse mass (1/mₑ) | Along x | Along y | Along z |
| --- | --- | --- | --- |
| Holes | 0.273 | 0.273 | 0.142 |
| Electrons | 0.441 | 0.441 | 0.199 |

The masses are the inverses of these. The formula is averaged over 400 directions d, along each of which the inverse mass is the sum of d²/m over x, y and z. Those masses are from a run without a U that started from parallel spins, and the permittivity has its own calculation's spin order and U, so they need not be of the supercell's electronic state.

| Phonon (meV) | Strength s | Hole at 0 K (meV) | Electron at 0 K (meV) | Hole at 300 K (meV) | Electron at 300 K (meV) | Hole at 600 K (meV) | Electron at 600 K (meV) |
| --- | --- | --- | --- | --- | --- | --- | --- |
| 9.26 | 0.0001 | 0.1 | 0.1 | 0.2 | 0.2 | 0.4 | 0.3 |
| 11.38 | 0.0007 | 0.5 | 0.4 | 1.1 | 1.0 | 1.9 | 1.7 |
| 14.19 | 0.0005 | 0.3 | 0.3 | 0.7 | 0.6 | 1.1 | 1.0 |
| 15.05 | 0.0013 | 0.9 | 0.8 | 1.8 | 1.6 | 2.9 | 2.6 |
| 16.24 | 0.0008 | 0.6 | 0.5 | 1.1 | 1.0 | 1.7 | 1.6 |
| 16.80 | 0.0038 | 3.0 | 2.5 | 5.1 | 4.6 | 8.2 | 7.4 |
| 19.27 | 0.0004 | 0.3 | 0.3 | 0.5 | 0.5 | 0.8 | 0.8 |
| 19.38 | 0.0018 | 1.5 | 1.2 | 2.3 | 2.0 | 3.5 | 3.2 |
| 23.15 | 0.0007 | 0.7 | 0.6 | 0.9 | 0.8 | 1.3 | 1.2 |
| 23.93 | 0.0003 | 0.2 | 0.2 | 0.3 | 0.3 | 0.4 | 0.4 |
| 24.08 | 0.0007 | 0.6 | 0.6 | 0.9 | 0.8 | 1.3 | 1.2 |
| 25.98 | 0.0009 | 0.8 | 0.7 | 1.1 | 1.0 | 1.5 | 1.4 |
| 28.63 | 0.0028 | 2.6 | 2.2 | 3.2 | 2.9 | 4.4 | 4.2 |
| 30.04 | 0.0002 | 0.2 | 0.1 | 0.2 | 0.2 | 0.3 | 0.3 |
| 31.49 | 0.0004 | 0.4 | 0.3 | 0.5 | 0.4 | 0.6 | 0.6 |
| 33.35 | 0.0007 | 0.7 | 0.6 | 0.8 | 0.7 | 1.0 | 1.0 |
| 35.39 | 0.0003 | 0.3 | 0.2 | 0.3 | 0.3 | 0.4 | 0.4 |
| 37.78 | 0.0002 | 0.2 | 0.1 | 0.2 | 0.2 | 0.2 | 0.2 |
| 40.22 | 0.0003 | 0.3 | 0.2 | 0.3 | 0.3 | 0.3 | 0.3 |
| 42.50 | 0.0007 | 0.7 | 0.7 | 0.8 | 0.7 | 0.9 | 0.9 |
| 44.98 | 0.0010 | 1.1 | 0.9 | 1.2 | 1.1 | 1.3 | 1.3 |
| 48.51 | 0.0002 | 0.2 | 0.2 | 0.2 | 0.2 | 0.3 | 0.3 |
| 51.07 | 0.0003 | 0.3 | 0.3 | 0.3 | 0.3 | 0.3 | 0.3 |
| 51.97 | 0.0027 | 3.1 | 2.7 | 3.1 | 2.9 | 3.4 | 3.4 |
| 53.53 | 0.0028 | 3.1 | 2.7 | 3.2 | 2.9 | 3.4 | 3.4 |
| 57.64 | 0.0028 | 3.2 | 2.8 | 3.3 | 3.0 | 3.4 | 3.4 |
| 59.37 | 0.0004 | 0.4 | 0.4 | 0.4 | 0.4 | 0.4 | 0.5 |
| 77.77 | 0.0017 | 2.1 | 1.9 | 2.1 | 1.9 | 1.9 | 2.0 |
| 79.09 | 0.0006 | 0.7 | 0.6 | 0.7 | 0.6 | 0.7 | 0.7 |
| 86.37 | 0.0020 | 2.5 | 2.3 | 2.5 | 2.3 | 2.3 | 2.3 |
| 89.01 | 0.0005 | 0.7 | 0.6 | 0.7 | 0.6 | 0.6 | 0.6 |
| 90.03 | 0.0008 | 1.0 | 0.9 | 1.0 | 0.9 | 0.9 | 0.9 |
| 93.02 | 0.0010 | 1.3 | 1.2 | 1.3 | 1.2 | 1.2 | 1.2 |
| 96.25 | 0.0038 | 5.0 | 4.5 | 4.9 | 4.5 | 4.5 | 4.5 |
| 97.65 | 0.0003 | 0.4 | 0.3 | 0.4 | 0.3 | 0.3 | 0.3 |
| 101.18 | 0.0151 | 19.7 | 17.8 | 19.4 | 17.8 | 17.8 | 17.7 |
| 106.41 | 0.0082 | 10.7 | 9.7 | 10.6 | 9.7 | 9.7 | 9.6 |
| 115.16 | 0.0206 | 27.5 | 25.0 | 27.3 | 25.0 | 25.1 | 24.5 |
| 119.76 | 0.0039 | 5.2 | 4.7 | 5.2 | 4.7 | 4.8 | 4.6 |
| 123.21 | 0.0088 | 11.9 | 10.9 | 11.8 | 10.8 | 11.0 | 10.6 |
| 131.60 | 0.0308 | 42.1 | 38.6 | 41.9 | 38.5 | 39.3 | 37.5 |
| Sum | 0.1257 | 156.9 | 141.8 | 163.6 | 149.6 | 165.7 | 160.1 |

Both edges move into the gap, so its shift is minus their sum. A band isn't parabolic over the whole sphere, so the sum is repeated with every mass halved and doubled, and the larger change is its error bar.

| T (K) | Shift of the gap (meV) | With the masses halved | Doubled | Error bar |
| --- | --- | --- | --- | --- |
| 0 | −298.7 | −249.6 | −341.7 | 49.1 |
| 300 | −313.2 | −265.2 | −350.4 | 48.0 |
| 600 | −325.8 | −295.1 | −345.5 | 30.7 |

Fröhlich's coupling constant, the sum of s e²k/2ħω averaged over directions, is 3.55 for holes and 2.85 for electrons with these masses. The carriers' calculation uses its own bands' thermally averaged masses and one effective phonon, so its constants differ.

### Thermal expansion

The supercells keep the static lattice. In the calculation of compression and biaxial strain, VASP's relaxations under pressure changed this polymorph's gap by dE/d ln V = −0.76 eV. The calculation of thermal expansion and heat capacity works to first order in the phonons' Grüneisen tensors, in the structure search's learned potential, which isn't PET-MAD. It gave the volume's expansion coefficient, in 10⁻⁶/K, as −1.3 at 100 K, 2.8 at 200 K, 6.8 at 300 K, 9.5 at 400 K and 12.3 at 600 K. That is joined by straight lines from zero at 0 K and integrated. This leaves out the expansion by zero-point motion, and takes the cell to swell in the shape in which it shrinks under pressure.

| T (K) | ΔV/V | Shift of the gap (meV) |
| --- | --- | --- |
| 300 | 0.00049 | −0.76 eV × 0.00049 = −0.4 |
| 600 | 0.00348 | −0.76 eV × 0.00348 = −2.7 |

### Error bars and the sum

The sampling error is the standard error over the patterns. The error from the choice of levels is the difference from the wide groups' mean shifts, of −50.2 meV at 0 K, −111.3 meV at 300 K and −203.1 meV at 600 K. The error from the size is the difference between the two supercells' wide groups at 300 K, |−111.3 − (−76.9)| = 34.3 meV, or that difference's standard error of 34.8 meV if it is more. It includes the smaller supercell's sampling noise and its coarser sum over the electrons' wave vectors, and tests no direction in which the two are equally long. At another temperature it is multiplied by the ratio of the wide groups' shifts, capped at 2. The error from the amplitudes is the shift times |1/√r − 1| at 0 K, and times |1/r − 1| above.

| T (K) | Sampling (meV) | Choice of levels (meV) | Supercell's size, by the wider groups (meV) | Amplitudes (meV) | In quadrature (meV) | DFT's restoring work over the harmonic one |
| --- | --- | --- | --- | --- | --- | --- |
| 0 | 57.7 | 159.0 | 15.7 | 5.8 | 170.0 | 1.06 |
| 300 | 96.9 | 186.7 | 34.8 | 21.3 | 214.3 | 1.08 |
| 600 | 143.1 | 245.3 | 63.6 | 44.0 | 294.3 | 1.11 |

The parts add up as follows, and their bars in quadrature.

| T (K) | In the supercell (meV) | By longer polar waves (meV) | By expansion (meV) | In all (meV) |
| --- | --- | --- | --- | --- |
| 0 | −209 ± 170 | −299 ± 49 | 0 | −508 ± 177 |
| 300 | −298 ± 214 | −313 ± 48 | 0 | −611 ± 220 |
| 600 | −448 ± 294 | −326 ± 31 | −3 | −777 ± 296 |

Between 300 and 600 K the slope is (−777 − (−611))/300 = −0.553 meV/K. The patterns' own slopes in the supercell are −0.206, −0.738 and −0.561 meV/K, with a standard error of 0.156. The errors from the levels, the size and the amplitudes change between those temperatures by 0.195, 0.096 and 0.075 meV/K, and all four in quadrature give ±0.278 meV/K.

If one phonon of energy E did it all, the supercell's shift would be A coth(E/2kT). A least-squares fit to the three temperatures gives A = −217.9 meV and E = 53.9 meV, and misses by at most 18.1 meV. Fitted one at a time, the patterns give 65.0, 45.8 and 60.2 meV, a standard error of 5.8. Fitted in the same way, the wider groups of levels give 26.3. The supercell's mean phonon has 53.3 meV.

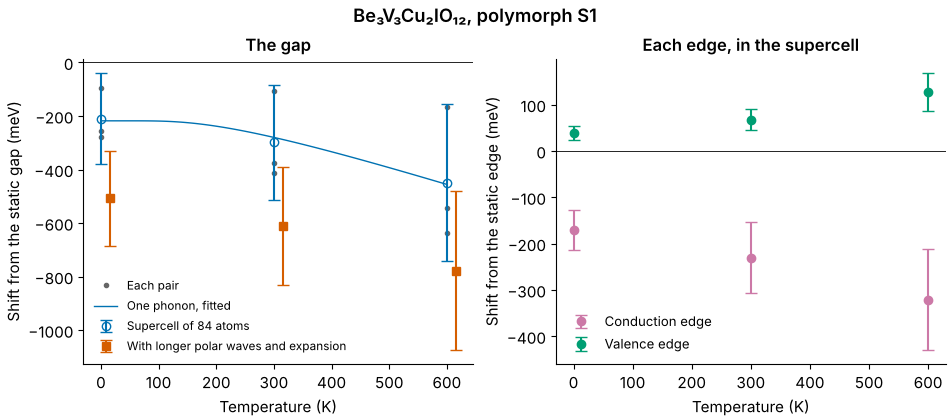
The gap's shift from its value with the atoms at rest, with its error bars (left), and each edge's shift in the main supercell, with its standard error (right). Points of one temperature are set a little apart.

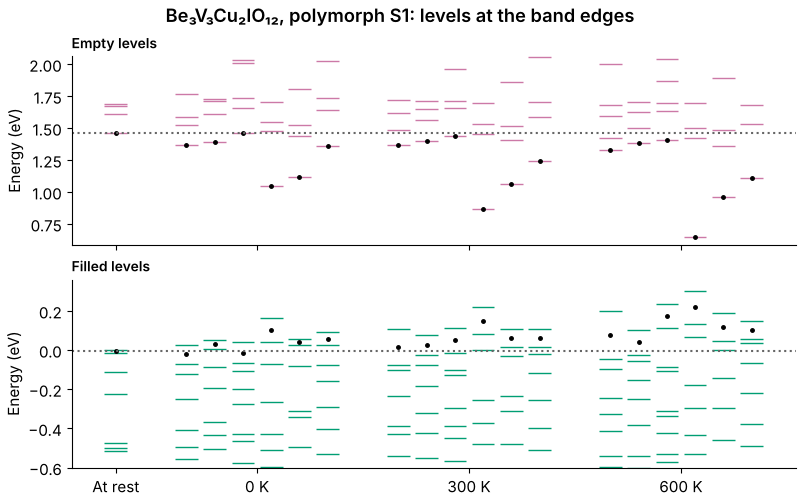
The levels at each band edge's wave vector in the main supercell, at rest and in each displaced arrangement that is used, measured from the highest filled level at rest. Black dots are the means that stand for the edges, and the dotted lines are those at rest.

### Limits

No bar covers the functional's error in the coupling, or the error of the expansion's part. Self-trapping, spin disorder and spin–orbit coupling are left out. Each edge is followed at one wave vector and in one spin, and another may pass it.

Fröhlich's coupling constant is 3.6 for holes, from the masses at the very edges and summed over all polar phonons (thermally averaged masses and one effective phonon, as used for mobility, give other values). The longer polar waves are taken only to lowest order, which no bar covers.

The longer polar waves' part is for a free electron and a free hole, and would be smaller for a bound pair. Its bar is from halving and doubling the masses. They come from a run without a U that started from parallel spins, so this state's own may lie outside that range.

The expansion by zero-point motion is left out.

### Wall time and hardware

Phonons by finite displacements in PET-MAD, supercells of 84 and 42 atoms: 128 s of wall time on 16 virtual x86-64 CPUs (AMD EPYC), loading included

## Molecular dynamics of Be3V3Cu2IO12, polymorph S1

Classical molecular dynamics in a learned interatomic potential, by velocity Verlet with stochastic rescaling of the velocities and of the cell, which sample the constant-temperature, constant-pressure ensemble. It asks whether the structure survives heat, where it melts, and how its atoms move. The nuclei are classical, which overstates the heat capacity and the expansion of light or stiffly bound atoms near room temperature, and understates their motion. The potential has no explicit electrons or spins. The runs last tens of picoseconds in small boxes, so surviving them shows that nothing happens quickly, and says nothing of slow decomposition.

### The box

Relaxed again in the learned potential, the cell has 42 atoms, with a = 7.860, b = 7.860 and c = 9.261 Å, α = 90.0°, β = 90.0° and γ = 90.0°. Its volume is 13.623 Å³ per atom, 1.1% more than in r²SCAN+rVV10. This is the smallest cell with its shortest edges, and all directions below refer to it.

| Atom | Element | x | y | z |
| --- | --- | --- | --- | --- |
| 1 | Be | 0.2717 | 0.5944 | 0.4899 |
| 2 | Be | 0.7283 | 0.4056 | 0.4899 |
| 3 | Be | 0.0000 | 0.0000 | 0.7478 |
| 4 | Be | 0.5944 | 0.7283 | 0.9899 |
| 5 | Be | 0.4056 | 0.2717 | 0.9899 |
| 6 | Be | 0.0000 | 0.0000 | 0.2478 |
| 7 | O | 0.8564 | 0.9155 | 0.3538 |
| 8 | O | 0.1436 | 0.0845 | 0.3538 |
| 9 | O | 0.6235 | 0.6193 | 0.1366 |
| 10 | O | 0.3765 | 0.3807 | 0.1366 |
| 11 | O | 0.7826 | 0.6016 | 0.4879 |
| 12 | O | 0.2174 | 0.3984 | 0.4879 |
| 13 | O | 0.1086 | 0.7240 | 0.4869 |
| 14 | O | 0.8914 | 0.2760 | 0.4869 |
| 15 | O | 0.6460 | 0.6244 | 0.8449 |
| 16 | O | 0.3540 | 0.3756 | 0.8449 |
| 17 | O | 0.8695 | 0.8733 | 0.6649 |
| 18 | O | 0.1305 | 0.1267 | 0.6649 |
| 19 | O | 0.0845 | 0.8564 | 0.8538 |
| 20 | O | 0.9155 | 0.1436 | 0.8538 |
| 21 | O | 0.6193 | 0.3765 | 0.6366 |
| 22 | O | 0.3807 | 0.6235 | 0.6366 |
| 23 | O | 0.3984 | 0.7826 | 0.9879 |
| 24 | O | 0.6016 | 0.2174 | 0.9879 |
| 25 | O | 0.7240 | 0.8914 | 0.9869 |
| 26 | O | 0.2760 | 0.1086 | 0.9869 |
| 27 | O | 0.3756 | 0.6460 | 0.3449 |
| 28 | O | 0.6244 | 0.3540 | 0.3449 |
| 29 | O | 0.8733 | 0.1305 | 0.1649 |
| 30 | O | 0.1267 | 0.8695 | 0.1649 |
| 31 | V | 0.7755 | 0.0990 | 0.9966 |
| 32 | V | 0.2245 | 0.9011 | 0.9966 |
| 33 | V | 0.5000 | 0.5000 | 0.2417 |
| 34 | V | 0.0990 | 0.2245 | 0.4966 |
| 35 | V | 0.9011 | 0.7755 | 0.4966 |
| 36 | V | 0.5000 | 0.5000 | 0.7417 |
| 37 | Cu | 0.8793 | 0.7127 | 0.8361 |
| 38 | Cu | 0.1207 | 0.2873 | 0.8361 |
| 39 | Cu | 0.2873 | 0.8793 | 0.3361 |
| 40 | Cu | 0.7127 | 0.1207 | 0.3361 |
| 41 | I | 0.0000 | 0.5000 | 0.0168 |
| 42 | I | 0.5000 | 0.0000 | 0.5168 |

It was repeated 2×2×2 times, which gives 336 atoms and a box 15.7 Å wide at its narrowest. The time step was 2 fs, set by the lightest atom.

### Heating until it flows

Three independent runs began at 100 K and were heated at 20 K/ps at zero pressure, with the cell free to change size and shape. The first run's table has every element. Each row is a mean over 2 ps. An element's order is the projection of its 20 strongest Bragg amplitudes on those of the crystal at rest, Re Σ F(hkl) F₀(hkl)* / Σ |F₀(hkl)|². Vibration lowers it gently, and melting takes it to 0. Its move is the mean squared shift, in Å², of its atoms' mean positions since two rows before. The order counts as lost from where its mean over the atoms stays under 0.25, which sliding layers or turning groups can bring about too. The box flows from where every element's move stays over 1.5 Å².

| T (K) | Enthalpy (meV/atom) | V (Å³/atom) | Be order | O order | V order | Cu order | I order | Mean order | Be move | O move | V move | Cu move | I move |
| --- | --- | --- | --- | --- | --- | --- | --- | --- | --- | --- | --- | --- | --- |
| 120 | 0.0 | 13.642 | 0.99 | 0.98 | 0.99 | 0.99 | 1.00 | 0.99 | 0.00 | 0.00 | 0.00 | 0.00 | 0.00 |
| 160 | 12.0 | 13.624 | 0.99 | 0.98 | 0.99 | 0.99 | 0.99 | 0.98 | 0.00 | 0.00 | 0.00 | 0.00 | 0.00 |
| 200 | 22.6 | 13.656 | 0.99 | 0.97 | 0.99 | 0.99 | 0.99 | 0.98 | 0.00 | 0.00 | 0.00 | 0.00 | 0.00 |
| 240 | 31.7 | 13.660 | 0.99 | 0.97 | 0.99 | 0.99 | 0.99 | 0.98 | 0.00 | 0.00 | 0.00 | 0.00 | 0.00 |
| 280 | 41.9 | 13.648 | 0.98 | 0.96 | 0.99 | 0.98 | 0.99 | 0.97 | 0.00 | 0.00 | 0.00 | 0.00 | 0.00 |
| 320 | 51.4 | 13.699 | 0.98 | 0.96 | 0.99 | 0.98 | 0.99 | 0.97 | 0.00 | 0.00 | 0.00 | 0.00 | 0.00 |
| 360 | 61.6 | 13.698 | 0.98 | 0.95 | 0.98 | 0.98 | 0.98 | 0.96 | 0.00 | 0.00 | 0.00 | 0.00 | 0.00 |
| 400 | 74.8 | 13.736 | 0.97 | 0.94 | 0.98 | 0.97 | 0.98 | 0.95 | 0.00 | 0.00 | 0.00 | 0.00 | 0.00 |
| 440 | 84.8 | 13.703 | 0.97 | 0.94 | 0.98 | 0.97 | 0.98 | 0.96 | 0.00 | 0.00 | 0.00 | 0.00 | 0.00 |
| 480 | 95.3 | 13.775 | 0.97 | 0.94 | 0.98 | 0.97 | 0.97 | 0.95 | 0.00 | 0.00 | 0.00 | 0.00 | 0.00 |
| 520 | 107.5 | 13.746 | 0.96 | 0.93 | 0.97 | 0.97 | 0.97 | 0.94 | 0.00 | 0.00 | 0.00 | 0.00 | 0.00 |
| 560 | 121.1 | 13.738 | 0.96 | 0.92 | 0.97 | 0.96 | 0.97 | 0.94 | 0.00 | 0.00 | 0.00 | 0.00 | 0.00 |
| 600 | 125.0 | 13.801 | 0.96 | 0.92 | 0.97 | 0.96 | 0.97 | 0.94 | 0.00 | 0.00 | 0.00 | 0.00 | 0.00 |
| 640 | 138.0 | 13.792 | 0.96 | 0.91 | 0.97 | 0.96 | 0.97 | 0.93 | 0.00 | 0.00 | 0.00 | 0.00 | 0.00 |
| 680 | 151.9 | 13.871 | 0.95 | 0.91 | 0.97 | 0.95 | 0.97 | 0.93 | 0.00 | 0.00 | 0.00 | 0.00 | 0.00 |
| 720 | 159.2 | 13.876 | 0.95 | 0.90 | 0.97 | 0.95 | 0.96 | 0.93 | 0.00 | 0.00 | 0.00 | 0.00 | 0.00 |
| 760 | 169.9 | 13.835 | 0.95 | 0.90 | 0.97 | 0.95 | 0.96 | 0.92 | 0.00 | 0.00 | 0.00 | 0.00 | 0.00 |
| 800 | 183.2 | 13.923 | 0.95 | 0.89 | 0.96 | 0.94 | 0.96 | 0.92 | 0.00 | 0.00 | 0.00 | 0.01 | 0.01 |
| 840 | 196.3 | 13.927 | 0.95 | 0.89 | 0.96 | 0.94 | 0.96 | 0.92 | 0.00 | 0.00 | 0.00 | 0.00 | 0.00 |
| 880 | 209.1 | 13.898 | 0.94 | 0.89 | 0.96 | 0.94 | 0.96 | 0.91 | 0.00 | 0.00 | 0.00 | 0.01 | 0.01 |
| 920 | 213.7 | 13.863 | 0.93 | 0.87 | 0.95 | 0.93 | 0.96 | 0.90 | 0.00 | 0.00 | 0.00 | 0.00 | 0.00 |
| 960 | 219.7 | 13.941 | 0.93 | 0.87 | 0.95 | 0.92 | 0.95 | 0.90 | 0.00 | 0.00 | 0.00 | 0.01 | 0.01 |
| 1000 | 232.7 | 13.940 | 0.93 | 0.86 | 0.95 | 0.92 | 0.96 | 0.89 | 0.00 | 0.00 | 0.00 | 0.01 | 0.00 |
| 1040 | 258.3 | 14.182 | 0.92 | 0.82 | 0.94 | 0.83 | 0.91 | 0.86 | 0.01 | 0.02 | 0.01 | 0.15 | 0.09 |
| 1080 | 280.8 | 14.688 | 0.87 | 0.69 | 0.89 | 0.61 | 0.78 | 0.74 | 0.03 | 0.08 | 0.04 | 0.74 | 0.31 |
| 1120 | 291.2 | 14.776 | 0.85 | 0.66 | 0.88 | 0.55 | 0.81 | 0.71 | 0.05 | 0.13 | 0.05 | 0.75 | 0.28 |
| 1160 | 294.6 | 14.747 | 0.86 | 0.64 | 0.87 | 0.57 | 0.78 | 0.71 | 0.03 | 0.08 | 0.05 | 0.63 | 0.20 |
| 1200 | 305.9 | 14.665 | 0.86 | 0.68 | 0.88 | 0.64 | 0.83 | 0.74 | 0.03 | 0.07 | 0.04 | 0.76 | 0.20 |
| 1240 | 317.4 | 14.710 | 0.88 | 0.71 | 0.89 | 0.65 | 0.78 | 0.75 | 0.04 | 0.10 | 0.05 | 0.95 | 0.14 |
| 1280 | 340.7 | 14.772 | 0.82 | 0.64 | 0.86 | 0.55 | 0.77 | 0.69 | 0.04 | 0.09 | 0.04 | 1.05 | 0.30 |
| 1320 | 358.2 | 15.167 | 0.78 | 0.51 | 0.81 | 0.34 | 0.71 | 0.59 | 0.08 | 0.24 | 0.09 | 1.49 | 0.63 |
| 1360 | 378.2 | 15.216 | 0.74 | 0.45 | 0.77 | 0.25 | 0.71 | 0.53 | 0.09 | 0.32 | 0.12 | 3.29 | 0.48 |
| 1400 | 396.9 | 15.261 | 0.74 | 0.47 | 0.78 | 0.21 | 0.66 | 0.53 | 0.10 | 0.26 | 0.11 | 3.83 | 1.07 |
| 1440 | 403.5 | 15.514 | 0.72 | 0.46 | 0.78 | 0.17 | 0.71 | 0.53 | 0.15 | 0.34 | 0.16 | 4.93 | 0.53 |
| 1480 | 423.5 | 15.472 | 0.70 | 0.43 | 0.76 | 0.13 | 0.69 | 0.50 | 0.15 | 0.28 | 0.12 | 4.23 | 0.93 |
| 1520 | 457.6 | 15.489 | 0.56 | 0.23 | 0.62 | 0.06 | 0.70 | 0.34 | 0.29 | 0.49 | 0.22 | 4.33 | 0.68 |
| 1560 | 445.0 | 15.508 | 0.53 | 0.21 | 0.59 | 0.08 | 0.60 | 0.32 | 0.42 | 0.57 | 0.24 | 6.36 | 1.18 |
| 1600 | 477.8 | 15.470 | 0.54 | 0.24 | 0.57 | 0.08 | 0.61 | 0.33 | 0.31 | 0.74 | 0.29 | 6.99 | 0.50 |
| 1640 | 496.7 | 15.461 | 0.37 | 0.11 | 0.42 | 0.06 | 0.56 | 0.21 | 0.76 | 1.02 | 0.43 | 7.52 | 1.05 |
| 1680 | 516.1 | 15.974 | 0.29 | 0.08 | 0.37 | 0.01 | 0.51 | 0.17 | 1.03 | 0.98 | 0.54 | 8.75 | 1.58 |
| 1720 | 515.2 | 16.369 | 0.35 | 0.13 | 0.46 | 0.02 | 0.51 | 0.22 | 1.02 | 0.87 | 0.40 | 8.66 | 1.53 |
| 1760 | 549.9 | 15.911 | 0.25 | 0.05 | 0.32 | 0.01 | 0.50 | 0.13 | 1.51 | 1.54 | 0.79 | 11.40 | 1.82 |
| 1800 | 574.6 | 15.993 | 0.13 | 0.00 | 0.26 | 0.00 | 0.45 | 0.08 | 2.46 | 1.75 | 0.91 | 13.18 | 2.84 |
| 1840 | 609.6 | 16.068 | 0.09 | 0.01 | 0.18 | 0.01 | 0.37 | 0.06 | 3.16 | 2.80 | 1.68 | 16.96 | 3.38 |
| 1880 | 613.1 | 15.882 | 0.07 | -0.01 | 0.12 | 0.00 | 0.17 | 0.03 | 4.93 | 3.76 | 2.22 | 22.36 | 5.77 |
| 1920 | 644.5 | 16.041 | 0.06 | 0.02 | 0.07 | 0.00 | 0.15 | 0.04 | 4.98 | 3.92 | 2.32 | 15.33 | 6.08 |
| 1960 | 645.8 | 15.677 | 0.01 | 0.01 | 0.05 | 0.02 | 0.10 | 0.02 | 5.83 | 4.99 | 3.43 | 16.50 | 6.22 |
| 2000 | 646.7 | 15.855 | 0.02 | 0.00 | -0.01 | -0.02 | 0.04 | 0.00 | 4.88 | 5.89 | 3.77 | 16.89 | 6.00 |
| 2040 | 676.0 | 16.457 | 0.00 | 0.00 | 0.00 | 0.01 | 0.01 | 0.00 | 3.97 | 4.84 | 2.95 | 15.45 | 10.51 |

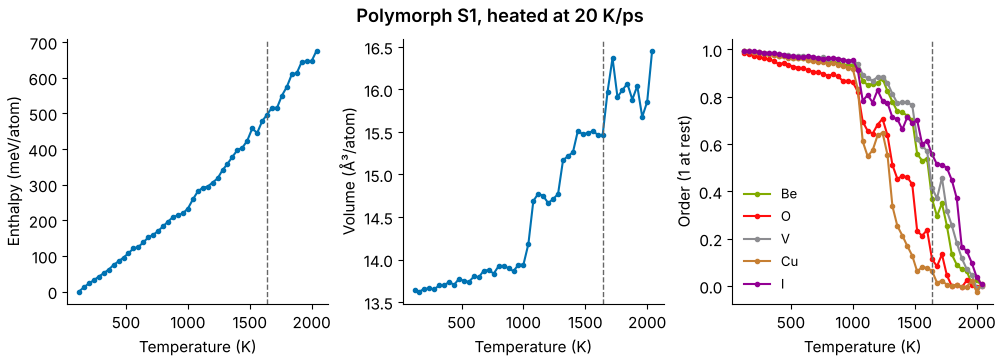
The enthalpy (from the first point), volume and each element's order as polymorph S1 is heated at 20 K/ps in the learned potential. The dashed line, at 1640 K, is where the order's mean over the atoms falls under 0.25 for good.

Heated at 20 K/ps, the crystal lost its order at about 1640 K, and all its atoms flowed from about 1840 K. A perfect crystal with no surface superheats at this rate, so it would melt below where it flowed.

Another run, with the order's mean over the atoms, and the least move among the elements:

| T (K) | Enthalpy (meV/atom) | V (Å³/atom) | Mean order | Move |
| --- | --- | --- | --- | --- |
| 120 | 0.0 | 13.652 | 0.99 | 0.00 |
| 160 | 9.8 | 13.663 | 0.98 | 0.00 |
| 200 | 21.2 | 13.682 | 0.98 | 0.00 |
| 240 | 31.7 | 13.669 | 0.98 | 0.00 |
| 280 | 41.2 | 13.657 | 0.97 | 0.00 |
| 320 | 54.3 | 13.658 | 0.97 | 0.00 |
| 360 | 64.6 | 13.692 | 0.96 | 0.00 |
| 400 | 73.4 | 13.684 | 0.96 | 0.00 |
| 440 | 83.0 | 13.691 | 0.96 | 0.00 |
| 480 | 94.5 | 13.700 | 0.95 | 0.00 |
| 520 | 105.6 | 13.725 | 0.95 | 0.00 |
| 560 | 114.2 | 13.773 | 0.94 | 0.00 |
| 600 | 127.5 | 13.748 | 0.94 | 0.00 |
| 640 | 142.2 | 13.804 | 0.94 | 0.00 |
| 680 | 148.9 | 13.853 | 0.93 | 0.00 |
| 720 | 161.3 | 13.810 | 0.93 | 0.00 |
| 760 | 178.7 | 13.836 | 0.92 | 0.00 |
| 800 | 181.6 | 13.857 | 0.92 | 0.00 |
| 840 | 196.4 | 13.779 | 0.91 | 0.00 |
| 880 | 207.2 | 13.950 | 0.90 | 0.00 |
| 920 | 221.8 | 14.114 | 0.86 | 0.02 |
| 960 | 238.1 | 14.433 | 0.82 | 0.02 |
| 1000 | 252.8 | 14.509 | 0.79 | 0.03 |
| 1040 | 258.4 | 14.627 | 0.76 | 0.03 |
| 1080 | 268.7 | 14.819 | 0.73 | 0.05 |
| 1120 | 294.1 | 14.638 | 0.71 | 0.04 |
| 1160 | 304.0 | 14.957 | 0.64 | 0.04 |
| 1200 | 315.2 | 15.249 | 0.56 | 0.06 |
| 1240 | 325.4 | 15.408 | 0.51 | 0.03 |
| 1280 | 346.2 | 15.713 | 0.47 | 0.04 |
| 1320 | 352.6 | 15.696 | 0.46 | 0.03 |
| 1360 | 366.0 | 15.526 | 0.51 | 0.03 |
| 1400 | 385.7 | 15.401 | 0.52 | 0.06 |
| 1440 | 406.7 | 15.728 | 0.46 | 0.07 |
| 1480 | 413.9 | 15.606 | 0.49 | 0.11 |
| 1520 | 427.1 | 15.990 | 0.47 | 0.09 |
| 1560 | 442.0 | 15.850 | 0.45 | 0.15 |
| 1600 | 445.5 | 15.947 | 0.44 | 0.12 |
| 1640 | 484.0 | 16.088 | 0.42 | 0.13 |
| 1680 | 506.7 | 15.864 | 0.35 | 0.30 |
| 1720 | 529.1 | 15.558 | 0.27 | 0.51 |
| 1760 | 537.5 | 15.757 | 0.16 | 1.15 |
| 1800 | 567.3 | 15.963 | 0.11 | 1.07 |
| 1840 | 598.9 | 15.810 | 0.06 | 1.55 |
| 1880 | 622.2 | 16.510 | 0.03 | 2.68 |
| 1920 | 625.1 | 16.548 | 0.02 | 4.21 |
| 1960 | 654.4 | 16.651 | 0.00 | 3.88 |
| 2000 | 676.8 | 16.815 | 0.01 | 3.70 |
| 2040 | 688.5 | 17.135 | 0.00 | 3.14 |

Another run, with the order's mean over the atoms, and the least move among the elements:

| T (K) | Enthalpy (meV/atom) | V (Å³/atom) | Mean order | Move |
| --- | --- | --- | --- | --- |
| 120 | 0.0 | 13.641 | 0.99 | 0.00 |
| 160 | 10.9 | 13.651 | 0.99 | 0.00 |
| 200 | 21.0 | 13.675 | 0.98 | 0.00 |
| 240 | 32.8 | 13.696 | 0.98 | 0.00 |
| 280 | 42.9 | 13.646 | 0.97 | 0.00 |
| 320 | 52.8 | 13.663 | 0.97 | 0.00 |
| 360 | 66.0 | 13.737 | 0.96 | 0.00 |
| 400 | 75.7 | 13.754 | 0.96 | 0.00 |
| 440 | 87.0 | 13.708 | 0.95 | 0.00 |
| 480 | 94.4 | 13.730 | 0.95 | 0.00 |
| 520 | 104.9 | 13.787 | 0.95 | 0.00 |
| 560 | 114.7 | 13.806 | 0.94 | 0.00 |
| 600 | 128.0 | 13.782 | 0.94 | 0.00 |
| 640 | 135.5 | 13.765 | 0.93 | 0.00 |
| 680 | 150.0 | 13.813 | 0.93 | 0.00 |
| 720 | 154.6 | 13.808 | 0.92 | 0.00 |
| 760 | 165.3 | 13.840 | 0.92 | 0.00 |
| 800 | 177.9 | 13.840 | 0.91 | 0.00 |
| 840 | 190.6 | 13.904 | 0.91 | 0.00 |
| 880 | 206.3 | 13.881 | 0.89 | 0.00 |
| 920 | 215.9 | 13.860 | 0.91 | 0.00 |
| 960 | 228.7 | 14.024 | 0.89 | 0.00 |
| 1000 | 232.2 | 14.039 | 0.88 | 0.00 |
| 1040 | 246.1 | 13.956 | 0.88 | 0.00 |
| 1080 | 259.2 | 14.041 | 0.85 | 0.01 |
| 1120 | 284.4 | 14.332 | 0.80 | 0.01 |
| 1160 | 304.4 | 14.463 | 0.76 | 0.04 |
| 1200 | 329.0 | 14.528 | 0.70 | 0.05 |
| 1240 | 330.1 | 15.077 | 0.63 | 0.06 |
| 1280 | 345.2 | 15.265 | 0.57 | 0.06 |
| 1320 | 370.3 | 15.274 | 0.56 | 0.03 |
| 1360 | 381.0 | 15.439 | 0.51 | 0.09 |
| 1400 | 374.0 | 15.338 | 0.45 | 0.09 |
| 1440 | 385.7 | 15.749 | 0.47 | 0.03 |
| 1480 | 404.9 | 15.730 | 0.43 | 0.03 |
| 1520 | 418.3 | 15.734 | 0.41 | 0.05 |
| 1560 | 450.8 | 15.752 | 0.39 | 0.10 |
| 1600 | 457.9 | 15.911 | 0.39 | 0.14 |
| 1640 | 472.6 | 16.143 | 0.36 | 0.22 |
| 1680 | 488.1 | 16.183 | 0.33 | 0.30 |
| 1720 | 498.4 | 15.703 | 0.34 | 0.19 |
| 1760 | 516.5 | 16.057 | 0.23 | 0.33 |
| 1800 | 565.4 | 16.584 | 0.16 | 0.44 |
| 1840 | 577.2 | 16.381 | 0.16 | 0.68 |
| 1880 | 592.4 | 15.836 | 0.12 | 1.17 |
| 1920 | 617.8 | 15.795 | 0.07 | 1.55 |
| 1960 | 662.0 | 15.791 | 0.03 | 2.52 |
| 2000 | 644.9 | 15.932 | 0.01 | 3.05 |
| 2040 | 678.8 | 16.144 | 0.02 | 2.77 |
| 2080 | 679.3 | 16.036 | 0.01 | 3.28 |
| 2120 | 686.4 | 15.820 | 0.00 | 4.89 |

Read in the same way, the runs give:

| Run | Order lost (K) | Flows (K) |
| --- | --- | --- |
| 1 | 1640 | 1840 |
| 2 | 1760 | 1840 |
| 3 | 1760 | 1920 |

Over 3 independent heating runs the order was lost at 1720 ± 40 K. That error is the runs' scatter, and leaves out the potential's own. It is the standard error of the mean, or half the step between rows if that is larger.

### The crystal beside its own melt

A second copy of the box was melted, and cooled to 1320 K. That melt and the crystal were each followed there for 8 ps at zero pressure. The enthalpy is from the crystal at rest. Errors are from five blocks, and are doubled, since blocks so short are correlated.

|  | Enthalpy (meV/atom) | V (Å³/atom) |
| --- | --- | --- |
| Crystal | 403.0 ± 2.8 | 15.441 ± 0.277 |
| Melt | 466.8 ± 7.4 | 15.808 ± 0.194 |

So the heat of melting at that temperature is 466.8 − 403.0 = 64 ± 8 meV per atom, and the volume changes by 15.808/15.441 − 1 = 2%. A melt that is thick at that temperature may not have had time to settle, which those errors leave out.

A surface takes away the barrier to melting, so such a melt was stacked on a slab of the crystal 37.0 Å thick, cut across the c axis where that leaves the least dipole. That gave 1008 atoms, 57.5 Å long, with two interfaces of 275 Å². Copies settled for 4 ps at each temperature and then ran for 40 ps at zero pressure. Melting takes up heat and freezing gives it out, so the enthalpy shows which side grows. The table has it in meV per atom, from the mean of each run's first three values.

| Time (ps) | 1050 K | 1180 K | 1320 K | 1450 K | 1580 K | 1710 K |
| --- | --- | --- | --- | --- | --- | --- |
| 1 | -0.2 | -4.3 | -0.7 | -0.3 | 1.3 | -3.7 |
| 3 | -2.4 | 1.7 | 2.7 | 0.0 | -1.4 | 3.6 |
| 5 | 2.6 | 2.6 | -2.0 | 0.3 | 0.1 | 0.1 |
| 7 | 5.8 | -4.2 | -4.8 | 5.4 | 3.9 | 8.1 |
| 9 | 1.6 | -1.6 | 8.1 | -5.1 | 10.8 | 11.1 |
| 11 | -0.2 | -6.3 | 6.3 | -0.9 | 16.4 | 15.6 |
| 13 | -1.0 | -2.6 | 8.4 | 5.9 | 23.7 | 27.5 |
| 15 | -5.3 | -6.6 | 8.7 | -2.6 | 31.6 | 18.8 |
| 17 | -5.4 | -8.2 | 14.5 | 7.7 | 30.9 | 28.8 |
| 19 | -4.3 | -6.7 | 13.3 | 5.6 | 15.6 | 23.0 |
| 21 | -6.1 | -9.8 | 2.8 | 15.8 | 22.7 | 21.1 |
| 23 | -12.6 | -7.2 | 5.8 | 15.0 | 12.0 | 34.7 |
| 25 | -9.8 | -15.0 | 7.5 | 7.3 | 26.1 | 30.1 |
| 27 | -11.6 | -9.4 | 9.1 | 1.9 | 23.6 | 26.8 |
| 29 | -8.3 | -9.7 | 1.9 | 14.3 | 22.5 | 25.0 |
| 31 | -10.4 | -1.1 | 2.9 | 9.8 | 24.5 | 25.4 |
| 33 | -7.7 | -3.8 | -2.1 | 4.8 | 21.0 | 28.3 |
| 35 | -9.7 | -4.8 | -2.7 | 7.3 | 26.4 | 23.4 |
| 37 | -11.4 | -3.3 | 3.2 | 11.4 | 25.8 | 31.5 |
| 39 | -8.8 | -7.2 | 7.6 | 8.3 | 26.0 | 30.9 |

The mean of the last three values, over the heat of melting of 64 meV per atom, is the run's rise, which is about the share of the box that melted between those times. It misses what melted sooner, so it can be small in a hot run whose slab has gone. Its error is from the scatter between successive values, taken 1.6 times since they are correlated. The table also gives the share of each element's atoms in the slab that ended within 1.5 Å of where they began, and the share of the melt's atoms within 0.7 Å of the crystal's lattice, carried on beyond its faces, at the start and at the end. A run melts if its rise is over 6% and over twice its error. If instead no element kept 30% of its places, its slab counts as gone, by melting while it settled, provided that a colder run melted. Otherwise it has only left its places, as sliding would do too. It grows if half the melt ends on the lattice, or if the enthalpy fell by 6% and the share on the lattice rose by 10 points, since a cold melt also gives out heat by relaxing.

| T (K) | Rise (%) | Be kept (%) | O kept (%) | V kept (%) | Cu kept (%) | I kept (%) | Melt on the lattice (%) | Verdict |
| --- | --- | --- | --- | --- | --- | --- | --- | --- |
| 1050 | -16 ± 4 | 95 | 93 | 96 | 19 | 94 | 4 to 4 | steady |
| 1180 | -8 ± 6 | 91 | 89 | 95 | 16 | 94 | 8 to 5 | steady |
| 1320 | 4 ± 7 | 71 | 64 | 82 | 3 | 78 | 6 to 3 | steady |
| 1450 | 14 ± 9 | 55 | 37 | 59 | 2 | 53 | 2 to 3 | steady |
| 1580 | 41 ± 10 | 4 | 5 | 8 | 2 | 6 | 2 to 3 | melts |
| 1710 | 45 ± 9 | 2 | 4 | 6 | 2 | 6 | 4 to 2 | melts |

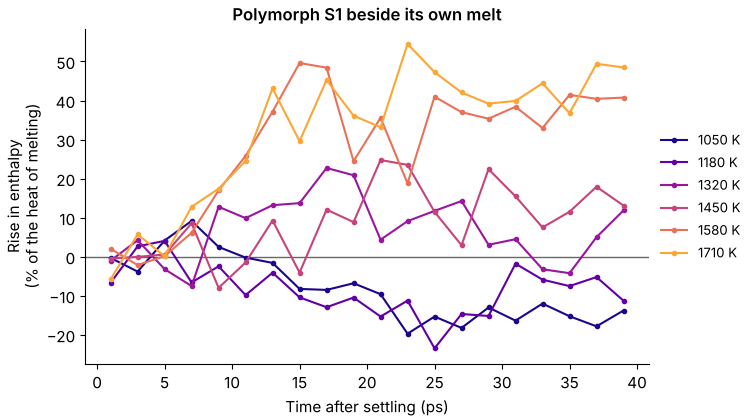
The enthalpy of a box of polymorph S1 and its melt against time, at 6 temperatures, from each run's start and as a share of the heat of melting. A rising line is melting, and a falling one is growth or a relaxing melt. A level line is a slab that neither melts nor grows, or one that has already gone.

Beside its own melt it melted from 1580 K, and at 1450 K did not clearly melt in 40 ps. It was never seen to grow, so the melting point may be well below 1580 K, and below runs in which the slab stood. A complex crystal grows far more slowly than it melts, and a slab this thin can melt a little below the bulk. This is melting to a liquid of the same composition, and a real sample may first split into other compounds, which takes longer than any of these runs.

### Runs at fixed temperatures

Independent runs began from the crystal at rest. Each settled for 10 ps and was measured for 20 ps at zero pressure, and then ran for 20 ps in its mean cell with a weak thermostat, so that the vibrations are undisturbed. The temperatures were chosen from the runs above. The enthalpy is measured from the crystal at rest, and errors are from five blocks.

| T set (K) | T found (K) | Enthalpy (meV/atom) | V (Å³/atom) | a (Å) | b (Å) | c (Å) | α (°) | β (°) | γ (°) |
| --- | --- | --- | --- | --- | --- | --- | --- | --- | --- |
| 300 | 300 | 78.4 ± 0.7 | 13.697 ± 0.011 | 7.872 ± 0.005 | 7.862 ± 0.001 | 9.296 ± 0.007 | 90.08 ± 0.06 | 90.13 ± 0.06 | 89.91 ± 0.03 |
| 550 | 546 | 144.2 ± 1.2 | 13.764 ± 0.008 | 7.894 ± 0.003 | 7.890 ± 0.008 | 9.282 ± 0.008 | 89.79 ± 0.07 | 89.97 ± 0.05 | 90.12 ± 0.10 |
| 800 | 797 | 213.4 ± 2.0 | 13.871 ± 0.012 | 7.908 ± 0.013 | 7.930 ± 0.019 | 9.292 ± 0.009 | 89.86 ± 0.15 | 90.09 ± 0.07 | 90.15 ± 0.17 |
| 1075 | 1083 | 317.2 ± 2.0 | 15.029 ± 0.114 | 8.344 ± 0.075 | 8.388 ± 0.056 | 9.023 ± 0.071 | 90.22 ± 0.20 | 90.06 ± 0.11 | 89.73 ± 0.16 |
| 1325 | 1312 | 390.0 ± 3.9 | 15.699 ± 0.044 | 8.534 ± 0.048 | 8.658 ± 0.059 | 8.928 ± 0.012 | 90.36 ± 0.19 | 89.87 ± 0.23 | 90.66 ± 0.24 |

A run that is still changing shows a drift. These are successive tenths of each measured stretch, as the enthalpy in meV per atom and V in Å³ per atom.

| Tenth | 300 K | 550 K | 800 K | 1075 K | 1325 K |
| --- | --- | --- | --- | --- | --- |
| 1 | 76.1, 13.713 | 145.3, 13.732 | 216.2, 13.918 | 316.9, 14.772 | 388.5, 15.611 |
| 2 | 75.4, 13.676 | 145.5, 13.757 | 202.8, 13.840 | 306.9, 14.624 | 387.7, 15.724 |
| 3 | 82.3, 13.740 | 146.1, 13.745 | 208.9, 13.826 | 314.0, 14.819 | 394.0, 15.796 |
| 4 | 78.2, 13.711 | 144.7, 13.810 | 215.2, 13.825 | 321.0, 14.939 | 401.7, 15.423 |
| 5 | 78.9, 13.685 | 144.9, 13.754 | 214.2, 13.876 | 318.3, 15.016 | 396.5, 15.847 |
| 6 | 79.3, 13.720 | 149.5, 13.736 | 209.8, 13.892 | 311.5, 15.012 | 399.8, 15.676 |
| 7 | 80.2, 13.713 | 142.7, 13.782 | 207.0, 13.886 | 315.8, 15.036 | 409.2, 15.605 |
| 8 | 77.0, 13.699 | 140.7, 13.789 | 218.0, 13.871 | 319.2, 15.410 | 369.0, 15.631 |
| 9 | 77.7, 13.664 | 141.7, 13.796 | 221.9, 13.870 | 322.9, 15.443 | 368.8, 15.702 |
| 10 | 79.3, 13.652 | 140.8, 13.739 | 220.0, 13.911 | 325.0, 15.219 | 385.0, 15.975 |

Straight lines were put through the runs at 300, 550 and 800 K. They take the two coldest runs, and further ones for as long as the framework stands, no element diffuses and the relaxed frame stays within 3 meV per atom of the coldest's (below). A line's slope is Σ (T − T̄) y / Σ (T − T̄)², where T is the temperature found and Σ (T − T̄)² = 123509 K². With y = ln V, the volume's expansion is 3.141/123509 = 25 ± 3 × 10⁻⁶/K. The same for a, b and c gives 9 ± 3, 17 ± 5 and -1 ± 3 × 10⁻⁶/K. With y the enthalpy in meV, the heat capacity is 33543/123509 = 0.2716 meV/K per atom, or 3.15 ± 0.05 k. The errors are from the blocks' errors, or from the points' scatter about the line where that is larger. These are means over that range with classical nuclei, and a classical harmonic crystal has exactly 3 k.

### Whether it survives

The last frame of each run was relaxed at 0 K, cell and all. A crystal that only vibrated returns to its starting energy, one that gathered defects ends above it, and an end below it is a lower structure or distortion that this box can hold. The framework counts as standing if the order's mean over the atoms is over 0.2 and some element's is over 0.3.

| T (K) | Be order | O order | V order | Cu order | I order | Mean order | Relaxed energy (meV/atom) | Relaxed V (Å³/atom) | Atoms off their sites |
| --- | --- | --- | --- | --- | --- | --- | --- | --- | --- |
| 300 | 0.98 | 0.96 | 0.99 | 0.98 | 0.99 | 0.97 | 0.0 | 13.623 | 0 |
| 550 | 0.97 | 0.93 | 0.97 | 0.97 | 0.98 | 0.95 | 0.0 | 13.624 | 0 |
| 800 | 0.95 | 0.89 | 0.96 | 0.94 | 0.95 | 0.92 | 0.0 | 13.624 | 0 |
| 1075 | 0.76 | 0.42 | 0.79 | 0.18 | 0.76 | 0.51 | 14.1 | 14.822 | 86 O, 3 V, 26 Cu, 4 I |
| 1325 | 0.65 | 0.27 | 0.63 | 0.11 | 0.64 | 0.38 | 35.5 | 15.362 | 4 Be, 94 O, 7 V, 26 Cu, 10 I |

The framework stood for 50 ps at 300, 550, 800, 1075 and 1325 K. Relaxed at 0 K, the last frame from 300, 550 and 800 K returned to the starting structure. That from 1325 K ended 35.5 meV per atom above the starting structure, with 141 atoms more than 0.7 Å from any starting site of their element, and 1075 K gave a higher state too. Most O atoms were at some time over 1 Å from their first site at 1325 K, though no D was resolved. Wide swings, groups that turn or tilt, and a few hops can each do that. Cu diffused through the standing framework at 1075 and 1325 K, with D = 1.4 × 10⁻⁵ cm²/s at 1325 K.

### Thermal motion

The atoms' paths were followed over the last 40 ps of each run.

The mean squared displacement of Be, in Å²:

| Time (ps) | 300 K | 550 K | 800 K | 1075 K | 1325 K |
| --- | --- | --- | --- | --- | --- |
| 0.05 | 0.021 | 0.041 | 0.066 | 0.112 | 0.157 |
| 0.10 | 0.033 | 0.068 | 0.107 | 0.172 | 0.240 |
| 0.15 | 0.040 | 0.083 | 0.130 | 0.213 | 0.306 |
| 0.25 | 0.039 | 0.080 | 0.124 | 0.233 | 0.357 |
| 0.45 | 0.032 | 0.064 | 0.107 | 0.229 | 0.372 |
| 0.75 | 0.034 | 0.064 | 0.104 | 0.228 | 0.369 |
| 1.35 | 0.033 | 0.066 | 0.108 | 0.244 | 0.390 |
| 2.30 | 0.035 | 0.070 | 0.109 | 0.261 | 0.414 |
| 4.00 | 0.037 | 0.070 | 0.105 | 0.272 | 0.428 |
| 6.00 | 0.036 | 0.066 | 0.111 | 0.293 | 0.424 |
| 8.00 | 0.032 | 0.073 | 0.109 | 0.289 | 0.449 |
| 10.00 | 0.034 | 0.070 | 0.103 | 0.322 | 0.467 |
| 12.00 | 0.034 | 0.067 | 0.112 | 0.307 | 0.441 |
| 14.00 | 0.034 | 0.070 | 0.101 | 0.315 | 0.445 |
| 16.00 | 0.035 | 0.068 | 0.107 | 0.310 | 0.500 |

The mean squared displacement of O, in Å²:

| Time (ps) | 300 K | 550 K | 800 K | 1075 K | 1325 K |
| --- | --- | --- | --- | --- | --- |
| 0.05 | 0.043 | 0.079 | 0.118 | 0.168 | 0.211 |
| 0.10 | 0.062 | 0.118 | 0.177 | 0.270 | 0.355 |
| 0.15 | 0.072 | 0.138 | 0.208 | 0.339 | 0.458 |
| 0.25 | 0.063 | 0.122 | 0.188 | 0.371 | 0.534 |
| 0.45 | 0.051 | 0.099 | 0.161 | 0.369 | 0.563 |
| 0.75 | 0.054 | 0.102 | 0.161 | 0.375 | 0.573 |
| 1.35 | 0.051 | 0.098 | 0.160 | 0.403 | 0.622 |
| 2.30 | 0.055 | 0.106 | 0.165 | 0.434 | 0.670 |
| 4.00 | 0.059 | 0.109 | 0.166 | 0.464 | 0.735 |
| 6.00 | 0.056 | 0.106 | 0.172 | 0.493 | 0.770 |
| 8.00 | 0.054 | 0.115 | 0.167 | 0.518 | 0.818 |
| 10.00 | 0.056 | 0.110 | 0.160 | 0.565 | 0.852 |
| 12.00 | 0.058 | 0.106 | 0.181 | 0.532 | 0.857 |
| 14.00 | 0.054 | 0.111 | 0.160 | 0.586 | 0.882 |
| 16.00 | 0.057 | 0.104 | 0.165 | 0.562 | 0.992 |

The mean squared displacement of V, in Å²:

| Time (ps) | 300 K | 550 K | 800 K | 1075 K | 1325 K |
| --- | --- | --- | --- | --- | --- |
| 0.05 | 0.016 | 0.030 | 0.045 | 0.062 | 0.078 |
| 0.10 | 0.029 | 0.056 | 0.085 | 0.121 | 0.158 |
| 0.15 | 0.034 | 0.067 | 0.101 | 0.157 | 0.213 |
| 0.25 | 0.029 | 0.061 | 0.092 | 0.177 | 0.259 |
| 0.45 | 0.022 | 0.045 | 0.073 | 0.169 | 0.267 |
| 0.75 | 0.024 | 0.047 | 0.075 | 0.167 | 0.259 |
| 1.35 | 0.023 | 0.045 | 0.073 | 0.180 | 0.277 |
| 2.30 | 0.025 | 0.051 | 0.078 | 0.190 | 0.295 |
| 4.00 | 0.026 | 0.051 | 0.077 | 0.203 | 0.314 |
| 6.00 | 0.025 | 0.050 | 0.081 | 0.214 | 0.324 |
| 8.00 | 0.023 | 0.055 | 0.078 | 0.214 | 0.340 |
| 10.00 | 0.025 | 0.054 | 0.074 | 0.235 | 0.357 |
| 12.00 | 0.025 | 0.049 | 0.084 | 0.221 | 0.353 |
| 14.00 | 0.024 | 0.054 | 0.073 | 0.254 | 0.376 |
| 16.00 | 0.026 | 0.050 | 0.079 | 0.241 | 0.406 |

The mean squared displacement of Cu, in Å²:

| Time (ps) | 300 K | 550 K | 800 K | 1075 K | 1325 K |
| --- | --- | --- | --- | --- | --- |
| 0.05 | 0.023 | 0.041 | 0.063 | 0.089 | 0.112 |
| 0.10 | 0.050 | 0.094 | 0.148 | 0.249 | 0.330 |
| 0.15 | 0.058 | 0.110 | 0.180 | 0.399 | 0.559 |
| 0.25 | 0.051 | 0.100 | 0.171 | 0.638 | 0.968 |
| 0.45 | 0.041 | 0.078 | 0.147 | 0.861 | 1.419 |
| 0.75 | 0.040 | 0.078 | 0.142 | 1.043 | 1.812 |
| 1.35 | 0.039 | 0.077 | 0.144 | 1.385 | 2.566 |
| 2.30 | 0.040 | 0.083 | 0.150 | 1.942 | 3.547 |
| 4.00 | 0.047 | 0.081 | 0.143 | 2.888 | 5.085 |
| 6.00 | 0.044 | 0.081 | 0.148 | 4.049 | 6.697 |
| 8.00 | 0.042 | 0.089 | 0.146 | 5.151 | 8.448 |
| 10.00 | 0.039 | 0.082 | 0.145 | 6.458 | 9.988 |
| 12.00 | 0.043 | 0.078 | 0.153 | 7.241 | 11.843 |
| 14.00 | 0.042 | 0.083 | 0.152 | 8.233 | 13.524 |
| 16.00 | 0.043 | 0.081 | 0.157 | 8.885 | 15.308 |

The mean squared displacement of I, in Å²:

| Time (ps) | 300 K | 550 K | 800 K | 1075 K | 1325 K |
| --- | --- | --- | --- | --- | --- |
| 0.05 | 0.013 | 0.025 | 0.039 | 0.051 | 0.066 |
| 0.10 | 0.042 | 0.080 | 0.127 | 0.177 | 0.230 |
| 0.15 | 0.070 | 0.137 | 0.222 | 0.341 | 0.451 |
| 0.25 | 0.098 | 0.200 | 0.343 | 0.686 | 0.937 |
| 0.45 | 0.044 | 0.091 | 0.196 | 1.004 | 1.495 |
| 0.75 | 0.061 | 0.132 | 0.230 | 0.735 | 1.196 |
| 1.35 | 0.058 | 0.125 | 0.242 | 0.821 | 1.277 |
| 2.30 | 0.054 | 0.124 | 0.213 | 0.853 | 1.391 |
| 4.00 | 0.066 | 0.116 | 0.213 | 0.895 | 1.607 |
| 6.00 | 0.062 | 0.119 | 0.216 | 0.953 | 1.768 |
| 8.00 | 0.060 | 0.122 | 0.221 | 1.006 | 1.883 |
| 10.00 | 0.055 | 0.110 | 0.230 | 0.984 | 2.079 |
| 12.00 | 0.057 | 0.099 | 0.206 | 1.063 | 2.079 |
| 14.00 | 0.054 | 0.131 | 0.208 | 1.066 | 2.241 |
| 16.00 | 0.061 | 0.108 | 0.259 | 1.085 | 2.208 |

U is the variance of an atom's position along one direction, for the atoms that kept to one site, with their mean position over each picosecond within 1 Å of it, and B = 8π²U is the thermal factor that diffraction would measure. Their errors are from the scatter among copies of one site, and from how far the run was off its temperature, and are doubled, since the copies don't move independently. The counts and the furthest move compare an atom's mean position in the last picosecond with that in the first, so they leave out vibration and fast turning. D is a sixth of the slope of the mean squared displacement, between a tenth and four tenths of the run. It is resolved if it's over three times its error, from resampling the atoms, and ten atoms went beyond 2 Å, or if it's over twice its error and five went beyond 6 Å. The element then diffuses if two went beyond 6 Å, and otherwise D is an upper limit. Short of that, it changes place if any atom went beyond 2 Å, and strays if over a quarter of its atoms didn't keep to one site. Otherwise it vibrates, off its site if half its atoms ended over 0.5 Å from any.

| T (K) | Element | Atoms | Kept one site | Median from a site (Å) | U (Å²) | B (Å²) | Over 2 Å | Over 6 Å | Furthest (Å) | D (cm²/s) | Verdict |
| --- | --- | --- | --- | --- | --- | --- | --- | --- | --- | --- | --- |
| 300 | Be | 48 | 48 | 0.03 | 0.0057 ± 0.0001 | 0.45 ± 0.01 | 0 | 0 | 0.1 | not resolved | vibrates |
| 300 | O | 192 | 192 | 0.02 | 0.0092 ± 0.0001 | 0.73 ± 0.01 | 0 | 0 | 0.1 | not resolved | vibrates |
| 300 | V | 48 | 48 | 0.01 | 0.0042 ± 0.0001 | 0.33 ± 0.01 | 0 | 0 | 0.0 | not resolved | vibrates |
| 300 | Cu | 32 | 32 | 0.02 | 0.0070 ± 0.0001 | 0.56 ± 0.01 | 0 | 0 | 0.1 | not resolved | vibrates |
| 300 | I | 16 | 16 | 0.02 | 0.0096 ± 0.0003 | 0.76 ± 0.03 | 0 | 0 | 0.1 | not resolved | vibrates |
| 550 | Be | 48 | 48 | 0.04 | 0.0114 ± 0.0002 | 0.90 ± 0.02 | 0 | 0 | 0.1 | not resolved | vibrates |
| 550 | O | 192 | 192 | 0.03 | 0.0177 ± 0.0003 | 1.40 ± 0.02 | 0 | 0 | 0.1 | not resolved | vibrates |
| 550 | V | 48 | 48 | 0.02 | 0.0084 ± 0.0002 | 0.66 ± 0.01 | 0 | 0 | 0.1 | not resolved | vibrates |
| 550 | Cu | 32 | 32 | 0.03 | 0.0136 ± 0.0003 | 1.07 ± 0.02 | 0 | 0 | 0.1 | not resolved | vibrates |
| 550 | I | 16 | 16 | 0.03 | 0.0194 ± 0.0008 | 1.53 ± 0.06 | 0 | 0 | 0.1 | not resolved | vibrates |
| 800 | Be | 48 | 48 | 0.05 | 0.0182 ± 0.0003 | 1.44 ± 0.02 | 0 | 0 | 0.1 | not resolved | vibrates |
| 800 | O | 192 | 192 | 0.04 | 0.0278 ± 0.0003 | 2.20 ± 0.02 | 0 | 0 | 0.2 | not resolved | vibrates |
| 800 | V | 48 | 48 | 0.03 | 0.0130 ± 0.0002 | 1.03 ± 0.02 | 0 | 0 | 0.1 | not resolved | vibrates |
| 800 | Cu | 32 | 31 | 0.04 | 0.0245 ± 0.0015 | 1.93 ± 0.12 | 0 | 0 | 0.2 | not resolved | vibrates |
| 800 | I | 16 | 15 | 0.05 | 0.0351 ± 0.0015 | 2.77 ± 0.12 | 0 | 0 | 0.2 | not resolved | vibrates |
| 1075 | Be | 48 | 45 | 0.41 | 0.0453 ± 0.0016 | 3.58 ± 0.13 | 0 | 0 | 0.7 | not resolved | vibrates |
| 1075 | O | 192 | 107 | 0.62 | 0.0734 ± 0.0024 | 5.80 ± 0.19 | 3 | 0 | 2.7 | not resolved | changes place |
| 1075 | V | 48 | 47 | 0.42 | 0.0368 ± 0.0031 | 2.91 ± 0.24 | 0 | 0 | 0.8 | not resolved | vibrates |
| 1075 | Cu | 32 | 0 | 1.64 | none | none | 18 | 4 | 10.0 | 8.47e-6 ± 1.75e-6 | diffuses |
| 1075 | I | 16 | 10 | 0.47 | 0.1336 ± 0.0136 | 10.55 ± 1.07 | 0 | 0 | 1.9 | not resolved | strays |
| 1325 | Be | 48 | 38 | 0.45 | 0.0709 ± 0.0042 | 5.60 ± 0.33 | 0 | 0 | 0.7 | not resolved | vibrates |
| 1325 | O | 192 | 53 | 0.65 | 0.0995 ± 0.0046 | 7.86 ± 0.36 | 8 | 0 | 3.8 | not resolved | changes place |
| 1325 | V | 48 | 35 | 0.50 | 0.0519 ± 0.0029 | 4.10 ± 0.23 | 0 | 0 | 1.7 | not resolved | strays |
| 1325 | Cu | 32 | 0 | 1.98 | none | none | 23 | 12 | 13.2 | 1.42e-5 ± 2.97e-6 | diffuses |
| 1325 | I | 16 | 8 | 0.47 | 0.1828 ± 0.0164 | 14.43 ± 1.30 | 3 | 0 | 5.9 | not resolved | changes place |

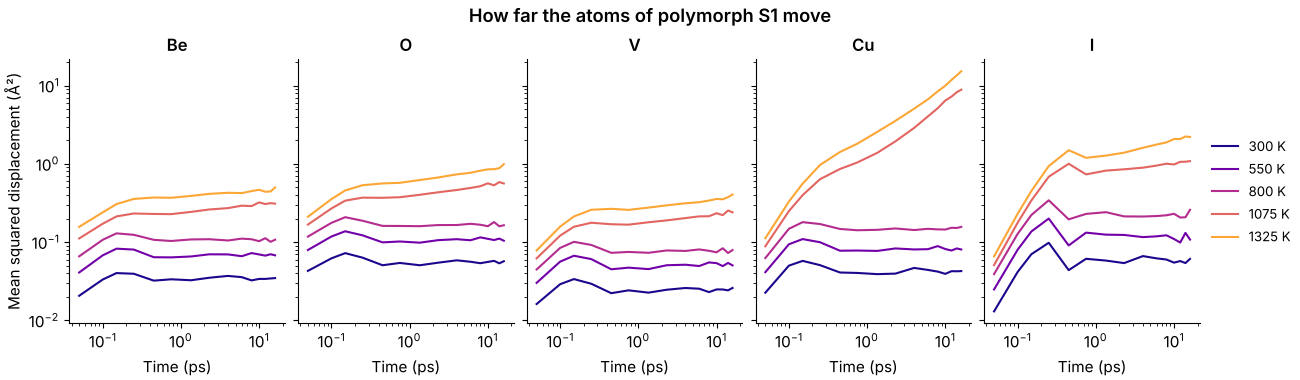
Each element's mean squared displacement against time in polymorph S1, with no defects put in. A level line is bounded motion, such as vibration or a group's turning, and one that keeps rising is hopping, diffusion or the sliding of layers or chains.

### Radial distributions

g(r) is the density of one element's atoms at a distance r from another's, over their mean density. It was gathered in the mean cell in steps of 0.05 Å, and is printed in steps of 0.1 Å from the first that isn't empty.

At 300 K:

| r (Å) | Be–Be | Be–O | Be–V | Be–Cu | Be–I | O–O | O–V | O–Cu | O–I | V–V | V–Cu | V–I | Cu–Cu | Cu–I | I–I |
| --- | --- | --- | --- | --- | --- | --- | --- | --- | --- | --- | --- | --- | --- | --- | --- |
| 1.45 | 0 | 0.14 | 0 | 0 | 0 | 0 | 0 | 0 | 0 | 0 | 0 | 0 | 0 | 0 | 0 |
| 1.55 | 0 | 8.97 | 0 | 0 | 0 | 0 | 0.06 | 0 | 0 | 0 | 0 | 0 | 0 | 0 | 0 |
| 1.65 | 0 | 16.64 | 0 | 0 | 0 | 0 | 11.57 | 0 | 0 | 0 | 0 | 0 | 0 | 0 | 0 |
| 1.75 | 0 | 2.85 | 0 | 0 | 0 | 0 | 11.91 | 0 | 0 | 0 | 0 | 0 | 0 | 0 | 0 |
| 1.85 | 0 | 0.13 | 0 | 0 | 0 | 0 | 2.32 | 1.19 | 0 | 0 | 0 | 0 | 0 | 0 | 0 |
| 1.95 | 0 | 0 | 0 | 0 | 0 | 0 | 0.01 | 6.66 | 0 | 0 | 0 | 0 | 0 | 0 | 0 |
| 2.05 | 0 | 0 | 0 | 0 | 0 | 0 | 0 | 5.15 | 0 | 0 | 0 | 0 | 0 | 0 | 0 |
| 2.15 | 0 | 0 | 0 | 0 | 0 | 0 | 0 | 1.65 | 0 | 0 | 0 | 0 | 0 | 0 | 0 |
| 2.25 | 0 | 0 | 0 | 0 | 0 | 0 | 0 | 1.16 | 0 | 0 | 0 | 0 | 0 | 0 | 0 |
| 2.35 | 0 | 0 | 0 | 0.05 | 0 | 0.21 | 0 | 1.06 | 0 | 0 | 0 | 0 | 0 | 0.10 | 0 |
| 2.45 | 0 | 0 | 0 | 1.32 | 0 | 0.97 | 0 | 0.61 | 0 | 0 | 0 | 0 | 0 | 8.01 | 0 |
| 2.55 | 0 | 0 | 0 | 7.33 | 0 | 1.84 | 0 | 0.24 | 0 | 0 | 0 | 0 | 0 | 19.58 | 0 |
| 2.65 | 0 | 0 | 0 | 9.17 | 0 | 3.35 | 0 | 0.08 | 0 | 0 | 0 | 0 | 0 | 6.77 | 0 |
| 2.75 | 0 | 0 | 0.01 | 3.62 | 0 | 4.70 | 0 | 0.01 | 0 | 0 | 0 | 0 | 0 | 0.67 | 0 |
| 2.85 | 0 | 0 | 0.91 | 0.60 | 0 | 3.13 | 0 | 0 | 0 | 0 | 0 | 0 | 0 | 0.05 | 0 |
| 2.95 | 0 | 0.01 | 7.30 | 0.02 | 0 | 1.18 | 0.02 | 0.01 | 0.03 | 0 | 0.09 | 0 | 0 | 0 | 0 |
| 3.05 | 0 | 0.14 | 11.14 | 0 | 0 | 0.73 | 0.10 | 0.01 | 0.35 | 0 | 0.95 | 0 | 0 | 0 | 0 |
| 3.15 | 0 | 0.46 | 6.34 | 0 | 0 | 0.71 | 0.43 | 0.12 | 1.74 | 0 | 2.87 | 0 | 0 | 0 | 0 |
| 3.25 | 0 | 0.76 | 5.01 | 0 | 0 | 0.68 | 0.86 | 0.44 | 3.96 | 0 | 3.00 | 0.01 | 0 | 0 | 0 |
| 3.35 | 0 | 0.75 | 1.25 | 0 | 0.01 | 0.73 | 1.06 | 1.10 | 4.27 | 0 | 4.06 | 0.29 | 0 | 0 | 0 |
| 3.45 | 0 | 0.78 | 0.07 | 0 | 0.50 | 0.85 | 0.82 | 1.55 | 2.58 | 0 | 7.59 | 1.34 | 0.04 | 0 | 0 |
| 3.55 | 0 | 0.81 | 0 | 0 | 2.23 | 0.84 | 0.96 | 1.34 | 1.15 | 0 | 5.97 | 3.30 | 0.12 | 0 | 0 |
| 3.65 | 0.09 | 1.06 | 0 | 0 | 3.92 | 0.72 | 1.35 | 1.20 | 0.95 | 0.05 | 1.62 | 4.01 | 0.73 | 0 | 0 |
| 3.75 | 0.65 | 1.53 | 0 | 0 | 3.39 | 0.55 | 1.21 | 1.26 | 1.31 | 0.72 | 0.18 | 2.20 | 1.78 | 0 | 0 |
| 3.85 | 1.12 | 1.77 | 0 | 0.01 | 1.09 | 0.52 | 1.39 | 1.10 | 1.28 | 1.72 | 0 | 0.45 | 2.69 | 0 | 0 |
| 3.95 | 1.11 | 1.46 | 0 | 0.14 | 0.12 | 0.49 | 1.89 | 0.79 | 0.87 | 0.83 | 0 | 0.04 | 1.61 | 0 | 0 |
| 4.05 | 0.37 | 1.70 | 0 | 0.76 | 0.04 | 0.30 | 2.34 | 1.01 | 0.46 | 0.10 | 0 | 0.02 | 0.63 | 0 | 0 |
| 4.15 | 0.07 | 2.45 | 0 | 1.54 | 0.02 | 0.26 | 2.77 | 1.07 | 0.25 | 0.01 | 0 | 0.10 | 0.13 | 0 | 0 |
| 4.25 | 0.31 | 2.70 | 0 | 1.45 | 0.38 | 0.34 | 2.13 | 0.94 | 0.39 | 0.24 | 0 | 0.49 | 0 | 0 | 0 |
| 4.35 | 1.94 | 2.00 | 0 | 1.13 | 1.37 | 0.48 | 1.31 | 1.37 | 0.81 | 1.66 | 0 | 1.87 | 0 | 0.01 | 0 |
| 4.45 | 4.41 | 0.93 | 0 | 1.80 | 2.80 | 0.60 | 0.90 | 1.73 | 1.52 | 4.40 | 0 | 2.77 | 0 | 0.11 | 0 |
| 4.55 | 4.59 | 0.39 | 0 | 2.53 | 3.99 | 0.74 | 0.55 | 1.94 | 1.86 | 4.70 | 0 | 3.09 | 0 | 0.60 | 0 |
| 4.65 | 2.71 | 0.25 | 0 | 1.71 | 3.82 | 0.87 | 0.26 | 1.90 | 1.88 | 3.05 | 0 | 3.19 | 0.05 | 1.99 | 0 |
| 4.75 | 0.82 | 0.22 | 0 | 0.52 | 2.77 | 1.13 | 0.20 | 1.66 | 1.74 | 0.79 | 0.02 | 2.31 | 0.57 | 3.04 | 0 |
| 4.85 | 0.12 | 0.23 | 0.02 | 0.13 | 2.69 | 1.42 | 0.27 | 1.31 | 1.45 | 0.04 | 0.12 | 2.05 | 1.54 | 2.75 | 0 |
| 4.95 | 0 | 0.26 | 0.24 | 0.01 | 3.81 | 1.80 | 0.25 | 0.85 | 1.02 | 0 | 0.89 | 3.47 | 1.85 | 1.03 | 0 |
| 5.05 | 0.02 | 0.23 | 1.14 | 0.09 | 3.16 | 2.05 | 0.19 | 0.52 | 1.24 | 0 | 2.44 | 4.36 | 0.63 | 0.41 | 0 |
| 5.15 | 0.21 | 0.17 | 2.55 | 0.49 | 2.08 | 1.87 | 0.24 | 0.41 | 2.17 | 0.06 | 3.31 | 2.88 | 0.10 | 0.08 | 0 |
| 5.25 | 0.97 | 0.21 | 2.23 | 1.02 | 1.48 | 1.49 | 0.35 | 0.44 | 3.04 | 0.89 | 3.04 | 1.81 | 0.01 | 0 | 0 |
| 5.35 | 2.38 | 0.51 | 1.14 | 0.92 | 1.53 | 1.09 | 0.39 | 0.65 | 2.52 | 2.98 | 2.46 | 1.97 | 0 | 0.01 | 0 |
| 5.45 | 2.86 | 1.13 | 1.05 | 0.70 | 1.36 | 0.82 | 0.71 | 0.86 | 1.35 | 2.55 | 1.95 | 1.23 | 0.11 | 0 | 0 |
| 5.55 | 2.63 | 1.54 | 1.30 | 1.11 | 0.71 | 0.72 | 0.98 | 0.90 | 0.65 | 1.46 | 1.41 | 0.36 | 0.54 | 0 | 0 |
| 5.65 | 2.70 | 1.39 | 0.87 | 1.80 | 0.20 | 0.72 | 1.12 | 0.88 | 0.56 | 2.87 | 0.68 | 0.07 | 2.11 | 0 | 0 |
| 5.75 | 1.36 | 1.06 | 0.24 | 2.82 | 0.03 | 0.82 | 1.24 | 0.97 | 0.56 | 2.11 | 0.16 | 0.01 | 4.15 | 0 | 0 |
| 5.85 | 0.24 | 0.95 | 0.04 | 3.10 | 0.01 | 0.88 | 1.26 | 1.10 | 0.69 | 0.38 | 0.04 | 0 | 3.98 | 0.12 | 0 |
| 5.95 | 0.01 | 1.07 | 0.01 | 2.53 | 0 | 0.87 | 1.30 | 1.23 | 0.90 | 0.01 | 0.14 | 0 | 2.03 | 0.43 | 0 |

At 550 K:

| r (Å) | Be–Be | Be–O | Be–V | Be–Cu | Be–I | O–O | O–V | O–Cu | O–I | V–V | V–Cu | V–I | Cu–Cu | Cu–I | I–I |
| --- | --- | --- | --- | --- | --- | --- | --- | --- | --- | --- | --- | --- | --- | --- | --- |
| 1.45 | 0 | 0.70 | 0 | 0 | 0 | 0 | 0 | 0 | 0 | 0 | 0 | 0 | 0 | 0 | 0 |
| 1.55 | 0 | 9.42 | 0 | 0 | 0 | 0 | 0.43 | 0 | 0 | 0 | 0 | 0 | 0 | 0 | 0 |
| 1.65 | 0 | 13.46 | 0 | 0 | 0 | 0 | 10.80 | 0 | 0 | 0 | 0 | 0 | 0 | 0 | 0 |
| 1.75 | 0 | 4.45 | 0 | 0 | 0 | 0 | 11.43 | 0.07 | 0 | 0 | 0 | 0 | 0 | 0 | 0 |
| 1.85 | 0 | 0.58 | 0 | 0 | 0 | 0 | 3.19 | 1.75 | 0 | 0 | 0 | 0 | 0 | 0 | 0 |
| 1.95 | 0 | 0.09 | 0 | 0 | 0 | 0 | 0.08 | 5.40 | 0 | 0 | 0 | 0 | 0 | 0 | 0 |
| 2.05 | 0 | 0.01 | 0 | 0 | 0 | 0 | 0 | 4.79 | 0 | 0 | 0 | 0 | 0 | 0 | 0 |
| 2.15 | 0 | 0 | 0 | 0 | 0 | 0 | 0 | 2.42 | 0 | 0 | 0 | 0 | 0 | 0 | 0 |
| 2.25 | 0 | 0 | 0 | 0.01 | 0 | 0.03 | 0 | 1.30 | 0 | 0 | 0 | 0 | 0 | 0.03 | 0 |
| 2.35 | 0 | 0 | 0 | 0.19 | 0 | 0.31 | 0 | 0.86 | 0 | 0 | 0 | 0 | 0 | 1.24 | 0 |
| 2.45 | 0 | 0 | 0 | 1.99 | 0 | 0.99 | 0 | 0.56 | 0 | 0 | 0 | 0 | 0 | 8.32 | 0 |
| 2.55 | 0 | 0 | 0 | 6.12 | 0 | 1.95 | 0 | 0.31 | 0 | 0 | 0 | 0 | 0 | 14.71 | 0 |
| 2.65 | 0 | 0 | 0.01 | 7.69 | 0 | 3.25 | 0 | 0.16 | 0 | 0 | 0 | 0 | 0 | 8.71 | 0 |
| 2.75 | 0 | 0 | 0.22 | 4.40 | 0 | 4.16 | 0 | 0.07 | 0.01 | 0 | 0.01 | 0 | 0 | 1.87 | 0 |
| 2.85 | 0 | 0.01 | 2.03 | 1.34 | 0 | 3.10 | 0.02 | 0.02 | 0.02 | 0 | 0.05 | 0 | 0 | 0.19 | 0 |
| 2.95 | 0 | 0.06 | 6.70 | 0.25 | 0 | 1.53 | 0.07 | 0.02 | 0.14 | 0 | 0.34 | 0 | 0 | 0.07 | 0 |
| 3.05 | 0 | 0.22 | 8.95 | 0.03 | 0 | 0.85 | 0.23 | 0.10 | 0.73 | 0 | 1.28 | 0 | 0 | 0 | 0 |
| 3.15 | 0 | 0.47 | 7.33 | 0 | 0.01 | 0.74 | 0.45 | 0.25 | 1.91 | 0 | 2.26 | 0.01 | 0 | 0 | 0 |
| 3.25 | 0 | 0.61 | 4.89 | 0 | 0.04 | 0.71 | 0.73 | 0.54 | 3.12 | 0 | 3.12 | 0.14 | 0 | 0 | 0 |
| 3.35 | 0 | 0.75 | 1.70 | 0 | 0.24 | 0.73 | 0.84 | 0.96 | 3.32 | 0 | 4.35 | 0.42 | 0.03 | 0 | 0 |
| 3.45 | 0.01 | 0.80 | 0.26 | 0 | 0.99 | 0.76 | 0.91 | 1.36 | 2.64 | 0 | 6.33 | 1.33 | 0.12 | 0 | 0 |
| 3.55 | 0.06 | 0.91 | 0.04 | 0 | 1.78 | 0.72 | 1.07 | 1.32 | 1.82 | 0.04 | 5.34 | 2.86 | 0.32 | 0 | 0 |
| 3.65 | 0.17 | 1.16 | 0 | 0 | 2.78 | 0.67 | 1.27 | 1.27 | 1.34 | 0.18 | 2.49 | 3.17 | 0.99 | 0 | 0 |
| 3.75 | 0.57 | 1.45 | 0 | 0.01 | 2.51 | 0.58 | 1.32 | 1.13 | 1.12 | 0.59 | 0.70 | 2.16 | 1.53 | 0 | 0 |
| 3.85 | 0.88 | 1.61 | 0 | 0.09 | 1.68 | 0.53 | 1.45 | 0.99 | 1.06 | 1.17 | 0.09 | 1.08 | 1.70 | 0 | 0 |
| 3.95 | 0.92 | 1.56 | 0 | 0.41 | 0.85 | 0.46 | 1.84 | 0.90 | 0.86 | 1.06 | 0.02 | 0.34 | 1.58 | 0 | 0 |
| 4.05 | 0.52 | 1.75 | 0 | 0.80 | 0.30 | 0.38 | 2.19 | 0.99 | 0.60 | 0.32 | 0 | 0.17 | 0.88 | 0 | 0 |
| 4.15 | 0.38 | 2.28 | 0 | 1.28 | 0.25 | 0.34 | 2.56 | 1.12 | 0.53 | 0.16 | 0 | 0.45 | 0.44 | 0 | 0 |
| 4.25 | 0.73 | 2.36 | 0 | 1.32 | 0.73 | 0.37 | 2.12 | 1.18 | 0.61 | 0.59 | 0 | 0.89 | 0.12 | 0.04 | 0 |
| 4.35 | 2.07 | 1.95 | 0 | 1.48 | 1.29 | 0.46 | 1.40 | 1.33 | 1.00 | 1.94 | 0 | 1.68 | 0.02 | 0.12 | 0 |
| 4.45 | 3.50 | 1.12 | 0 | 1.79 | 2.66 | 0.56 | 0.91 | 1.59 | 1.45 | 3.55 | 0 | 2.37 | 0.01 | 0.30 | 0 |
| 4.55 | 4.02 | 0.56 | 0 | 1.94 | 3.41 | 0.73 | 0.56 | 1.77 | 1.86 | 4.04 | 0 | 2.71 | 0.03 | 1.06 | 0 |
| 4.65 | 2.65 | 0.33 | 0 | 1.43 | 3.89 | 0.95 | 0.39 | 1.83 | 1.70 | 3.14 | 0.02 | 2.64 | 0.11 | 1.86 | 0 |
| 4.75 | 1.33 | 0.25 | 0.01 | 0.81 | 3.44 | 1.18 | 0.31 | 1.64 | 1.57 | 1.26 | 0.08 | 2.76 | 0.55 | 2.17 | 0 |
| 4.85 | 0.41 | 0.23 | 0.08 | 0.35 | 3.04 | 1.45 | 0.26 | 1.28 | 1.29 | 0.28 | 0.39 | 2.71 | 1.30 | 2.04 | 0 |
| 4.95 | 0.12 | 0.24 | 0.45 | 0.11 | 3.15 | 1.71 | 0.21 | 0.96 | 1.32 | 0.03 | 1.18 | 3.43 | 1.39 | 1.43 | 0 |
| 5.05 | 0.12 | 0.21 | 1.15 | 0.19 | 2.56 | 1.85 | 0.21 | 0.65 | 1.53 | 0.04 | 2.13 | 3.50 | 0.90 | 0.72 | 0 |
| 5.15 | 0.46 | 0.21 | 1.89 | 0.48 | 2.22 | 1.77 | 0.24 | 0.50 | 1.97 | 0.34 | 2.62 | 2.96 | 0.37 | 0.21 | 0 |
| 5.25 | 1.20 | 0.33 | 1.89 | 0.87 | 1.78 | 1.52 | 0.33 | 0.52 | 2.37 | 1.13 | 2.78 | 2.13 | 0.10 | 0.09 | 0 |
| 5.35 | 2.00 | 0.57 | 1.55 | 0.88 | 1.45 | 1.17 | 0.46 | 0.62 | 2.14 | 2.29 | 2.46 | 1.73 | 0.11 | 0.03 | 0 |
| 5.45 | 2.58 | 1.01 | 1.20 | 0.85 | 1.05 | 0.92 | 0.72 | 0.77 | 1.57 | 2.38 | 2.06 | 1.19 | 0.35 | 0 | 0 |
| 5.55 | 2.71 | 1.34 | 1.08 | 1.19 | 0.82 | 0.78 | 0.92 | 0.87 | 1.04 | 1.98 | 1.50 | 0.62 | 1.03 | 0 | 0 |
| 5.65 | 2.29 | 1.34 | 0.86 | 1.71 | 0.43 | 0.76 | 1.12 | 0.94 | 0.74 | 2.27 | 0.87 | 0.23 | 2.21 | 0.01 | 0 |
| 5.75 | 1.37 | 1.14 | 0.45 | 2.50 | 0.14 | 0.77 | 1.22 | 1.00 | 0.68 | 1.96 | 0.34 | 0.05 | 3.18 | 0.06 | 0 |
| 5.85 | 0.53 | 1.06 | 0.14 | 2.86 | 0.05 | 0.82 | 1.28 | 1.08 | 0.64 | 0.81 | 0.18 | 0.01 | 2.94 | 0.18 | 0 |
| 5.95 | 0.15 | 1.10 | 0.04 | 2.32 | 0.01 | 0.83 | 1.34 | 1.16 | 0.76 | 0.14 | 0.28 | 0 | 2.30 | 0.56 | 0 |

At 800 K:

| r (Å) | Be–Be | Be–O | Be–V | Be–Cu | Be–I | O–O | O–V | O–Cu | O–I | V–V | V–Cu | V–I | Cu–Cu | Cu–I | I–I |
| --- | --- | --- | --- | --- | --- | --- | --- | --- | --- | --- | --- | --- | --- | --- | --- |
| 1.35 | 0 | 0.01 | 0 | 0 | 0 | 0 | 0 | 0 | 0 | 0 | 0 | 0 | 0 | 0 | 0 |
| 1.45 | 0 | 1.41 | 0 | 0 | 0 | 0 | 0 | 0 | 0 | 0 | 0 | 0 | 0 | 0 | 0 |
| 1.55 | 0 | 9.14 | 0 | 0 | 0 | 0 | 0.76 | 0 | 0 | 0 | 0 | 0 | 0 | 0 | 0 |
| 1.65 | 0 | 11.37 | 0 | 0 | 0 | 0 | 10.36 | 0 | 0 | 0 | 0 | 0 | 0 | 0 | 0 |
| 1.75 | 0 | 5.02 | 0 | 0 | 0 | 0 | 10.94 | 0.20 | 0 | 0 | 0 | 0 | 0 | 0 | 0 |
| 1.85 | 0 | 1.31 | 0 | 0 | 0 | 0 | 3.64 | 2.21 | 0 | 0 | 0 | 0 | 0 | 0 | 0 |
| 1.95 | 0 | 0.30 | 0 | 0 | 0 | 0 | 0.32 | 4.73 | 0 | 0 | 0 | 0 | 0 | 0 | 0 |
| 2.05 | 0 | 0.06 | 0 | 0 | 0 | 0 | 0.01 | 4.15 | 0 | 0 | 0 | 0 | 0 | 0 | 0 |
| 2.15 | 0 | 0.02 | 0 | 0 | 0 | 0 | 0 | 2.59 | 0 | 0 | 0 | 0 | 0 | 0 | 0 |
| 2.25 | 0 | 0.01 | 0 | 0.03 | 0 | 0.05 | 0 | 1.48 | 0 | 0 | 0 | 0 | 0 | 0.11 | 0 |
| 2.35 | 0 | 0.01 | 0 | 0.50 | 0 | 0.34 | 0 | 1.00 | 0 | 0 | 0 | 0 | 0 | 2.52 | 0 |
| 2.45 | 0 | 0 | 0 | 2.48 | 0 | 1.07 | 0 | 0.59 | 0 | 0 | 0 | 0 | 0 | 8.86 | 0 |
| 2.55 | 0 | 0 | 0.01 | 5.48 | 0 | 1.97 | 0 | 0.36 | 0 | 0 | 0.01 | 0 | 0 | 12.22 | 0 |
| 2.65 | 0 | 0 | 0.08 | 6.08 | 0 | 3.19 | 0 | 0.21 | 0 | 0 | 0 | 0 | 0 | 7.33 | 0 |
| 2.75 | 0 | 0.01 | 0.58 | 4.52 | 0 | 3.75 | 0.01 | 0.11 | 0.02 | 0 | 0.06 | 0 | 0 | 3.10 | 0 |
| 2.85 | 0 | 0.04 | 2.73 | 1.93 | 0 | 3.06 | 0.05 | 0.08 | 0.13 | 0 | 0.14 | 0 | 0 | 0.90 | 0 |
| 2.95 | 0 | 0.10 | 5.91 | 0.69 | 0 | 1.80 | 0.11 | 0.10 | 0.33 | 0 | 0.55 | 0 | 0 | 0.15 | 0 |
| 3.05 | 0 | 0.27 | 8.05 | 0.20 | 0 | 1.03 | 0.24 | 0.16 | 1.01 | 0 | 1.36 | 0.04 | 0 | 0.06 | 0 |
| 3.15 | 0 | 0.46 | 7.17 | 0.06 | 0 | 0.75 | 0.43 | 0.32 | 1.74 | 0 | 2.14 | 0.12 | 0.01 | 0.03 | 0 |
| 3.25 | 0 | 0.61 | 4.91 | 0 | 0.09 | 0.73 | 0.69 | 0.58 | 2.52 | 0 | 3.11 | 0.21 | 0.03 | 0 | 0 |
| 3.35 | 0.01 | 0.68 | 2.17 | 0 | 0.43 | 0.71 | 0.75 | 0.89 | 2.90 | 0 | 4.37 | 0.74 | 0.06 | 0 | 0 |
| 3.45 | 0.01 | 0.80 | 0.53 | 0.01 | 0.91 | 0.72 | 0.96 | 1.17 | 2.44 | 0 | 5.41 | 1.29 | 0.15 | 0 | 0 |
| 3.55 | 0.10 | 0.98 | 0.11 | 0 | 1.51 | 0.66 | 1.12 | 1.31 | 2.02 | 0.04 | 4.85 | 2.10 | 0.54 | 0 | 0 |
| 3.65 | 0.23 | 1.16 | 0.03 | 0.05 | 2.22 | 0.60 | 1.27 | 1.17 | 1.57 | 0.24 | 2.88 | 2.70 | 0.95 | 0 | 0 |
| 3.75 | 0.54 | 1.41 | 0.01 | 0.10 | 2.24 | 0.57 | 1.33 | 1.12 | 1.21 | 0.62 | 1.16 | 1.66 | 1.20 | 0.01 | 0 |
| 3.85 | 0.74 | 1.45 | 0 | 0.20 | 1.87 | 0.52 | 1.46 | 0.96 | 1.07 | 1.14 | 0.32 | 1.56 | 1.20 | 0.01 | 0 |
| 3.95 | 0.77 | 1.65 | 0 | 0.44 | 1.01 | 0.49 | 1.75 | 1.00 | 0.86 | 0.85 | 0.09 | 0.83 | 1.31 | 0.01 | 0 |
| 4.05 | 0.68 | 1.80 | 0 | 0.86 | 0.69 | 0.43 | 2.15 | 1.07 | 0.73 | 0.44 | 0.01 | 0.56 | 1.09 | 0.02 | 0 |
| 4.15 | 0.68 | 2.11 | 0 | 1.11 | 0.67 | 0.39 | 2.34 | 1.15 | 0.80 | 0.35 | 0.01 | 0.73 | 0.57 | 0.06 | 0 |
| 4.25 | 1.03 | 2.20 | 0 | 1.27 | 0.83 | 0.41 | 2.04 | 1.25 | 0.85 | 0.73 | 0.01 | 1.01 | 0.34 | 0.11 | 0 |
| 4.35 | 1.81 | 1.83 | 0 | 1.52 | 1.59 | 0.48 | 1.44 | 1.34 | 1.10 | 1.69 | 0.01 | 1.54 | 0.15 | 0.36 | 0 |
| 4.45 | 2.95 | 1.25 | 0 | 1.61 | 2.28 | 0.59 | 0.98 | 1.44 | 1.40 | 3.01 | 0 | 2.00 | 0.08 | 0.61 | 0 |
| 4.55 | 3.28 | 0.71 | 0 | 1.66 | 3.22 | 0.76 | 0.67 | 1.67 | 1.51 | 3.75 | 0.02 | 2.46 | 0.06 | 1.06 | 0 |
| 4.65 | 2.83 | 0.44 | 0.01 | 1.33 | 3.66 | 0.95 | 0.45 | 1.71 | 1.55 | 3.06 | 0.08 | 2.72 | 0.24 | 1.33 | 0 |
| 4.75 | 1.68 | 0.30 | 0.03 | 0.89 | 3.34 | 1.19 | 0.35 | 1.53 | 1.51 | 1.68 | 0.21 | 2.72 | 0.61 | 1.66 | 0 |
| 4.85 | 0.74 | 0.25 | 0.16 | 0.51 | 3.31 | 1.42 | 0.29 | 1.32 | 1.39 | 0.62 | 0.58 | 2.94 | 0.92 | 1.64 | 0 |
| 4.95 | 0.28 | 0.24 | 0.46 | 0.35 | 2.80 | 1.59 | 0.22 | 1.03 | 1.45 | 0.14 | 1.10 | 3.23 | 1.14 | 1.30 | 0 |
| 5.05 | 0.32 | 0.21 | 1.02 | 0.28 | 2.56 | 1.72 | 0.21 | 0.78 | 1.63 | 0.15 | 1.77 | 3.19 | 0.87 | 0.96 | 0 |
| 5.15 | 0.61 | 0.25 | 1.55 | 0.54 | 2.17 | 1.67 | 0.24 | 0.60 | 1.82 | 0.48 | 2.29 | 2.93 | 0.60 | 0.50 | 0 |
| 5.25 | 1.21 | 0.37 | 1.78 | 0.66 | 1.85 | 1.49 | 0.34 | 0.60 | 1.96 | 1.28 | 2.53 | 2.34 | 0.33 | 0.23 | 0 |
| 5.35 | 1.78 | 0.63 | 1.59 | 0.82 | 1.49 | 1.29 | 0.50 | 0.64 | 1.98 | 1.91 | 2.38 | 1.67 | 0.35 | 0.11 | 0 |
| 5.45 | 2.30 | 0.94 | 1.34 | 0.99 | 1.16 | 1.02 | 0.73 | 0.72 | 1.58 | 2.15 | 2.14 | 1.19 | 0.75 | 0.06 | 0 |
| 5.55 | 2.44 | 1.17 | 1.04 | 1.25 | 0.72 | 0.88 | 0.92 | 0.85 | 1.20 | 2.11 | 1.67 | 0.78 | 1.24 | 0.04 | 0 |
| 5.65 | 2.16 | 1.27 | 0.83 | 1.70 | 0.49 | 0.78 | 1.06 | 0.93 | 0.93 | 2.17 | 1.05 | 0.36 | 1.80 | 0.08 | 0 |
| 5.75 | 1.54 | 1.21 | 0.55 | 2.28 | 0.29 | 0.74 | 1.21 | 1.00 | 0.77 | 1.72 | 0.59 | 0.14 | 2.57 | 0.09 | 0 |
| 5.85 | 0.77 | 1.14 | 0.26 | 2.37 | 0.18 | 0.78 | 1.28 | 1.08 | 0.73 | 1.04 | 0.30 | 0.06 | 2.28 | 0.28 | 0 |
| 5.95 | 0.26 | 1.12 | 0.11 | 2.35 | 0.03 | 0.78 | 1.31 | 1.12 | 0.73 | 0.35 | 0.31 | 0.01 | 2.09 | 0.58 | 0 |

At 1075 K:

| r (Å) | Be–Be | Be–O | Be–V | Be–Cu | Be–I | O–O | O–V | O–Cu | O–I | V–V | V–Cu | V–I | Cu–Cu | Cu–I | I–I |
| --- | --- | --- | --- | --- | --- | --- | --- | --- | --- | --- | --- | --- | --- | --- | --- |
| 1.35 | 0 | 0.12 | 0 | 0 | 0 | 0 | 0 | 0 | 0 | 0 | 0 | 0 | 0 | 0 | 0 |
| 1.45 | 0 | 2.84 | 0 | 0 | 0 | 0 | 0 | 0 | 0 | 0 | 0 | 0 | 0 | 0 | 0 |
| 1.55 | 0 | 9.65 | 0 | 0 | 0 | 0 | 1.20 | 0 | 0 | 0 | 0 | 0 | 0 | 0 | 0 |
| 1.65 | 0 | 9.89 | 0 | 0 | 0 | 0 | 11.11 | 0.06 | 0 | 0 | 0 | 0 | 0 | 0 | 0 |
| 1.75 | 0 | 5.12 | 0 | 0 | 0 | 0 | 11.34 | 0.87 | 0 | 0 | 0 | 0 | 0 | 0 | 0 |
| 1.85 | 0 | 1.96 | 0 | 0 | 0 | 0 | 3.92 | 3.67 | 0.06 | 0 | 0 | 0 | 0 | 0 | 0 |
| 1.95 | 0 | 0.67 | 0 | 0 | 0 | 0 | 0.59 | 4.63 | 0.27 | 0 | 0 | 0 | 0 | 0 | 0 |
| 2.05 | 0 | 0.25 | 0 | 0 | 0 | 0 | 0.06 | 3.26 | 0.33 | 0 | 0 | 0 | 0 | 0 | 0 |
| 2.15 | 0 | 0.11 | 0 | 0 | 0 | 0.01 | 0.01 | 1.90 | 0.10 | 0 | 0 | 0 | 0 | 0.07 | 0 |
| 2.25 | 0 | 0.06 | 0.01 | 0.09 | 0 | 0.10 | 0 | 0.94 | 0.02 | 0 | 0 | 0 | 0 | 0.85 | 0 |
| 2.35 | 0 | 0.04 | 0.01 | 0.45 | 0 | 0.41 | 0.01 | 0.60 | 0 | 0 | 0.03 | 0 | 0.06 | 3.56 | 0 |
| 2.45 | 0 | 0.03 | 0.02 | 1.20 | 0 | 1.17 | 0.01 | 0.50 | 0.01 | 0 | 0.30 | 0 | 0.10 | 6.01 | 0 |
| 2.55 | 0 | 0.02 | 0.04 | 2.05 | 0.02 | 2.29 | 0 | 0.33 | 0 | 0 | 0.90 | 0 | 0.12 | 5.70 | 0 |
| 2.65 | 0 | 0.02 | 0.21 | 2.69 | 0.01 | 3.38 | 0.01 | 0.32 | 0 | 0 | 1.60 | 0 | 0.27 | 4.29 | 0 |
| 2.75 | 0.01 | 0.02 | 0.79 | 2.42 | 0 | 3.86 | 0.03 | 0.35 | 0.02 | 0 | 1.76 | 0 | 0.12 | 2.45 | 0 |
| 2.85 | 0.03 | 0.04 | 2.35 | 1.88 | 0.08 | 3.08 | 0.06 | 0.31 | 0.11 | 0 | 1.57 | 0.03 | 0.27 | 1.64 | 0 |
| 2.95 | 0 | 0.08 | 5.24 | 1.58 | 0.12 | 1.94 | 0.10 | 0.35 | 0.16 | 0 | 1.45 | 0.04 | 0.11 | 1.19 | 0 |
| 3.05 | 0.02 | 0.16 | 8.03 | 1.68 | 0.24 | 1.10 | 0.18 | 0.44 | 0.30 | 0 | 1.63 | 0.16 | 0.20 | 1.13 | 0 |
| 3.15 | 0 | 0.28 | 8.34 | 2.08 | 0.25 | 0.64 | 0.33 | 0.50 | 0.49 | 0 | 2.47 | 0.15 | 0.30 | 0.97 | 0 |
| 3.25 | 0 | 0.46 | 5.37 | 2.20 | 0.27 | 0.44 | 0.51 | 0.60 | 0.80 | 0 | 3.16 | 0.34 | 0.31 | 0.97 | 0 |
| 3.35 | 0 | 0.70 | 2.66 | 1.70 | 0.13 | 0.40 | 0.76 | 0.73 | 0.99 | 0 | 3.24 | 0.30 | 0.32 | 0.89 | 0 |
| 3.45 | 0.01 | 0.89 | 0.93 | 1.26 | 0.25 | 0.43 | 0.99 | 0.93 | 1.42 | 0.02 | 2.54 | 0.28 | 0.30 | 0.70 | 0 |
| 3.55 | 0.02 | 1.08 | 0.28 | 0.84 | 0.38 | 0.44 | 1.15 | 0.97 | 1.57 | 0.04 | 1.69 | 0.27 | 0.35 | 1.07 | 0 |
| 3.65 | 0.05 | 1.21 | 0.11 | 0.66 | 0.45 | 0.50 | 1.34 | 1.18 | 1.86 | 0.02 | 0.92 | 0.42 | 0.45 | 1.08 | 0 |
| 3.75 | 0.15 | 1.32 | 0.06 | 0.53 | 0.64 | 0.55 | 1.46 | 1.22 | 1.91 | 0.15 | 0.65 | 0.71 | 0.49 | 0.87 | 0 |
| 3.85 | 0.23 | 1.44 | 0.04 | 0.46 | 1.05 | 0.60 | 1.51 | 1.27 | 1.92 | 0.21 | 0.49 | 1.04 | 0.55 | 0.97 | 0 |
| 3.95 | 0.42 | 1.62 | 0.01 | 0.46 | 1.27 | 0.60 | 1.60 | 1.29 | 1.96 | 0.45 | 0.33 | 1.30 | 0.48 | 0.85 | 0 |
| 4.05 | 0.68 | 1.70 | 0.01 | 0.48 | 1.85 | 0.63 | 1.76 | 1.29 | 2.05 | 0.63 | 0.34 | 1.81 | 0.37 | 0.89 | 0 |
| 4.15 | 1.01 | 1.85 | 0.01 | 0.46 | 1.76 | 0.62 | 1.87 | 1.28 | 1.96 | 0.86 | 0.35 | 2.14 | 0.50 | 0.62 | 0 |
| 4.25 | 1.28 | 1.83 | 0.01 | 0.47 | 2.27 | 0.61 | 1.79 | 1.28 | 1.87 | 1.06 | 0.39 | 2.34 | 0.49 | 0.75 | 0 |
| 4.35 | 1.38 | 1.57 | 0 | 0.51 | 2.73 | 0.67 | 1.49 | 1.33 | 1.79 | 1.41 | 0.35 | 2.66 | 0.63 | 0.62 | 0 |
| 4.45 | 1.66 | 1.22 | 0.01 | 0.69 | 2.80 | 0.74 | 1.08 | 1.33 | 1.73 | 1.78 | 0.56 | 2.91 | 0.73 | 0.59 | 0 |
| 4.55 | 1.88 | 0.91 | 0.02 | 0.67 | 3.08 | 0.82 | 0.76 | 1.35 | 1.60 | 2.03 | 0.61 | 2.68 | 0.86 | 0.63 | 0 |
| 4.65 | 1.86 | 0.65 | 0.04 | 0.80 | 2.86 | 0.93 | 0.55 | 1.26 | 1.48 | 2.12 | 0.76 | 2.76 | 1.04 | 0.46 | 0 |
| 4.75 | 2.06 | 0.51 | 0.09 | 0.98 | 2.81 | 1.07 | 0.46 | 1.19 | 1.37 | 1.94 | 0.83 | 2.72 | 1.32 | 0.57 | 0.03 |
| 4.85 | 2.04 | 0.50 | 0.15 | 1.11 | 2.94 | 1.25 | 0.43 | 1.02 | 1.24 | 1.86 | 1.08 | 2.71 | 1.16 | 0.47 | 0 |
| 4.95 | 2.05 | 0.51 | 0.29 | 1.31 | 2.41 | 1.33 | 0.44 | 0.91 | 1.31 | 2.00 | 1.15 | 2.65 | 1.33 | 0.41 | 0.03 |
| 5.05 | 2.05 | 0.49 | 0.39 | 1.44 | 2.24 | 1.47 | 0.48 | 0.92 | 1.22 | 2.03 | 1.42 | 2.31 | 1.36 | 0.40 | 0 |
| 5.15 | 1.81 | 0.54 | 0.54 | 1.61 | 2.24 | 1.48 | 0.51 | 0.89 | 1.15 | 1.98 | 1.46 | 2.34 | 1.30 | 0.50 | 0.02 |
| 5.25 | 1.75 | 0.57 | 0.61 | 1.56 | 1.76 | 1.44 | 0.55 | 0.88 | 1.08 | 1.87 | 1.57 | 1.91 | 1.51 | 0.34 | 0.07 |
| 5.35 | 1.68 | 0.63 | 0.67 | 1.49 | 1.71 | 1.31 | 0.57 | 0.94 | 1.13 | 1.66 | 1.60 | 1.73 | 1.34 | 0.40 | 0.02 |
| 5.45 | 1.56 | 0.69 | 0.65 | 1.41 | 1.32 | 1.15 | 0.61 | 0.90 | 1.06 | 1.68 | 1.52 | 1.31 | 1.42 | 0.38 | 0.06 |
| 5.55 | 1.63 | 0.77 | 0.59 | 1.42 | 1.03 | 0.99 | 0.74 | 0.93 | 1.08 | 1.42 | 1.49 | 1.11 | 1.33 | 0.44 | 0.22 |
| 5.65 | 1.53 | 0.92 | 0.66 | 1.20 | 0.88 | 0.84 | 0.83 | 0.94 | 1.09 | 1.52 | 1.32 | 0.86 | 1.42 | 0.40 | 0.06 |
| 5.75 | 1.45 | 0.96 | 0.72 | 1.20 | 0.76 | 0.76 | 0.96 | 0.93 | 1.11 | 1.41 | 1.21 | 0.58 | 1.63 | 0.44 | 0.15 |
| 5.85 | 1.13 | 1.01 | 0.78 | 1.11 | 0.51 | 0.70 | 1.03 | 0.97 | 1.11 | 1.25 | 1.06 | 0.55 | 1.54 | 0.39 | 0.33 |
| 5.95 | 0.76 | 1.05 | 0.82 | 0.97 | 0.39 | 0.67 | 1.09 | 0.98 | 1.12 | 0.89 | 0.93 | 0.38 | 1.48 | 0.41 | 0.34 |

At 1325 K:

| r (Å) | Be–Be | Be–O | Be–V | Be–Cu | Be–I | O–O | O–V | O–Cu | O–I | V–V | V–Cu | V–I | Cu–Cu | Cu–I | I–I |
| --- | --- | --- | --- | --- | --- | --- | --- | --- | --- | --- | --- | --- | --- | --- | --- |
| 1.25 | 0 | 0.01 | 0 | 0 | 0 | 0 | 0 | 0 | 0 | 0 | 0 | 0 | 0 | 0 | 0 |
| 1.35 | 0 | 0.25 | 0 | 0 | 0 | 0 | 0 | 0 | 0 | 0 | 0 | 0 | 0 | 0 | 0 |
| 1.45 | 0 | 3.87 | 0 | 0 | 0 | 0 | 0 | 0 | 0 | 0 | 0 | 0 | 0 | 0 | 0 |
| 1.55 | 0 | 9.70 | 0 | 0 | 0 | 0 | 1.64 | 0 | 0 | 0 | 0 | 0 | 0 | 0 | 0 |
| 1.65 | 0 | 8.83 | 0 | 0 | 0 | 0 | 10.90 | 0.12 | 0 | 0 | 0 | 0 | 0 | 0 | 0 |
| 1.75 | 0 | 4.83 | 0 | 0 | 0 | 0 | 11.40 | 1.30 | 0.01 | 0 | 0 | 0 | 0 | 0 | 0 |
| 1.85 | 0 | 2.05 | 0 | 0 | 0 | 0 | 4.28 | 3.44 | 0.22 | 0 | 0 | 0 | 0 | 0 | 0 |
| 1.95 | 0 | 0.89 | 0 | 0 | 0 | 0 | 0.96 | 4.13 | 0.54 | 0 | 0 | 0 | 0 | 0 | 0 |
| 2.05 | 0 | 0.36 | 0 | 0 | 0 | 0 | 0.14 | 2.80 | 0.41 | 0 | 0 | 0 | 0 | 0 | 0 |
| 2.15 | 0 | 0.20 | 0 | 0.05 | 0 | 0.02 | 0.01 | 1.70 | 0.21 | 0 | 0 | 0 | 0 | 0.28 | 0 |
| 2.25 | 0 | 0.13 | 0.01 | 0.14 | 0 | 0.13 | 0.02 | 1.02 | 0.06 | 0 | 0 | 0 | 0.06 | 1.07 | 0 |
| 2.35 | 0 | 0.09 | 0 | 0.53 | 0 | 0.50 | 0 | 0.73 | 0.03 | 0 | 0.05 | 0 | 0.06 | 4.12 | 0 |
| 2.45 | 0 | 0.06 | 0.08 | 1.01 | 0 | 1.27 | 0 | 0.58 | 0.03 | 0 | 0.34 | 0 | 0.16 | 5.42 | 0 |
| 2.55 | 0 | 0.05 | 0.16 | 1.57 | 0 | 2.23 | 0.01 | 0.52 | 0.03 | 0 | 0.88 | 0 | 0.15 | 5.36 | 0.10 |
| 2.65 | 0.03 | 0.05 | 0.45 | 2.11 | 0 | 3.20 | 0.02 | 0.42 | 0.05 | 0 | 1.27 | 0 | 0.21 | 3.12 | 0.19 |
| 2.75 | 0.01 | 0.06 | 1.07 | 2.29 | 0.09 | 3.62 | 0.04 | 0.40 | 0.05 | 0 | 1.83 | 0 | 0.19 | 2.67 | 0.17 |
| 2.85 | 0.01 | 0.09 | 2.66 | 2.17 | 0.11 | 3.05 | 0.05 | 0.44 | 0.09 | 0 | 2.00 | 0.10 | 0.22 | 1.88 | 0.08 |
| 2.95 | 0.01 | 0.14 | 5.11 | 1.93 | 0.13 | 2.13 | 0.11 | 0.51 | 0.22 | 0 | 1.94 | 0.05 | 0.28 | 1.60 | 0.07 |
| 3.05 | 0.02 | 0.19 | 7.13 | 2.03 | 0.21 | 1.24 | 0.19 | 0.53 | 0.28 | 0.02 | 2.21 | 0.20 | 0.26 | 1.10 | 0 |
| 3.15 | 0.01 | 0.32 | 7.28 | 2.05 | 0.32 | 0.74 | 0.35 | 0.64 | 0.49 | 0.04 | 2.45 | 0.34 | 0.44 | 0.89 | 0 |
| 3.25 | 0 | 0.50 | 5.57 | 1.94 | 0.32 | 0.52 | 0.50 | 0.72 | 0.73 | 0.04 | 2.67 | 0.42 | 0.51 | 1.06 | 0 |
| 3.35 | 0.01 | 0.67 | 3.07 | 1.58 | 0.30 | 0.41 | 0.70 | 0.76 | 0.92 | 0.03 | 2.86 | 0.41 | 0.36 | 0.98 | 0.12 |
| 3.45 | 0.02 | 0.87 | 1.32 | 1.31 | 0.29 | 0.42 | 0.97 | 0.91 | 1.26 | 0.02 | 2.11 | 0.40 | 0.47 | 1.09 | 0.11 |
| 3.55 | 0.05 | 1.00 | 0.66 | 0.99 | 0.32 | 0.44 | 1.09 | 1.01 | 1.27 | 0.05 | 1.64 | 0.53 | 0.52 | 0.84 | 0.05 |
| 3.65 | 0.08 | 1.18 | 0.28 | 0.70 | 0.61 | 0.46 | 1.22 | 1.06 | 1.55 | 0.03 | 1.07 | 0.52 | 0.61 | 0.93 | 0 |
| 3.75 | 0.12 | 1.31 | 0.16 | 0.68 | 0.62 | 0.51 | 1.37 | 1.18 | 1.66 | 0.07 | 0.60 | 0.86 | 0.79 | 0.80 | 0 |
| 3.85 | 0.22 | 1.35 | 0.09 | 0.66 | 0.95 | 0.54 | 1.44 | 1.23 | 1.70 | 0.12 | 0.54 | 0.90 | 0.81 | 0.71 | 0 |
| 3.95 | 0.35 | 1.52 | 0.08 | 0.57 | 1.32 | 0.57 | 1.61 | 1.25 | 1.87 | 0.27 | 0.43 | 1.35 | 0.78 | 0.80 | 0 |
| 4.05 | 0.57 | 1.71 | 0.05 | 0.58 | 1.40 | 0.59 | 1.64 | 1.29 | 2.00 | 0.47 | 0.37 | 1.44 | 0.70 | 0.73 | 0.08 |
| 4.15 | 0.90 | 1.79 | 0.04 | 0.58 | 1.55 | 0.62 | 1.84 | 1.26 | 1.95 | 0.93 | 0.42 | 1.66 | 0.83 | 0.78 | 0 |
| 4.25 | 1.13 | 1.73 | 0.04 | 0.60 | 2.13 | 0.66 | 1.74 | 1.33 | 1.86 | 1.12 | 0.45 | 1.94 | 0.78 | 0.66 | 0 |
| 4.35 | 1.38 | 1.50 | 0.04 | 0.56 | 2.38 | 0.70 | 1.44 | 1.34 | 1.76 | 1.52 | 0.46 | 2.23 | 0.91 | 0.61 | 0 |
| 4.45 | 1.58 | 1.20 | 0.06 | 0.64 | 2.45 | 0.79 | 1.10 | 1.31 | 1.79 | 1.81 | 0.53 | 2.44 | 0.76 | 0.70 | 0.03 |
| 4.55 | 1.62 | 0.92 | 0.05 | 0.70 | 2.56 | 0.87 | 0.80 | 1.29 | 1.70 | 1.58 | 0.70 | 2.45 | 0.98 | 0.68 | 0.03 |
| 4.65 | 1.61 | 0.68 | 0.06 | 0.73 | 2.83 | 0.99 | 0.62 | 1.21 | 1.58 | 1.66 | 0.75 | 2.85 | 0.84 | 0.61 | 0.06 |
| 4.75 | 1.75 | 0.58 | 0.11 | 0.83 | 2.82 | 1.10 | 0.53 | 1.04 | 1.56 | 1.56 | 0.81 | 2.88 | 0.93 | 0.60 | 0.03 |
| 4.85 | 1.90 | 0.54 | 0.13 | 0.95 | 2.81 | 1.21 | 0.50 | 1.03 | 1.50 | 1.86 | 0.91 | 2.63 | 1.15 | 0.69 | 0 |
| 4.95 | 2.05 | 0.54 | 0.24 | 1.07 | 2.52 | 1.29 | 0.47 | 0.91 | 1.33 | 1.98 | 1.06 | 2.62 | 0.95 | 0.58 | 0.03 |
| 5.05 | 2.00 | 0.56 | 0.25 | 1.28 | 2.49 | 1.37 | 0.55 | 0.83 | 1.23 | 1.99 | 1.34 | 2.33 | 1.17 | 0.49 | 0 |
| 5.15 | 2.00 | 0.59 | 0.33 | 1.43 | 2.25 | 1.40 | 0.56 | 0.85 | 1.18 | 2.17 | 1.43 | 2.19 | 1.11 | 0.49 | 0.15 |
| 5.25 | 2.03 | 0.61 | 0.40 | 1.43 | 1.94 | 1.35 | 0.59 | 0.87 | 1.17 | 2.07 | 1.32 | 1.84 | 1.18 | 0.45 | 0.02 |
| 5.35 | 1.96 | 0.67 | 0.49 | 1.45 | 1.71 | 1.27 | 0.63 | 0.86 | 1.12 | 1.98 | 1.48 | 1.73 | 1.19 | 0.36 | 0.05 |
| 5.45 | 1.96 | 0.71 | 0.51 | 1.45 | 1.54 | 1.12 | 0.67 | 0.94 | 1.11 | 1.75 | 1.48 | 1.50 | 1.10 | 0.49 | 0.18 |
| 5.55 | 1.74 | 0.80 | 0.56 | 1.34 | 1.20 | 0.98 | 0.74 | 0.93 | 1.07 | 1.63 | 1.31 | 1.28 | 1.18 | 0.52 | 0.23 |
| 5.65 | 1.63 | 0.88 | 0.59 | 1.29 | 1.02 | 0.84 | 0.83 | 0.98 | 1.06 | 1.70 | 1.27 | 1.14 | 1.20 | 0.53 | 0.33 |
| 5.75 | 1.43 | 0.94 | 0.57 | 1.32 | 0.81 | 0.77 | 0.87 | 0.97 | 1.07 | 1.47 | 1.27 | 0.91 | 1.19 | 0.61 | 0.32 |
| 5.85 | 1.13 | 0.94 | 0.64 | 1.23 | 0.67 | 0.73 | 0.95 | 1.00 | 1.08 | 1.39 | 1.07 | 0.63 | 1.27 | 0.47 | 0.38 |
| 5.95 | 0.88 | 1.01 | 0.73 | 1.15 | 0.58 | 0.73 | 1.00 | 0.99 | 1.06 | 1.05 | 1.03 | 0.70 | 1.38 | 0.53 | 0.48 |

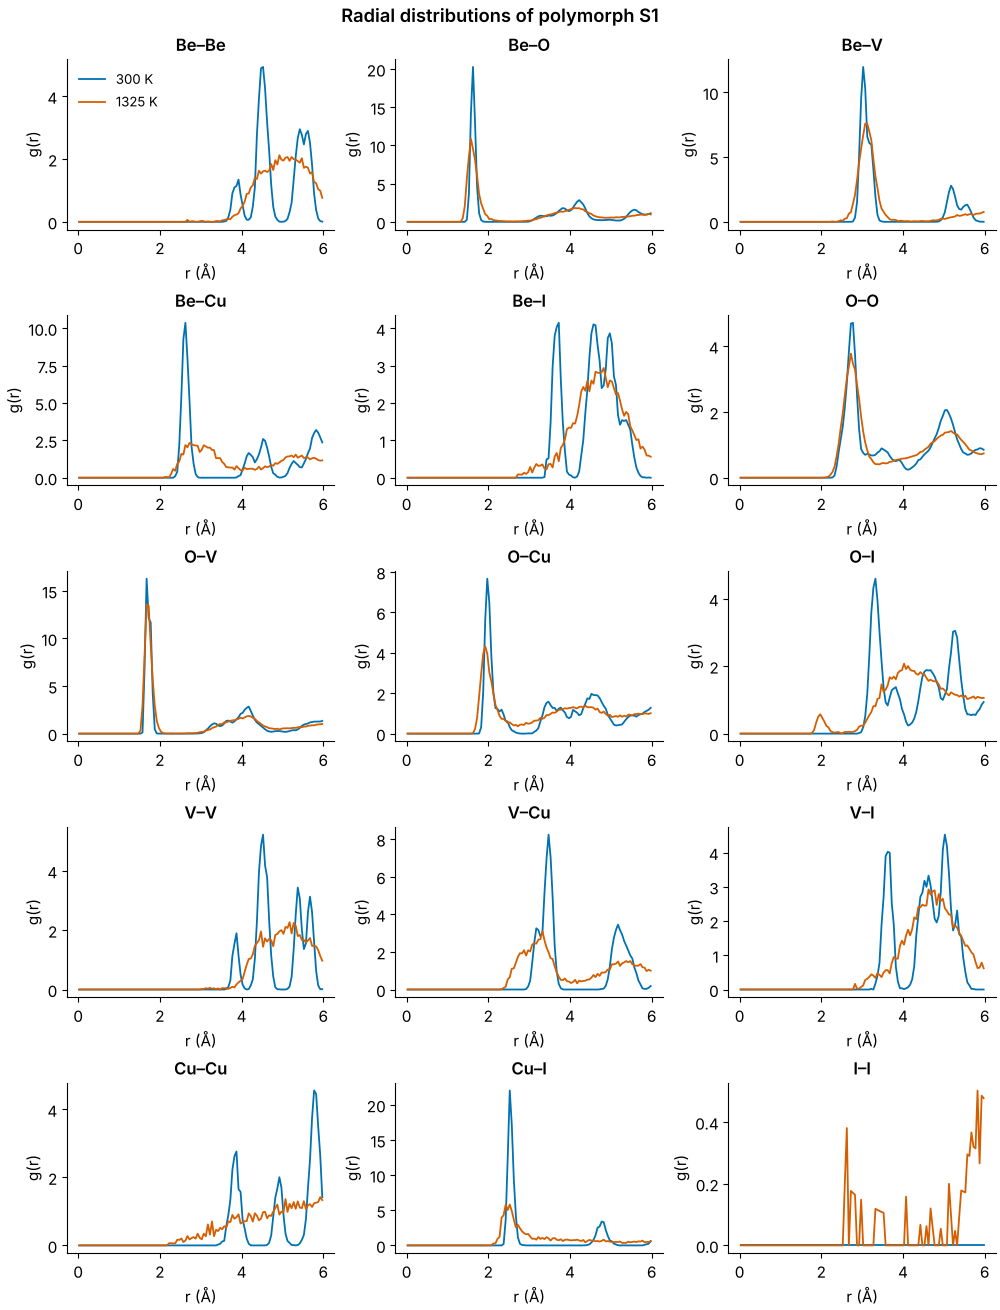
The radial distribution of each pair of elements in polymorph S1, at 300 and 1325 K.

The number of neighbours is the integral of 4πr²ρ g(r) out to the minimum after the first peak, on the finer steps. A peak under 0.8 doesn't count, and a pair is left out unless g(r), smoothed, then falls to under 1 and under 0.6 of the peak within the range gathered.

| T (K) | Pair | Peak (Å) | Height | Minimum (Å) | Of the second round the first | Of the first round the second |
| --- | --- | --- | --- | --- | --- | --- |
| 300 | Be–Be | 3.93 | 1.3 | 4.20 | 0.67 | 0.67 |
| 550 | Be–Be | 3.93 | 1.1 | 4.15 | 0.66 | 0.66 |
| 800 | Be–Be | 4.53 | 3.5 | 5.05 | 4.73 | 4.73 |
| 300 | Be–O | 1.62 | 20.3 | 2.05 | 4.00 | 1.00 |
| 550 | Be–O | 1.62 | 15.5 | 2.25 | 4.00 | 1.00 |
| 800 | Be–O | 1.62 | 12.7 | 2.50 | 4.00 | 1.00 |
| 1075 | Be–O | 1.62 | 11.1 | 2.65 | 3.99 | 1.00 |
| 1325 | Be–O | 1.58 | 10.9 | 2.60 | 3.91 | 0.98 |
| 300 | Be–V | 3.03 | 12.0 | 3.65 | 4.00 | 4.00 |
| 550 | Be–V | 3.03 | 9.4 | 3.75 | 4.00 | 4.00 |
| 800 | Be–V | 3.08 | 8.5 | 4.05 | 4.00 | 4.00 |
| 1075 | Be–V | 3.12 | 8.7 | 4.40 | 4.00 | 4.00 |
| 1325 | Be–V | 3.08 | 7.6 | 4.25 | 3.94 | 3.94 |
| 300 | Be–Cu | 2.62 | 10.4 | 3.10 | 1.33 | 2.00 |
| 550 | Be–Cu | 2.62 | 8.3 | 3.25 | 1.33 | 2.00 |
| 800 | Be–Cu | 2.68 | 6.2 | 3.35 | 1.33 | 2.00 |
| 1325 | Be–Cu | 2.73 | 2.3 | 4.05 | 1.78 | 2.67 |
| 300 | Be–I | 3.73 | 4.2 | 4.10 | 0.67 | 2.00 |
| 550 | Be–I | 3.68 | 3.1 | 4.15 | 0.67 | 2.01 |
| 800 | Be–I | 3.68 | 2.4 | 4.15 | 0.68 | 2.03 |
| 300 | O–O | 2.78 | 4.7 | 4.15 | 10.64 | 10.64 |
| 550 | O–O | 2.73 | 4.2 | 4.15 | 10.62 | 10.62 |
| 800 | O–O | 2.78 | 3.8 | 4.20 | 10.74 | 10.74 |
| 1075 | O–O | 2.73 | 3.9 | 3.40 | 6.94 | 6.94 |
| 1325 | O–O | 2.73 | 3.8 | 3.40 | 6.76 | 6.76 |
| 300 | O–V | 1.68 | 16.3 | 2.10 | 1.00 | 4.00 |
| 550 | O–V | 1.68 | 14.2 | 2.15 | 1.00 | 4.00 |
| 800 | O–V | 1.68 | 13.4 | 2.25 | 1.00 | 4.00 |
| 1075 | O–V | 1.68 | 13.7 | 2.30 | 1.00 | 4.00 |
| 1325 | O–V | 1.68 | 13.6 | 2.45 | 1.00 | 4.00 |
| 300 | O–Cu | 1.98 | 7.7 | 2.90 | 0.67 | 4.00 |
| 550 | O–Cu | 1.98 | 5.9 | 2.95 | 0.67 | 4.00 |
| 800 | O–Cu | 1.98 | 5.1 | 2.90 | 0.67 | 4.01 |
| 1075 | O–Cu | 1.93 | 4.7 | 2.85 | 0.59 | 3.56 |
| 1325 | O–Cu | 1.93 | 4.3 | 2.75 | 0.55 | 3.28 |
| 300 | O–I | 3.33 | 4.6 | 4.20 | 1.01 | 12.14 |
| 550 | O–I | 3.33 | 3.4 | 4.20 | 1.01 | 12.18 |
| 800 | O–I | 3.33 | 2.9 | 4.10 | 0.96 | 11.57 |
| 300 | V–V | 3.88 | 1.9 | 4.15 | 0.67 | 0.67 |
| 550 | V–V | 3.93 | 1.3 | 4.15 | 0.67 | 0.67 |
| 800 | V–V | 3.88 | 1.2 | 4.15 | 0.69 | 0.69 |
| 300 | V–Cu | 3.48 | 8.2 | 4.00 | 2.67 | 4.00 |
| 550 | V–Cu | 3.48 | 6.7 | 4.15 | 2.67 | 4.00 |
| 800 | V–Cu | 3.48 | 5.6 | 4.30 | 2.66 | 4.00 |
| 1325 | V–Cu | 3.33 | 3.1 | 4.05 | 1.95 | 2.92 |
| 300 | V–I | 3.62 | 4.0 | 4.05 | 0.67 | 2.00 |
| 550 | V–I | 3.62 | 3.3 | 4.05 | 0.67 | 2.00 |
| 800 | V–I | 3.68 | 3.0 | 4.10 | 0.68 | 2.05 |
| 300 | Cu–Cu | 3.88 | 2.8 | 4.35 | 1.00 | 1.00 |
| 550 | Cu–Cu | 3.78 | 1.9 | 4.50 | 1.00 | 1.00 |
| 800 | Cu–Cu | 3.93 | 1.3 | 4.50 | 1.00 | 1.00 |
| 300 | Cu–I | 2.53 | 22.0 | 3.05 | 1.00 | 2.00 |
| 550 | Cu–I | 2.53 | 15.2 | 3.15 | 1.00 | 2.00 |
| 800 | Cu–I | 2.58 | 12.8 | 3.30 | 1.00 | 2.00 |
| 1075 | Cu–I | 2.48 | 6.3 | 4.45 | 1.36 | 2.73 |
| 1325 | Cu–I | 2.53 | 5.8 | 4.40 | 1.25 | 2.50 |

### Vibrational spectra

Each element's spectrum is the power of the Fourier transform of its velocities, in overlapping windows of 4 ps, with the frequencies corrected for the time step. For comparison the 1008 harmonic modes of the same box were found at 0 K by finite displacements, up to 31.8 THz, and none is imaginary beyond 0.3i THz. The difference between the two is from expansion and anharmonic motion.

The spectrum of Be in 1/THz, smoothed by a Gaussian of σ = 0.30 THz, up to 36.2 THz and without the empty rows:

| THz | Harmonic | 300 K | 550 K | 800 K | 1075 K | 1325 K |
| --- | --- | --- | --- | --- | --- | --- |
| 0.25 | 0.001 | 0.000 | 0.000 | 0.000 | 0.001 | 0.001 |
| 0.75 | 0.000 | 0.000 | 0.000 | 0.001 | 0.002 | 0.004 |
| 1.25 | 0.002 | 0.001 | 0.002 | 0.003 | 0.006 | 0.008 |
| 1.75 | 0.004 | 0.004 | 0.005 | 0.006 | 0.009 | 0.012 |
| 2.25 | 0.008 | 0.008 | 0.010 | 0.010 | 0.011 | 0.014 |
| 2.75 | 0.011 | 0.011 | 0.011 | 0.011 | 0.012 | 0.015 |
| 3.25 | 0.011 | 0.011 | 0.011 | 0.012 | 0.014 | 0.016 |
| 3.75 | 0.013 | 0.012 | 0.014 | 0.015 | 0.014 | 0.016 |
| 4.25 | 0.014 | 0.013 | 0.015 | 0.015 | 0.015 | 0.016 |
| 4.75 | 0.013 | 0.012 | 0.012 | 0.013 | 0.014 | 0.016 |
| 5.25 | 0.011 | 0.011 | 0.012 | 0.012 | 0.014 | 0.016 |
| 5.75 | 0.011 | 0.010 | 0.013 | 0.012 | 0.014 | 0.016 |
| 6.25 | 0.012 | 0.012 | 0.013 | 0.013 | 0.014 | 0.016 |
| 6.75 | 0.013 | 0.013 | 0.013 | 0.012 | 0.014 | 0.017 |
| 7.25 | 0.010 | 0.010 | 0.010 | 0.012 | 0.014 | 0.018 |
| 7.75 | 0.010 | 0.011 | 0.011 | 0.012 | 0.016 | 0.021 |
| 8.25 | 0.012 | 0.012 | 0.011 | 0.013 | 0.019 | 0.024 |
| 8.75 | 0.011 | 0.012 | 0.013 | 0.015 | 0.022 | 0.027 |
| 9.25 | 0.011 | 0.013 | 0.015 | 0.017 | 0.024 | 0.030 |
| 9.75 | 0.012 | 0.014 | 0.016 | 0.018 | 0.025 | 0.031 |
| 10.25 | 0.015 | 0.016 | 0.017 | 0.019 | 0.027 | 0.031 |
| 10.75 | 0.015 | 0.016 | 0.017 | 0.020 | 0.028 | 0.031 |
| 11.25 | 0.013 | 0.016 | 0.019 | 0.021 | 0.028 | 0.033 |
| 11.75 | 0.017 | 0.017 | 0.021 | 0.023 | 0.029 | 0.036 |
| 12.25 | 0.017 | 0.018 | 0.021 | 0.023 | 0.031 | 0.038 |
| 12.75 | 0.019 | 0.019 | 0.020 | 0.023 | 0.031 | 0.040 |
| 13.25 | 0.018 | 0.018 | 0.018 | 0.024 | 0.033 | 0.043 |
| 13.75 | 0.015 | 0.016 | 0.017 | 0.024 | 0.036 | 0.043 |
| 14.25 | 0.011 | 0.012 | 0.016 | 0.025 | 0.042 | 0.045 |
| 14.75 | 0.007 | 0.009 | 0.015 | 0.027 | 0.047 | 0.049 |
| 15.25 | 0.004 | 0.007 | 0.015 | 0.031 | 0.051 | 0.052 |
| 15.75 | 0.000 | 0.007 | 0.020 | 0.042 | 0.058 | 0.054 |
| 16.25 | 0.000 | 0.009 | 0.031 | 0.059 | 0.064 | 0.056 |
| 16.75 | 0.000 | 0.016 | 0.054 | 0.082 | 0.070 | 0.060 |
| 17.25 | 0.000 | 0.040 | 0.095 | 0.103 | 0.077 | 0.063 |
| 17.75 | 0.006 | 0.112 | 0.135 | 0.116 | 0.083 | 0.065 |
| 18.25 | 0.102 | 0.178 | 0.149 | 0.125 | 0.087 | 0.071 |
| 18.75 | 0.217 | 0.179 | 0.160 | 0.121 | 0.084 | 0.073 |
| 19.25 | 0.167 | 0.197 | 0.145 | 0.111 | 0.080 | 0.069 |
| 19.75 | 0.205 | 0.165 | 0.121 | 0.103 | 0.077 | 0.064 |
| 20.25 | 0.209 | 0.120 | 0.101 | 0.085 | 0.071 | 0.060 |
| 20.75 | 0.119 | 0.104 | 0.076 | 0.069 | 0.066 | 0.055 |
| 21.25 | 0.112 | 0.071 | 0.065 | 0.064 | 0.063 | 0.049 |
| 21.75 | 0.067 | 0.061 | 0.059 | 0.054 | 0.055 | 0.046 |
| 22.25 | 0.063 | 0.056 | 0.052 | 0.046 | 0.046 | 0.042 |
| 22.75 | 0.053 | 0.054 | 0.048 | 0.041 | 0.039 | 0.036 |
| 23.25 | 0.080 | 0.048 | 0.039 | 0.035 | 0.033 | 0.033 |
| 23.75 | 0.061 | 0.034 | 0.030 | 0.028 | 0.028 | 0.029 |
| 24.25 | 0.028 | 0.022 | 0.023 | 0.022 | 0.024 | 0.025 |
| 24.75 | 0.018 | 0.015 | 0.018 | 0.020 | 0.020 | 0.022 |
| 25.25 | 0.011 | 0.016 | 0.018 | 0.017 | 0.017 | 0.019 |
| 25.75 | 0.018 | 0.015 | 0.014 | 0.014 | 0.015 | 0.017 |
| 26.25 | 0.012 | 0.012 | 0.012 | 0.013 | 0.013 | 0.015 |
| 26.75 | 0.013 | 0.010 | 0.011 | 0.011 | 0.011 | 0.013 |
| 27.25 | 0.012 | 0.008 | 0.009 | 0.010 | 0.011 | 0.013 |
| 27.75 | 0.005 | 0.008 | 0.010 | 0.012 | 0.011 | 0.013 |
| 28.25 | 0.008 | 0.012 | 0.011 | 0.012 | 0.011 | 0.013 |
| 28.75 | 0.013 | 0.012 | 0.011 | 0.010 | 0.012 | 0.013 |
| 29.25 | 0.014 | 0.011 | 0.008 | 0.008 | 0.011 | 0.012 |
| 29.75 | 0.013 | 0.008 | 0.007 | 0.008 | 0.010 | 0.012 |
| 30.25 | 0.007 | 0.006 | 0.007 | 0.007 | 0.009 | 0.011 |
| 30.75 | 0.007 | 0.007 | 0.006 | 0.006 | 0.008 | 0.010 |
| 31.25 | 0.008 | 0.005 | 0.004 | 0.005 | 0.007 | 0.008 |
| 31.75 | 0.005 | 0.002 | 0.003 | 0.004 | 0.006 | 0.007 |
| 32.25 | 0.001 | 0.002 | 0.003 | 0.004 | 0.005 | 0.006 |
| 32.75 | 0.000 | 0.001 | 0.002 | 0.003 | 0.005 | 0.006 |
| 33.25 | 0.000 | 0.001 | 0.002 | 0.003 | 0.004 | 0.005 |
| 33.75 | 0.000 | 0.001 | 0.002 | 0.003 | 0.004 | 0.005 |
| 34.25 | 0.000 | 0.001 | 0.002 | 0.003 | 0.003 | 0.004 |
| 34.75 | 0.000 | 0.001 | 0.002 | 0.003 | 0.003 | 0.004 |
| 35.25 | 0.000 | 0.001 | 0.002 | 0.003 | 0.003 | 0.003 |
| 35.75 | 0.000 | 0.001 | 0.002 | 0.003 | 0.003 | 0.003 |
| 36.25 | 0.000 | 0.001 | 0.002 | 0.003 | 0.003 | 0.003 |

The spectrum of O in 1/THz, smoothed by a Gaussian of σ = 0.30 THz, up to 36.2 THz and without the empty rows:

| THz | Harmonic | 300 K | 550 K | 800 K | 1075 K | 1325 K |
| --- | --- | --- | --- | --- | --- | --- |
| 0.25 | 0.002 | 0.000 | 0.000 | 0.000 | 0.002 | 0.003 |
| 0.75 | 0.001 | 0.000 | 0.001 | 0.002 | 0.007 | 0.011 |
| 1.25 | 0.005 | 0.004 | 0.006 | 0.008 | 0.017 | 0.023 |
| 1.75 | 0.017 | 0.013 | 0.016 | 0.017 | 0.028 | 0.034 |
| 2.25 | 0.035 | 0.031 | 0.035 | 0.033 | 0.037 | 0.042 |
| 2.75 | 0.046 | 0.046 | 0.043 | 0.044 | 0.044 | 0.048 |
| 3.25 | 0.044 | 0.047 | 0.044 | 0.049 | 0.049 | 0.052 |
| 3.75 | 0.049 | 0.048 | 0.049 | 0.052 | 0.050 | 0.053 |
| 4.25 | 0.045 | 0.046 | 0.052 | 0.052 | 0.051 | 0.053 |
| 4.75 | 0.047 | 0.044 | 0.045 | 0.044 | 0.053 | 0.054 |
| 5.25 | 0.037 | 0.039 | 0.042 | 0.042 | 0.054 | 0.055 |
| 5.75 | 0.045 | 0.045 | 0.052 | 0.048 | 0.052 | 0.054 |
| 6.25 | 0.055 | 0.056 | 0.055 | 0.053 | 0.051 | 0.052 |
| 6.75 | 0.053 | 0.052 | 0.050 | 0.052 | 0.050 | 0.052 |
| 7.25 | 0.041 | 0.045 | 0.045 | 0.051 | 0.052 | 0.052 |
| 7.75 | 0.045 | 0.054 | 0.051 | 0.054 | 0.055 | 0.052 |
| 8.25 | 0.054 | 0.059 | 0.051 | 0.055 | 0.058 | 0.055 |
| 8.75 | 0.058 | 0.057 | 0.055 | 0.059 | 0.061 | 0.059 |
| 9.25 | 0.059 | 0.061 | 0.061 | 0.063 | 0.064 | 0.063 |
| 9.75 | 0.056 | 0.061 | 0.062 | 0.061 | 0.068 | 0.067 |
| 10.25 | 0.063 | 0.064 | 0.063 | 0.062 | 0.069 | 0.067 |
| 10.75 | 0.068 | 0.068 | 0.067 | 0.067 | 0.067 | 0.063 |
| 11.25 | 0.073 | 0.069 | 0.074 | 0.073 | 0.062 | 0.057 |
| 11.75 | 0.070 | 0.069 | 0.078 | 0.075 | 0.053 | 0.049 |
| 12.25 | 0.072 | 0.073 | 0.075 | 0.067 | 0.044 | 0.042 |
| 12.75 | 0.072 | 0.067 | 0.061 | 0.056 | 0.037 | 0.036 |
| 13.25 | 0.054 | 0.051 | 0.046 | 0.044 | 0.032 | 0.031 |
| 13.75 | 0.036 | 0.041 | 0.038 | 0.036 | 0.028 | 0.028 |
| 14.25 | 0.035 | 0.035 | 0.033 | 0.030 | 0.026 | 0.025 |
| 14.75 | 0.034 | 0.028 | 0.022 | 0.020 | 0.024 | 0.022 |
| 15.25 | 0.022 | 0.013 | 0.011 | 0.013 | 0.020 | 0.020 |
| 15.75 | 0.001 | 0.005 | 0.007 | 0.010 | 0.018 | 0.017 |
| 16.25 | 0.000 | 0.003 | 0.006 | 0.010 | 0.016 | 0.015 |
| 16.75 | 0.000 | 0.003 | 0.007 | 0.011 | 0.014 | 0.014 |
| 17.25 | 0.000 | 0.005 | 0.010 | 0.012 | 0.013 | 0.013 |
| 17.75 | 0.001 | 0.011 | 0.014 | 0.013 | 0.013 | 0.013 |
| 18.25 | 0.009 | 0.018 | 0.016 | 0.015 | 0.013 | 0.013 |
| 18.75 | 0.021 | 0.019 | 0.018 | 0.015 | 0.013 | 0.014 |
| 19.25 | 0.017 | 0.022 | 0.017 | 0.016 | 0.014 | 0.015 |
| 19.75 | 0.022 | 0.019 | 0.017 | 0.017 | 0.015 | 0.016 |
| 20.25 | 0.020 | 0.018 | 0.017 | 0.018 | 0.015 | 0.016 |
| 20.75 | 0.021 | 0.020 | 0.018 | 0.020 | 0.017 | 0.017 |
| 21.25 | 0.024 | 0.020 | 0.020 | 0.020 | 0.018 | 0.018 |
| 21.75 | 0.022 | 0.021 | 0.018 | 0.018 | 0.019 | 0.019 |
| 22.25 | 0.020 | 0.015 | 0.016 | 0.018 | 0.021 | 0.020 |
| 22.75 | 0.010 | 0.015 | 0.019 | 0.019 | 0.021 | 0.020 |
| 23.25 | 0.021 | 0.019 | 0.019 | 0.018 | 0.021 | 0.020 |
| 23.75 | 0.023 | 0.017 | 0.017 | 0.018 | 0.022 | 0.021 |
| 24.25 | 0.017 | 0.014 | 0.016 | 0.019 | 0.023 | 0.022 |
| 24.75 | 0.013 | 0.013 | 0.020 | 0.024 | 0.024 | 0.023 |
| 25.25 | 0.013 | 0.024 | 0.027 | 0.025 | 0.025 | 0.024 |
| 25.75 | 0.033 | 0.030 | 0.027 | 0.026 | 0.025 | 0.025 |
| 26.25 | 0.029 | 0.029 | 0.028 | 0.028 | 0.025 | 0.025 |
| 26.75 | 0.027 | 0.029 | 0.027 | 0.025 | 0.026 | 0.025 |
| 27.25 | 0.032 | 0.022 | 0.023 | 0.025 | 0.026 | 0.024 |
| 27.75 | 0.014 | 0.022 | 0.025 | 0.025 | 0.025 | 0.024 |
| 28.25 | 0.021 | 0.028 | 0.026 | 0.024 | 0.025 | 0.024 |
| 28.75 | 0.028 | 0.027 | 0.022 | 0.021 | 0.025 | 0.024 |
| 29.25 | 0.026 | 0.022 | 0.017 | 0.021 | 0.023 | 0.021 |
| 29.75 | 0.024 | 0.016 | 0.023 | 0.024 | 0.019 | 0.016 |
| 30.25 | 0.012 | 0.027 | 0.028 | 0.019 | 0.014 | 0.012 |
| 30.75 | 0.034 | 0.029 | 0.020 | 0.011 | 0.010 | 0.009 |
| 31.25 | 0.033 | 0.015 | 0.009 | 0.006 | 0.007 | 0.006 |
| 31.75 | 0.016 | 0.005 | 0.004 | 0.004 | 0.005 | 0.005 |
| 32.25 | 0.003 | 0.002 | 0.002 | 0.003 | 0.003 | 0.004 |
| 32.75 | 0.000 | 0.001 | 0.002 | 0.002 | 0.003 | 0.003 |
| 33.25 | 0.000 | 0.001 | 0.001 | 0.002 | 0.002 | 0.003 |
| 33.75 | 0.000 | 0.001 | 0.001 | 0.001 | 0.002 | 0.002 |
| 34.25 | 0.000 | 0.001 | 0.001 | 0.001 | 0.002 | 0.002 |
| 34.75 | 0.000 | 0.000 | 0.001 | 0.001 | 0.001 | 0.002 |
| 35.25 | 0.000 | 0.000 | 0.001 | 0.001 | 0.001 | 0.001 |
| 35.75 | 0.000 | 0.000 | 0.001 | 0.001 | 0.001 | 0.001 |
| 36.25 | 0.000 | 0.000 | 0.001 | 0.001 | 0.001 | 0.001 |

The spectrum of V in 1/THz, smoothed by a Gaussian of σ = 0.30 THz, up to 36.2 THz and without the empty rows:

| THz | Harmonic | 300 K | 550 K | 800 K | 1075 K | 1325 K |
| --- | --- | --- | --- | --- | --- | --- |
| 0.25 | 0.005 | 0.000 | 0.000 | 0.000 | 0.003 | 0.005 |
| 0.75 | 0.001 | 0.001 | 0.002 | 0.003 | 0.011 | 0.019 |
| 1.25 | 0.010 | 0.007 | 0.012 | 0.015 | 0.030 | 0.042 |
| 1.75 | 0.030 | 0.024 | 0.031 | 0.033 | 0.049 | 0.059 |
| 2.25 | 0.055 | 0.055 | 0.063 | 0.062 | 0.061 | 0.066 |
| 2.75 | 0.068 | 0.070 | 0.070 | 0.074 | 0.069 | 0.072 |
| 3.25 | 0.072 | 0.073 | 0.069 | 0.076 | 0.074 | 0.075 |
| 3.75 | 0.085 | 0.080 | 0.081 | 0.085 | 0.073 | 0.075 |
| 4.25 | 0.077 | 0.077 | 0.087 | 0.087 | 0.074 | 0.075 |
| 4.75 | 0.078 | 0.074 | 0.075 | 0.074 | 0.076 | 0.073 |
| 5.25 | 0.062 | 0.063 | 0.064 | 0.062 | 0.071 | 0.071 |
| 5.75 | 0.059 | 0.059 | 0.070 | 0.064 | 0.065 | 0.067 |
| 6.25 | 0.062 | 0.068 | 0.069 | 0.066 | 0.060 | 0.058 |
| 6.75 | 0.064 | 0.069 | 0.065 | 0.062 | 0.055 | 0.053 |
| 7.25 | 0.055 | 0.058 | 0.054 | 0.054 | 0.051 | 0.049 |
| 7.75 | 0.049 | 0.055 | 0.050 | 0.049 | 0.050 | 0.045 |
| 8.25 | 0.050 | 0.050 | 0.043 | 0.044 | 0.048 | 0.043 |
| 8.75 | 0.043 | 0.044 | 0.043 | 0.047 | 0.047 | 0.045 |
| 9.25 | 0.055 | 0.056 | 0.051 | 0.052 | 0.049 | 0.051 |
| 9.75 | 0.062 | 0.057 | 0.051 | 0.048 | 0.053 | 0.056 |
| 10.25 | 0.052 | 0.051 | 0.049 | 0.047 | 0.056 | 0.056 |
| 10.75 | 0.041 | 0.044 | 0.044 | 0.044 | 0.056 | 0.052 |
| 11.25 | 0.035 | 0.037 | 0.040 | 0.041 | 0.051 | 0.044 |
| 11.75 | 0.034 | 0.039 | 0.044 | 0.043 | 0.041 | 0.037 |
| 12.25 | 0.050 | 0.047 | 0.047 | 0.041 | 0.030 | 0.030 |
| 12.75 | 0.041 | 0.037 | 0.036 | 0.033 | 0.023 | 0.023 |
| 13.25 | 0.026 | 0.028 | 0.027 | 0.026 | 0.018 | 0.019 |
| 13.75 | 0.024 | 0.026 | 0.023 | 0.021 | 0.015 | 0.015 |
| 14.25 | 0.021 | 0.021 | 0.019 | 0.017 | 0.013 | 0.013 |
| 14.75 | 0.018 | 0.016 | 0.012 | 0.011 | 0.011 | 0.012 |
| 15.25 | 0.011 | 0.007 | 0.006 | 0.007 | 0.009 | 0.011 |
| 15.75 | 0.001 | 0.003 | 0.004 | 0.005 | 0.009 | 0.009 |
| 16.25 | 0.000 | 0.002 | 0.003 | 0.005 | 0.008 | 0.008 |
| 16.75 | 0.000 | 0.002 | 0.004 | 0.006 | 0.008 | 0.008 |
| 17.25 | 0.000 | 0.002 | 0.005 | 0.007 | 0.008 | 0.008 |
| 17.75 | 0.000 | 0.005 | 0.007 | 0.007 | 0.008 | 0.009 |
| 18.25 | 0.005 | 0.009 | 0.008 | 0.009 | 0.009 | 0.010 |
| 18.75 | 0.011 | 0.010 | 0.009 | 0.010 | 0.010 | 0.012 |
| 19.25 | 0.009 | 0.011 | 0.011 | 0.012 | 0.011 | 0.013 |
| 19.75 | 0.010 | 0.013 | 0.013 | 0.016 | 0.013 | 0.015 |
| 20.25 | 0.013 | 0.016 | 0.017 | 0.024 | 0.016 | 0.018 |
| 20.75 | 0.018 | 0.023 | 0.025 | 0.032 | 0.019 | 0.020 |
| 21.25 | 0.031 | 0.033 | 0.033 | 0.031 | 0.022 | 0.021 |
| 21.75 | 0.037 | 0.035 | 0.028 | 0.026 | 0.025 | 0.023 |
| 22.25 | 0.034 | 0.022 | 0.023 | 0.026 | 0.028 | 0.025 |
| 22.75 | 0.014 | 0.022 | 0.028 | 0.027 | 0.028 | 0.026 |
| 23.25 | 0.028 | 0.028 | 0.027 | 0.026 | 0.027 | 0.026 |
| 23.75 | 0.034 | 0.025 | 0.024 | 0.024 | 0.028 | 0.027 |
| 24.25 | 0.026 | 0.021 | 0.021 | 0.023 | 0.029 | 0.029 |
| 24.75 | 0.020 | 0.018 | 0.024 | 0.028 | 0.030 | 0.029 |
| 25.25 | 0.016 | 0.028 | 0.031 | 0.029 | 0.031 | 0.030 |
| 25.75 | 0.037 | 0.032 | 0.030 | 0.031 | 0.031 | 0.030 |
| 26.25 | 0.028 | 0.034 | 0.034 | 0.035 | 0.029 | 0.028 |
| 26.75 | 0.033 | 0.038 | 0.033 | 0.029 | 0.027 | 0.024 |
| 27.25 | 0.041 | 0.027 | 0.025 | 0.023 | 0.024 | 0.021 |
| 27.75 | 0.018 | 0.024 | 0.022 | 0.018 | 0.022 | 0.020 |
| 28.25 | 0.020 | 0.022 | 0.017 | 0.015 | 0.020 | 0.019 |
| 28.75 | 0.016 | 0.015 | 0.013 | 0.014 | 0.019 | 0.018 |
| 29.25 | 0.013 | 0.012 | 0.011 | 0.015 | 0.017 | 0.016 |
| 29.75 | 0.013 | 0.010 | 0.017 | 0.018 | 0.014 | 0.012 |
| 30.25 | 0.006 | 0.019 | 0.022 | 0.014 | 0.010 | 0.008 |
| 30.75 | 0.023 | 0.023 | 0.016 | 0.008 | 0.007 | 0.005 |
| 31.25 | 0.026 | 0.013 | 0.007 | 0.004 | 0.004 | 0.003 |
| 31.75 | 0.014 | 0.004 | 0.003 | 0.002 | 0.003 | 0.002 |
| 32.25 | 0.002 | 0.001 | 0.001 | 0.001 | 0.002 | 0.002 |
| 32.75 | 0.000 | 0.001 | 0.001 | 0.001 | 0.001 | 0.002 |
| 33.25 | 0.000 | 0.000 | 0.001 | 0.001 | 0.001 | 0.001 |
| 33.75 | 0.000 | 0.000 | 0.001 | 0.001 | 0.001 | 0.001 |
| 34.25 | 0.000 | 0.000 | 0.000 | 0.001 | 0.001 | 0.001 |
| 34.75 | 0.000 | 0.000 | 0.000 | 0.000 | 0.001 | 0.001 |
| 35.25 | 0.000 | 0.000 | 0.000 | 0.000 | 0.001 | 0.001 |
| 35.75 | 0.000 | 0.000 | 0.000 | 0.000 | 0.001 | 0.001 |
| 36.25 | 0.000 | 0.000 | 0.000 | 0.000 | 0.000 | 0.001 |

The spectrum of Cu in 1/THz, smoothed by a Gaussian of σ = 0.30 THz, up to 36.2 THz and without the empty rows:

| THz | Harmonic | 300 K | 550 K | 800 K | 1075 K | 1325 K |
| --- | --- | --- | --- | --- | --- | --- |
| 0.25 | 0.006 | 0.000 | 0.000 | 0.001 | 0.052 | 0.081 |
| 0.75 | 0.003 | 0.003 | 0.004 | 0.009 | 0.115 | 0.158 |
| 1.25 | 0.027 | 0.022 | 0.029 | 0.043 | 0.181 | 0.219 |
| 1.75 | 0.061 | 0.056 | 0.070 | 0.085 | 0.203 | 0.222 |
| 2.25 | 0.091 | 0.106 | 0.117 | 0.128 | 0.185 | 0.192 |
| 2.75 | 0.131 | 0.151 | 0.142 | 0.165 | 0.157 | 0.151 |
| 3.25 | 0.175 | 0.188 | 0.180 | 0.195 | 0.128 | 0.116 |
| 3.75 | 0.220 | 0.197 | 0.199 | 0.200 | 0.107 | 0.098 |
| 4.25 | 0.156 | 0.153 | 0.170 | 0.172 | 0.104 | 0.091 |
| 4.75 | 0.128 | 0.137 | 0.139 | 0.138 | 0.102 | 0.086 |
| 5.25 | 0.117 | 0.135 | 0.136 | 0.136 | 0.094 | 0.075 |
| 5.75 | 0.122 | 0.141 | 0.166 | 0.158 | 0.084 | 0.069 |
| 6.25 | 0.170 | 0.180 | 0.171 | 0.142 | 0.071 | 0.061 |
| 6.75 | 0.167 | 0.142 | 0.121 | 0.092 | 0.060 | 0.052 |
| 7.25 | 0.083 | 0.072 | 0.064 | 0.056 | 0.049 | 0.045 |
| 7.75 | 0.048 | 0.050 | 0.044 | 0.043 | 0.041 | 0.037 |
| 8.25 | 0.049 | 0.048 | 0.037 | 0.036 | 0.034 | 0.027 |
| 8.75 | 0.041 | 0.035 | 0.029 | 0.028 | 0.026 | 0.021 |
| 9.25 | 0.026 | 0.026 | 0.023 | 0.023 | 0.020 | 0.017 |
| 9.75 | 0.026 | 0.022 | 0.020 | 0.018 | 0.016 | 0.014 |
| 10.25 | 0.026 | 0.021 | 0.018 | 0.015 | 0.014 | 0.013 |
| 10.75 | 0.022 | 0.016 | 0.015 | 0.014 | 0.012 | 0.011 |
| 11.25 | 0.012 | 0.012 | 0.014 | 0.013 | 0.011 | 0.009 |
| 11.75 | 0.011 | 0.012 | 0.014 | 0.013 | 0.010 | 0.008 |
| 12.25 | 0.018 | 0.015 | 0.014 | 0.012 | 0.010 | 0.008 |
| 12.75 | 0.017 | 0.013 | 0.011 | 0.010 | 0.010 | 0.008 |
| 13.25 | 0.011 | 0.009 | 0.009 | 0.008 | 0.009 | 0.009 |
| 13.75 | 0.007 | 0.008 | 0.008 | 0.007 | 0.009 | 0.009 |
| 14.25 | 0.008 | 0.007 | 0.006 | 0.006 | 0.010 | 0.009 |
| 14.75 | 0.005 | 0.005 | 0.004 | 0.005 | 0.009 | 0.008 |
| 15.25 | 0.003 | 0.003 | 0.003 | 0.004 | 0.008 | 0.007 |
| 15.75 | 0.000 | 0.002 | 0.002 | 0.003 | 0.007 | 0.006 |
| 16.25 | 0.000 | 0.001 | 0.002 | 0.002 | 0.005 | 0.005 |
| 16.75 | 0.000 | 0.001 | 0.002 | 0.002 | 0.004 | 0.004 |
| 17.25 | 0.000 | 0.001 | 0.001 | 0.002 | 0.003 | 0.004 |
| 17.75 | 0.000 | 0.001 | 0.001 | 0.002 | 0.003 | 0.003 |
| 18.25 | 0.000 | 0.001 | 0.001 | 0.001 | 0.003 | 0.002 |
| 18.75 | 0.001 | 0.001 | 0.001 | 0.001 | 0.002 | 0.002 |
| 19.25 | 0.001 | 0.001 | 0.001 | 0.001 | 0.002 | 0.002 |
| 19.75 | 0.000 | 0.001 | 0.001 | 0.001 | 0.002 | 0.002 |
| 20.25 | 0.000 | 0.001 | 0.001 | 0.001 | 0.001 | 0.002 |
| 20.75 | 0.000 | 0.001 | 0.001 | 0.001 | 0.001 | 0.001 |
| 21.25 | 0.000 | 0.001 | 0.001 | 0.001 | 0.001 | 0.001 |
| 21.75 | 0.000 | 0.000 | 0.001 | 0.001 | 0.001 | 0.001 |
| 22.25 | 0.000 | 0.000 | 0.001 | 0.001 | 0.001 | 0.001 |
| 22.75 | 0.000 | 0.000 | 0.001 | 0.001 | 0.001 | 0.001 |
| 23.25 | 0.001 | 0.001 | 0.001 | 0.000 | 0.001 | 0.001 |
| 23.75 | 0.001 | 0.000 | 0.000 | 0.000 | 0.001 | 0.001 |
| 24.25 | 0.000 | 0.000 | 0.000 | 0.000 | 0.001 | 0.001 |
| 24.75 | 0.000 | 0.000 | 0.000 | 0.000 | 0.001 | 0.001 |

The spectrum of I in 1/THz, smoothed by a Gaussian of σ = 0.30 THz, up to 36.2 THz and without the empty rows:

| THz | Harmonic | 300 K | 550 K | 800 K | 1075 K | 1325 K |
| --- | --- | --- | --- | --- | --- | --- |
| 0.25 | 0.012 | 0.000 | 0.001 | 0.004 | 0.067 | 0.097 |
| 0.75 | 0.013 | 0.014 | 0.020 | 0.041 | 0.341 | 0.395 |
| 1.25 | 0.168 | 0.161 | 0.190 | 0.252 | 0.573 | 0.564 |
| 1.75 | 0.522 | 0.457 | 0.498 | 0.543 | 0.369 | 0.321 |
| 2.25 | 0.432 | 0.460 | 0.445 | 0.398 | 0.180 | 0.147 |
| 2.75 | 0.228 | 0.282 | 0.226 | 0.193 | 0.099 | 0.088 |
| 3.25 | 0.114 | 0.130 | 0.109 | 0.098 | 0.067 | 0.065 |
| 3.75 | 0.088 | 0.083 | 0.078 | 0.074 | 0.053 | 0.052 |
| 4.25 | 0.068 | 0.074 | 0.081 | 0.075 | 0.047 | 0.048 |
| 4.75 | 0.087 | 0.075 | 0.075 | 0.068 | 0.045 | 0.047 |
| 5.25 | 0.051 | 0.054 | 0.062 | 0.064 | 0.039 | 0.037 |
| 5.75 | 0.050 | 0.059 | 0.072 | 0.069 | 0.030 | 0.028 |
| 6.25 | 0.066 | 0.070 | 0.067 | 0.053 | 0.022 | 0.022 |
| 6.75 | 0.053 | 0.043 | 0.036 | 0.025 | 0.016 | 0.016 |
| 7.25 | 0.017 | 0.015 | 0.013 | 0.011 | 0.011 | 0.011 |
| 7.75 | 0.005 | 0.006 | 0.006 | 0.006 | 0.007 | 0.008 |
| 8.25 | 0.003 | 0.004 | 0.004 | 0.005 | 0.005 | 0.006 |
| 8.75 | 0.003 | 0.003 | 0.003 | 0.004 | 0.004 | 0.004 |
| 9.25 | 0.001 | 0.002 | 0.003 | 0.003 | 0.003 | 0.004 |
| 9.75 | 0.001 | 0.001 | 0.002 | 0.002 | 0.002 | 0.003 |
| 10.25 | 0.001 | 0.001 | 0.002 | 0.002 | 0.002 | 0.002 |
| 10.75 | 0.001 | 0.001 | 0.002 | 0.002 | 0.001 | 0.002 |
| 11.25 | 0.000 | 0.001 | 0.001 | 0.002 | 0.001 | 0.002 |
| 11.75 | 0.000 | 0.001 | 0.001 | 0.001 | 0.001 | 0.001 |
| 12.25 | 0.000 | 0.001 | 0.001 | 0.001 | 0.001 | 0.001 |
| 12.75 | 0.001 | 0.001 | 0.001 | 0.001 | 0.001 | 0.001 |
| 13.25 | 0.000 | 0.000 | 0.001 | 0.001 | 0.001 | 0.001 |
| 13.75 | 0.000 | 0.000 | 0.000 | 0.000 | 0.001 | 0.001 |
| 14.25 | 0.000 | 0.000 | 0.000 | 0.000 | 0.001 | 0.001 |
| 14.75 | 0.000 | 0.000 | 0.000 | 0.000 | 0.001 | 0.001 |
| 15.25 | 0.000 | 0.000 | 0.000 | 0.000 | 0.001 | 0.002 |
| 15.75 | 0.000 | 0.000 | 0.000 | 0.000 | 0.001 | 0.002 |
| 16.25 | 0.000 | 0.000 | 0.000 | 0.000 | 0.001 | 0.001 |
| 16.75 | 0.000 | 0.000 | 0.000 | 0.000 | 0.001 | 0.001 |
| 17.25 | 0.000 | 0.000 | 0.000 | 0.000 | 0.000 | 0.001 |
| 17.75 | 0.000 | 0.000 | 0.000 | 0.000 | 0.000 | 0.001 |

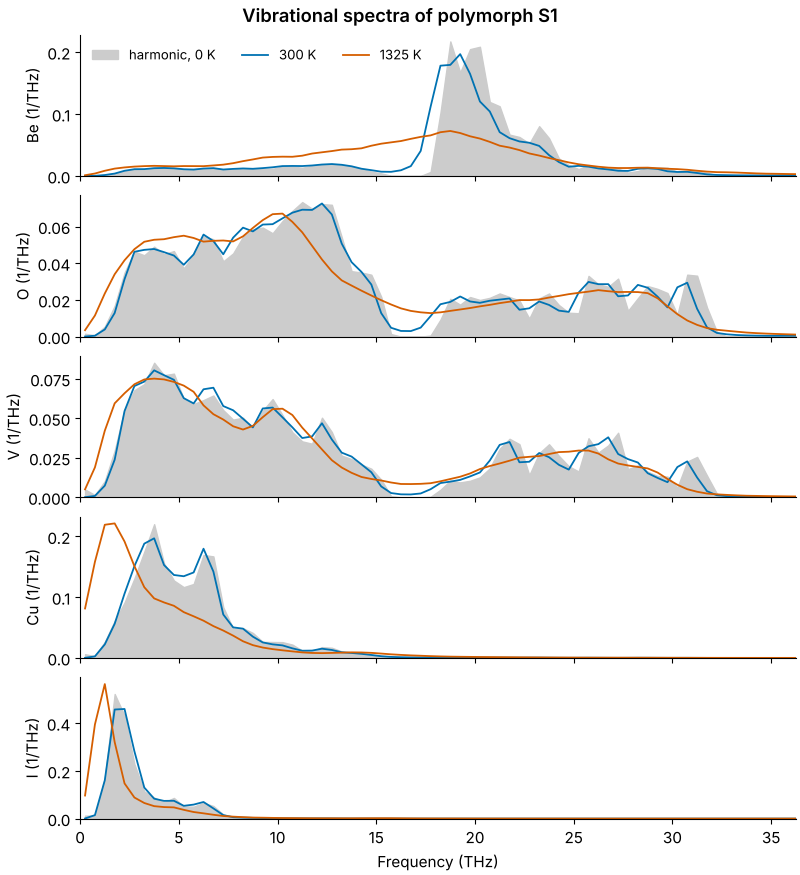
Each element's vibrational spectrum in polymorph S1, from its velocities at 300 and 1325 K, over the harmonic spectrum of the same box at 0 K (grey). Each curve has an area of 1.

Each element's mean frequency is the first moment of its spectrum before smoothing, from 0.2 THz to a quarter above the highest harmonic mode. Broad tails count in it, so it can rise while the peaks fall. The table has it in THz, with the error from the scatter between parts of the run, and its change from the harmonic one.

| Element | Harmonic | 300 K | 550 K | 800 K | 1075 K | 1325 K |
| --- | --- | --- | --- | --- | --- | --- |
| Be | 19.02 | 18.63 ± 0.05 (−2.1%) | 18.27 ± 0.08 (−4.0%) | 17.96 ± 0.02 (−5.6%) | 17.42 ± 0.02 (−8.4%) | 17.03 ± 0.03 (−10.5%) |
| O | 13.80 | 13.68 ± 0.12 (−0.8%) | 13.57 ± 0.08 (−1.7%) | 13.39 ± 0.03 (−2.9%) | 13.22 ± 0.06 (−4.2%) | 12.93 ± 0.09 (−6.3%) |
| V | 12.58 | 12.58 ± 0.11 (+0.0%) | 12.37 ± 0.11 (−1.7%) | 12.24 ± 0.06 (−2.7%) | 12.11 ± 0.06 (−3.8%) | 11.75 ± 0.11 (−6.6%) |
| Cu | 5.48 | 5.45 ± 0.08 (−0.7%) | 5.35 ± 0.03 (−2.5%) | 5.16 ± 0.05 (−6.0%) | 4.48 ± 0.04 (−18.2%) | 4.13 ± 0.09 (−24.7%) |
| I | 2.88 | 2.95 ± 0.06 (+2.6%) | 2.93 ± 0.04 (+1.9%) | 2.79 ± 0.04 (−3.0%) | 2.12 ± 0.08 (−26.2%) | 2.14 ± 0.07 (−25.7%) |

In the heating the potential warned, for 6% of the configurations, that its answers are less reliable.

In the runs at fixed temperatures the potential warned, for 13% of the configurations, that its answers are less reliable.

## The melt of Be3V3Cu2IO12

Classical molecular dynamics of the melt in a learned interatomic potential, with diffusion from mean squared displacements and viscosity from the Green–Kubo relation. A melt has no memory of a polymorph, so this holds for the composition. The box holds 336 atoms for 82 ps, so the melt cannot part into two liquids or lose a gas as a real one might, and diffusion in so small a box is somewhat too slow. The nuclei are classical, and the potential has no explicit electrons.

A box of 336 atoms was melted at 2040 K and drawn out into a cube. Copies were run at 1.05, 1.2 and 1.35 times 1450 K, a working value that was set from the runs on polymorph S1 and is not a melting point. Each settled for 12 ps and was measured for 20 ps at zero pressure, and then ran for 50 ps at its mean volume with a weak thermostat. The time step was 2 fs.

A run is left out if it swelled to over 2.5 times the volume of the crystal at rest, as when something boils off, or if its volume drifted steadily by over 6% from the first three tenths of the measured stretch to the last three. So is any run hotter than one that swelled.

| T (K) | Volume over the crystal's | Drift (%) | Kept |
| --- | --- | --- | --- |
| 1520 | 1.16 ± 0.01 | -1.5 | yes |
| 1740 | 1.21 ± 0.01 | -2.0 | yes |
| 1960 | 1.23 ± 0.02 | -2.3 | yes |

### Density and heat capacity

The enthalpy is measured from the crystal at rest, whose volume is 13.62 Å³ per atom. Errors are from five blocks, and are doubled, since a melt's blocks are correlated. The density is 1.66054 × 29.802/V, where 29.802 is the mean atomic mass.

| T set (K) | T found (K) | Enthalpy (meV/atom) | V (Å³/atom) | Density (g/cm³) |
| --- | --- | --- | --- | --- |
| 1520 | 1515 | 526.4 ± 10.4 | 15.86 ± 0.10 | 3.119 ± 0.021 |
| 1740 | 1772 | 620.6 ± 6.3 | 16.44 ± 0.18 | 3.011 ± 0.032 |
| 1960 | 1977 | 694.5 ± 15.4 | 16.69 ± 0.23 | 2.965 ± 0.041 |

A melt that is still settling, or boiling, shows a drift. These are successive tenths of each measured stretch, as the enthalpy and V.

| Tenth | 1520 K | 1740 K | 1960 K |
| --- | --- | --- | --- |
| 1 | 505.4, 15.78 | 618.5, 16.75 | 705.6, 17.24 |
| 2 | 536.8, 15.93 | 622.5, 16.65 | 683.8, 17.01 |
| 3 | 536.7, 16.18 | 612.6, 16.49 | 672.9, 16.91 |
| 4 | 549.7, 15.94 | 619.5, 16.67 | 663.6, 16.34 |
| 5 | 537.6, 15.75 | 620.4, 16.35 | 698.3, 16.42 |
| 6 | 528.7, 15.98 | 636.0, 16.22 | 720.1, 16.46 |
| 7 | 520.2, 15.91 | 636.9, 16.33 | 714.5, 16.56 |
| 8 | 519.3, 15.58 | 616.4, 16.41 | 706.5, 16.81 |
| 9 | 522.1, 15.77 | 608.1, 16.10 | 689.8, 16.19 |
| 10 | 507.4, 15.84 | 615.0, 16.38 | 689.8, 16.99 |

A straight line's slope is Σ (T − T̄) y / Σ (T − T̄)², with the temperatures found, and its error is from the points' errors or their scatter, whichever is larger. With y = ln V the expansion is 11.92/107173 = 111 ± 32 × 10⁻⁶/K, and with y the enthalpy the heat capacity is 39007/107173 = 0.3640 meV/K per atom, or 4.22 ± 0.46 k.

### Structure

g(r) is the density of one element's atoms at a distance r from another's, over their mean density. It was gathered in steps of 0.05 Å, and is printed in steps of 0.1 Å from the first that isn't empty.

At 1520 K:

| r (Å) | Be–Be | Be–O | Be–V | Be–Cu | Be–I | O–O | O–V | O–Cu | O–I | V–V | V–Cu | V–I | Cu–Cu | Cu–I | I–I |
| --- | --- | --- | --- | --- | --- | --- | --- | --- | --- | --- | --- | --- | --- | --- | --- |
| 1.35 | 0 | 0.64 | 0 | 0 | 0 | 0 | 0 | 0 | 0 | 0 | 0 | 0 | 0 | 0 | 0 |
| 1.45 | 0 | 5.06 | 0 | 0 | 0 | 0 | 0.05 | 0 | 0 | 0 | 0 | 0 | 0 | 0 | 0 |
| 1.55 | 0 | 9.64 | 0 | 0 | 0 | 0 | 2.45 | 0.01 | 0 | 0 | 0 | 0 | 0 | 0 | 0 |
| 1.65 | 0 | 7.03 | 0 | 0 | 0 | 0 | 9.59 | 0.26 | 0 | 0 | 0 | 0 | 0 | 0 | 0 |
| 1.75 | 0 | 3.26 | 0 | 0 | 0 | 0 | 9.55 | 1.82 | 0.05 | 0 | 0 | 0 | 0 | 0 | 0 |
| 1.85 | 0.09 | 1.42 | 0 | 0 | 0 | 0 | 4.92 | 3.70 | 0.27 | 0 | 0 | 0 | 0 | 0 | 0 |
| 1.95 | 0.28 | 0.66 | 0 | 0 | 0 | 0 | 1.94 | 3.69 | 0.46 | 0 | 0 | 0 | 0 | 0 | 0 |
| 2.05 | 0.68 | 0.39 | 0 | 0.01 | 0 | 0 | 0.58 | 2.43 | 0.44 | 0 | 0 | 0 | 0 | 0.02 | 0 |
| 2.15 | 1.06 | 0.27 | 0.01 | 0.07 | 0.03 | 0.02 | 0.21 | 1.55 | 0.20 | 0 | 0 | 0 | 0.08 | 0.07 | 0 |
| 2.25 | 1.47 | 0.20 | 0.05 | 0.30 | 0.01 | 0.14 | 0.10 | 1.05 | 0.12 | 0 | 0.02 | 0 | 0.17 | 0.82 | 0 |
| 2.35 | 1.75 | 0.18 | 0.18 | 0.51 | 0.01 | 0.49 | 0.07 | 0.71 | 0.09 | 0 | 0.07 | 0 | 0.32 | 1.88 | 0 |
| 2.45 | 2.27 | 0.20 | 0.32 | 0.89 | 0.07 | 1.07 | 0.07 | 0.61 | 0.09 | 0 | 0.16 | 0 | 0.54 | 3.40 | 0.30 |
| 2.55 | 3.11 | 0.23 | 0.62 | 1.25 | 0.05 | 1.98 | 0.07 | 0.52 | 0.09 | 0.01 | 0.50 | 0 | 0.55 | 3.35 | 1.86 |
| 2.65 | 3.52 | 0.26 | 1.21 | 1.55 | 0.04 | 2.83 | 0.11 | 0.52 | 0.16 | 0.04 | 0.73 | 0.01 | 0.65 | 2.63 | 4.23 |
| 2.75 | 3.70 | 0.38 | 1.83 | 1.52 | 0.11 | 3.18 | 0.14 | 0.55 | 0.19 | 0.11 | 1.08 | 0.01 | 0.87 | 1.96 | 4.79 |
| 2.85 | 3.12 | 0.45 | 2.76 | 1.69 | 0.21 | 2.89 | 0.17 | 0.57 | 0.25 | 0.23 | 1.38 | 0.04 | 1.20 | 1.63 | 3.10 |
| 2.95 | 2.43 | 0.61 | 3.40 | 1.80 | 0.28 | 2.24 | 0.24 | 0.60 | 0.40 | 0.47 | 1.66 | 0.05 | 1.30 | 1.43 | 1.74 |
| 3.05 | 1.58 | 0.80 | 3.72 | 1.89 | 0.31 | 1.61 | 0.34 | 0.61 | 0.52 | 0.68 | 2.07 | 0.10 | 1.05 | 1.18 | 1.68 |
| 3.15 | 0.88 | 0.92 | 3.54 | 1.42 | 0.42 | 1.15 | 0.48 | 0.69 | 0.60 | 1.16 | 2.26 | 0.17 | 1.39 | 1.12 | 1.12 |
| 3.25 | 0.58 | 1.09 | 2.62 | 1.29 | 0.43 | 0.90 | 0.61 | 0.74 | 0.74 | 1.35 | 2.29 | 0.22 | 1.19 | 1.01 | 1.28 |
| 3.35 | 0.44 | 1.16 | 1.63 | 1.02 | 0.41 | 0.74 | 0.77 | 0.83 | 0.85 | 1.32 | 2.50 | 0.37 | 1.31 | 1.14 | 1.34 |
| 3.45 | 0.44 | 1.29 | 0.92 | 0.83 | 0.45 | 0.70 | 0.88 | 0.85 | 0.87 | 1.29 | 2.20 | 0.47 | 1.11 | 0.99 | 1.58 |
| 3.55 | 0.48 | 1.36 | 0.63 | 0.66 | 0.42 | 0.69 | 1.03 | 0.93 | 0.89 | 1.10 | 1.80 | 0.54 | 1.22 | 0.99 | 1.66 |
| 3.65 | 0.45 | 1.44 | 0.54 | 0.66 | 0.46 | 0.71 | 1.11 | 0.98 | 0.87 | 0.67 | 1.44 | 0.69 | 0.93 | 1.03 | 2.01 |
| 3.75 | 0.54 | 1.53 | 0.53 | 0.60 | 0.45 | 0.71 | 1.23 | 1.05 | 0.91 | 0.44 | 1.14 | 0.74 | 0.85 | 0.88 | 2.31 |
| 3.85 | 0.61 | 1.63 | 0.59 | 0.65 | 0.52 | 0.70 | 1.30 | 1.10 | 0.93 | 0.50 | 0.95 | 0.79 | 0.90 | 0.95 | 1.93 |
| 3.95 | 0.70 | 1.70 | 0.60 | 0.67 | 0.51 | 0.71 | 1.44 | 1.15 | 0.89 | 0.62 | 0.81 | 0.92 | 0.87 | 0.89 | 2.62 |
| 4.05 | 0.89 | 1.75 | 0.66 | 0.70 | 0.53 | 0.71 | 1.58 | 1.18 | 0.90 | 0.70 | 0.68 | 1.03 | 0.84 | 1.03 | 2.20 |
| 4.15 | 0.97 | 1.69 | 0.71 | 0.69 | 0.63 | 0.73 | 1.62 | 1.28 | 0.90 | 0.81 | 0.74 | 1.12 | 0.81 | 0.91 | 2.32 |
| 4.25 | 0.98 | 1.55 | 0.76 | 0.78 | 0.67 | 0.77 | 1.60 | 1.26 | 0.92 | 0.96 | 0.75 | 1.18 | 0.81 | 0.96 | 1.84 |
| 4.35 | 1.12 | 1.35 | 0.87 | 0.74 | 0.66 | 0.84 | 1.49 | 1.28 | 0.85 | 1.09 | 0.69 | 1.23 | 0.82 | 0.98 | 2.34 |
| 4.45 | 1.15 | 1.13 | 0.94 | 0.89 | 0.68 | 0.92 | 1.39 | 1.27 | 0.87 | 1.18 | 0.68 | 1.16 | 0.86 | 0.92 | 2.05 |
| 4.55 | 1.24 | 0.97 | 0.99 | 0.95 | 0.61 | 0.99 | 1.20 | 1.23 | 0.80 | 1.21 | 0.71 | 1.31 | 0.93 | 1.09 | 1.96 |
| 4.65 | 1.26 | 0.85 | 1.11 | 0.92 | 0.73 | 1.07 | 1.11 | 1.13 | 0.80 | 1.32 | 0.78 | 1.21 | 0.83 | 0.98 | 1.56 |
| 4.75 | 1.27 | 0.79 | 1.13 | 1.04 | 0.71 | 1.15 | 0.95 | 1.06 | 0.81 | 1.39 | 0.82 | 1.15 | 0.87 | 1.02 | 1.74 |
| 4.85 | 1.36 | 0.75 | 1.20 | 1.04 | 0.71 | 1.21 | 0.85 | 0.96 | 0.81 | 1.35 | 0.82 | 1.20 | 0.91 | 1.07 | 1.74 |
| 4.95 | 1.35 | 0.74 | 1.23 | 1.01 | 0.72 | 1.27 | 0.83 | 0.89 | 0.78 | 1.36 | 0.91 | 1.09 | 0.93 | 1.05 | 1.79 |
| 5.05 | 1.36 | 0.77 | 1.25 | 1.15 | 0.69 | 1.31 | 0.81 | 0.86 | 0.84 | 1.33 | 0.89 | 1.15 | 1.00 | 1.04 | 1.44 |
| 5.15 | 1.32 | 0.79 | 1.25 | 1.22 | 0.72 | 1.32 | 0.79 | 0.85 | 0.86 | 1.38 | 1.01 | 1.13 | 0.91 | 1.07 | 1.42 |
| 5.25 | 1.31 | 0.82 | 1.23 | 1.16 | 0.66 | 1.30 | 0.81 | 0.85 | 0.88 | 1.32 | 1.01 | 1.09 | 0.93 | 1.09 | 1.31 |
| 5.35 | 1.29 | 0.87 | 1.21 | 1.20 | 0.76 | 1.27 | 0.84 | 0.84 | 0.92 | 1.28 | 0.94 | 1.05 | 0.99 | 0.92 | 1.31 |
| 5.45 | 1.21 | 0.91 | 1.18 | 1.20 | 0.67 | 1.21 | 0.88 | 0.84 | 0.94 | 1.33 | 1.03 | 1.00 | 1.10 | 1.06 | 1.24 |
| 5.55 | 1.09 | 0.96 | 1.21 | 1.21 | 0.74 | 1.13 | 0.86 | 0.84 | 0.96 | 1.29 | 1.01 | 0.96 | 1.00 | 1.03 | 1.30 |
| 5.65 | 1.01 | 1.03 | 1.14 | 1.20 | 0.78 | 1.05 | 0.94 | 0.91 | 0.99 | 1.26 | 1.05 | 0.93 | 1.05 | 1.11 | 1.18 |
| 5.75 | 0.96 | 1.07 | 1.04 | 1.11 | 0.80 | 1.00 | 0.96 | 0.92 | 0.97 | 1.14 | 1.03 | 0.90 | 0.99 | 0.99 | 1.23 |
| 5.85 | 0.92 | 1.10 | 0.97 | 1.12 | 0.81 | 0.93 | 1.02 | 0.93 | 0.96 | 1.09 | 1.07 | 0.91 | 0.96 | 1.00 | 1.31 |
| 5.95 | 0.85 | 1.12 | 0.88 | 1.07 | 0.76 | 0.89 | 1.04 | 0.96 | 0.96 | 1.03 | 1.07 | 0.85 | 0.95 | 0.99 | 1.38 |

At 1740 K:

| r (Å) | Be–Be | Be–O | Be–V | Be–Cu | Be–I | O–O | O–V | O–Cu | O–I | V–V | V–Cu | V–I | Cu–Cu | Cu–I | I–I |
| --- | --- | --- | --- | --- | --- | --- | --- | --- | --- | --- | --- | --- | --- | --- | --- |
| 1.25 | 0 | 0.02 | 0 | 0 | 0 | 0 | 0 | 0 | 0 | 0 | 0 | 0 | 0 | 0 | 0 |
| 1.35 | 0 | 0.97 | 0 | 0 | 0 | 0 | 0 | 0 | 0 | 0 | 0 | 0 | 0 | 0 | 0 |
| 1.45 | 0 | 5.58 | 0 | 0 | 0 | 0 | 0.11 | 0 | 0 | 0 | 0 | 0 | 0 | 0 | 0 |
| 1.55 | 0 | 8.97 | 0 | 0 | 0 | 0 | 2.81 | 0.01 | 0 | 0 | 0 | 0 | 0 | 0 | 0 |
| 1.65 | 0 | 6.71 | 0 | 0 | 0 | 0 | 9.37 | 0.32 | 0.01 | 0 | 0 | 0 | 0 | 0 | 0 |
| 1.75 | 0.01 | 3.47 | 0 | 0 | 0 | 0 | 9.40 | 1.80 | 0.13 | 0 | 0 | 0 | 0 | 0 | 0 |
| 1.85 | 0.04 | 1.57 | 0 | 0 | 0 | 0 | 5.27 | 3.35 | 0.55 | 0 | 0 | 0 | 0 | 0 | 0 |
| 1.95 | 0.37 | 0.74 | 0 | 0 | 0 | 0 | 2.18 | 3.39 | 0.88 | 0 | 0 | 0 | 0 | 0 | 0 |
| 2.05 | 0.67 | 0.41 | 0 | 0.03 | 0 | 0.01 | 0.75 | 2.30 | 0.63 | 0 | 0 | 0 | 0 | 0.02 | 0 |
| 2.15 | 1.15 | 0.31 | 0.03 | 0.07 | 0 | 0.04 | 0.26 | 1.47 | 0.38 | 0 | 0 | 0 | 0.06 | 0.16 | 0 |
| 2.25 | 1.61 | 0.21 | 0.09 | 0.24 | 0.02 | 0.17 | 0.12 | 1.07 | 0.18 | 0 | 0.04 | 0 | 0.17 | 1.16 | 0 |
| 2.35 | 2.14 | 0.25 | 0.23 | 0.47 | 0.02 | 0.52 | 0.10 | 0.80 | 0.12 | 0 | 0.10 | 0 | 0.43 | 2.22 | 0 |
| 2.45 | 2.85 | 0.23 | 0.45 | 0.64 | 0.01 | 1.13 | 0.09 | 0.63 | 0.15 | 0 | 0.33 | 0.02 | 0.73 | 3.48 | 0.18 |
| 2.55 | 3.50 | 0.26 | 0.78 | 0.82 | 0.08 | 1.98 | 0.08 | 0.56 | 0.13 | 0 | 0.59 | 0.01 | 1.08 | 3.69 | 1.42 |
| 2.65 | 4.24 | 0.32 | 1.28 | 1.09 | 0.12 | 2.70 | 0.11 | 0.56 | 0.18 | 0.07 | 0.88 | 0.05 | 1.13 | 2.74 | 3.04 |
| 2.75 | 3.82 | 0.40 | 1.93 | 1.27 | 0.23 | 2.97 | 0.13 | 0.53 | 0.24 | 0.12 | 1.23 | 0.04 | 1.07 | 2.10 | 2.52 |
| 2.85 | 3.47 | 0.50 | 2.63 | 1.28 | 0.43 | 2.74 | 0.17 | 0.59 | 0.31 | 0.24 | 1.56 | 0.07 | 1.37 | 1.60 | 2.07 |
| 2.95 | 2.58 | 0.64 | 3.30 | 1.34 | 0.55 | 2.24 | 0.25 | 0.61 | 0.44 | 0.48 | 1.75 | 0.10 | 1.30 | 1.57 | 1.67 |
| 3.05 | 1.72 | 0.85 | 3.57 | 1.31 | 0.56 | 1.64 | 0.32 | 0.65 | 0.55 | 0.62 | 2.05 | 0.14 | 1.23 | 1.35 | 1.01 |
| 3.15 | 1.08 | 0.94 | 3.25 | 1.23 | 0.66 | 1.19 | 0.45 | 0.67 | 0.71 | 0.97 | 2.31 | 0.29 | 1.16 | 1.09 | 1.05 |
| 3.25 | 0.81 | 1.06 | 2.46 | 1.02 | 0.61 | 0.93 | 0.57 | 0.72 | 0.81 | 1.34 | 2.31 | 0.34 | 1.46 | 1.17 | 1.04 |
| 3.35 | 0.59 | 1.16 | 1.64 | 0.84 | 0.52 | 0.79 | 0.69 | 0.77 | 0.86 | 1.55 | 2.30 | 0.45 | 1.06 | 1.01 | 1.03 |
| 3.45 | 0.51 | 1.27 | 1.00 | 0.73 | 0.48 | 0.71 | 0.82 | 0.85 | 0.93 | 1.36 | 2.18 | 0.59 | 1.10 | 1.03 | 1.45 |
| 3.55 | 0.59 | 1.37 | 0.71 | 0.68 | 0.46 | 0.71 | 0.93 | 0.90 | 0.97 | 1.02 | 1.84 | 0.68 | 1.08 | 1.03 | 1.29 |
| 3.65 | 0.56 | 1.46 | 0.52 | 0.64 | 0.44 | 0.70 | 1.07 | 0.96 | 0.93 | 0.68 | 1.37 | 0.75 | 1.02 | 1.04 | 1.77 |
| 3.75 | 0.63 | 1.55 | 0.51 | 0.60 | 0.43 | 0.70 | 1.12 | 1.05 | 1.01 | 0.50 | 1.10 | 0.91 | 1.03 | 1.04 | 1.47 |
| 3.85 | 0.78 | 1.62 | 0.60 | 0.56 | 0.50 | 0.68 | 1.26 | 1.08 | 1.00 | 0.48 | 0.95 | 0.89 | 0.97 | 0.93 | 1.74 |
| 3.95 | 0.86 | 1.66 | 0.59 | 0.60 | 0.60 | 0.69 | 1.38 | 1.08 | 1.03 | 0.53 | 0.77 | 1.04 | 0.89 | 0.97 | 1.92 |
| 4.05 | 0.90 | 1.73 | 0.64 | 0.56 | 0.54 | 0.69 | 1.42 | 1.15 | 1.01 | 0.67 | 0.72 | 1.21 | 0.77 | 0.92 | 1.54 |
| 4.15 | 1.02 | 1.67 | 0.71 | 0.65 | 0.62 | 0.74 | 1.47 | 1.21 | 0.97 | 0.76 | 0.72 | 1.19 | 1.00 | 0.99 | 1.67 |
| 4.25 | 1.11 | 1.52 | 0.78 | 0.66 | 0.57 | 0.77 | 1.52 | 1.23 | 1.05 | 0.81 | 0.71 | 1.32 | 0.88 | 1.09 | 1.66 |
| 4.35 | 1.24 | 1.30 | 0.85 | 0.69 | 0.64 | 0.83 | 1.47 | 1.26 | 1.00 | 0.98 | 0.68 | 1.20 | 0.81 | 0.94 | 1.61 |
| 4.45 | 1.34 | 1.17 | 0.88 | 0.78 | 0.74 | 0.89 | 1.35 | 1.26 | 0.98 | 0.97 | 0.73 | 1.36 | 0.85 | 1.01 | 1.64 |
| 4.55 | 1.37 | 0.98 | 0.98 | 0.81 | 0.65 | 0.96 | 1.21 | 1.17 | 0.91 | 1.06 | 0.73 | 1.33 | 0.96 | 1.04 | 1.31 |
| 4.65 | 1.47 | 0.87 | 1.05 | 0.86 | 0.71 | 1.04 | 1.09 | 1.10 | 0.92 | 1.16 | 0.81 | 1.36 | 1.01 | 1.02 | 1.50 |
| 4.75 | 1.37 | 0.79 | 1.05 | 0.90 | 0.79 | 1.10 | 0.97 | 1.03 | 0.92 | 1.22 | 0.79 | 1.38 | 0.98 | 1.01 | 1.35 |
| 4.85 | 1.51 | 0.77 | 1.08 | 0.98 | 0.77 | 1.15 | 0.87 | 0.94 | 0.90 | 1.16 | 0.79 | 1.41 | 1.10 | 1.09 | 1.36 |
| 4.95 | 1.49 | 0.78 | 1.15 | 1.02 | 0.83 | 1.21 | 0.83 | 0.91 | 0.90 | 1.27 | 0.91 | 1.32 | 0.94 | 1.01 | 1.08 |
| 5.05 | 1.41 | 0.77 | 1.19 | 1.03 | 0.76 | 1.26 | 0.81 | 0.87 | 0.89 | 1.24 | 0.92 | 1.27 | 0.97 | 0.97 | 1.14 |
| 5.15 | 1.40 | 0.80 | 1.22 | 1.09 | 0.72 | 1.28 | 0.79 | 0.81 | 0.95 | 1.26 | 0.95 | 1.29 | 1.07 | 1.10 | 1.00 |
| 5.25 | 1.38 | 0.83 | 1.23 | 1.13 | 0.73 | 1.25 | 0.80 | 0.82 | 0.93 | 1.25 | 0.94 | 1.22 | 1.04 | 1.02 | 0.99 |
| 5.35 | 1.29 | 0.87 | 1.21 | 1.10 | 0.73 | 1.23 | 0.85 | 0.82 | 1.00 | 1.27 | 0.92 | 1.18 | 1.07 | 1.01 | 0.93 |
| 5.45 | 1.23 | 0.93 | 1.14 | 1.08 | 0.80 | 1.20 | 0.83 | 0.83 | 0.97 | 1.28 | 0.99 | 1.16 | 1.01 | 1.09 | 0.87 |
| 5.55 | 1.19 | 0.97 | 1.17 | 1.17 | 0.80 | 1.12 | 0.87 | 0.87 | 1.00 | 1.31 | 1.05 | 1.14 | 1.03 | 1.06 | 0.83 |
| 5.65 | 1.12 | 1.03 | 1.07 | 1.07 | 0.74 | 1.06 | 0.91 | 0.88 | 1.04 | 1.23 | 1.03 | 1.10 | 1.03 | 1.00 | 0.93 |
| 5.75 | 1.10 | 1.07 | 1.06 | 1.07 | 0.81 | 1.01 | 0.94 | 0.91 | 1.04 | 1.17 | 1.03 | 1.04 | 1.08 | 1.05 | 0.96 |
| 5.85 | 1.02 | 1.09 | 1.02 | 1.06 | 0.82 | 0.95 | 0.97 | 0.93 | 1.06 | 1.15 | 0.99 | 1.04 | 1.04 | 1.04 | 0.92 |
| 5.95 | 0.96 | 1.15 | 0.92 | 1.05 | 0.86 | 0.92 | 1.01 | 0.98 | 1.06 | 1.08 | 1.05 | 1.00 | 1.05 | 1.07 | 0.80 |

At 1960 K:

| r (Å) | Be–Be | Be–O | Be–V | Be–Cu | Be–I | O–O | O–V | O–Cu | O–I | V–V | V–Cu | V–I | Cu–Cu | Cu–I | I–I |
| --- | --- | --- | --- | --- | --- | --- | --- | --- | --- | --- | --- | --- | --- | --- | --- |
| 1.25 | 0 | 0.03 | 0 | 0 | 0 | 0 | 0 | 0 | 0 | 0 | 0 | 0 | 0 | 0 | 0 |
| 1.35 | 0 | 1.28 | 0 | 0 | 0 | 0 | 0 | 0 | 0 | 0 | 0 | 0 | 0 | 0 | 0 |
| 1.45 | 0 | 5.92 | 0 | 0 | 0 | 0 | 0.16 | 0 | 0 | 0 | 0 | 0 | 0 | 0 | 0 |
| 1.55 | 0 | 8.62 | 0 | 0 | 0 | 0 | 3.06 | 0.03 | 0 | 0 | 0 | 0 | 0 | 0 | 0 |
| 1.65 | 0 | 6.38 | 0 | 0 | 0 | 0 | 8.95 | 0.40 | 0.02 | 0 | 0 | 0 | 0 | 0 | 0 |
| 1.75 | 0.03 | 3.36 | 0 | 0 | 0 | 0 | 9.08 | 1.89 | 0.14 | 0 | 0 | 0 | 0 | 0 | 0 |
| 1.85 | 0.09 | 1.60 | 0 | 0 | 0 | 0 | 5.37 | 3.29 | 0.66 | 0 | 0 | 0 | 0 | 0 | 0 |
| 1.95 | 0.41 | 0.78 | 0 | 0.03 | 0 | 0 | 2.32 | 3.11 | 0.83 | 0 | 0 | 0 | 0 | 0 | 0 |
| 2.05 | 0.75 | 0.43 | 0 | 0.03 | 0 | 0.01 | 1.01 | 2.26 | 0.71 | 0 | 0 | 0 | 0 | 0 | 0 |
| 2.15 | 1.50 | 0.31 | 0.02 | 0.17 | 0.03 | 0.06 | 0.42 | 1.51 | 0.37 | 0 | 0.01 | 0 | 0.10 | 0.18 | 0 |
| 2.25 | 1.72 | 0.28 | 0.15 | 0.34 | 0.04 | 0.23 | 0.21 | 1.07 | 0.16 | 0 | 0.03 | 0 | 0.26 | 1.10 | 0 |
| 2.35 | 2.14 | 0.24 | 0.30 | 0.55 | 0.04 | 0.60 | 0.14 | 0.77 | 0.16 | 0 | 0.15 | 0.03 | 0.51 | 2.74 | 0 |
| 2.45 | 2.66 | 0.25 | 0.57 | 0.78 | 0.08 | 1.19 | 0.11 | 0.68 | 0.14 | 0.02 | 0.31 | 0.02 | 0.88 | 3.36 | 0.32 |
| 2.55 | 3.09 | 0.29 | 0.90 | 1.23 | 0.13 | 2.01 | 0.13 | 0.61 | 0.15 | 0.01 | 0.56 | 0.04 | 1.10 | 3.33 | 0.94 |
| 2.65 | 3.52 | 0.36 | 1.29 | 1.36 | 0.13 | 2.64 | 0.13 | 0.58 | 0.19 | 0.08 | 0.88 | 0.07 | 1.06 | 2.68 | 2.14 |
| 2.75 | 3.33 | 0.44 | 2.00 | 1.57 | 0.23 | 2.90 | 0.14 | 0.61 | 0.26 | 0.24 | 1.21 | 0.10 | 1.13 | 2.16 | 2.03 |
| 2.85 | 2.93 | 0.53 | 2.35 | 1.77 | 0.41 | 2.63 | 0.20 | 0.63 | 0.37 | 0.31 | 1.32 | 0.10 | 1.37 | 1.69 | 1.78 |
| 2.95 | 2.42 | 0.67 | 3.10 | 1.67 | 0.56 | 2.18 | 0.28 | 0.69 | 0.45 | 0.64 | 1.65 | 0.14 | 1.20 | 1.35 | 1.54 |
| 3.05 | 1.69 | 0.76 | 3.22 | 1.57 | 0.63 | 1.65 | 0.34 | 0.67 | 0.55 | 0.94 | 1.89 | 0.22 | 1.36 | 1.20 | 1.38 |
| 3.15 | 1.14 | 0.90 | 3.09 | 1.35 | 0.69 | 1.23 | 0.46 | 0.75 | 0.66 | 1.22 | 1.91 | 0.33 | 1.22 | 1.15 | 1.41 |
| 3.25 | 0.82 | 1.05 | 2.36 | 1.25 | 0.67 | 0.97 | 0.59 | 0.74 | 0.74 | 1.34 | 2.10 | 0.38 | 1.20 | 1.03 | 0.90 |
| 3.35 | 0.57 | 1.14 | 1.64 | 1.08 | 0.56 | 0.83 | 0.69 | 0.84 | 0.84 | 1.58 | 2.24 | 0.49 | 1.26 | 1.03 | 1.05 |
| 3.45 | 0.59 | 1.31 | 0.99 | 0.89 | 0.56 | 0.75 | 0.85 | 0.85 | 0.88 | 1.54 | 1.99 | 0.58 | 1.00 | 1.01 | 1.64 |
| 3.55 | 0.60 | 1.35 | 0.74 | 0.82 | 0.47 | 0.74 | 0.92 | 0.97 | 0.93 | 1.20 | 1.63 | 0.55 | 1.05 | 0.83 | 1.46 |
| 3.65 | 0.57 | 1.45 | 0.57 | 0.81 | 0.50 | 0.71 | 1.03 | 0.95 | 0.90 | 0.85 | 1.27 | 0.71 | 1.00 | 0.98 | 1.92 |
| 3.75 | 0.66 | 1.52 | 0.60 | 0.65 | 0.53 | 0.70 | 1.15 | 1.02 | 0.94 | 0.60 | 1.14 | 0.84 | 0.94 | 0.84 | 1.75 |
| 3.85 | 0.70 | 1.60 | 0.64 | 0.71 | 0.50 | 0.71 | 1.26 | 1.06 | 0.97 | 0.51 | 1.00 | 0.83 | 0.98 | 0.90 | 1.77 |
| 3.95 | 0.72 | 1.64 | 0.67 | 0.67 | 0.55 | 0.72 | 1.38 | 1.15 | 0.92 | 0.54 | 0.92 | 0.94 | 0.84 | 0.87 | 1.89 |
| 4.05 | 0.82 | 1.61 | 0.73 | 0.73 | 0.56 | 0.74 | 1.45 | 1.18 | 0.97 | 0.61 | 0.80 | 0.96 | 0.80 | 0.97 | 2.09 |
| 4.15 | 0.92 | 1.58 | 0.74 | 0.73 | 0.57 | 0.75 | 1.49 | 1.25 | 0.94 | 0.74 | 0.80 | 0.98 | 0.87 | 0.84 | 1.91 |
| 4.25 | 1.03 | 1.48 | 0.89 | 0.71 | 0.70 | 0.79 | 1.49 | 1.25 | 0.96 | 0.75 | 0.77 | 1.17 | 0.89 | 0.80 | 1.73 |
| 4.35 | 1.09 | 1.29 | 0.87 | 0.80 | 0.72 | 0.84 | 1.43 | 1.27 | 0.94 | 0.92 | 0.84 | 1.19 | 0.95 | 0.94 | 1.86 |
| 4.45 | 1.16 | 1.14 | 0.95 | 0.83 | 0.68 | 0.89 | 1.36 | 1.19 | 0.91 | 0.93 | 0.79 | 1.15 | 0.93 | 0.92 | 1.56 |
| 4.55 | 1.24 | 1.00 | 0.97 | 0.93 | 0.71 | 0.97 | 1.25 | 1.18 | 0.89 | 1.04 | 0.82 | 1.21 | 0.85 | 0.95 | 1.97 |
| 4.65 | 1.20 | 0.90 | 1.03 | 0.95 | 0.63 | 1.03 | 1.11 | 1.11 | 0.90 | 1.01 | 0.80 | 1.25 | 0.76 | 0.85 | 1.83 |
| 4.75 | 1.29 | 0.83 | 1.10 | 0.97 | 0.73 | 1.12 | 1.00 | 1.05 | 0.85 | 1.19 | 0.91 | 1.12 | 0.85 | 1.01 | 1.42 |
| 4.85 | 1.26 | 0.80 | 1.15 | 0.99 | 0.75 | 1.16 | 0.93 | 0.97 | 0.83 | 1.15 | 0.89 | 1.26 | 1.00 | 0.82 | 1.31 |
| 4.95 | 1.30 | 0.79 | 1.20 | 1.04 | 0.82 | 1.22 | 0.87 | 0.94 | 0.87 | 1.25 | 0.91 | 1.17 | 0.94 | 0.91 | 1.52 |
| 5.05 | 1.31 | 0.80 | 1.27 | 1.04 | 0.85 | 1.26 | 0.83 | 0.91 | 0.87 | 1.24 | 0.92 | 1.19 | 0.89 | 0.88 | 1.35 |
| 5.15 | 1.21 | 0.80 | 1.23 | 1.14 | 0.81 | 1.25 | 0.84 | 0.89 | 0.91 | 1.20 | 1.00 | 1.20 | 0.99 | 1.03 | 1.20 |
| 5.25 | 1.26 | 0.85 | 1.22 | 1.11 | 0.81 | 1.25 | 0.82 | 0.88 | 0.88 | 1.26 | 0.99 | 1.13 | 1.06 | 0.89 | 1.32 |
| 5.35 | 1.18 | 0.89 | 1.22 | 1.16 | 0.83 | 1.22 | 0.84 | 0.87 | 0.92 | 1.26 | 1.05 | 1.07 | 1.05 | 0.89 | 1.24 |
| 5.45 | 1.15 | 0.93 | 1.18 | 1.17 | 0.79 | 1.16 | 0.85 | 0.90 | 0.95 | 1.26 | 1.01 | 1.08 | 0.95 | 1.03 | 1.13 |
| 5.55 | 1.08 | 0.97 | 1.15 | 1.13 | 0.77 | 1.13 | 0.87 | 0.89 | 0.98 | 1.23 | 1.00 | 1.02 | 0.99 | 0.89 | 1.15 |
| 5.65 | 1.05 | 1.01 | 1.13 | 1.14 | 0.74 | 1.08 | 0.91 | 0.90 | 0.96 | 1.23 | 1.04 | 1.06 | 1.07 | 1.00 | 1.09 |
| 5.75 | 1.04 | 1.04 | 1.03 | 1.12 | 0.86 | 1.01 | 0.94 | 0.92 | 1.01 | 1.21 | 1.03 | 1.01 | 1.02 | 1.00 | 1.06 |
| 5.85 | 0.95 | 1.08 | 1.00 | 1.08 | 0.78 | 0.98 | 0.98 | 0.98 | 1.01 | 1.10 | 1.02 | 1.02 | 1.04 | 0.99 | 1.08 |
| 5.95 | 0.94 | 1.09 | 0.98 | 1.05 | 0.86 | 0.94 | 1.02 | 0.97 | 0.98 | 1.09 | 1.05 | 0.95 | 1.03 | 1.04 | 1.14 |

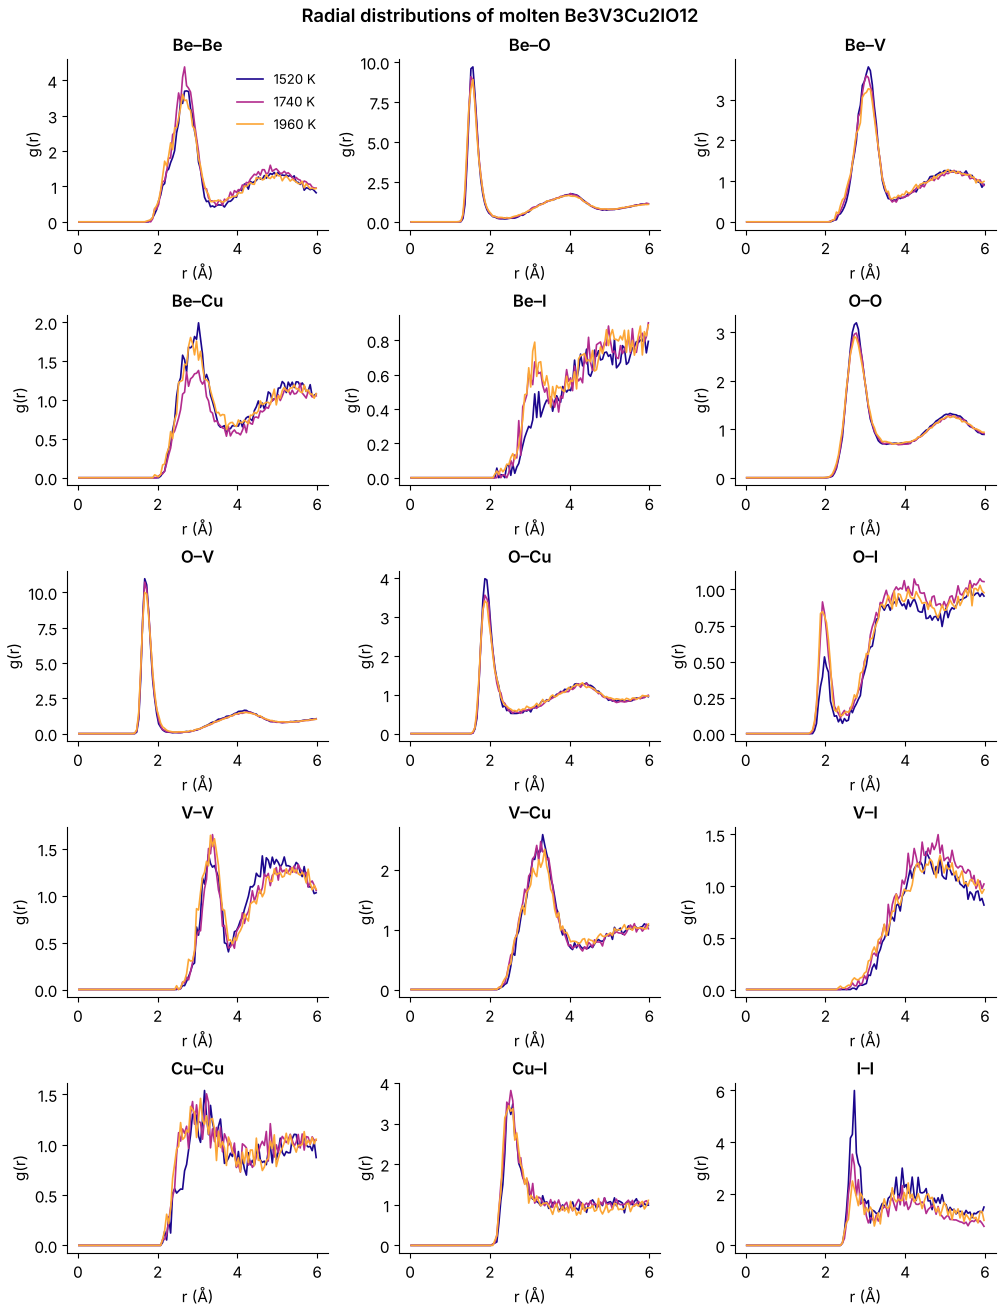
The radial distribution of each pair of elements in molten Be3V3Cu2IO12, at 1520, 1740 and 1960 K.

The number of neighbours is the integral of 4πr²ρ g(r) out to the minimum after the first peak, on the finer steps. A peak under 0.8 doesn't count, and a pair is left out unless g(r), smoothed, then falls to under 1 and under 0.6 of the peak within the range gathered.

| T (K) | Pair | Peak (Å) | Height | Minimum (Å) | Of the second round the first | Of the first round the second |
| --- | --- | --- | --- | --- | --- | --- |
| 1520 | Be–Be | 2.73 | 3.7 | 3.45 | 2.22 | 2.22 |
| 1740 | Be–Be | 2.68 | 4.4 | 3.50 | 2.48 | 2.48 |
| 1960 | Be–Be | 2.62 | 3.6 | 3.65 | 2.41 | 2.41 |
| 1520 | Be–O | 1.58 | 9.7 | 2.40 | 3.45 | 0.86 |
| 1740 | Be–O | 1.53 | 9.1 | 2.35 | 3.37 | 0.84 |
| 1960 | Be–O | 1.58 | 8.9 | 2.40 | 3.34 | 0.84 |
| 1520 | Be–V | 3.08 | 3.8 | 3.70 | 2.53 | 2.53 |
| 1740 | Be–V | 3.03 | 3.6 | 3.75 | 2.45 | 2.45 |
| 1960 | Be–V | 3.08 | 3.3 | 3.75 | 2.35 | 2.35 |
| 1520 | Be–Cu | 3.03 | 2.0 | 3.75 | 1.19 | 1.79 |
| 1740 | Be–Cu | 3.03 | 1.4 | 4.05 | 1.12 | 1.68 |
| 1960 | Be–Cu | 2.83 | 1.8 | 3.85 | 1.21 | 1.81 |
| 1520 | O–O | 2.78 | 3.2 | 3.55 | 7.54 | 7.54 |
| 1740 | O–O | 2.78 | 3.0 | 3.90 | 8.70 | 8.70 |
| 1960 | O–O | 2.73 | 2.9 | 3.75 | 7.98 | 7.98 |
| 1520 | O–V | 1.68 | 11.0 | 2.50 | 1.02 | 4.09 |
| 1740 | O–V | 1.68 | 10.7 | 2.55 | 1.03 | 4.10 |
| 1960 | O–V | 1.68 | 10.0 | 2.50 | 1.03 | 4.12 |
| 1520 | O–Cu | 1.88 | 4.0 | 2.65 | 0.52 | 3.10 |
| 1740 | O–Cu | 1.88 | 3.6 | 2.70 | 0.50 | 2.99 |
| 1960 | O–Cu | 1.88 | 3.4 | 2.70 | 0.49 | 2.94 |
| 1520 | V–V | 3.28 | 1.4 | 3.80 | 1.11 | 1.11 |
| 1740 | V–V | 3.38 | 1.7 | 3.85 | 1.13 | 1.13 |
| 1960 | V–V | 3.33 | 1.6 | 3.90 | 1.34 | 1.34 |
| 1520 | V–Cu | 3.33 | 2.6 | 4.45 | 2.30 | 3.46 |
| 1740 | V–Cu | 3.28 | 2.5 | 4.35 | 2.14 | 3.21 |
| 1960 | V–Cu | 3.38 | 2.3 | 4.25 | 1.94 | 2.91 |
| 1520 | Cu–Cu | 3.18 | 1.5 | 4.20 | 1.51 | 1.51 |
| 1520 | Cu–I | 2.58 | 3.5 | 3.95 | 0.88 | 1.76 |
| 1740 | Cu–I | 2.53 | 3.8 | 4.10 | 0.98 | 1.97 |
| 1960 | Cu–I | 2.48 | 3.4 | 4.20 | 0.98 | 1.96 |

The same integral, out to about a covalent bond's length, shows bonds between elements that were given negative nominal charges, which those charges don't allow for. The crystal's are counted for as many atoms. All runs began from one melt, so any beyond the crystal's may have formed while that was made.

| T (K) | Pair | Within (Å) | Bonds in the box |
| --- | --- | --- | --- |
| crystal at rest | O–I | 2.35 | 0.0 |
| crystal at rest | I–I | 3.15 | 0.0 |
| 1520 | O–I | 2.35 | 4.7 |
| 1520 | I–I | 3.15 | 4.2 |
| 1740 | O–I | 2.35 | 7.9 |
| 1740 | I–I | 3.15 | 2.8 |
| 1960 | O–I | 2.35 | 8.2 |
| 1960 | I–I | 3.15 | 2.5 |

### Diffusion

The mean squared displacement of Be, in Å²:

| Time (ps) | 1520 K | 1740 K | 1960 K |
| --- | --- | --- | --- |
| 0.1 | 0.34 | 0.42 | 0.51 |
| 0.2 | 0.54 | 0.69 | 0.86 |
| 0.3 | 0.68 | 0.90 | 1.15 |
| 0.4 | 0.79 | 1.07 | 1.40 |
| 0.7 | 1.04 | 1.49 | 2.04 |
| 1.2 | 1.40 | 2.08 | 3.01 |
| 1.9 | 1.86 | 2.88 | 4.26 |
| 3.1 | 2.54 | 4.15 | 6.35 |
| 5.0 | 3.54 | 6.06 | 9.51 |
| 7.5 | 4.89 | 8.72 | 13.54 |
| 10.0 | 6.02 | 11.17 | 17.79 |
| 12.5 | 7.24 | 14.02 | 21.68 |
| 15.0 | 8.54 | 16.38 | 25.37 |
| 17.5 | 10.18 | 19.02 | 29.07 |
| 20.0 | 10.92 | 21.22 | 33.42 |

The mean squared displacement of O, in Å²:

| Time (ps) | 1520 K | 1740 K | 1960 K |
| --- | --- | --- | --- |
| 0.1 | 0.45 | 0.54 | 0.62 |
| 0.2 | 0.74 | 0.92 | 1.09 |
| 0.3 | 0.93 | 1.18 | 1.44 |
| 0.4 | 1.07 | 1.39 | 1.74 |
| 0.7 | 1.36 | 1.91 | 2.49 |
| 1.2 | 1.73 | 2.64 | 3.57 |
| 1.9 | 2.19 | 3.56 | 4.90 |
| 3.1 | 2.90 | 5.02 | 7.10 |
| 5.0 | 3.96 | 7.09 | 10.33 |
| 7.5 | 5.40 | 9.79 | 14.47 |
| 10.0 | 6.73 | 12.15 | 18.35 |
| 12.5 | 7.99 | 14.47 | 22.02 |
| 15.0 | 9.05 | 16.84 | 25.63 |
| 17.5 | 10.33 | 19.29 | 28.54 |
| 20.0 | 11.56 | 21.48 | 32.08 |

The mean squared displacement of V, in Å²:

| Time (ps) | 1520 K | 1740 K | 1960 K |
| --- | --- | --- | --- |
| 0.1 | 0.21 | 0.25 | 0.29 |
| 0.2 | 0.40 | 0.49 | 0.58 |
| 0.3 | 0.52 | 0.66 | 0.81 |
| 0.4 | 0.60 | 0.79 | 1.00 |
| 0.7 | 0.76 | 1.11 | 1.47 |
| 1.2 | 0.96 | 1.55 | 2.15 |
| 1.9 | 1.22 | 2.11 | 3.03 |
| 3.1 | 1.62 | 3.05 | 4.52 |
| 5.0 | 2.25 | 4.45 | 6.98 |
| 7.5 | 3.18 | 6.35 | 10.35 |
| 10.0 | 4.07 | 8.08 | 13.51 |
| 12.5 | 5.00 | 10.00 | 16.56 |
| 15.0 | 5.60 | 11.81 | 19.14 |
| 17.5 | 6.51 | 14.07 | 21.43 |
| 20.0 | 7.50 | 15.96 | 24.11 |

The mean squared displacement of Cu, in Å²:

| Time (ps) | 1520 K | 1740 K | 1960 K |
| --- | --- | --- | --- |
| 0.1 | 0.40 | 0.48 | 0.53 |
| 0.2 | 1.02 | 1.27 | 1.44 |
| 0.3 | 1.56 | 2.03 | 2.33 |
| 0.4 | 2.00 | 2.67 | 3.13 |
| 0.7 | 3.03 | 4.25 | 5.28 |
| 1.2 | 4.54 | 6.61 | 8.56 |
| 1.9 | 6.51 | 9.88 | 13.01 |
| 3.1 | 9.82 | 15.70 | 20.65 |
| 5.0 | 15.12 | 24.77 | 33.24 |
| 7.5 | 22.66 | 36.97 | 50.51 |
| 10.0 | 31.56 | 49.94 | 68.36 |
| 12.5 | 40.20 | 63.42 | 86.07 |
| 15.0 | 50.36 | 78.04 | 103.18 |
| 17.5 | 58.77 | 91.12 | 119.69 |
| 20.0 | 69.59 | 106.31 | 141.58 |

The mean squared displacement of I, in Å²:

| Time (ps) | 1520 K | 1740 K | 1960 K |
| --- | --- | --- | --- |
| 0.1 | 0.25 | 0.28 | 0.32 |
| 0.2 | 0.77 | 0.87 | 0.98 |
| 0.3 | 1.35 | 1.53 | 1.75 |
| 0.4 | 1.88 | 2.16 | 2.48 |
| 0.7 | 3.04 | 3.61 | 4.26 |
| 1.2 | 4.28 | 5.33 | 6.45 |
| 1.9 | 5.84 | 7.36 | 9.14 |
| 3.1 | 8.10 | 10.85 | 13.38 |
| 5.0 | 10.64 | 16.57 | 19.82 |
| 7.5 | 13.64 | 24.23 | 28.02 |
| 10.0 | 16.80 | 31.99 | 36.87 |
| 12.5 | 19.89 | 38.83 | 47.26 |
| 15.0 | 22.96 | 45.59 | 54.40 |
| 17.5 | 26.38 | 51.48 | 63.27 |
| 20.0 | 29.34 | 59.90 | 70.44 |

D is a sixth of the slope between a tenth and four tenths of the run, with an error from resampling the atoms. The table has it in 10⁻⁵ cm²/s, which is a tenth of an Å²/ps.

| Element | 1520 K | 1740 K | 1960 K |
| --- | --- | --- | --- |
| Be | 0.84 ± 0.07 | 1.70 ± 0.12 | 2.63 ± 0.22 |
| O | 0.83 ± 0.05 | 1.59 ± 0.08 | 2.40 ± 0.11 |
| V | 0.57 ± 0.06 | 1.28 ± 0.11 | 1.89 ± 0.16 |
| Cu | 6.06 ± 0.98 | 9.07 ± 0.95 | 11.86 ± 1.17 |
| I | 2.09 ± 0.42 | 4.72 ± 0.97 | 5.71 ± 1.00 |

No ionic conductivity is given for a run that isn't fluid, or in which 3% of the anions or more are bonded to one another.

### Viscosity

The viscosity is V/kT times the integral of a shear stress's correlation with itself. Five independent shear stresses were followed, each in two halves of the run, and the error is the standard error of those ten. The table has the integral in mPa s against its upper limit.

| Limit (ps) | 1520 K | 1740 K | 1960 K |
| --- | --- | --- | --- |
| 0.2 | 2.63 ± 0.19 | 2.25 ± 0.21 | 1.67 ± 0.09 |
| 0.4 | 3.97 ± 0.38 | 3.16 ± 0.45 | 2.09 ± 0.15 |
| 0.6 | 5.03 ± 0.58 | 4.01 ± 0.63 | 2.43 ± 0.18 |
| 0.8 | 5.82 ± 0.79 | 4.78 ± 0.83 | 2.53 ± 0.19 |
| 1.0 | 6.57 ± 1.00 | 5.39 ± 1.02 | 2.69 ± 0.19 |
| 1.2 | 7.29 ± 1.20 | 5.85 ± 1.18 | 2.76 ± 0.22 |
| 1.4 | 8.04 ± 1.40 | 6.36 ± 1.31 | 2.85 ± 0.26 |
| 1.6 | 8.61 ± 1.62 | 6.79 ± 1.43 | 2.85 ± 0.29 |
| 1.8 | 9.22 ± 1.79 | 7.20 ± 1.53 | 2.85 ± 0.34 |
| 2.0 | 9.75 ± 1.94 | 7.53 ± 1.62 | 2.88 ± 0.42 |
| 2.2 | 10.33 ± 2.09 | 7.91 ± 1.72 | 3.02 ± 0.46 |
| 2.4 | 10.87 ± 2.21 | 8.22 ± 1.78 | 3.16 ± 0.50 |
| 2.6 | 11.26 ± 2.35 | 8.61 ± 1.86 | 3.27 ± 0.54 |
| 2.8 | 11.77 ± 2.49 | 9.03 ± 1.98 | 3.33 ± 0.56 |
| 3.0 | 12.19 ± 2.66 | 9.35 ± 2.06 | 3.27 ± 0.59 |
| 3.2 | 12.64 ± 2.81 | 9.56 ± 2.12 | 3.15 ± 0.65 |
| 3.4 | 13.03 ± 2.94 | 9.75 ± 2.17 | 3.03 ± 0.68 |
| 3.6 | 13.43 ± 3.09 | 9.91 ± 2.20 | 3.00 ± 0.74 |
| 3.8 | 13.73 ± 3.25 | 10.13 ± 2.25 | 2.93 ± 0.74 |
| 4.0 | 14.10 ± 3.37 | 10.14 ± 2.26 | 2.73 ± 0.72 |

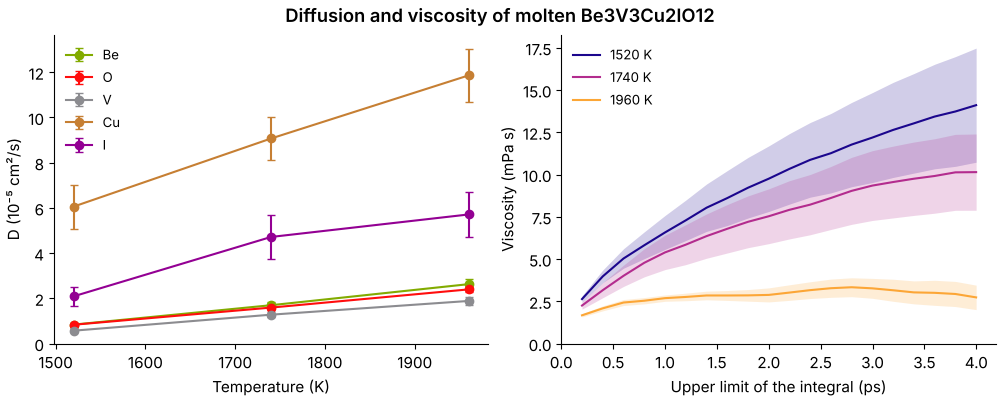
Each element's diffusion coefficient in molten Be3V3Cu2IO12 against temperature (left), and the Green–Kubo integral of its shear stress with its standard error (right). Its noise grows with the limit, so a viscosity is read from the first stretch that rises by under 15%, if there is one, and leaves out any later drift.

Noise grows with the limit, so the value taken is the mean over the first stretch, from 0.6, 1, 1.4 or 2 ps to twice that, in which the integral rises by under 15%. Half that stretch's change is added to its error in quadrature. Failing such a stretch the last is used, and gives only a lower limit if the rise is larger than the error. At 1520 K it is over 12.10 ± 3.43 mPa s, from 2 to 4 ps. At 1740 K it is over 9.10 ± 2.39 mPa s, from 2 to 4 ps. At 1960 K it is 2.60 ± 0.25 mPa s, from 0.6 to 1.2 ps.

## Ion migration in Be3V3Cu2IO12, polymorph S1

Barriers to a vacancy's hops by the climbing-image nudged elastic band, in a learned interatomic potential that is given the cell's charge. It asks whether any ion moves easily enough to conduct. Only single vacancies are followed. Interstitials, the cost of making a vacancy, its trapping by dopants, grain boundaries and electronic conduction are left out, and the nuclei are classical. No run with vacancies was made. No barrier was checked in DFT.

### The cell

The hops below are between the numbered atoms of the cell as the potential relaxed it.

Relaxed again in the learned potential, the cell has 42 atoms, with a = 7.860, b = 7.860 and c = 9.261 Å, α = 90.0°, β = 90.0° and γ = 90.0°. Its volume is 13.623 Å³ per atom, 1.1% more than in r²SCAN+rVV10. This is the smallest cell with its shortest edges, and all directions below refer to it.

(This table is printed above, under “Molecular dynamics of Be3V3Cu2IO12, polymorph S1”.)

Hops of up to 6.5 Å don't join the I sites into any path across the crystal. Longer ones weren't tried.

With no vacancies put in, no diffusion of I through the framework was resolved in 40 ps at up to 1325 K.

### Hops of an O vacancy

Taking out one O ion leaves a cell of charge +2, by the nominal charges, and that was given to the potential. The box was 2×2×2 cells, with 336 sites and a width of 15.7 Å. All energies are differences at one charge. In P4_2 the cell's 24 O sites are of 6 kinds, with 143 distinct hops of up to 6.5 Å. The shortest, and any others needed to join the sites, were calculated, 23 in all. A longer hop, or a way through another element's sites, can be easier, so the barriers below are upper bounds in that respect.

For each hop both ends were relaxed, and a band of seven images between them was relaxed with its highest image climbing to the saddle, until no nudged force was over 0.03 eV/Å. Each band follows, with the moving ion's fractional coordinates. Energies are measured from the lowest point of all the bands, which is the vacancy's lowest form and can lie between two sites. A band can settle on a ridge or fail to converge, so those that failed, and those within 0.25 eV of the highest crossing, were tried twice more from other starts. The lowest is kept.

Hop 1 takes the ion from the site of atom 20 in cell [−1 0 0] to that of atom 18. At the highest image its neighbours are Be at 1.53, Cu at 1.88, V at 2.34, V at 2.38, O at 2.70, O at 2.70 Å.

| Path (Å) | x | y | z | Energy (eV) |
| --- | --- | --- | --- | --- |
| 0.00 | -0.066 | 0.140 | 0.842 | 1.716 |
| 0.65 | -0.061 | 0.138 | 0.836 | 1.809 |
| 1.32 | -0.055 | 0.139 | 0.826 | 2.025 |
| 2.00 | -0.043 | 0.141 | 0.804 | 2.484 |
| 2.68 | -0.018 | 0.147 | 0.761 | 2.900 |
| 3.54 | 0.022 | 0.143 | 0.718 | 2.348 |
| 4.39 | 0.056 | 0.132 | 0.692 | 1.496 |
| 5.24 | 0.090 | 0.114 | 0.668 | 1.098 |
| 6.09 | 0.117 | 0.096 | 0.648 | 0.966 |

Hop 2 takes the ion from the site of atom 26 in cell [0 0 0] to that of atom 16. At the highest image its neighbours are Be at 1.45, Cu at 1.78, O at 2.54, O at 2.75, O at 2.85, O at 3.20 Å.

| Path (Å) | x | y | z | Energy (eV) |
| --- | --- | --- | --- | --- |
| 0.00 | 0.278 | 0.106 | 0.975 | 1.293 |
| 0.68 | 0.273 | 0.115 | 0.956 | 1.229 |
| 1.35 | 0.278 | 0.138 | 0.938 | 2.846 |
| 2.01 | 0.293 | 0.184 | 0.911 | 3.136 |
| 2.70 | 0.318 | 0.242 | 0.876 | 2.671 |
| 3.39 | 0.341 | 0.297 | 0.855 | 1.616 |
| 4.08 | 0.350 | 0.334 | 0.849 | 0.978 |
| 4.78 | 0.352 | 0.360 | 0.848 | 0.658 |
| 5.49 | 0.354 | 0.373 | 0.848 | 0.571 |

Hop 3 takes the ion from the site of atom 21 in cell [0 0 0] to that of atom 11. At the highest image its neighbours are Be at 1.52, V at 1.76, O at 2.64, O at 2.69, O at 2.69, O at 2.70 Å. The tries that converged had saddles at 2.129 and 2.129 eV.

| Path (Å) | x | y | z | Energy (eV) |
| --- | --- | --- | --- | --- |
| 0.00 | 0.631 | 0.404 | 0.632 | 1.970 |
| 0.61 | 0.645 | 0.444 | 0.616 | 2.010 |
| 1.21 | 0.670 | 0.493 | 0.599 | 2.129 |
| 2.12 | 0.709 | 0.552 | 0.568 | 1.285 |
| 3.02 | 0.723 | 0.561 | 0.561 | 1.100 |
| 3.93 | 0.721 | 0.567 | 0.560 | 1.227 |
| 4.85 | 0.735 | 0.583 | 0.545 | 1.186 |
| 5.77 | 0.752 | 0.595 | 0.519 | 0.201 |
| 6.67 | 0.769 | 0.601 | 0.496 | 0.004 |

Hop 4 takes the ion from the site of atom 8 in cell [1 1 0] to that of atom 7. At the highest image its neighbours are Be at 1.54, V at 1.83, Cu at 2.16, O at 2.49, V at 2.54, O at 2.67 Å. The tries that converged had saddles at 1.063, 1.064 and 1.064 eV.

| Path (Å) | x | y | z | Energy (eV) |
| --- | --- | --- | --- | --- |
| 0.00 | 1.138 | 1.076 | 0.357 | 0.965 |
| 0.99 | 1.088 | 1.041 | 0.379 | 1.045 |
| 1.99 | 1.029 | 1.013 | 0.396 | 0.954 |
| 3.00 | 1.008 | 0.999 | 0.401 | 0.772 |
| 4.03 | 0.998 | 0.999 | 0.401 | 0.774 |
| 5.07 | 0.982 | 0.994 | 0.399 | 0.863 |
| 6.12 | 0.932 | 0.973 | 0.386 | 1.063 |
| 6.78 | 0.895 | 0.948 | 0.371 | 1.010 |
| 7.45 | 0.863 | 0.924 | 0.357 | 0.966 |

Hop 5 takes the ion from the site of atom 24 in cell [0 0 0] to that of atom 16. At the highest image its neighbours are Be at 1.51, V at 1.74, O at 2.58, O at 2.68, O at 2.75, Cu at 2.78 Å. The tries that converged had saddles at 2.353, 2.353 and 2.277 eV.

| Path (Å) | x | y | z | Energy (eV) |
| --- | --- | --- | --- | --- |
| 0.00 | 0.564 | 0.281 | 0.921 | 1.295 |
| 0.60 | 0.553 | 0.291 | 0.916 | 1.419 |
| 1.20 | 0.524 | 0.309 | 0.902 | 1.682 |
| 1.80 | 0.477 | 0.333 | 0.884 | 2.155 |
| 2.42 | 0.424 | 0.355 | 0.866 | 2.277 |
| 2.85 | 0.387 | 0.360 | 0.854 | 2.206 |
| 3.28 | 0.366 | 0.362 | 0.848 | 2.099 |
| 3.71 | 0.354 | 0.366 | 0.843 | 1.987 |
| 4.14 | 0.350 | 0.372 | 0.842 | 1.971 |

Hop 6 takes the ion from the site of atom 22 in cell [0 0 0] to that of atom 13. At the highest image its neighbours are Be at 1.51, I at 2.38, O at 2.68, O at 2.72, Cu at 3.00, O at 3.17 Å.

| Path (Å) | x | y | z | Energy (eV) |
| --- | --- | --- | --- | --- |
| 0.00 | 0.381 | 0.632 | 0.642 | 0.571 |
| 0.70 | 0.388 | 0.639 | 0.643 | 0.721 |
| 1.40 | 0.375 | 0.676 | 0.634 | 3.009 |
| 2.11 | 0.336 | 0.715 | 0.616 | 3.118 |
| 2.84 | 0.273 | 0.755 | 0.582 | 3.106 |
| 3.59 | 0.241 | 0.776 | 0.541 | 2.983 |
| 4.36 | 0.168 | 0.757 | 0.521 | 2.974 |
| 5.12 | 0.118 | 0.747 | 0.509 | 0.898 |
| 5.89 | 0.102 | 0.719 | 0.481 | 0.003 |

Hop 7 takes the ion from the site of atom 14 in cell [0 0 0] to that of atom 11. At the highest image its neighbours are Be at 1.55, V at 1.74, O at 2.63, O at 2.63, O at 2.72, O at 2.84 Å. The tries that converged had saddles at 2.302, 2.302 and 2.302 eV.

| Path (Å) | x | y | z | Energy (eV) |
| --- | --- | --- | --- | --- |
| 0.00 | 0.898 | 0.285 | 0.487 | 1.971 |
| 0.61 | 0.909 | 0.322 | 0.481 | 2.058 |
| 1.23 | 0.914 | 0.357 | 0.481 | 2.302 |
| 2.42 | 0.911 | 0.442 | 0.490 | 1.600 |
| 3.60 | 0.906 | 0.476 | 0.506 | 1.096 |
| 4.78 | 0.879 | 0.518 | 0.507 | 1.050 |
| 5.96 | 0.836 | 0.561 | 0.496 | 0.437 |
| 7.15 | 0.777 | 0.599 | 0.490 | 0.396 |
| 8.33 | 0.783 | 0.596 | 0.491 | 0.570 |

Hop 8 takes the ion from the site of atom 10 in cell [0 0 0] to that of atom 9. At the highest image its neighbours are V at 1.58, O at 2.63, O at 2.63, O at 2.80, O at 2.80, Be at 2.96 Å. The tries that converged had saddles at 1.395, 1.398 and 1.394 eV.

| Path (Å) | x | y | z | Energy (eV) |
| --- | --- | --- | --- | --- |
| 0.00 | 0.365 | 0.378 | 0.143 | 0.004 |
| 0.62 | 0.389 | 0.403 | 0.137 | 0.157 |
| 1.23 | 0.415 | 0.440 | 0.142 | 0.618 |
| 1.84 | 0.456 | 0.474 | 0.148 | 1.140 |
| 2.47 | 0.501 | 0.500 | 0.157 | 1.394 |
| 3.08 | 0.544 | 0.526 | 0.149 | 1.154 |
| 3.69 | 0.585 | 0.560 | 0.142 | 0.629 |
| 4.31 | 0.612 | 0.597 | 0.137 | 0.155 |
| 4.92 | 0.635 | 0.623 | 0.142 | 0.005 |

Hop 9 takes the ion from the site of atom 15 in cell [0 0 −1] to that of atom 9. At the highest image its neighbours are Be at 1.51, I at 1.97, O at 2.50, O at 2.73, O at 2.90, O at 2.97 Å.

| Path (Å) | x | y | z | Energy (eV) |
| --- | --- | --- | --- | --- |
| 0.00 | 0.646 | 0.631 | -0.164 | 0.004 |
| 0.80 | 0.651 | 0.621 | -0.153 | 0.158 |
| 1.60 | 0.629 | 0.591 | -0.118 | 1.094 |
| 2.41 | 0.622 | 0.569 | -0.075 | 2.526 |
| 3.24 | 0.644 | 0.561 | -0.027 | 2.981 |
| 4.08 | 0.658 | 0.562 | 0.035 | 3.119 |
| 6.58 | 0.626 | 0.591 | 0.134 | 2.229 |
| 9.08 | 0.627 | 0.635 | 0.140 | 0.108 |
| 11.58 | 0.626 | 0.631 | 0.145 | 1.293 |

Hop 11 takes the ion from the site of atom 28 in cell [0 0 0] to that of atom 10. At the highest image its neighbours are V at 1.67, Be at 1.80, O at 2.54, O at 2.66, O at 2.76, O at 2.96 Å. The tries that converged had saddles at 1.309, 1.294 and 1.309 eV.

| Path (Å) | x | y | z | Energy (eV) |
| --- | --- | --- | --- | --- |
| 0.00 | 0.605 | 0.346 | 0.338 | 0.000 |
| 0.35 | 0.601 | 0.346 | 0.328 | 0.031 |
| 0.71 | 0.590 | 0.346 | 0.307 | 0.106 |
| 1.07 | 0.578 | 0.351 | 0.290 | 0.240 |
| 1.45 | 0.557 | 0.362 | 0.273 | 0.455 |
| 1.85 | 0.532 | 0.374 | 0.251 | 0.685 |
| 2.25 | 0.508 | 0.383 | 0.226 | 0.935 |
| 2.67 | 0.490 | 0.390 | 0.204 | 1.292 |
| 3.08 | 0.472 | 0.391 | 0.181 | 1.294 |

Hop 12 takes the ion from the site of atom 18 in cell [1 0 0] to that of atom 14. At the highest image its neighbours are V at 1.63, Be at 2.46, O at 2.70, Cu at 2.73, O at 2.78, O at 3.00 Å. The tries that converged had saddles at 1.980, 1.976 and 1.980 eV.

| Path (Å) | x | y | z | Energy (eV) |
| --- | --- | --- | --- | --- |
| 0.00 | 1.127 | 0.124 | 0.658 | 0.572 |
| 0.52 | 1.101 | 0.126 | 0.638 | 0.652 |
| 1.02 | 1.065 | 0.136 | 0.618 | 0.928 |
| 1.51 | 1.034 | 0.161 | 0.598 | 1.393 |
| 1.99 | 1.009 | 0.189 | 0.575 | 1.734 |
| 2.48 | 0.981 | 0.212 | 0.552 | 1.910 |
| 2.97 | 0.956 | 0.232 | 0.529 | 1.976 |
| 3.60 | 0.924 | 0.260 | 0.508 | 1.819 |
| 4.24 | 0.911 | 0.269 | 0.493 | 1.716 |

Hop 14 takes the ion from the site of atom 26 in cell [0 1 0] to that of atom 19. At the highest image its neighbours are V at 1.65, Be at 2.26, Cu at 2.29, O at 2.68, O at 2.74, O at 2.80 Å. The tries that converged had saddles at 1.038, 1.038 and 1.038 eV.

| Path (Å) | x | y | z | Energy (eV) |
| --- | --- | --- | --- | --- |
| 0.00 | 0.266 | 1.083 | 0.970 | 0.966 |
| 0.54 | 0.240 | 1.058 | 0.952 | 1.038 |
| 1.50 | 0.185 | 1.002 | 0.913 | 0.892 |
| 2.47 | 0.144 | 0.948 | 0.875 | 0.381 |
| 3.43 | 0.130 | 0.905 | 0.860 | 0.232 |
| 4.41 | 0.128 | 0.893 | 0.855 | 0.479 |
| 5.45 | 0.129 | 0.905 | 0.861 | 0.231 |
| 6.48 | 0.118 | 0.885 | 0.859 | 0.449 |
| 7.52 | 0.090 | 0.856 | 0.855 | 0.570 |

Hop 15 takes the ion from the site of atom 18 in cell [0 0 0] to that of atom 12. At the highest image its neighbours are V at 1.69, Cu at 2.09, Be at 2.23, O at 2.72, O at 2.78, O at 2.78 Å.

| Path (Å) | x | y | z | Energy (eV) |
| --- | --- | --- | --- | --- |
| 0.00 | 0.133 | 0.121 | 0.669 | 1.970 |
| 0.70 | 0.144 | 0.161 | 0.662 | 2.218 |
| 1.40 | 0.175 | 0.225 | 0.646 | 2.549 |
| 2.11 | 0.185 | 0.288 | 0.623 | 2.688 |
| 2.80 | 0.192 | 0.350 | 0.597 | 2.847 |
| 3.78 | 0.213 | 0.396 | 0.533 | 2.452 |
| 4.74 | 0.220 | 0.402 | 0.494 | 2.194 |
| 5.70 | 0.224 | 0.409 | 0.470 | 1.846 |
| 6.66 | 0.226 | 0.409 | 0.448 | 1.715 |

Hop 17 takes the ion from the site of atom 27 in cell [0 0 0] to that of atom 10. At the highest image its neighbours are V at 1.59, Be at 2.59, O at 2.61, O at 2.71, O at 2.95, O at 3.11 Å. The tries that converged had saddles at 2.266, 2.261 and 2.260 eV.

| Path (Å) | x | y | z | Energy (eV) |
| --- | --- | --- | --- | --- |
| 0.00 | 0.390 | 0.650 | 0.351 | 0.004 |
| 0.62 | 0.381 | 0.620 | 0.332 | 0.208 |
| 1.24 | 0.377 | 0.581 | 0.292 | 0.914 |
| 1.85 | 0.371 | 0.529 | 0.254 | 1.675 |
| 2.47 | 0.367 | 0.484 | 0.212 | 2.113 |
| 3.09 | 0.369 | 0.442 | 0.175 | 2.260 |
| 3.96 | 0.379 | 0.385 | 0.139 | 1.961 |
| 4.84 | 0.373 | 0.351 | 0.142 | 1.553 |
| 5.74 | 0.372 | 0.313 | 0.144 | 1.293 |

Hop 18 takes the ion from the site of atom 18 in cell [1 1 0] to that of atom 17. At the highest image its neighbours are Be at 1.50, V at 1.76, V at 2.63, O at 2.65, O at 2.69, O at 2.70 Å. The tries that converged had saddles at 2.295, 2.292 and 2.291 eV.

| Path (Å) | x | y | z | Energy (eV) |
| --- | --- | --- | --- | --- |
| 0.00 | 1.127 | 1.142 | 0.669 | 1.716 |
| 1.05 | 1.111 | 1.104 | 0.645 | 2.006 |
| 2.11 | 1.055 | 1.049 | 0.609 | 2.290 |
| 3.18 | 1.011 | 1.015 | 0.600 | 1.858 |
| 4.23 | 0.992 | 0.986 | 0.600 | 1.829 |
| 5.30 | 0.948 | 0.954 | 0.607 | 2.291 |
| 6.06 | 0.905 | 0.919 | 0.629 | 2.130 |
| 6.81 | 0.878 | 0.877 | 0.658 | 1.861 |
| 7.55 | 0.873 | 0.858 | 0.669 | 1.715 |

Hop 21 takes the ion from the site of atom 26 in cell [1 0 0] to that of atom 20. At the highest image its neighbours are V at 1.73, V at 2.15, Cu at 2.23, O at 2.60, O at 2.66, Be at 2.67 Å. The tries that converged had saddles at 2.082, 2.079 and 2.086 eV.

| Path (Å) | x | y | z | Energy (eV) |
| --- | --- | --- | --- | --- |
| 0.00 | 1.283 | 0.112 | 0.977 | 0.966 |
| 1.01 | 1.234 | 0.115 | 0.975 | 1.360 |
| 2.00 | 1.150 | 0.093 | 0.965 | 1.923 |
| 2.97 | 1.076 | 0.078 | 0.957 | 2.079 |
| 3.75 | 1.046 | 0.068 | 0.942 | 1.862 |
| 4.51 | 1.018 | 0.056 | 0.910 | 1.526 |
| 5.28 | 0.980 | 0.089 | 0.890 | 1.201 |
| 6.05 | 0.947 | 0.119 | 0.871 | 0.688 |
| 6.83 | 0.924 | 0.141 | 0.859 | 0.571 |

Hop 22 takes the ion from the site of atom 18 in cell [0 0 0] to that of atom 16. At the highest image its neighbours are V at 1.82, Cu at 1.89, V at 2.51, O at 2.70, O at 2.74, O at 2.89 Å.

| Path (Å) | x | y | z | Energy (eV) |
| --- | --- | --- | --- | --- |
| 0.00 | 0.118 | 0.116 | 0.665 | 1.294 |
| 1.11 | 0.141 | 0.151 | 0.675 | 1.774 |
| 2.22 | 0.196 | 0.228 | 0.674 | 2.491 |
| 3.32 | 0.238 | 0.280 | 0.680 | 2.973 |
| 5.45 | 0.235 | 0.297 | 0.676 | 2.507 |
| 7.56 | 0.287 | 0.306 | 0.702 | 2.370 |
| 9.68 | 0.337 | 0.344 | 0.812 | 1.161 |
| 11.77 | 0.350 | 0.380 | 0.852 | 1.696 |
| 13.86 | 0.356 | 0.383 | 0.861 | 1.714 |

A hop's forward barrier is its saddle less its start, and its backward one the saddle less its end. The last column is the furthest that any other atom ends from where it began, which is large when the hop rearranges its surroundings.

| Hop | Length (Å) | Start (eV) | Saddle (eV) | End (eV) | Forward (eV) | Back (eV) | Steps | Others move (Å) |
| --- | --- | --- | --- | --- | --- | --- | --- | --- |
| 1 | 2.44 | 1.716 | 2.900 | 0.966 | 1.183 | 1.934 | 123 | 2.07 |
| 2 | 2.55 | 1.293 | 3.136 | 0.571 | 1.843 | 2.564 | 135 | 1.02 |
| 3 | 2.58 | 1.970 | 2.129 | 0.004 | 0.158 | 2.125 | 215 | 0.92 |
| 4 | 2.62 | 0.965 | 1.063 | 0.966 | 0.097 | 0.097 | 97 | 1.70 |
| 5 | 2.66 | 1.295 | 2.277 | 1.971 | 0.982 | 0.306 | 183 | 0.88 |
| 6 | 2.67 | 0.571 | 3.118 | 0.003 | 2.547 | 3.115 | 380 | 0.99 |
| 7 | 2.70 | 1.971 | 2.302 | 0.570 | 0.331 | 1.732 | 223 | 1.01 |
| 8 | 2.70 | 0.004 | 1.394 | 0.005 | 1.390 | 1.389 | 130 | 1.59 |
| 9 | 2.71 | 0.004 | 3.119 | 1.293 | 3.114 | 1.825 | 333 | 0.98 |
| 10 | 2.74 | did not converge |  |  |  |  |  |  |
| 11 | 2.75 | 0.000 | 1.294 | 1.294 | 1.294 | 0.000 | 72 | 0.79 |
| 12 | 2.76 | 0.572 | 1.976 | 1.716 | 1.404 | 0.260 | 83 | 2.05 |
| 13 | 2.78 | did not converge |  |  |  |  |  |  |
| 14 | 2.78 | 0.966 | 1.038 | 0.570 | 0.072 | 0.468 | 235 | 1.74 |
| 15 | 2.78 | 1.970 | 2.847 | 1.715 | 0.877 | 1.132 | 158 | 2.04 |
| 16 | 2.82 | did not converge |  |  |  |  |  |  |
| 17 | 2.84 | 0.004 | 2.260 | 1.293 | 2.256 | 0.967 | 107 | 1.43 |
| 18 | 2.86 | 1.716 | 2.291 | 1.715 | 0.575 | 0.576 | 101 | 2.08 |
| 19 | 2.90 | did not converge |  |  |  |  |  |  |
| 20 | 3.01 | did not converge |  |  |  |  |  |  |
| 21 | 3.10 | 0.966 | 2.079 | 0.571 | 1.113 | 1.508 | 169 | 1.67 |
| 22 | 3.11 | 1.294 | 2.973 | 1.714 | 1.680 | 1.260 | 291 | 2.12 |
| 23 | 3.20 | did not converge |  |  |  |  |  |  |

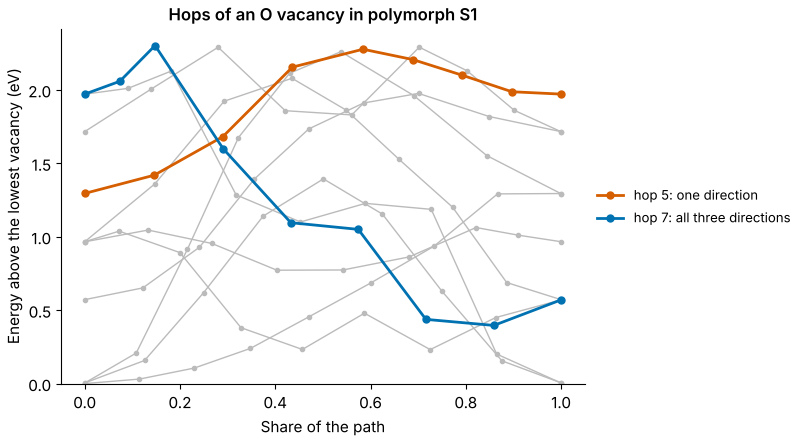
The energy along the ten lowest hops of an O vacancy in polymorph S1, and 1 more that opens a way across, with a point for each image of the band. The coloured ones are those that first open a way across the crystal.

The ends also give a vacancy's energy on each kind of site. Where the lowest and highest differ, the vacancy can relax in more than one way.

| Atoms | Lowest end (eV) | Highest end (eV) |
| --- | --- | --- |
| 9, 10, 21 and 22 | 0.000 | 0.005 |
| 13, 14, 25 and 26 | 0.570 | 0.572 |
| 7, 8, 19 and 20 | 0.965 | 0.966 |
| 15, 16, 27 and 28 | 1.293 | 1.295 |
| 17, 18, 29 and 30 | 1.714 | 1.716 |
| 11, 12, 23 and 24 | 1.970 | 1.971 |

An easy hop may only rattle a vacancy between two sites. So the hops and their copies under the symmetry were added in order of their saddles, until they joined a site to its own image in another cell. That saddle, measured from the lowest vacancy, is the barrier to crossing the crystal.

| Crosses | Barrier (eV) | Set by hop |
| --- | --- | --- |
| along [0 0 1] | 2.277 | 5 |
| in all three directions | 2.302 | 7 |

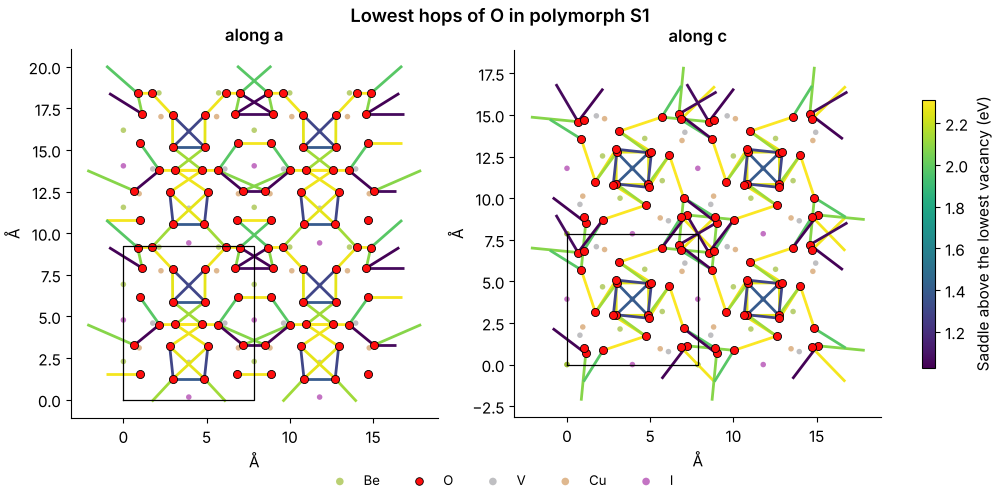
The O sites of polymorph S1 (outlined) and the hops between them whose saddles lie at most 2.30 eV above the lowest vacancy, drawn as straight lines and coloured by that height. They cross the crystal in all three directions. The black outline is the smallest cell (a, b, c = 7.86, 7.86, 9.26 Å; α, β, γ = 90°, 90°, 90°), whose axes needn't be the conventional cell's. Hops that overlap in projection may lie at different depths.

A vacancy's strain and charge reach its images, so the limiting hops were found again in 3×3×2 cells (756 sites, 18.5 Å wide). The largest of the changes in a hop's forward barrier, its backward barrier and its saddle's height above the band's lowest point is taken as the error, or 0.01 eV if it's less.

| Hop | The band's energies in the larger box (eV) | Forward and back there (eV) | In the first box (eV) |
| --- | --- | --- | --- |
| 5 | 0.000, 0.043, 0.236, 0.678, 1.045, 1.137, 0.938, 0.721, 0.669 | 1.137, 0.468 | 0.982, 0.306 |
| 7 | 0.000, 0.178, 0.449, -0.652, -0.787, -0.964, -1.328, -1.469, -1.231 | 0.449, 1.680 | 0.331, 1.732 |

In hop 7 the difference between the ends, or the band's dip below its start, changes by over 0.1 eV, so the vacancy relaxed differently in the larger box.

An O vacancy crosses the crystal along [0 0 1] over 2.28 ± 0.16 eV and in all three directions over 2.30 ± 0.12 eV. The error is the change in the limiting hop's own barrier in a larger box,
  though a way in more directions may need an earlier row's hop too, and share its error. It leaves out any change in that hop's height above the lowest vacancy, and the potential's own error. Of the 23 bands, 6 did not converge and are left out, so an easier way may exist.

With no vacancies put in, no diffusion of O through the framework was resolved in 40 ps at up to 1325 K.

### Hops of a Be vacancy

Taking out one Be ion leaves a cell of charge -2, by the nominal charges, and that was given to the potential. The box was 2×2×2 cells, with 336 sites and a width of 15.7 Å. All energies are differences at one charge. In P4_2 the cell's 6 Be sites are of 2 kinds, with 9 distinct hops of up to 6.5 Å. The shortest, and any others needed to join the sites, were calculated, 8 in all. A longer hop, or a way through another element's sites, can be easier, so the barriers below are upper bounds in that respect.

For each hop both ends were relaxed, and a band of seven images between them was relaxed with its highest image climbing to the saddle, until no nudged force was over 0.03 eV/Å. Each band follows, with the moving ion's fractional coordinates. Energies are measured from the lowest point of all the bands, which is the vacancy's lowest form and can lie between two sites. A band can settle on a ridge or fail to converge, so those that failed, and those within 0.25 eV of the highest crossing, were tried twice more from other starts. The lowest is kept.

Hop 1 takes the ion from the site of atom 2 in cell [0 0 0] to that of atom 1. At the highest image its neighbours are O at 1.49, O at 1.51, O at 2.16, O at 2.20, V at 2.65, V at 2.67 Å.

| Path (Å) | x | y | z | Energy (eV) |
| --- | --- | --- | --- | --- |
| 0.00 | 0.722 | 0.406 | 0.491 | 0.552 |
| 0.95 | 0.661 | 0.426 | 0.493 | 0.955 |
| 1.92 | 0.553 | 0.411 | 0.494 | 2.006 |
| 2.80 | 0.484 | 0.359 | 0.492 | 1.449 |
| 3.67 | 0.463 | 0.394 | 0.477 | 1.536 |
| 4.55 | 0.422 | 0.470 | 0.476 | 1.552 |
| 5.44 | 0.378 | 0.529 | 0.514 | 1.219 |
| 6.35 | 0.300 | 0.577 | 0.501 | 0.843 |
| 7.27 | 0.278 | 0.593 | 0.490 | 0.551 |

Hop 3 takes the ion from the site of atom 3 in cell [0 1 0] to that of atom 1. At the highest image its neighbours are O at 1.56, O at 1.57, O at 1.83, O at 1.88, V at 2.89, V at 2.93 Å. The tries that converged had saddles at 1.634, 1.632 and 1.634 eV.

| Path (Å) | x | y | z | Energy (eV) |
| --- | --- | --- | --- | --- |
| 0.00 | -0.001 | 1.000 | 0.748 | 0.552 |
| 1.14 | 0.030 | 0.964 | 0.724 | 1.097 |
| 2.28 | 0.123 | 0.918 | 0.679 | 1.248 |
| 3.42 | 0.165 | 0.883 | 0.677 | 1.505 |
| 4.55 | 0.196 | 0.780 | 0.682 | 1.074 |
| 5.69 | 0.202 | 0.743 | 0.673 | 1.088 |
| 6.83 | 0.195 | 0.663 | 0.644 | 1.632 |
| 8.34 | 0.254 | 0.616 | 0.529 | 0.432 |
| 9.86 | 0.268 | 0.595 | 0.492 | 0.000 |

Hop 4 takes the ion from the site of atom 5 in cell [0 1 0] to that of atom 4. At the highest image its neighbours are O at 1.47, O at 1.47, O at 2.47, O at 2.48, V at 2.58, V at 2.58 Å. The tries that converged had saddles at 2.867, 2.862 and 2.864 eV.

| Path (Å) | x | y | z | Energy (eV) |
| --- | --- | --- | --- | --- |
| 0.00 | 0.408 | 1.268 | 0.989 | 0.551 |
| 0.89 | 0.423 | 1.247 | 0.975 | 0.768 |
| 1.76 | 0.460 | 1.184 | 0.934 | 1.734 |
| 2.63 | 0.505 | 1.099 | 0.951 | 2.353 |
| 3.49 | 0.500 | 1.002 | 0.935 | 2.862 |
| 4.39 | 0.496 | 0.901 | 0.952 | 2.353 |
| 5.27 | 0.541 | 0.814 | 0.934 | 1.692 |
| 6.15 | 0.577 | 0.751 | 0.977 | 0.744 |
| 7.02 | 0.592 | 0.732 | 0.989 | 0.552 |

Hop 5 takes the ion from the site of atom 6 in cell [0 0 0] to that of atom 3. At the highest image its neighbours are O at 1.57, O at 1.59, O at 1.62, O at 2.06, V at 2.28, V at 2.33 Å.

| Path (Å) | x | y | z | Energy (eV) |
| --- | --- | --- | --- | --- |
| 0.00 | 0.000 | 0.000 | 0.251 | 0.000 |
| 0.81 | -0.006 | 0.002 | 0.257 | 0.104 |
| 1.61 | -0.034 | 0.040 | 0.290 | 0.917 |
| 2.40 | -0.057 | 0.079 | 0.343 | 1.648 |
| 3.20 | -0.060 | 0.063 | 0.404 | 2.255 |
| 4.03 | -0.073 | 0.038 | 0.468 | 2.626 |
| 5.62 | -0.115 | 0.070 | 0.613 | 2.228 |
| 7.22 | -0.082 | 0.090 | 0.673 | 0.707 |
| 8.83 | 0.000 | 0.000 | 0.745 | 0.000 |

Hop 6 takes the ion from the site of atom 5 in cell [0 0 0] to that of atom 1. At the highest image its neighbours are O at 1.55, O at 1.56, V at 2.23, I at 2.49, Cu at 2.66, O at 2.70 Å.

| Path (Å) | x | y | z | Energy (eV) |
| --- | --- | --- | --- | --- |
| 0.00 | 0.403 | 0.273 | 0.988 | 0.552 |
| 1.39 | 0.389 | 0.388 | 0.990 | 2.219 |
| 2.78 | 0.311 | 0.530 | 0.975 | 2.356 |
| 4.16 | 0.289 | 0.599 | 0.864 | 3.735 |
| 5.51 | 0.243 | 0.557 | 0.800 | 4.073 |
| 6.57 | 0.243 | 0.511 | 0.711 | 3.166 |
| 7.62 | 0.228 | 0.572 | 0.623 | 2.299 |
| 8.66 | 0.262 | 0.592 | 0.532 | 0.901 |
| 9.69 | 0.275 | 0.595 | 0.490 | 0.551 |

Hop 7 takes the ion from the site of atom 4 in cell [0 0 0] to that of atom 1. At the highest image its neighbours are O at 1.45, O at 1.48, O at 2.47, V at 2.54, V at 2.54, O at 2.72 Å. The tries that converged had saddles at 3.335 and 3.333 eV.

| Path (Å) | x | y | z | Energy (eV) |
| --- | --- | --- | --- | --- |
| 0.00 | 0.598 | 0.727 | 0.993 | 0.551 |
| 0.77 | 0.586 | 0.734 | 0.969 | 0.759 |
| 1.54 | 0.564 | 0.764 | 0.905 | 1.640 |
| 2.32 | 0.512 | 0.749 | 0.848 | 2.438 |
| 3.09 | 0.460 | 0.745 | 0.820 | 2.797 |
| 3.86 | 0.381 | 0.768 | 0.807 | 3.333 |
| 5.48 | 0.239 | 0.765 | 0.714 | 2.706 |
| 7.08 | 0.232 | 0.634 | 0.597 | 1.881 |
| 8.68 | 0.272 | 0.595 | 0.493 | 0.552 |

A hop's forward barrier is its saddle less its start, and its backward one the saddle less its end. The last column is the furthest that any other atom ends from where it began, which is large when the hop rearranges its surroundings.

| Hop | Length (Å) | Start (eV) | Saddle (eV) | End (eV) | Forward (eV) | Back (eV) | Steps | Others move (Å) |
| --- | --- | --- | --- | --- | --- | --- | --- | --- |
| 1 | 3.88 | 0.552 | 2.006 | 0.551 | 1.454 | 1.455 | 132 | 0.28 |
| 2 | 4.44 | did not converge |  |  |  |  |  |  |
| 3 | 4.52 | 0.552 | 1.632 | 0.000 | 1.080 | 1.632 | 261 | 0.44 |
| 4 | 4.52 | 0.551 | 2.862 | 0.552 | 2.310 | 2.309 | 148 | 0.25 |
| 5 | 4.63 | 0.000 | 2.626 | 0.000 | 2.625 | 2.626 | 262 | 0.42 |
| 6 | 5.38 | 0.552 | 4.073 | 0.551 | 3.521 | 3.522 | 142 | 0.31 |
| 7 | 5.38 | 0.551 | 3.333 | 0.552 | 2.783 | 2.782 | 188 | 0.33 |
| 8 | 5.60 | did not converge |  |  |  |  |  |  |

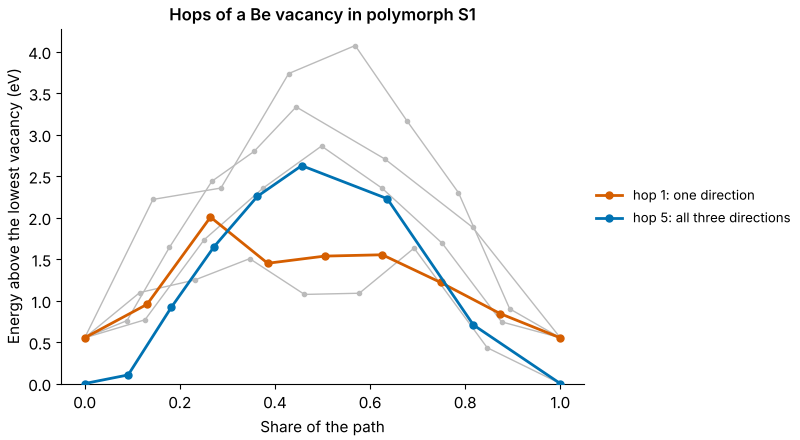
The energy along 6 hops of a Be vacancy in polymorph S1, with a point for each image of the band. The coloured ones are those that first open a way across the crystal.

The ends also give a vacancy's energy on each kind of site. Where the lowest and highest differ, the vacancy can relax in more than one way.

| Atoms | Lowest end (eV) | Highest end (eV) |
| --- | --- | --- |
| 3 and 6 | 0.000 | 0.000 |
| 1, 2, 4 and 5 | 0.551 | 0.552 |

An easy hop may only rattle a vacancy between two sites. So the hops and their copies under the symmetry were added in order of their saddles, until they joined a site to its own image in another cell. That saddle, measured from the lowest vacancy, is the barrier to crossing the crystal.

| Crosses | Barrier (eV) | Set by hop |
| --- | --- | --- |
| along [1 −1 0] | 2.006 | 1 |
| in all three directions | 2.626 | 5 |

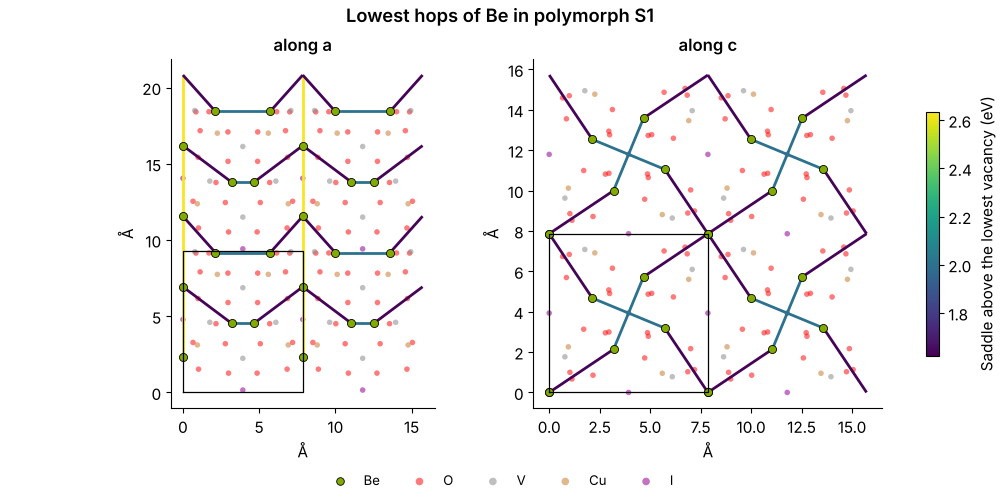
The Be sites of polymorph S1 (outlined) and the hops between them whose saddles lie at most 2.63 eV above the lowest vacancy, drawn as straight lines and coloured by that height. They cross the crystal in all three directions. The black outline is the smallest cell (a, b, c = 7.86, 7.86, 9.26 Å; α, β, γ = 90°, 90°, 90°), whose axes needn't be the conventional cell's. Hops that overlap in projection may lie at different depths.

A Be vacancy crosses the crystal along [1 −1 0] over 2.01 eV and in all three directions over 2.63 eV. Of the 8 bands, 2 did not converge and are left out, so an easier way may exist.

With no vacancies put in, no diffusion of Be through the framework was resolved in 40 ps at up to 1325 K.

### Hops of a Cu vacancy

Taking out one Cu ion leaves a cell of charge -2, by the nominal charges, and that was given to the potential. The box was 2×2×2 cells, with 336 sites and a width of 15.7 Å. All energies are differences at one charge. In P4_2 the cell's 4 Cu sites are of 1 kind, with 4 distinct hops of up to 6.5 Å. All were calculated. A longer hop, or a way through another element's sites, can be easier, so the barriers below are upper bounds in that respect.

For each hop both ends were relaxed, and a band of seven images between them was relaxed with its highest image climbing to the saddle, until no nudged force was over 0.03 eV/Å. Each band follows, with the moving ion's fractional coordinates. Energies are measured from the lowest point of all the bands, which is the vacancy's lowest form and can lie between two sites. A band can settle on a ridge or fail to converge, so those that failed, and those within 0.25 eV of the highest crossing, were tried twice more from other starts. The lowest is kept.

Hop 1 takes the ion from the site of atom 38 in cell [1 0 0] to that of atom 37. At the highest image its neighbours are O at 1.89, O at 2.23, I at 2.35, Be at 2.66, O at 2.68, O at 2.77 Å. The tries that converged had saddles at 0.712, 0.706 and 0.706 eV.

| Path (Å) | x | y | z | Energy (eV) |
| --- | --- | --- | --- | --- |
| 0.00 | 1.117 | 0.296 | 0.835 | 0.004 |
| 1.08 | 1.059 | 0.299 | 0.808 | 0.385 |
| 2.15 | 0.950 | 0.325 | 0.766 | 0.706 |
| 3.20 | 0.837 | 0.360 | 0.782 | 0.243 |
| 4.25 | 0.801 | 0.462 | 0.798 | 0.487 |
| 5.31 | 0.839 | 0.566 | 0.764 | 0.396 |
| 6.40 | 0.847 | 0.583 | 0.772 | 0.483 |
| 7.51 | 0.870 | 0.682 | 0.808 | 0.274 |
| 8.62 | 0.884 | 0.703 | 0.836 | 0.003 |

Hop 2 takes the ion from the site of atom 38 in cell [1 1 0] to that of atom 37. At the highest image its neighbours are O at 1.90, O at 1.90, O at 1.95, O at 1.95, V at 2.35, V at 2.35 Å.

| Path (Å) | x | y | z | Energy (eV) |
| --- | --- | --- | --- | --- |
| 0.00 | 1.123 | 1.283 | 0.841 | 0.001 |
| 0.80 | 1.118 | 1.254 | 0.860 | 0.318 |
| 1.61 | 1.093 | 1.200 | 0.911 | 1.151 |
| 2.41 | 1.072 | 1.152 | 0.963 | 1.970 |
| 3.21 | 1.035 | 1.087 | 0.998 | 3.426 |
| 4.02 | 1.000 | 1.000 | 1.001 | 3.862 |
| 5.27 | 0.939 | 0.876 | 0.972 | 2.524 |
| 6.53 | 0.900 | 0.786 | 0.891 | 1.003 |
| 7.80 | 0.877 | 0.717 | 0.841 | 0.001 |

Hop 3 takes the ion from the site of atom 39 in cell [1 0 1] to that of atom 37. At the highest image its neighbours are O at 1.85, O at 2.42, I at 2.45, O at 2.53, Be at 2.66, O at 2.78 Å.

| Path (Å) | x | y | z | Energy (eV) |
| --- | --- | --- | --- | --- |
| 0.00 | 1.285 | 0.879 | 1.328 | 0.000 |
| 1.39 | 1.287 | 0.802 | 1.276 | 0.390 |
| 2.79 | 1.216 | 0.719 | 1.233 | 0.434 |
| 4.20 | 1.138 | 0.667 | 1.225 | 0.615 |
| 5.59 | 0.985 | 0.681 | 1.199 | 1.457 |
| 6.87 | 0.876 | 0.738 | 1.154 | 0.558 |
| 8.13 | 0.883 | 0.725 | 1.061 | 0.740 |
| 9.41 | 0.902 | 0.721 | 0.941 | 0.799 |
| 10.69 | 0.882 | 0.716 | 0.837 | 0.001 |

Hop 4 takes the ion from the site of atom 40 in cell [0 1 1] to that of atom 37. At the highest image its neighbours are O at 1.85, O at 1.85, O at 2.24, Be at 2.62, I at 2.74, Be at 2.85 Å.

| Path (Å) | x | y | z | Energy (eV) |
| --- | --- | --- | --- | --- |
| 0.00 | 0.713 | 1.119 | 1.334 | 0.002 |
| 1.28 | 0.697 | 1.025 | 1.286 | 0.886 |
| 2.57 | 0.662 | 0.893 | 1.239 | 1.030 |
| 3.87 | 0.714 | 0.807 | 1.239 | 0.894 |
| 5.19 | 0.790 | 0.724 | 1.200 | 1.121 |
| 6.58 | 0.876 | 0.730 | 1.164 | 0.725 |
| 7.94 | 0.884 | 0.722 | 1.086 | 0.876 |
| 9.32 | 0.900 | 0.717 | 0.956 | 0.861 |
| 10.70 | 0.877 | 0.716 | 0.840 | 0.003 |

A hop's forward barrier is its saddle less its start, and its backward one the saddle less its end. The last column is the furthest that any other atom ends from where it began, which is large when the hop rearranges its surroundings.

| Hop | Length (Å) | Start (eV) | Saddle (eV) | End (eV) | Forward (eV) | Back (eV) | Steps | Others move (Å) |
| --- | --- | --- | --- | --- | --- | --- | --- | --- |
| 1 | 3.84 | 0.004 | 0.706 | 0.003 | 0.702 | 0.703 | 351 | 0.31 |
| 2 | 4.90 | 0.001 | 3.862 | 0.001 | 3.861 | 3.861 | 137 | 0.32 |
| 3 | 5.78 | 0.000 | 1.457 | 0.001 | 1.457 | 1.456 | 152 | 0.35 |
| 4 | 5.78 | 0.002 | 1.121 | 0.003 | 1.119 | 1.119 | 219 | 0.34 |

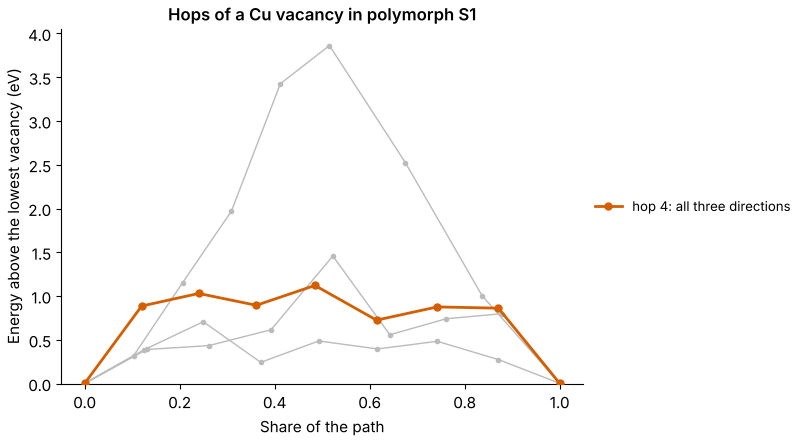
The energy along 4 hops of a Cu vacancy in polymorph S1, with a point for each image of the band. The coloured ones are those that first open a way across the crystal.

The ends also give a vacancy's energy on each kind of site. Where the lowest and highest differ, the vacancy can relax in more than one way.

| Atoms | Lowest end (eV) | Highest end (eV) |
| --- | --- | --- |
| 37, 38, 39 and 40 | 0.000 | 0.004 |

An easy hop may only rattle a vacancy between two sites. So the hops and their copies under the symmetry were added in order of their saddles, until they joined a site to its own image in another cell. That saddle, measured from the lowest vacancy, is the barrier to crossing the crystal.

| Crosses | Barrier (eV) | Set by hop |
| --- | --- | --- |
| in all three directions | 1.121 | 4 |

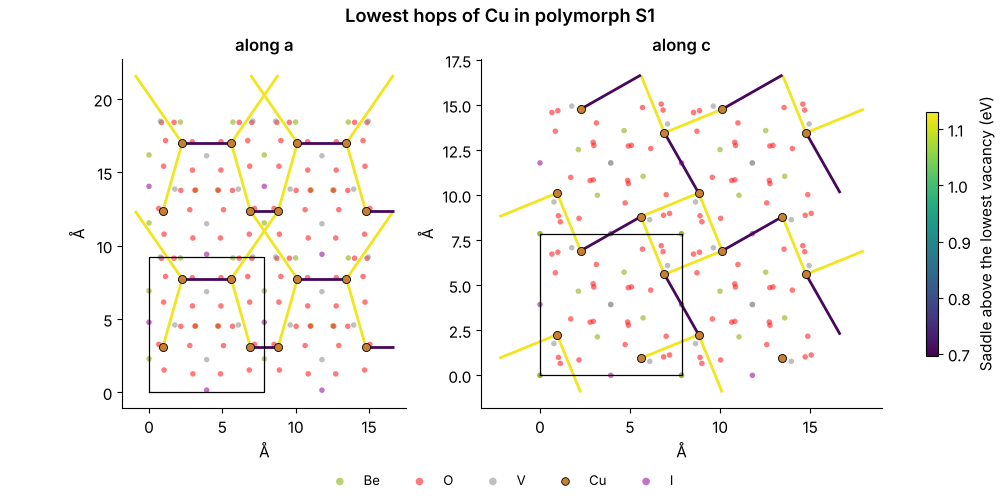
The Cu sites of polymorph S1 (outlined) and the hops between them whose saddles lie at most 1.12 eV above the lowest vacancy, drawn as straight lines and coloured by that height. They cross the crystal in all three directions. The black outline is the smallest cell (a, b, c = 7.86, 7.86, 9.26 Å; α, β, γ = 90°, 90°, 90°), whose axes needn't be the conventional cell's. Hops that overlap in projection may lie at different depths.

A vacancy's strain and charge reach its images, so the limiting hop was found again in 3×3×2 cells (756 sites, 18.5 Å wide). The largest of the changes in a hop's forward barrier, its backward barrier and its saddle's height above the band's lowest point is taken as the error, or 0.01 eV if it's less.

| Hop | The band's energies in the larger box (eV) | Forward and back there (eV) | In the first box (eV) |
| --- | --- | --- | --- |
| 4 | 0.000, 0.853, 1.135, 0.891, 1.142, 0.709, 0.876, 0.832, 0.000 | 1.142, 1.142 | 1.119, 1.119 |

A Cu vacancy crosses the crystal in all three directions over 1.12 ± 0.02 eV. The error is the change in the limiting hop's own barrier in a larger box,
  though a way in more directions may need an earlier row's hop too, and share its error. It leaves out any change in that hop's height above the lowest vacancy, and the potential's own error.

With no vacancies put in, the molecular dynamics of the perfect crystal resolved a D for Cu at 1075 and 1325 K. At 1325 K it was 1.4 × 10⁻⁵ cm²/s, with 23 of 32 atoms beyond 2 Å and 12 beyond 6 Å. Of the other atoms 4% went beyond 2 Å.

No run with vacancies was made.

## Core-level photoemission of Be3V3Cu2IO12, polymorph S1

A core electron's binding energy is the cost of taking it out, and has two parts. The first is the depth of its level in the ground state, which follows the electrostatic potential at the atom. The second is the energy that the other electrons gain as they screen the hole. The second's change between crystals can outweigh the first's, so both are calculated. What the hole adds to the depth is E(hole) − E(ground) + the level in that supercell + the images' correction, or in a metal less the Fermi level in place of that correction. Softer PAW files move the zero of all levels, so a supercell's level differs from that in the crystal's own cell.

The depths come from the crystal's own cell, in r²SCAN+U at a cutoff of 500 eV, on the structure that r²SCAN+rVV10 relaxed. They are repeated in LAK, a meta-GGA of another design, for an error bar. A level includes exchange and correlation, and feels the potential over its own shell, so its shifts differ from shell to shell, and from those of the electrostatic potential at the core. The holes are made one at a time in supercells, in the same functional at 450 eV with the atoms held, and with softer PAW files for the atoms that only screen. They are made on sites that are picked to differ in depth and in neighbours, and each other site takes the screening of the one that is most like it in both.

Every energy with a hole holds a constant of that atom's PAW file, so the sums below aren't binding energies, and only their differences between crystals or sites have meaning. Each crystal's energies are counted from its own valence top, or from its Fermi level if it has no gap. A spectrometer counts from the Fermi level, whose place in a gap depends on the sample, so a measurement would shift all of one insulator's lines together, and their spacings are the safer test. Spin–orbit partners, multiplets and satellites aren't calculated.

Polymorph S1 has the space group P42 and 42 atoms in its cell. Taken as metals: Cu5I6.

Spins in S1 are collinear and opposed, the lowest order found in this cell; in V2CuO6 are parallel (ferromagnetic), as relaxed, which need not be the lowest order. The atoms of S1 stay where they were relaxed with parallel spins, and ± leaves out relaxing them again. A hole's supercell may have them parallel. U − J is 3.4 eV on Cu (set by HSE06's moment), in r²SCAN and LAK alike. The orbitals' filling isn't controlled, so a shell that can be filled in several ways need not be in the lowest, or in the same one in every run. There is no Hubbard U in Cu5I6, since metals and phases without spin get none, so a comparison between a phase with it and one without mixes two methods, which ± leaves out.

For reference, V2CuO6, BeO, Cu5I6 and I2 are relaxed in the same way and put through the same calculation, but for the U. They made up the lowest mixture of competing phases at 0 K in the learned potential of the structure search. DFT may favour another mixture, so a sample that split could hold other phases, with other spectra.

### Be3V3Cu2IO12, polymorph S1

Within 0.02 Å its space group is P42, and its cell of 42 atoms has these vectors in Å, which fix x, y and z: a₁ = (7.8349, 0.0000, 0.0000); a₂ = (0.0000, 7.8349, 0.0000); a₃ = (0.0000, 0.0000, 9.2222). Each atom's number in VASP's tables for this cell (a supercell has its own), its site and its fractional coordinates are:

(This output is printed above, under “Field gradients and hyperfine fields at the nuclei of Be3V3Cu2IO12, polymorph S1”.)

(This table is printed above, under “Field gradients and hyperfine fields at the nuclei of Be3V3Cu2IO12, polymorph S1”.)

The ground state in r²SCAN+U, on a 3×3×3 mesh, where the highest filled level is at 2.0160 and the lowest empty one at 3.4741 eV. Its core levels, by atom, are:

```
       N       E                     dE             d eps       ncg     rms          rms(c)
DAV:  34    -0.446032562601E+03   -0.41048E-05   -0.82135E-06  3720   0.470E-02
   1 F= -.44603256E+03 E0= -.44603256E+03  d E =-.995650E-29  mag=    -0.0000

the core state eigenenergies are
   1-  1s   -101.3958
   2-  1s   -101.3958
   3-  1s   -101.6140
   4-  1s   -101.3957
   5-  1s   -101.3959
   6-  1s   -101.6140
   7-  1s   -516.0661
   8-  1s   -516.0661
   9-  1s   -515.6558
  10-  1s   -515.6558
  11-  1s   -515.9714
  12-  1s   -515.9714
  13-  1s   -516.1451
  14-  1s   -516.1451
  15-  1s   -515.8244
  16-  1s   -515.8244
  17-  1s   -516.1468
  18-  1s   -516.1468
  19-  1s   -516.0661
  20-  1s   -516.0661
  21-  1s   -515.6558
  22-  1s   -515.6558
  23-  1s   -515.9714
  24-  1s   -515.9714
  25-  1s   -516.1451
  26-  1s   -516.1451
  27-  1s   -515.8244
  28-  1s   -515.8244
  29-  1s   -516.1468
  30-  1s   -516.1468
  31-  1s  -5404.7738  2s   -611.0699  2p   -512.2194
  32-  1s  -5404.7738  2s   -611.0699  2p   -512.2194
  33-  1s  -5404.5276  2s   -610.7944  2p   -511.9467
  34-  1s  -5404.7738  2s   -611.0699  2p   -512.2194
  35-  1s  -5404.7738  2s   -611.0699  2p   -512.2194
  36-  1s  -5404.5276  2s   -610.7944  2p   -511.9467
  37-  1s  -8907.3837  2s  -1077.8223  2p   -933.4570
  38-  1s  -8907.3837  2s  -1077.8223  2p   -933.4570
  39-  1s  -8907.3837  2s  -1077.8223  2p   -933.4570
  40-  1s  -8907.3837  2s  -1077.8223  2p   -933.4570
  41-  1s -33095.0366  2s  -5133.3631  2p  -4613.0131  3s  -1040.8926  3p   -871.0844
       3d   -617.0001  4s   -180.8142  4p   -127.0389  4d    -47.9860
  42-  1s -33095.0366  2s  -5133.3631  2p  -4613.0131  3s  -1040.8926  3p   -871.0844
       3d   -617.0001  4s   -180.8142  4p   -127.0389  4d    -47.9860
```

The ground state in LAK+U, on a 3×3×3 mesh, where the highest filled level is at 2.1747 and the lowest empty one at 3.9153 eV. Its core levels, by atom, are:

```
       N       E                     dE             d eps       ncg     rms          rms(c)
DAV:  22    -0.133605663832E+03   -0.61435E-05   -0.46325E-05  5328   0.144E-01
   1 F= -.13360566E+03 E0= -.13360566E+03  d E =-.141143E-19  mag=    -0.0000

the core state eigenenergies are
   1-  1s   -101.1833
   2-  1s   -101.1834
   3-  1s   -101.4329
   4-  1s   -101.1833
   5-  1s   -101.1834
   6-  1s   -101.4329
   7-  1s   -516.5965
   8-  1s   -516.5965
   9-  1s   -516.2298
  10-  1s   -516.2298
  11-  1s   -516.5596
  12-  1s   -516.5596
  13-  1s   -516.7123
  14-  1s   -516.7123
  15-  1s   -516.3490
  16-  1s   -516.3490
  17-  1s   -516.6967
  18-  1s   -516.6967
  19-  1s   -516.5965
  20-  1s   -516.5965
  21-  1s   -516.2298
  22-  1s   -516.2298
  23-  1s   -516.5596
  24-  1s   -516.5596
  25-  1s   -516.7123
  26-  1s   -516.7123
  27-  1s   -516.3490
  28-  1s   -516.3490
  29-  1s   -516.6967
  30-  1s   -516.6967
  31-  1s  -5413.5382  2s   -615.1222  2p   -516.7068
  32-  1s  -5413.5382  2s   -615.1222  2p   -516.7068
  33-  1s  -5413.2743  2s   -614.8309  2p   -516.4179
  34-  1s  -5413.5382  2s   -615.1222  2p   -516.7068
  35-  1s  -5413.5382  2s   -615.1222  2p   -516.7068
  36-  1s  -5413.2743  2s   -614.8309  2p   -516.4179
  37-  1s  -8918.9915  2s  -1083.3806  2p   -939.7355
  38-  1s  -8918.9915  2s  -1083.3806  2p   -939.7355
  39-  1s  -8918.9915  2s  -1083.3806  2p   -939.7355
  40-  1s  -8918.9915  2s  -1083.3806  2p   -939.7355
  41-  1s -33119.2367  2s  -5146.9306  2p  -4627.7605  3s  -1046.2131  3p   -876.5765
       3d   -623.1848  4s   -183.4029  4p   -129.5283  4d    -49.9851
  42-  1s -33119.2367  2s  -5146.9306  2p  -4627.7605  3s  -1046.2131  3p   -876.5765
       3d   -623.1848  4s   -183.4029  4p   -129.5283  4d    -49.9851
```

A level's depth is the highest filled level less its own energy:

| Site | Shell | Depth in r²SCAN (eV) | Depth in LAK (eV) |
| --- | --- | --- | --- |
| Be1 | 1s | 103.412 | 103.358 |
| Be2 | 1s | 103.630 | 103.608 |
| O1 | 1s | 518.082 | 518.771 |
| O2 | 1s | 517.672 | 518.404 |
| O3 | 1s | 517.987 | 518.734 |
| O4 | 1s | 518.161 | 518.887 |
| O5 | 1s | 517.840 | 518.524 |
| O6 | 1s | 518.163 | 518.871 |
| V1 | 2p | 514.235 | 518.882 |
| V2 | 2p | 513.963 | 518.593 |
| Cu1 | 2p | 935.473 | 941.910 |
| I1 | 3d | 619.016 | 625.360 |

Its holes are made in a supercell of 84 atoms, in which a hole's images lie at least 11.1 Å away. The electron leaves the cell, whose charge a uniform background cancels.

The charge's images are screened by the electrons' permittivity, which r²SCAN gives, for independent particles and at zero frequency, as:

```
  frequency dependent      REAL DIELECTRIC FUNCTION (independent particle, no local field effects) density-density
     E(ev)        X           Y           Z
  ------------------------------------------------
    0.000000    4.835554    4.835554    4.630226
```

Only the diagonal is shown and used.

With it, Ewald's sum for a point charge in this supercell gives 0.418 eV, which the images have taken off the hole's energy and is added back.

A hole in Be2's 1s shell, on a 3×3×3 mesh, with a net moment of 8 μB before it. The net moment is held, since making a hole flips no spin. The settings with the hole are below, and then the last cycles without it and with it.

```
ENCUT = 450
LREAL = Auto
NBANDS = 329
ISMEAR = 0
SIGMA = 0.03
ISPIN = 2
LDAU = True
LDAUL = -1 -1 -1 -1 2 -1
LDAUU = 0.0 0.0 0.0 0.0 3.4 0.0
METAGGA = R2SCAN
ICORELEVEL = 2
CLNT = 1
CLN = 1
CLL = 0
CLZ = 1
NELECT = 624.0
NUPDOWN = 8

       N       E                     dE             d eps       ncg     rms          rms(c)
DAV:  21    -0.864705402823E+03   -0.48934E-03   -0.18767E-03 19600   0.245E-01    0.166E-01
DAV:  22    -0.864705329366E+03    0.73457E-04   -0.30992E-04 10230   0.119E-01
   1 F= -.86470533E+03 E0= -.86470533E+03  d E =-.707629E-67  mag=     8.0000
the core state eigenenergies are
   1-  1s   -102.5496

       N       E                     dE             d eps       ncg     rms          rms(c)
DAV:  15    -0.868578702834E+03    0.26794E-04   -0.11905E-03 16320   0.133E-01    0.778E-02
DAV:  16    -0.868578717950E+03   -0.15116E-04   -0.99084E-05  8250   0.883E-02
   1 F= -.86857872E+03 E0= -.86857872E+03  d E =-.299673E-45  mag=     8.0000
```

VASP's list of core levels for the supercell without the hole has it at -102.5496 eV. So the hole adds (-868.579) − (-864.705) + (-102.550) + 0.418 = -106.005 eV to the level's depth.

A hole in O1's 1s shell, on a 3×3×3 mesh, with a net moment of 8 μB before it. The net moment is held, since making a hole flips no spin. The settings with the hole are below, and then the last cycles without it and with it.

```
ENCUT = 450
LREAL = Auto
NBANDS = 329
ISMEAR = 0
SIGMA = 0.03
ISPIN = 2
LDAU = True
LDAUL = -1 -1 -1 -1 2 -1
LDAUU = 0.0 0.0 0.0 0.0 3.4 0.0
METAGGA = R2SCAN
ICORELEVEL = 2
CLNT = 2
CLN = 1
CLL = 0
CLZ = 1
NELECT = 624.0
NUPDOWN = 8

       N       E                     dE             d eps       ncg     rms          rms(c)
DAV:  23    -0.864757073385E+03   -0.11817E-04   -0.14052E-03 25230   0.118E-01    0.239E-02
DAV:  24    -0.864757085569E+03   -0.12183E-04   -0.99866E-05 11715   0.859E-02
   1 F= -.86475709E+03 E0= -.86475709E+03  d E =-.106885E-51  mag=     8.0000
the core state eigenenergies are
  13-  1s   -517.1139

       N       E                     dE             d eps       ncg     rms          rms(c)
DAV:  15    -0.993270693290E+03   -0.13882E-04   -0.17651E-03 29820   0.252E-01    0.104E-01
DAV:  16    -0.993270703970E+03   -0.10680E-04   -0.28224E-04 14310   0.156E-01
   1 F= -.99327070E+03 E0= -.99327070E+03  d E =-.393712E-18  mag=     8.0000
```

VASP's list of core levels for the supercell without the hole has it at -517.1139 eV. So the hole adds (-993.271) − (-864.757) + (-517.114) + 0.418 = -645.209 eV to the level's depth.

A hole in O2's 1s shell, on a 3×3×3 mesh, with a net moment of 8 μB before it. The net moment is held, since making a hole flips no spin. The settings with the hole are below, and then the last cycles without it and with it.

```
ENCUT = 450
LREAL = Auto
NBANDS = 329
ISMEAR = 0
SIGMA = 0.03
ISPIN = 2
LDAU = True
LDAUL = -1 -1 -1 -1 2 -1
LDAUU = 0.0 0.0 0.0 0.0 3.4 0.0
METAGGA = R2SCAN
ICORELEVEL = 2
CLNT = 2
CLN = 1
CLL = 0
CLZ = 1
NELECT = 624.0
NUPDOWN = 8

       N       E                     dE             d eps       ncg     rms          rms(c)
DAV:  21    -0.864764626469E+03   -0.18036E-03   -0.11304E-03 24765   0.233E-01    0.132E-01
DAV:  22    -0.864764543116E+03    0.83353E-04   -0.32239E-04 14610   0.105E-01
   1 F= -.86476454E+03 E0= -.86476454E+03  d E =-.378797E-55  mag=     8.0000
the core state eigenenergies are
  13-  1s   -516.7115

       N       E                     dE             d eps       ncg     rms          rms(c)
DAV:  20    -0.993750907326E+03    0.11899E-03   -0.27896E-04 14925   0.910E-02    0.759E-02
DAV:  21    -0.993750842177E+03    0.65150E-04   -0.39422E-04 16155   0.910E-02
   1 F= -.99375084E+03 E0= -.99375084E+03  d E =-.986140E-21  mag=     8.0000
```

VASP's list of core levels for the supercell without the hole has it at -516.7115 eV. So the hole adds (-993.751) − (-864.765) + (-516.712) + 0.418 = -645.280 eV to the level's depth.

The hole in V1 gave nothing, since the electrons didn't settle.

A hole in V2's 2p shell, on a 3×3×3 mesh, with a net moment of 8 μB before it. The net moment is held, since making a hole flips no spin. The settings with the hole are below, and then the last cycles without it and with it.

```
ENCUT = 450
LREAL = Auto
NBANDS = 330
ISMEAR = 0
SIGMA = 0.03
ISPIN = 2
LDAU = True
LDAUL = -1 -1 -1 -1 2 -1
LDAUU = 0.0 0.0 0.0 0.0 3.4 0.0
NELECT = 626.0
METAGGA = R2SCAN
ICORELEVEL = 2
CLNT = 3
CLN = 2
CLL = 1
CLZ = 1
NUPDOWN = 8

       N       E                     dE             d eps       ncg     rms          rms(c)
DAV:  22    -0.867048562093E+03   -0.15092E-03   -0.52645E-04 12224   0.118E-01    0.342E-02
DAV:  23    -0.867048584830E+03   -0.22738E-04   -0.11443E-04  8256   0.100E-01
   1 F= -.86704858E+03 E0= -.86704858E+03  d E =-.704841E-73  mag=     8.0000
the core state eigenenergies are
  61-  1s  -5405.3465  2s   -611.6344  2p   -512.7838

       N       E                     dE             d eps       ncg     rms          rms(c)
DAV:  59    -0.115434637405E+04   -0.16393E-03   -0.19614E-03 16720   0.234E-01    0.167E+00
DAV:  60    -0.115434643299E+04   -0.58932E-04   -0.83063E-04 13256   0.124E-01
   1 F= -.11543464E+04 E0= -.11543464E+04  d E =-.387014E-05  mag=     8.0000
```

VASP's list of core levels for the supercell without the hole has it at -512.7838 eV. So the hole adds (-1154.346) − (-867.049) + (-512.784) + 0.418 = -799.664 eV to the level's depth.

A hole in Cu1's 2p shell, on a 3×3×3 mesh, with a net moment of 8 μB before it. The atom's own moment goes from 0.68 to 0.00 μB. The net moment is held, since making a hole flips no spin. The hole pulls an empty level down to the valence top or below it, and the gap, which is negative if an empty level of one spin lies under a filled one of the other, goes from 1.29 to 0.01 eV. Electrons flow into that level, and the charge may spread. The settings with the hole are below, and then the last cycles without it and with it.

```
ENCUT = 450
LREAL = Auto
NBANDS = 329
ISMEAR = 0
SIGMA = 0.1
ISPIN = 2
LDAU = True
LDAUL = -1 -1 -1 2 2 -1
LDAUU = 0.0 0.0 0.0 3.4 3.4 0.0
METAGGA = R2SCAN
ICORELEVEL = 2
CLNT = 4
CLN = 2
CLL = 1
CLZ = 1
NELECT = 624.0
NUPDOWN = 8

       N       E                     dE             d eps       ncg     rms          rms(c)
DAV:  21    -0.864765591708E+03   -0.26455E-03   -0.11309E-03 21464   0.220E-01    0.139E-01
DAV:  22    -0.864765615067E+03   -0.23359E-04   -0.60182E-04 18528   0.113E-01
   1 F= -.86476562E+03 E0= -.86476562E+03  d E =-.113528E-13  mag=     8.0000
the core state eigenenergies are
  73-  1s  -8908.6905  2s  -1078.9701  2p   -934.6262

       N       E                     dE             d eps       ncg     rms          rms(c)
DAV:  26    -0.149876844687E+04    0.12171E-03   -0.42113E-04 12776   0.163E-01    0.109E-01
DAV:  27    -0.149876842952E+04    0.17348E-04   -0.18386E-04 11536   0.979E-02
   1 F= -.14987684E+04 E0= -.14987289E+04  d E =-.790028E-01  mag=     8.0000
```

VASP's list of core levels for the supercell without the hole has it at -934.6262 eV. So the hole adds (-1498.729) − (-864.766) + (-934.626) + 0.418 = -1568.171 eV to the level's depth.

A hole in I1's 3d shell, on a 3×3×3 mesh, with a net moment of 8 μB before it. The net moment is held, since making a hole flips no spin. The settings with the hole are below, and then the last cycles without it and with it.

```
ENCUT = 450
LREAL = Auto
NBANDS = 329
ISMEAR = 0
SIGMA = 0.03
ISPIN = 2
LDAU = True
LDAUL = -1 -1 -1 2 -1 -1
LDAUU = 0.0 0.0 0.0 3.4 0.0 0.0
METAGGA = R2SCAN
ICORELEVEL = 2
CLNT = 5
CLN = 3
CLL = 2
CLZ = 1
NELECT = 624.0
NUPDOWN = 8

       N       E                     dE             d eps       ncg     rms          rms(c)
DAV:  21    -0.864786845706E+03   -0.38724E-03   -0.15159E-03 17376   0.224E-01    0.152E-01
DAV:  22    -0.864786868992E+03   -0.23286E-04   -0.56372E-04 12440   0.114E-01
   1 F= -.86478687E+03 E0= -.86478687E+03  d E =-.305530E-89  mag=     8.0000
the core state eigenenergies are
  81-  1s -33095.9491  2s  -5134.2760  2p  -4613.9260  3s  -1041.8060  3p   -871.9978
       3d   -617.9135  4s   -181.7288  4p   -127.9536  4d    -48.9010

       N       E                     dE             d eps       ncg     rms          rms(c)
DAV:  16    -0.848148448528E+03   -0.15214E-03   -0.12825E-03 17048   0.156E-01    0.753E-02
DAV:  17    -0.848148452245E+03   -0.37176E-05   -0.17642E-04  8680   0.128E-01
   1 F= -.84814845E+03 E0= -.84814845E+03  d E =-.114778E-24  mag=     8.0000
```

VASP's list of core levels for the supercell without the hole has it at -617.9135 eV. So the hole adds (-848.148) − (-864.787) + (-617.913) + 0.418 = -600.857 eV to the level's depth.

| Site | Depth (eV) | Hole taken from | What it adds (eV) | Sum (eV) |
| --- | --- | --- | --- | --- |
| Be1 | 103.412 | Be2 | -106.005 | -2.593 |
| Be2 | 103.630 | Be2 | -106.005 | -2.375 |
| O1 | 518.082 | O1 | -645.209 | -127.127 |
| O2 | 517.672 | O2 | -645.280 | -127.608 |
| O3 | 517.987 | O2 | -645.280 | -127.292 |
| O4 | 518.161 | O1 | -645.209 | -127.048 |
| O5 | 517.840 | O1 | -645.209 | -127.369 |
| O6 | 518.163 | O1 | -645.209 | -127.047 |
| V1 | 514.235 | V2 | -799.664 | -285.428 |
| V2 | 513.963 | V2 | -799.664 | -285.701 |
| Cu1 | 935.473 | Cu1 | -1568.171 | -632.698 |
| I1 | 619.016 | I1 | -600.857 | 18.159 |

### V2CuO6, a competing phase

Within 0.02 Å its space group is P-1, and its cell of 9 atoms has these vectors in Å, which fix x, y and z: a₁ = (3.5246, -0.0002, -0.0054); a₂ = (1.6092, 4.5572, 0.0285); a₃ = (0.3058, 2.2784, 5.9964). Each atom's number in VASP's tables for this cell (a supercell has its own), its site and its fractional coordinates are:

(This output is printed above, under “Field gradients and hyperfine fields at the nuclei of Be3V3Cu2IO12, polymorph S1”.)

(This table is printed above, under “Field gradients and hyperfine fields at the nuclei of Be3V3Cu2IO12, polymorph S1”.)

The ground state in r²SCAN+U, on a 7×6×4 mesh, where the highest filled level is at 3.7035 and the lowest empty one at 5.5911 eV. Its core levels, by atom, are:

```
       N       E                     dE             d eps       ncg     rms          rms(c)
DAV:  26    -0.972486310558E+02   -0.89854E-06   -0.21935E-06 14288   0.434E-02
   1 F= -.97248631E+02 E0= -.97248631E+02  d E =-.509352E-17  mag=     1.0000

the core state eigenenergies are
   1-  1s   -513.9133
   2-  1s   -513.9133
   3-  1s   -514.1890
   4-  1s   -514.1890
   5-  1s   -513.8137
   6-  1s   -513.8137
   7-  1s  -5402.8537  2s   -609.1207  2p   -510.2734
   8-  1s  -5402.8537  2s   -609.1207  2p   -510.2734
   9-  1s  -8905.2541  2s  -1075.7176  2p   -931.3491
```

The ground state in LAK+U, on a 7×6×4 mesh, where the highest filled level is at 3.8672 and the lowest empty one at 6.0389 eV. Its core levels, by atom, are:

```
       N       E                     dE             d eps       ncg     rms          rms(c)
DAV:  26    -0.420024808868E+02    0.35904E-06   -0.18232E-06 14440   0.357E-02
   1 F= -.42002481E+02 E0= -.42002481E+02  d E =-.715031E-15  mag=     1.0000

the core state eigenenergies are
   1-  1s   -514.3554
   2-  1s   -514.3554
   3-  1s   -514.6462
   4-  1s   -514.6462
   5-  1s   -514.2604
   6-  1s   -514.2604
   7-  1s  -5411.5766  2s   -613.1248  2p   -514.7132
   8-  1s  -5411.5766  2s   -613.1248  2p   -514.7132
   9-  1s  -8916.7219  2s  -1081.1367  2p   -937.4868
```

A level's depth is the highest filled level less its own energy:

| Site | Shell | Depth in r²SCAN (eV) | Depth in LAK (eV) |
| --- | --- | --- | --- |
| O1 | 1s | 517.617 | 518.223 |
| O2 | 1s | 517.892 | 518.513 |
| O3 | 1s | 517.517 | 518.128 |
| V1 | 2p | 513.977 | 518.580 |
| Cu1 | 2p | 935.053 | 941.354 |

Its holes are made in a supercell of 54 atoms, in which a hole's images lie at least 8.6 Å away. The electron leaves the cell, whose charge a uniform background cancels.

The charge's images are screened by the electrons' permittivity, which r²SCAN gives, for independent particles and at zero frequency, as:

```
  frequency dependent      REAL DIELECTRIC FUNCTION (independent particle, no local field effects) density-density
     E(ev)        X           Y           Z          XY          YZ          ZX
  --------------------------------------------------------------------------------------------------------------
    0.000000    6.493970    7.776917    6.361366    0.276038   -0.248392   -0.149940
```

With it, Ewald's sum for a point charge in this supercell gives 0.365 eV, which the images have taken off the hole's energy and is added back.

A hole in O1's 1s shell, on a 3×3×3 mesh, with a net moment of 6 μB before it. The net moment is held, since making a hole flips no spin. The settings with the hole are below, and then the last cycles without it and with it.

```
ENCUT = 450
LREAL = Auto
NBANDS = 243
ISMEAR = 0
SIGMA = 0.03
ISPIN = 2
LDAU = True
LDAUL = -1 -1 -1 2
LDAUU = 0.0 0.0 0.0 3.4
METAGGA = R2SCAN
ICORELEVEL = 2
CLNT = 1
CLN = 1
CLL = 0
CLZ = 1
NELECT = 462.0
NUPDOWN = 6

       N       E                     dE             d eps       ncg     rms          rms(c)
DAV:  40    -0.555688214858E+03    0.87909E-04   -0.17196E-03 19530   0.188E-01    0.110E-01
DAV:  41    -0.555688251353E+03   -0.36495E-04   -0.13458E-04  9459   0.118E-01
   1 F= -.55568825E+03 E0= -.55568825E+03  d E =-.172256E-57  mag=     6.0000
the core state eigenenergies are
   1-  1s   -515.8435

       N       E                     dE             d eps       ncg     rms          rms(c)
DAV:  15    -0.686031186671E+03   -0.16038E-03   -0.15808E-03 22356   0.186E-01    0.282E-01
DAV:  16    -0.686031195990E+03   -0.93187E-05   -0.38626E-04 13113   0.171E-01
   1 F= -.68603120E+03 E0= -.68603120E+03  d E =-.184994E-13  mag=     6.0000
```

VASP's list of core levels for the supercell without the hole has it at -515.8435 eV. So the hole adds (-686.031) − (-555.688) + (-515.843) + 0.365 = -645.821 eV to the level's depth.

A hole in O3's 1s shell, on a 3×3×3 mesh, with a net moment of 6 μB before it. The net moment is held, since making a hole flips no spin. The settings with the hole are below, and then the last cycles without it and with it.

```
ENCUT = 450
LREAL = Auto
NBANDS = 243
ISMEAR = 0
SIGMA = 0.03
ISPIN = 2
LDAU = True
LDAUL = -1 -1 -1 2
LDAUU = 0.0 0.0 0.0 3.4
METAGGA = R2SCAN
ICORELEVEL = 2
CLNT = 1
CLN = 1
CLL = 0
CLZ = 1
NELECT = 462.0
NUPDOWN = 6

       N       E                     dE             d eps       ncg     rms          rms(c)
DAV:  37    -0.555690632495E+03    0.20398E-03   -0.67689E-05  8559   0.621E-02    0.692E-01
DAV:  38    -0.555690664631E+03   -0.32136E-04   -0.25691E-05  7938   0.611E-02
   1 F= -.55569066E+03 E0= -.55569066E+03  d E =-.147415E-40  mag=     6.0000
the core state eigenenergies are
   1-  1s   -515.8107

       N       E                     dE             d eps       ncg     rms          rms(c)
DAV:  17    -0.686032545071E+03   -0.86161E-04   -0.24559E-03 19566   0.169E-01    0.307E-01
DAV:  18    -0.686032576520E+03   -0.31449E-04   -0.68984E-05  8622   0.892E-02
   1 F= -.68603258E+03 E0= -.68603258E+03  d E =-.886278E-26  mag=     6.0000
```

VASP's list of core levels for the supercell without the hole has it at -515.8107 eV. So the hole adds (-686.033) − (-555.691) + (-515.811) + 0.365 = -645.788 eV to the level's depth.

A hole in V1's 2p shell, on a 3×3×3 mesh, with a net moment of 6 μB before it. The net moment is held, since making a hole flips no spin. The settings with the hole are below, and then the last cycles without it and with it.

```
ENCUT = 450
LREAL = Auto
NBANDS = 244
ISMEAR = 0
SIGMA = 0.03
ISPIN = 2
LDAU = True
LDAUL = -1 -1 -1 2
LDAUU = 0.0 0.0 0.0 3.4
NELECT = 464.0
METAGGA = R2SCAN
ICORELEVEL = 2
CLNT = 2
CLN = 2
CLL = 1
CLZ = 1
NUPDOWN = 6

       N       E                     dE             d eps       ncg     rms          rms(c)
DAV:  30    -0.557947431597E+03   -0.22643E-04   -0.10160E-03 19080   0.111E-01    0.363E-02
DAV:  31    -0.557947448318E+03   -0.16721E-04   -0.12666E-04  9248   0.889E-02
   1 F= -.55794745E+03 E0= -.55794745E+03  d E =-.268522E-65  mag=     6.0000
the core state eigenenergies are
  37-  1s  -5404.5038  2s   -610.7940  2p   -511.9435

       N       E                     dE             d eps       ncg     rms          rms(c)
DAV:  39    -0.846388489930E+03    0.82102E-04   -0.20338E-04 10072   0.221E-01    0.153E-01
DAV:  40    -0.846388479064E+03    0.10867E-04   -0.38818E-04 13032   0.124E-01
   1 F= -.84638848E+03 E0= -.84638848E+03  d E =-.116326E-13  mag=     6.0000
```

VASP's list of core levels for the supercell without the hole has it at -511.9435 eV. So the hole adds (-846.388) − (-557.947) + (-511.943) + 0.365 = -800.020 eV to the level's depth.

A hole in Cu1's 2p shell, on a 3×3×3 mesh, with a net moment of 6 μB before it. The atom's own moment goes from 0.75 to 0.02 μB. The net moment is held, since making a hole flips no spin. The hole pulls an empty level down to the valence top or below it, and the gap, which is negative if an empty level of one spin lies under a filled one of the other, goes from 1.88 to -0.34 eV. Electrons flow into that level, and the charge may spread. The settings with the hole are below, and then the last cycles without it and with it.

```
ENCUT = 450
LREAL = Auto
NBANDS = 243
ISMEAR = 0
SIGMA = 0.1
ISPIN = 2
LDAU = True
LDAUL = -1 -1 2 2
LDAUU = 0.0 0.0 3.4 3.4
METAGGA = R2SCAN
ICORELEVEL = 2
CLNT = 3
CLN = 2
CLL = 1
CLZ = 1
NELECT = 462.0
NUPDOWN = 6

       N       E                     dE             d eps       ncg     rms          rms(c)
DAV:  41    -0.555695794921E+03    0.24307E-04   -0.66288E-04 17760   0.698E-02    0.168E-01
DAV:  42    -0.555695769316E+03    0.25605E-04   -0.38339E-05  8216   0.528E-02
   1 F= -.55569577E+03 E0= -.55569577E+03  d E =-.195351E-26  mag=     6.0000
the core state eigenenergies are
  49-  1s  -8907.4584  2s  -1077.7648  2p   -933.4174

       N       E                     dE             d eps       ncg     rms          rms(c)
DAV:  16    -0.119023862100E+04   -0.50376E-04   -0.69135E-04 17200   0.148E-01    0.630E-02
DAV:  17    -0.119023860564E+04    0.15355E-04   -0.47365E-05  8176   0.124E-01
   1 F= -.11902386E+04 E0= -.11902132E+04  d E =-.507426E-01  mag=     6.0000
```

VASP's list of core levels for the supercell without the hole has it at -933.4174 eV. So the hole adds (-1190.213) − (-555.696) + (-933.417) + 0.365 = -1567.570 eV to the level's depth.

| Site | Depth (eV) | Hole taken from | What it adds (eV) | Sum (eV) |
| --- | --- | --- | --- | --- |
| O1 | 517.617 | O1 | -645.821 | -128.205 |
| O2 | 517.892 | O1 | -645.821 | -127.929 |
| O3 | 517.517 | O3 | -645.788 | -128.270 |
| V1 | 513.977 | V1 | -800.020 | -286.043 |
| Cu1 | 935.053 | Cu1 | -1567.570 | -632.517 |

### BeO, a competing phase

Within 0.02 Å its space group is P63mc, and its cell of 4 atoms has these vectors in Å, which fix x, y and z: a₁ = (2.6907, 0.0000, 0.0000); a₂ = (-1.3454, 2.3302, 0.0000); a₃ = (0.0000, 0.0000, 4.3698). Each atom's number in VASP's tables for this cell (a supercell has its own), its site and its fractional coordinates are:

```
  1 Be1   0.33333 0.66667 0.99982
  2 Be1   0.66667 0.33333 0.49982
  3 O1    0.33333 0.66667 0.37768
  4 O1    0.66667 0.33333 0.87768
```

| Site | Atoms in the cell | Neighbours (within 1.2 times either atom's nearest, as they are or scaled by covalent radii, with no atom but hydrogen between; a cation among anions lists only those) |
| --- | --- | --- |
| Be1 | 2 | 4 O at 1.64–1.65 Å |
| O1 | 2 | 4 Be at 1.64–1.65 Å |

The ground state in r²SCAN, on a 10×10×5 mesh, where the highest filled level is at 3.2971 and the lowest empty one at 11.8611 eV. Its core levels, by atom, are:

```
       N       E                     dE             d eps       ncg     rms          rms(c)
DAV:   8    -0.324648470888E+02    0.28919E-06   -0.18378E-07   992   0.510E-03
   1 F= -.32464847E+02 E0= -.32464847E+02  d E =-.123083E-21

the core state eigenenergies are
   1-  1s    -98.6971
   2-  1s    -98.6970
   3-  1s   -512.8367
   4-  1s   -512.8367
```

The ground state in LAK, on a 10×10×5 mesh, where the highest filled level is at 3.3826 and the lowest empty one at 12.4206 eV. Its core levels, by atom, are:

```
       N       E                     dE             d eps       ncg     rms          rms(c)
DAV:   9    -0.295704000991E+02   -0.47005E-06   -0.11632E-07   952   0.796E-03
   1 F= -.29570400E+02 E0= -.29570400E+02  d E =-.241082E-31

the core state eigenenergies are
   1-  1s    -98.4825
   2-  1s    -98.4824
   3-  1s   -513.3901
   4-  1s   -513.3901
```

A level's depth is the highest filled level less its own energy:

| Site | Shell | Depth in r²SCAN (eV) | Depth in LAK (eV) |
| --- | --- | --- | --- |
| Be1 | 1s | 101.994 | 101.865 |
| O1 | 1s | 516.134 | 516.773 |

Its holes are made in a supercell of 64 atoms, in which a hole's images lie at least 8.4 Å away. The electron leaves the cell, whose charge a uniform background cancels.

The charge's images are screened by the electrons' permittivity, which r²SCAN gives, for independent particles and at zero frequency, as:

```
  frequency dependent      REAL DIELECTRIC FUNCTION (independent particle, no local field effects) density-density
     E(ev)        X           Y           Z
  ------------------------------------------------
    0.000000    2.882271    2.882271    2.930505
```

Only the diagonal is shown and used.

With it, Ewald's sum for a point charge in this supercell gives 0.944 eV, which the images have taken off the hole's energy and is added back.

A hole in Be1's 1s shell, on a 3×3×3 mesh. The settings with the hole are below, and then the last cycles without it and with it.

```
ENCUT = 450
LREAL = Auto
NBANDS = 138
ISMEAR = 0
SIGMA = 0.03
METAGGA = R2SCAN
ICORELEVEL = 2
CLNT = 1
CLN = 1
CLL = 0
CLZ = 1
NELECT = 256.0

       N       E                     dE             d eps       ncg     rms          rms(c)
DAV:   6    -0.521566137266E+03    0.26572E-03   -0.20829E-03  2984   0.154E-01    0.163E-02
DAV:   7    -0.521566139960E+03   -0.26935E-05   -0.37416E-05  1662   0.247E-02
   1 F= -.52156614E+03 E0= -.52156614E+03  d E =-.728792E-15
the core state eigenenergies are
   1-  1s    -98.7276

       N       E                     dE             d eps       ncg     rms          rms(c)
DAV:  11    -0.529076496986E+03   -0.14428E-04   -0.14366E-03  2776   0.116E-01    0.504E-02
DAV:  12    -0.529076520839E+03   -0.23853E-04   -0.20334E-04  2088   0.692E-02
   1 F= -.52907652E+03 E0= -.52907652E+03  d E =-.227916E-15
```

VASP's list of core levels for the supercell without the hole has it at -98.7276 eV. So the hole adds (-529.077) − (-521.566) + (-98.728) + 0.944 = -105.294 eV to the level's depth.

A hole in O1's 1s shell, on a 3×3×3 mesh. The settings with the hole are below, and then the last cycles without it and with it.

```
ENCUT = 450
LREAL = Auto
NBANDS = 138
ISMEAR = 0
SIGMA = 0.03
METAGGA = R2SCAN
ICORELEVEL = 2
CLNT = 2
CLN = 1
CLL = 0
CLZ = 1
NELECT = 256.0

       N       E                     dE             d eps       ncg     rms          rms(c)
DAV:   8    -0.521624462021E+03    0.13015E-03   -0.37133E-04  2536   0.780E-02    0.910E-02
DAV:   9    -0.521624461439E+03    0.58123E-06   -0.58205E-05  1664   0.304E-02
   1 F= -.52162446E+03 E0= -.52162446E+03  d E =-.764515E-14
the core state eigenenergies are
  33-  1s   -512.9429

       N       E                     dE             d eps       ncg     rms          rms(c)
DAV:  13    -0.653200683497E+03    0.12972E-03   -0.10514E-03  2808   0.153E-01    0.266E-02
DAV:  14    -0.653200703478E+03   -0.19981E-04   -0.32233E-04  2440   0.653E-02
   1 F= -.65320070E+03 E0= -.65320070E+03  d E =-.151348E-17
```

VASP's list of core levels for the supercell without the hole has it at -512.9429 eV. So the hole adds (-653.201) − (-521.624) + (-512.943) + 0.944 = -643.575 eV to the level's depth.

| Site | Depth (eV) | Hole taken from | What it adds (eV) | Sum (eV) |
| --- | --- | --- | --- | --- |
| Be1 | 101.994 | Be1 | -105.294 | -3.300 |
| O1 | 516.134 | O1 | -643.575 | -127.441 |

### Cu5I6, a competing phase

Within 0.02 Å its space group is C2, and its cell of 11 atoms has these vectors in Å, which fix x, y and z: a₁ = (0.0000, -5.8985, 0.0000); a₂ = (-6.6275, 2.9492, -0.0087); a₃ = (2.6597, 0.0000, -7.9464). Each atom's number in VASP's tables for this cell (a supercell has its own), its site and its fractional coordinates are:

(This output is printed above, under “Field gradients and hyperfine fields at the nuclei of Be3V3Cu2IO12, polymorph S1”.)

(This table is printed above, under “Field gradients and hyperfine fields at the nuclei of Be3V3Cu2IO12, polymorph S1”.)

The ground state in r²SCAN, on a 6×5×4 mesh, where the Fermi level is at 3.9522 eV. Its core levels, by atom, are:

```
       N       E                     dE             d eps       ncg     rms          rms(c)
DAV:  13    -0.204217494348E+03    0.17534E-05   -0.12248E-06  7400   0.218E-02
   1 F= -.20421749E+03 E0= -.20420537E+03  d E =-.242559E-01

the core state eigenenergies are
   1-  1s  -8904.8709  2s  -1075.1740  2p   -930.8276
   2-  1s  -8904.9224  2s  -1075.2235  2p   -930.8773
   3-  1s  -8904.9231  2s  -1075.2249  2p   -930.8786
   4-  1s  -8904.9225  2s  -1075.2235  2p   -930.8773
   5-  1s  -8904.8707  2s  -1075.1738  2p   -930.8274
   6-  1s -33094.7777  2s  -5133.0853  2p  -4612.7371  3s  -1040.5973  3p   -870.7892
       3d   -616.7063  4s   -180.4886  4p   -126.7093  4d    -47.6438
   7-  1s -33094.7860  2s  -5133.0938  2p  -4612.7456  3s  -1040.6065  3p   -870.7984
       3d   -616.7155  4s   -180.4989  4p   -126.7197  4d    -47.6545
   8-  1s -33095.2924  2s  -5133.5942  2p  -4613.2465  3s  -1041.1034  3p   -871.2954
       3d   -617.2125  4s   -180.9900  4p   -127.2099  4d    -48.1414
   9-  1s -33095.2924  2s  -5133.5942  2p  -4613.2465  3s  -1041.1034  3p   -871.2953
       3d   -617.2125  4s   -180.9900  4p   -127.2099  4d    -48.1414
  10-  1s -33094.7860  2s  -5133.0938  2p  -4612.7456  3s  -1040.6065  3p   -870.7984
       3d   -616.7155  4s   -180.4989  4p   -126.7197  4d    -47.6545
  11-  1s -33094.7777  2s  -5133.0853  2p  -4612.7371  3s  -1040.5973  3p   -870.7892
       3d   -616.7063  4s   -180.4886  4p   -126.7093  4d    -47.6438
```

The ground state in LAK, on a 6×5×4 mesh, where the Fermi level is at 4.2637 eV. Its core levels, by atom, are:

```
       N       E                     dE             d eps       ncg     rms          rms(c)
DAV:  13     0.255418515231E+03   -0.16876E-05   -0.15776E-06  7376   0.315E-02
   1 F= 0.25541852E+03 E0= 0.25543081E+03  d E =-.245929E-01

the core state eigenenergies are
   1-  1s  -8916.1654  2s  -1080.3700  2p   -936.7534
   2-  1s  -8916.2175  2s  -1080.4199  2p   -936.8036
   3-  1s  -8916.2181  2s  -1080.4213  2p   -936.8049
   4-  1s  -8916.2179  2s  -1080.4203  2p   -936.8039
   5-  1s  -8916.1653  2s  -1080.3698  2p   -936.7532
   6-  1s -33118.8697  2s  -5146.5485  2p  -4627.3796  3s  -1045.8189  3p   -876.1824
       3d   -622.7916  4s   -182.9868  4p   -129.1085  4d    -49.5524
   7-  1s -33118.8800  2s  -5146.5590  2p  -4627.3901  3s  -1045.8301  3p   -876.1935
       3d   -622.8027  4s   -182.9988  4p   -129.1206  4d    -49.5647
   8-  1s -33119.3745  2s  -5147.0497  2p  -4627.8810  3s  -1046.3204  3p   -876.6838
       3d   -623.2929  4s   -183.4886  4p   -129.6099  4d    -50.0508
   9-  1s -33119.3745  2s  -5147.0497  2p  -4627.8810  3s  -1046.3204  3p   -876.6838
       3d   -623.2929  4s   -183.4886  4p   -129.6099  4d    -50.0508
  10-  1s -33118.8800  2s  -5146.5590  2p  -4627.3901  3s  -1045.8301  3p   -876.1935
       3d   -622.8027  4s   -182.9988  4p   -129.1206  4d    -49.5647
  11-  1s -33118.8697  2s  -5146.5485  2p  -4627.3796  3s  -1045.8189  3p   -876.1824
       3d   -622.7916  4s   -182.9868  4p   -129.1085  4d    -49.5524
```

A level's depth is the Fermi level less its own energy:

| Site | Shell | Depth in r²SCAN (eV) | Depth in LAK (eV) |
| --- | --- | --- | --- |
| Cu1 | 2p | 934.780 | 941.017 |
| Cu2 | 2p | 934.829 | 941.067 |
| Cu3 | 2p | 934.831 | 941.069 |
| I1 | 3d | 620.658 | 627.055 |
| I2 | 3d | 620.668 | 627.066 |
| I3 | 3d | 621.165 | 627.557 |

Its holes are made in a supercell of 44 atoms, in which a hole's images lie at least 10.2 Å away. It has no gap, so the electron stays in the cell, at the Fermi level.

A hole in Cu2's 2p shell, on a 4×4×3 mesh. The settings with the hole are below, and then the last cycles without it and with it.

```
ENCUT = 450
LREAL = Auto
NBANDS = 218
ISMEAR = 0
SIGMA = 0.1
NELECT = 397.0
METAGGA = R2SCAN
ICORELEVEL = 2
CLNT = 1
CLN = 2
CLL = 1
CLZ = 1

       N       E                     dE             d eps       ncg     rms          rms(c)
DAV:  14    -0.816543269549E+03    0.66866E-04   -0.11054E-03 15792   0.374E-01    0.152E-01
DAV:  15    -0.816543287260E+03   -0.17711E-04   -0.29789E-04 10416   0.122E-01
   1 F= -.81654329E+03 E0= -.81648520E+03  d E =-.116177E+00
the core state eigenenergies are
   1-  1s  -8905.2969  2s  -1075.4396  2p   -931.1143

       N       E                     dE             d eps       ncg     rms          rms(c)
DAV:  16    -0.144788188281E+04   -0.50104E-04   -0.35209E-04 11640   0.129E-01    0.811E-02
DAV:  17    -0.144788187999E+04    0.28212E-05   -0.10943E-04  8208   0.833E-02
   1 F= -.14478819E+04 E0= -.14478336E+04  d E =-.965996E-01
```

VASP's list of core levels for the supercell without the hole has it at -931.1143 eV, and that run has its Fermi level at 3.9458 eV. So the hole adds (-1447.834) − (-816.485) + (-931.114) − (3.946) = -1566.409 eV to the level's depth.

A hole in I2's 3d shell, on a 4×4×3 mesh. The settings with the hole are below, and then the last cycles without it and with it.

```
ENCUT = 450
LREAL = Auto
NBANDS = 214
ISMEAR = 0
SIGMA = 0.1
METAGGA = R2SCAN
ICORELEVEL = 2
CLNT = 2
CLN = 3
CLL = 2
CLZ = 1
NELECT = 389.0

       N       E                     dE             d eps       ncg     rms          rms(c)
DAV:  12    -0.816572417870E+03   -0.47559E-05   -0.13270E-03 12744   0.436E-01    0.163E-01
DAV:  13    -0.816572377449E+03    0.40421E-04   -0.20128E-04  8744   0.144E-01
   1 F= -.81657238E+03 E0= -.81651425E+03  d E =-.116251E+00
the core state eigenenergies are
  21-  1s -33094.7883  2s  -5133.0955  2p  -4612.7474  3s  -1040.6071  3p   -870.7990
       3d   -616.7162  4s   -180.4977  4p   -126.7183  4d    -47.6526

       N       E                     dE             d eps       ncg     rms          rms(c)
DAV:  14    -0.797362802096E+03   -0.23528E-03   -0.22881E-03 16040   0.232E-01    0.133E-01
DAV:  15    -0.797362759959E+03    0.42137E-04   -0.17269E-04  9448   0.118E-01
   1 F= -.79736276E+03 E0= -.79731437E+03  d E =-.967877E-01
```

VASP's list of core levels for the supercell without the hole has it at -616.7162 eV, and that run has its Fermi level at 3.9482 eV. So the hole adds (-797.314) − (-816.514) + (-616.716) − (3.948) = -601.464 eV to the level's depth.

A hole in I3's 3d shell, on a 4×4×3 mesh. The settings with the hole are below, and then the last cycles without it and with it.

```
ENCUT = 450
LREAL = Auto
NBANDS = 214
ISMEAR = 0
SIGMA = 0.1
METAGGA = R2SCAN
ICORELEVEL = 2
CLNT = 2
CLN = 3
CLL = 2
CLZ = 1
NELECT = 389.0

       N       E                     dE             d eps       ncg     rms          rms(c)
DAV:  14    -0.816573057288E+03    0.22969E-03   -0.82098E-04 14440   0.271E-01    0.414E-02
DAV:  15    -0.816573069705E+03   -0.12417E-04   -0.29714E-04 10624   0.142E-01
   1 F= -.81657307E+03 E0= -.81651500E+03  d E =-.116142E+00
the core state eigenenergies are
  21-  1s -33095.2818  2s  -5133.5841  2p  -4613.2363  3s  -1041.0938  3p   -871.2857
       3d   -617.2028  4s   -180.9811  4p   -127.2011  4d    -48.1329

       N       E                     dE             d eps       ncg     rms          rms(c)
DAV:  13    -0.796939512212E+03   -0.13722E-03   -0.10148E-03 16264   0.303E-01    0.103E-01
DAV:  14    -0.796939534473E+03   -0.22262E-04   -0.37559E-04 13208   0.141E-01
   1 F= -.79693953E+03 E0= -.79689121E+03  d E =-.966446E-01
```

VASP's list of core levels for the supercell without the hole has it at -617.2028 eV, and that run has its Fermi level at 3.9443 eV. So the hole adds (-796.891) − (-816.515) + (-617.203) − (3.944) = -601.523 eV to the level's depth.

| Site | Depth (eV) | Hole taken from | What it adds (eV) | Sum (eV) |
| --- | --- | --- | --- | --- |
| Cu1 | 934.780 | Cu2 | -1566.409 | -631.629 |
| Cu2 | 934.829 | Cu2 | -1566.409 | -631.579 |
| Cu3 | 934.831 | Cu2 | -1566.409 | -631.578 |
| I1 | 620.658 | I2 | -601.464 | 19.194 |
| I2 | 620.668 | I2 | -601.464 | 19.203 |
| I3 | 621.165 | I3 | -601.523 | 19.641 |

### I2, a competing phase

Within 0.02 Å its space group is Cmce, and its cell of 4 atoms has these vectors in Å, which fix x, y and z: a₁ = (3.6858, -2.2811, 0.0000); a₂ = (3.6858, 2.2811, 0.0000); a₃ = (0.0000, 0.0000, 9.7617). Each atom's number in VASP's tables for this cell (a supercell has its own), its site and its fractional coordinates are:

```
  1 I1    0.83864 0.16136 0.62067
  2 I1    0.66136 0.33864 0.12067
  3 I1    0.16136 0.83864 0.37933
  4 I1    0.33864 0.66136 0.87933
```

| Site | Atoms in the cell | Neighbours (within 1.2 times either atom's nearest, as they are or scaled by covalent radii, with no atom but hydrogen between; a cation among anions lists only those) |
| --- | --- | --- |
| I1 | 4 | 1 I at 2.78 Å |

The ground state in r²SCAN, on a 6×6×3 mesh, where the highest filled level is at 2.6403 and the lowest empty one at 3.8157 eV. Its core levels, by atom, are:

```
       N       E                     dE             d eps       ncg     rms          rms(c)
DAV:   8    -0.982183523084E+02    0.81757E-07   -0.11962E-07   976   0.228E-03
   1 F= -.98218352E+02 E0= -.98218352E+02  d E =-.873898E-18

the core state eigenenergies are
   1-  1s -33095.8922  2s  -5134.1878  2p  -4613.8420  3s  -1041.6742  3p   -871.8662
       3d   -617.7856  4s   -181.5270  4p   -127.7449  4d    -48.6685
   2-  1s -33095.8922  2s  -5134.1878  2p  -4613.8420  3s  -1041.6742  3p   -871.8662
       3d   -617.7856  4s   -181.5270  4p   -127.7449  4d    -48.6685
   3-  1s -33095.8922  2s  -5134.1878  2p  -4613.8420  3s  -1041.6742  3p   -871.8662
       3d   -617.7856  4s   -181.5270  4p   -127.7449  4d    -48.6685
   4-  1s -33095.8922  2s  -5134.1878  2p  -4613.8420  3s  -1041.6742  3p   -871.8662
       3d   -617.7856  4s   -181.5270  4p   -127.7449  4d    -48.6685
```

The ground state in LAK, on a 6×6×3 mesh, where the highest filled level is at 2.8258 and the lowest empty one at 4.2432 eV. Its core levels, by atom, are:

```
       N       E                     dE             d eps       ncg     rms          rms(c)
DAV:   9     0.134328059765E+03   -0.39262E-06   -0.12467E-07   960   0.222E-03
   1 F= 0.13432806E+03 E0= 0.13432806E+03  d E =-.286937E-22

the core state eigenenergies are
   1-  1s -33120.0396  2s  -5147.7077  2p  -4628.5410  3s  -1046.9542  3p   -877.3177
       3d   -623.9287  4s   -184.0857  4p   -130.2076  4d    -50.6471
   2-  1s -33120.0396  2s  -5147.7077  2p  -4628.5410  3s  -1046.9542  3p   -877.3177
       3d   -623.9287  4s   -184.0857  4p   -130.2076  4d    -50.6471
   3-  1s -33120.0396  2s  -5147.7077  2p  -4628.5410  3s  -1046.9542  3p   -877.3177
       3d   -623.9287  4s   -184.0857  4p   -130.2076  4d    -50.6471
   4-  1s -33120.0396  2s  -5147.7077  2p  -4628.5410  3s  -1046.9542  3p   -877.3177
       3d   -623.9287  4s   -184.0857  4p   -130.2076  4d    -50.6471
```

A level's depth is the highest filled level less its own energy:

| Site | Shell | Depth in r²SCAN (eV) | Depth in LAK (eV) |
| --- | --- | --- | --- |
| I1 | 3d | 620.426 | 626.755 |

Its holes are made in a supercell of 32 atoms, in which a hole's images lie at least 11.7 Å away. The electron leaves the cell, whose charge a uniform background cancels.

The charge's images are screened by the electrons' permittivity, which r²SCAN gives, for independent particles and at zero frequency, as:

```
  frequency dependent      REAL DIELECTRIC FUNCTION (independent particle, no local field effects) density-density
     E(ev)        X           Y           Z          XY          YZ          ZX
  --------------------------------------------------------------------------------------------------------------
    0.000000    3.449136   11.708169   19.672774    0.000000    0.000000    0.000000
```

With it, Ewald's sum for a point charge in this supercell gives 0.201 eV, which the images have taken off the hole's energy and is added back.

A hole in I1's 3d shell, on a 2×2×2 mesh. The settings with the hole are below, and then the last cycles without it and with it.

```
ENCUT = 450
LREAL = Auto
NBANDS = 120
ISMEAR = 0
SIGMA = 0.03
METAGGA = R2SCAN
ICORELEVEL = 2
CLNT = 1
CLN = 3
CLL = 2
CLZ = 1
NELECT = 224.0

       N       E                     dE             d eps       ncg     rms          rms(c)
DAV:   6    -0.785572192891E+03   -0.86707E-04   -0.10658E-04   976   0.345E-02    0.268E-02
DAV:   7    -0.785572218878E+03   -0.25987E-04   -0.40471E-05   848   0.179E-02
   1 F= -.78557222E+03 E0= -.78557222E+03  d E =-.340823E-16
the core state eigenenergies are
   1-  1s -33095.8840  2s  -5134.1799  2p  -4613.8341  3s  -1041.6670  3p   -871.8590
       3d   -617.7783  4s   -181.5208  4p   -127.7388  4d    -48.6628

       N       E                     dE             d eps       ncg     rms          rms(c)
DAV:  14    -0.769605122119E+03   -0.51236E-04   -0.85667E-05  1128   0.238E-02    0.358E-02
DAV:  15    -0.769605130935E+03   -0.88164E-05   -0.16455E-05   848   0.108E-02
   1 F= -.76960513E+03 E0= -.76960513E+03  d E =-.237345E-05
```

VASP's list of core levels for the supercell without the hole has it at -617.7783 eV. So the hole adds (-769.605) − (-785.572) + (-617.778) + 0.201 = -601.610 eV to the level's depth.

| Site | Depth (eV) | Hole taken from | What it adds (eV) | Sum (eV) |
| --- | --- | --- | --- | --- |
| I1 | 620.426 | I1 | -601.610 | 18.816 |

### Shifts

The mean of Be's sums in BeO, weighted by atoms, is -3.300 eV. So Be1's line lies at -2.593 − (-3.300) = +0.71 eV from it. The column without the hole is the same difference of the depths alone, and the error bar is how much that changes in LAK.

| Element | Reference | Mean of its sums (eV) |
| --- | --- | --- |
| Be | BeO | -3.300 |
| O | V2CuO6 | -128.135 |
| V | V2CuO6 | -286.043 |
| Cu | V2CuO6 | -632.517 |
| I | Cu5I6 | 19.346 |

| Line | Phase | Site | Atoms | Reference | Shift (eV) | That shell's level, without the hole (eV) | Own hole |
| --- | --- | --- | --- | --- | --- | --- | --- |
| Be 1s | S1 | Be1 | 4 | BeO | +0.71 ± 0.08 | +1.42 | no |
| Be 1s | S1 | Be2 | 2 | BeO | +0.92 ± 0.11 | +1.64 | yes |
| O 1s | S1 | O1 | 4 | V2CuO6 | +1.01 ± 0.08 | +0.41 | yes |
| O 1s | S1 | O2 | 4 | V2CuO6 | +0.53 ± 0.12 | +0.00 | yes |
| O 1s | S1 | O3 | 4 | V2CuO6 | +0.84 ± 0.13 | +0.31 | no |
| O 1s | S1 | O4 | 4 | V2CuO6 | +1.09 ± 0.11 | +0.49 | no |
| O 1s | S1 | O5 | 4 | V2CuO6 | +0.77 ± 0.07 | +0.16 | no |
| O 1s | S1 | O6 | 4 | V2CuO6 | +1.09 ± 0.10 | +0.49 | no |
| O 1s | V2CuO6 | O1 | 2 | V2CuO6 | -0.07 ± 0.01 | -0.06 | yes |
| O 1s | V2CuO6 | O2 | 2 | V2CuO6 | +0.21 ± 0.01 | +0.22 | no |
| O 1s | V2CuO6 | O3 | 2 | V2CuO6 | -0.14 ± <0.01 | -0.16 | yes |
| O 1s | BeO | O1 | 2 | V2CuO6 | +0.69 ± 0.03 | -1.54 | yes |
| V 2p | S1 | V1 | 4 | V2CuO6 | +0.61 ± 0.04 | +0.26 | no |
| V 2p | S1 | V2 | 2 | V2CuO6 | +0.34 ± 0.03 | -0.01 | yes |
| Cu 2p | S1 | Cu1 | 4 | V2CuO6 | -0.18 ± 0.19 | +0.42 | yes |
| Cu 2p | Cu5I6 | Cu1 | 2 | V2CuO6 | +0.89 ± 0.43 | -0.27 | no |
| Cu 2p | Cu5I6 | Cu2 | 2 | V2CuO6 | +0.94 ± 0.43 | -0.22 | yes |
| Cu 2p | Cu5I6 | Cu3 | 1 | V2CuO6 | +0.94 ± 0.43 | -0.22 | no |
| I 3d | S1 | I1 | 2 | Cu5I6 | -1.19 ± 0.05 | -1.81 | yes |
| I 3d | Cu5I6 | I1 | 2 | Cu5I6 | -0.15 ± <0.01 | -0.17 | no |
| I 3d | Cu5I6 | I2 | 2 | Cu5I6 | -0.14 ± <0.01 | -0.16 | yes |
| I 3d | Cu5I6 | I3 | 2 | Cu5I6 | +0.30 ± <0.01 | +0.33 | yes |
| I 3d | I2 | I1 | 4 | Cu5I6 | -0.53 ± 0.07 | -0.40 | yes |

Where a hole closes the gap in one of two crystals that are compared, that crystal's correction for images is added to the ± of that line's shifts and spacings, and where it does in both, the difference between their corrections is.

The spacing of two elements' lines needs no valence top, and no correction for images while both holes stay compact, so its change from a competing phase is the surer mark. Its error bar is how much the same change, taken from the depths alone, differs in LAK.

| Lines | Phase | Competing phase | Difference of the mean sums (eV) | The same in the competing phase (eV) | Change (eV) |
| --- | --- | --- | --- | --- | --- |
| O 1s − Be 1s | S1 | BeO | -124.728 | -124.142 | -0.59 ± 0.01 |
| V 2p − O 1s | S1 | V2CuO6 | -158.270 | -157.908 | -0.36 ± 0.06 |
| Cu 2p − O 1s | S1 | V2CuO6 | -505.450 | -504.383 | -1.07 ± 0.09 |
| Cu 2p − V 2p | S1 | V2CuO6 | -347.179 | -346.475 | -0.70 ± 0.15 |
| I 3d − Cu 2p | S1 | Cu5I6 | 650.858 | 650.945 | -0.09 ± 0.67 |

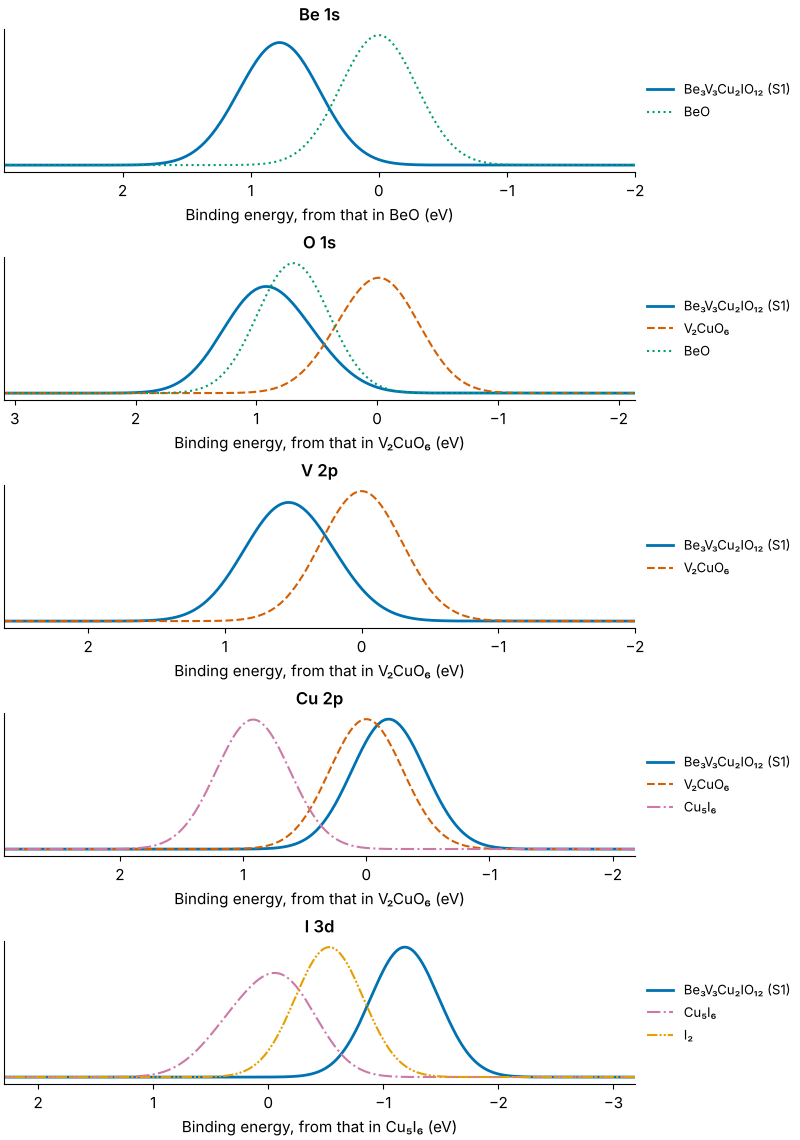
The core-level photoemission lines of Be3V3Cu2IO12 (S1) and of its competing phases, with a core hole, in r²SCAN+U (with no U in Cu5I6). Each crystal's energies are counted from its own valence top, or Fermi level if it has no gap, so unless both are metals, an offset between two crystals' lines includes the difference between those zeros. Each panel's zero is the mean line of the phase that its axis names. Lines are drawn 0.7 eV wide, without spin–orbit partners or satellites.


Each is the whole time from the start to the converged result. Like runs can differ several times over from one machine to another.

```
```

## Valence photoemission of Be3V3Cu2IO12, polymorph S1

An X-ray ejects a valence electron from close to a nucleus, where its orbital is much as in the free atom. So the spectrum is the density of filled states, with each element's s, p, d and f parts weighted by that atomic shell's cross-section: I(E) = Σ (σ/s) × D(E), with s the share that is explained below. The weights fall at different rates as the photons harden, so two photon energies tell the orbitals apart.

The states are from r²SCAN+U, at a cutoff of 500 eV, on the structure that r²SCAN+rVV10 relaxed, and are repeated in LAK, a meta-GGA of another design, for an error bar. Their energies are Kohn–Sham levels, which put localised bands at too small a binding energy. Spin–orbit splitting, satellites, lifetimes and the angle of emission are left out. Spectra are broadened to 0.6 eV at half height.

A cross-section is for a whole electron, while D(E) counts only the part of each state that lies inside the atoms' spheres. So each cross-section is divided by the share of the free atom's orbital that lies inside the same sphere. That is rough where the share is small, as for a cation's empty outer shells.

Nothing bound by more than 34 eV is shown.

Polymorph S1 has the space group P42 and 42 atoms in its cell. Taken as metals: Cu5I6.

Spins in S1 are collinear and opposed, the lowest order found in this cell; in V2CuO6 are parallel (ferromagnetic), as relaxed, which need not be the lowest order. The atoms of S1 stay where they were relaxed with parallel spins, and ± leaves out relaxing them again. U − J is 3.4 eV on Cu (set by HSE06's moment), in r²SCAN and LAK alike. The orbitals' filling isn't controlled, so a shell that can be filled in several ways need not be in the lowest, or in the same one in every run. There is no Hubbard U in Cu5I6, since metals and phases without spin get none, so a comparison between a phase with it and one without mixes two methods, which ± leaves out.

For reference, V2CuO6, BeO, Cu5I6 and I2 are relaxed in the same way and put through the same calculation, but for the U. They made up the lowest mixture of competing phases at 0 K in the learned potential of the structure search. DFT may favour another mixture, so a sample that split could hold other phases, with other spectra.

The cross-sections are calculated for free atoms in their ground configurations, in the Hartree–Fock–Slater model, without relativity. For each electron of a shell l they are σ = (4π²αω/3)[l R(l − 1)² + (l + 1) R(l + 1)²]/(2l + 1), with R the radial dipole integral to the continuum. Each orbital is given the cross-section of the element's outermost shell of that kind. Where the filled s or p shell beneath is in the valence too, states within 6 eV of that deep band's peak are given the deep shell's cross-section instead. A d or f part with no such shell in the valence is mostly the neighbours' tails, and gets no weight.

| Shell | Level in the free atom (eV) | Barns per electron at 1.5 keV | Barns per electron at 6 keV | Radius set for the sphere (Å) | Share inside it |
| --- | --- | --- | --- | --- | --- |
| Be 2s | -8.2 | 48.1 | 0.629 | 1.1 | 0.376 |
| Be 2p | -4.6 | 0.39 | 0.00131 | 1.1 | 0.264 |
| O 2s | -29.2 | 934 | 18.3 | 0.85 | 0.85 |
| O 2p | -14.2 | 63.5 | 0.31 | 0.85 | 0.778 |
| V 4s | -6.6 | 262 | 11.9 | 1.45 | 0.361 |
| V 4p | -3.5 | 66.4 | 1 | 1.45 | 0.122 |
| V 3d | -9.8 | 137 | 0.454 | 1.45 | 0.957 |
| Cu 4s | -6.9 | 288 | 15.4 | 1.32 | 0.382 |
| Cu 4p | -3.4 | 62.2 | 1.28 | 1.32 | 0.0978 |
| Cu 3d | -10.2 | 784 | 3.57 | 1.32 | 0.975 |
| I 5s | -19.5 | 979 | 67.7 | 1.39 | 0.841 |
| I 5p | -10.0 | 768 | 36.1 | 1.39 | 0.669 |

### Be3V3Cu2IO12, polymorph S1

In r²SCAN+U, on a 4×4×3 mesh, the highest filled level is at 2.1401 eV. The settings and the last cycles are below, and then, as a sample of VASP's projections, those of the highest filled band of spin up at the first k-point. The atoms are 6 Be, 24 O, 6 V, 4 Cu, 2 I, in that order.

```
ENCUT = 500
ISMEAR = 0
SIGMA = 0.03
ISPIN = 2
LDAU = True
LDAUL = -1 -1 -1 2 -1
LDAUU = 0.0 0.0 0.0 3.4 0.0
METAGGA = R2SCAN
LORBIT = 1
RWIGS = 1.1 0.85 1.45 1.32 1.39

       N       E                     dE             d eps       ncg     rms          rms(c)
DAV:  23    -0.446457297160E+03    0.27693E-03   -0.45487E-03 17624   0.488E-01    0.563E-02
DAV:  24    -0.446457303072E+03   -0.59121E-05   -0.24616E-04 10704   0.191E-01
   1 F= -.44645730E+03 E0= -.44645730E+03  d E =-.310334E-26  mag=     0.0000

band   162 # energy    2.12778888 # occ.  1.00000000
ion      s     py     pz     px    dxy    dyz    dz2    dxz  x2-y2  fy3x2   fxyz   fyz2    fz3   fxz2   fzx2    fx3    tot
    1  0.000  0.000  0.000  0.000  0.000  0.000  0.000  0.000  0.000  0.000  0.000  0.000  0.000  0.000  0.000  0.000  0.001
    2  0.000  0.000  0.000  0.000  0.000  0.000  0.000  0.000  0.000  0.000  0.000  0.000  0.000  0.000  0.000  0.000  0.001
    3  0.000  0.001  0.000  0.001  0.000  0.001  0.000  0.000  0.000  0.000  0.000  0.000  0.000  0.000  0.000  0.000  0.003
    4  0.000  0.000  0.000  0.000  0.000  0.000  0.000  0.000  0.000  0.000  0.000  0.000  0.000  0.000  0.000  0.000  0.000
    5  0.000  0.000  0.000  0.000  0.000  0.000  0.000  0.000  0.000  0.000  0.000  0.000  0.000  0.000  0.000  0.000  0.000
    6  0.000  0.002  0.000  0.002  0.000  0.000  0.000  0.001  0.000  0.000  0.000  0.000  0.000  0.000  0.000  0.000  0.004
    7  0.001  0.000  0.001  0.016  0.000  0.000  0.000  0.000  0.000  0.000  0.000  0.000  0.000  0.000  0.000  0.000  0.018
    8  0.001  0.000  0.001  0.016  0.000  0.000  0.000  0.000  0.000  0.000  0.000  0.000  0.000  0.000  0.000  0.000  0.018
    9  0.000  0.000  0.000  0.001  0.000  0.000  0.000  0.000  0.000  0.000  0.000  0.000  0.000  0.000  0.000  0.000  0.001
   10  0.000  0.000  0.000  0.001  0.000  0.000  0.000  0.000  0.000  0.000  0.000  0.000  0.000  0.000  0.000  0.000  0.001
   11  0.000  0.003  0.000  0.001  0.000  0.000  0.000  0.000  0.000  0.000  0.000  0.000  0.000  0.000  0.000  0.000  0.005
   12  0.000  0.003  0.000  0.001  0.000  0.000  0.000  0.000  0.000  0.000  0.000  0.000  0.000  0.000  0.000  0.000  0.005
   13  0.000  0.000  0.000  0.000  0.000  0.000  0.000  0.000  0.000  0.000  0.000  0.000  0.000  0.000  0.000  0.000  0.000
   14  0.000  0.000  0.000  0.000  0.000  0.000  0.000  0.000  0.000  0.000  0.000  0.000  0.000  0.000  0.000  0.000  0.000
   15  0.000  0.000  0.000  0.002  0.000  0.000  0.000  0.000  0.000  0.000  0.000  0.000  0.000  0.000  0.000  0.000  0.002
   16  0.000  0.000  0.000  0.002  0.000  0.000  0.000  0.000  0.000  0.000  0.000  0.000  0.000  0.000  0.000  0.000  0.002
   17  0.001  0.000  0.001  0.015  0.000  0.000  0.000  0.000  0.000  0.000  0.000  0.000  0.000  0.000  0.000  0.000  0.017
   18  0.001  0.000  0.001  0.015  0.000  0.000  0.000  0.000  0.000  0.000  0.000  0.000  0.000  0.000  0.000  0.000  0.017
   19  0.000  0.000  0.001  0.000  0.000  0.000  0.000  0.000  0.000  0.000  0.000  0.000  0.000  0.000  0.000  0.000  0.002
   20  0.000  0.000  0.001  0.000  0.000  0.000  0.000  0.000  0.000  0.000  0.000  0.000  0.000  0.000  0.000  0.000  0.002
   21  0.001  0.007  0.002  0.005  0.000  0.000  0.000  0.000  0.000  0.000  0.000  0.000  0.000  0.000  0.000  0.000  0.015
   22  0.001  0.007  0.002  0.005  0.000  0.000  0.000  0.000  0.000  0.000  0.000  0.000  0.000  0.000  0.000  0.000  0.015
   23  0.000  0.000  0.000  0.000  0.000  0.000  0.000  0.000  0.000  0.000  0.000  0.000  0.000  0.000  0.000  0.000  0.000
   24  0.000  0.000  0.000  0.000  0.000  0.000  0.000  0.000  0.000  0.000  0.000  0.000  0.000  0.000  0.000  0.000  0.000
   25  0.000  0.000  0.000  0.000  0.000  0.000  0.000  0.000  0.000  0.000  0.000  0.000  0.000  0.000  0.000  0.000  0.000
   26  0.000  0.000  0.000  0.000  0.000  0.000  0.000  0.000  0.000  0.000  0.000  0.000  0.000  0.000  0.000  0.000  0.000
   27  0.000  0.005  0.001  0.005  0.000  0.000  0.000  0.000  0.000  0.000  0.000  0.000  0.000  0.000  0.000  0.000  0.012
   28  0.000  0.005  0.001  0.005  0.000  0.000  0.000  0.000  0.000  0.000  0.000  0.000  0.000  0.000  0.000  0.000  0.012
   29  0.000  0.001  0.000  0.000  0.000  0.000  0.000  0.000  0.000  0.000  0.000  0.000  0.000  0.000  0.000  0.000  0.001
   30  0.000  0.001  0.000  0.000  0.000  0.000  0.000  0.000  0.000  0.000  0.000  0.000  0.000  0.000  0.000  0.000  0.001
   31  0.000  0.000  0.000  0.000  0.000  0.000  0.001  0.000  0.000  0.000  0.000  0.000  0.000  0.000  0.000  0.000  0.001
   32  0.000  0.000  0.000  0.000  0.000  0.000  0.001  0.000  0.000  0.000  0.000  0.000  0.000  0.000  0.000  0.000  0.001
   33  0.000  0.000  0.000  0.001  0.000  0.000  0.000  0.002  0.000  0.000  0.000  0.000  0.000  0.000  0.000  0.000  0.004
   34  0.000  0.000  0.000  0.000  0.000  0.000  0.000  0.000  0.000  0.000  0.000  0.000  0.000  0.001  0.000  0.000  0.002
   35  0.000  0.000  0.000  0.000  0.000  0.000  0.000  0.000  0.000  0.000  0.000  0.000  0.000  0.001  0.000  0.000  0.002
   36  0.000  0.001  0.000  0.002  0.000  0.000  0.000  0.004  0.000  0.000  0.000  0.000  0.000  0.000  0.000  0.000  0.008
   37  0.000  0.000  0.000  0.000  0.001  0.000  0.000  0.000  0.000  0.000  0.000  0.000  0.000  0.000  0.000  0.000  0.001
   38  0.000  0.000  0.000  0.000  0.001  0.000  0.000  0.000  0.000  0.000  0.000  0.000  0.000  0.000  0.000  0.000  0.001
   39  0.000  0.000  0.000  0.000  0.002  0.002  0.000  0.000  0.002  0.000  0.000  0.000  0.000  0.000  0.000  0.001  0.007
   40  0.000  0.000  0.000  0.000  0.002  0.002  0.000  0.000  0.002  0.000  0.000  0.000  0.000  0.000  0.000  0.001  0.007
   41  0.000  0.002  0.000  0.001  0.000  0.000  0.000  0.000  0.000  0.000  0.000  0.000  0.000  0.000  0.000  0.000  0.003
   42  0.000  0.360  0.000  0.120  0.000  0.000  0.000  0.000  0.000  0.000  0.000  0.000  0.000  0.000  0.000  0.000  0.480
tot    0.006  0.401  0.014  0.218  0.005  0.005  0.002  0.008  0.004  0.001  0.000  0.001  0.000  0.002  0.001  0.003  0.672
```

In LAK+U, on a 4×4×3 mesh, the highest filled level is at 2.3014 eV. The settings and the last cycles are below, and then, as a sample of VASP's projections, those of the highest filled band of spin up at the first k-point. The atoms are 6 Be, 24 O, 6 V, 4 Cu, 2 I, in that order.

```
ENCUT = 500
ISMEAR = 0
SIGMA = 0.03
ISPIN = 2
LDAU = True
LDAUL = -1 -1 -1 2 -1
LDAUU = 0.0 0.0 0.0 3.4 0.0
METAGGA = LAK
LORBIT = 1
RWIGS = 1.1 0.85 1.45 1.32 1.39

       N       E                     dE             d eps       ncg     rms          rms(c)
DAV:  21    -0.134021326227E+03   -0.58623E-04   -0.31437E-04 11384   0.134E-01    0.327E-02
DAV:  22    -0.134021336929E+03   -0.10702E-04   -0.35737E-05  7432   0.983E-02
   1 F= -.13402134E+03 E0= -.13402134E+03  d E =-.206170E-22  mag=     0.0000

band   162 # energy    2.29315911 # occ.  1.00000000
ion      s     py     pz     px    dxy    dyz    dz2    dxz  x2-y2  fy3x2   fxyz   fyz2    fz3   fxz2   fzx2    fx3    tot
    1  0.000  0.000  0.000  0.000  0.000  0.000  0.000  0.000  0.000  0.000  0.000  0.000  0.000  0.000  0.000  0.000  0.001
    2  0.000  0.000  0.000  0.000  0.000  0.000  0.000  0.000  0.000  0.000  0.000  0.000  0.000  0.000  0.000  0.000  0.001
    3  0.000  0.001  0.000  0.001  0.000  0.001  0.000  0.000  0.000  0.000  0.000  0.000  0.000  0.000  0.000  0.000  0.003
    4  0.000  0.000  0.000  0.000  0.000  0.000  0.000  0.000  0.000  0.000  0.000  0.000  0.000  0.000  0.000  0.000  0.000
    5  0.000  0.000  0.000  0.000  0.000  0.000  0.000  0.000  0.000  0.000  0.000  0.000  0.000  0.000  0.000  0.000  0.000
    6  0.000  0.002  0.000  0.001  0.000  0.000  0.000  0.001  0.000  0.000  0.000  0.000  0.000  0.000  0.000  0.000  0.004
    7  0.001  0.000  0.001  0.015  0.000  0.000  0.000  0.000  0.000  0.000  0.000  0.000  0.000  0.000  0.000  0.000  0.017
    8  0.001  0.000  0.001  0.015  0.000  0.000  0.000  0.000  0.000  0.000  0.000  0.000  0.000  0.000  0.000  0.000  0.017
    9  0.000  0.000  0.000  0.001  0.000  0.000  0.000  0.000  0.000  0.000  0.000  0.000  0.000  0.000  0.000  0.000  0.001
   10  0.000  0.000  0.000  0.001  0.000  0.000  0.000  0.000  0.000  0.000  0.000  0.000  0.000  0.000  0.000  0.000  0.001
   11  0.000  0.003  0.000  0.001  0.000  0.000  0.000  0.000  0.000  0.000  0.000  0.000  0.000  0.000  0.000  0.000  0.005
   12  0.000  0.003  0.000  0.001  0.000  0.000  0.000  0.000  0.000  0.000  0.000  0.000  0.000  0.000  0.000  0.000  0.005
   13  0.000  0.000  0.000  0.000  0.000  0.000  0.000  0.000  0.000  0.000  0.000  0.000  0.000  0.000  0.000  0.000  0.000
   14  0.000  0.000  0.000  0.000  0.000  0.000  0.000  0.000  0.000  0.000  0.000  0.000  0.000  0.000  0.000  0.000  0.000
   15  0.000  0.000  0.000  0.002  0.000  0.000  0.000  0.000  0.000  0.000  0.000  0.000  0.000  0.000  0.000  0.000  0.002
   16  0.000  0.000  0.000  0.002  0.000  0.000  0.000  0.000  0.000  0.000  0.000  0.000  0.000  0.000  0.000  0.000  0.002
   17  0.001  0.000  0.001  0.015  0.000  0.000  0.000  0.000  0.000  0.000  0.000  0.000  0.000  0.000  0.000  0.000  0.017
   18  0.001  0.000  0.001  0.015  0.000  0.000  0.000  0.000  0.000  0.000  0.000  0.000  0.000  0.000  0.000  0.000  0.017
   19  0.000  0.000  0.001  0.000  0.000  0.000  0.000  0.000  0.000  0.000  0.000  0.000  0.000  0.000  0.000  0.000  0.002
   20  0.000  0.000  0.001  0.000  0.000  0.000  0.000  0.000  0.000  0.000  0.000  0.000  0.000  0.000  0.000  0.000  0.002
   21  0.001  0.007  0.002  0.006  0.000  0.000  0.000  0.000  0.000  0.000  0.000  0.000  0.000  0.000  0.000  0.000  0.015
   22  0.001  0.007  0.002  0.006  0.000  0.000  0.000  0.000  0.000  0.000  0.000  0.000  0.000  0.000  0.000  0.000  0.015
   23  0.000  0.000  0.000  0.000  0.000  0.000  0.000  0.000  0.000  0.000  0.000  0.000  0.000  0.000  0.000  0.000  0.000
   24  0.000  0.000  0.000  0.000  0.000  0.000  0.000  0.000  0.000  0.000  0.000  0.000  0.000  0.000  0.000  0.000  0.000
   25  0.000  0.000  0.000  0.000  0.000  0.000  0.000  0.000  0.000  0.000  0.000  0.000  0.000  0.000  0.000  0.000  0.000
   26  0.000  0.000  0.000  0.000  0.000  0.000  0.000  0.000  0.000  0.000  0.000  0.000  0.000  0.000  0.000  0.000  0.000
   27  0.000  0.005  0.002  0.005  0.000  0.000  0.000  0.000  0.000  0.000  0.000  0.000  0.000  0.000  0.000  0.000  0.012
   28  0.000  0.005  0.002  0.005  0.000  0.000  0.000  0.000  0.000  0.000  0.000  0.000  0.000  0.000  0.000  0.000  0.012
   29  0.000  0.001  0.000  0.000  0.000  0.000  0.000  0.000  0.000  0.000  0.000  0.000  0.000  0.000  0.000  0.000  0.001
   30  0.000  0.001  0.000  0.000  0.000  0.000  0.000  0.000  0.000  0.000  0.000  0.000  0.000  0.000  0.000  0.000  0.001
   31  0.000  0.000  0.000  0.000  0.000  0.000  0.000  0.000  0.000  0.000  0.000  0.000  0.000  0.000  0.000  0.000  0.001
   32  0.000  0.000  0.000  0.000  0.000  0.000  0.000  0.000  0.000  0.000  0.000  0.000  0.000  0.000  0.000  0.000  0.001
   33  0.000  0.000  0.000  0.001  0.000  0.000  0.000  0.002  0.000  0.000  0.000  0.000  0.000  0.000  0.000  0.000  0.004
   34  0.000  0.000  0.000  0.000  0.000  0.000  0.000  0.000  0.000  0.000  0.000  0.000  0.000  0.001  0.000  0.000  0.002
   35  0.000  0.000  0.000  0.000  0.000  0.000  0.000  0.000  0.000  0.000  0.000  0.000  0.000  0.001  0.000  0.000  0.002
   36  0.000  0.001  0.000  0.002  0.000  0.000  0.000  0.004  0.000  0.000  0.000  0.000  0.000  0.000  0.000  0.000  0.008
   37  0.000  0.000  0.000  0.000  0.000  0.000  0.000  0.000  0.000  0.000  0.000  0.000  0.000  0.000  0.000  0.000  0.001
   38  0.000  0.000  0.000  0.000  0.000  0.000  0.000  0.000  0.000  0.000  0.000  0.000  0.000  0.000  0.000  0.000  0.001
   39  0.000  0.000  0.000  0.000  0.002  0.001  0.000  0.000  0.001  0.000  0.000  0.000  0.000  0.000  0.000  0.001  0.006
   40  0.000  0.000  0.000  0.000  0.002  0.001  0.000  0.000  0.001  0.000  0.000  0.000  0.000  0.000  0.000  0.001  0.006
   41  0.000  0.002  0.000  0.001  0.000  0.000  0.000  0.000  0.000  0.000  0.000  0.000  0.000  0.000  0.000  0.000  0.003
   42  0.000  0.361  0.000  0.118  0.000  0.000  0.000  0.000  0.000  0.000  0.000  0.000  0.000  0.000  0.000  0.000  0.479
tot    0.006  0.401  0.014  0.214  0.005  0.005  0.002  0.008  0.003  0.001  0.000  0.001  0.000  0.002  0.001  0.003  0.666
```

The filled states of r²SCAN+U, per eV and atom, summed from VASP's projections with a Gaussian of standard deviation 0.15 eV, and the two spectra in barns per eV and atom, are below. Rows with next to no filled states are left out.

| Binding energy (eV) | Be s | Be p | Be d | O s | O p | V s | V p | V d | V f | Cu s | Cu p | Cu d | I s | I p | At 1.5 keV | At 6 keV |
| --- | --- | --- | --- | --- | --- | --- | --- | --- | --- | --- | --- | --- | --- | --- | --- | --- |
| -0.4 | 0.000 | 0.000 | 0.000 | 0.000 | 0.000 | 0.000 | 0.000 | 0.000 | 0.000 | 0.000 | 0.000 | 0.000 | 0.000 | 0.001 | 14.7 | 0.655 |
| -0.2 | 0.000 | 0.000 | 0.000 | 0.000 | 0.006 | 0.000 | 0.000 | 0.001 | 0.000 | 0.000 | 0.000 | 0.001 | 0.000 | 0.022 | 47.2 | 2.09 |
| 0.0 | 0.000 | 0.001 | 0.000 | 0.001 | 0.027 | 0.000 | 0.001 | 0.003 | 0.001 | 0.000 | 0.000 | 0.004 | 0.000 | 0.096 | 89.5 | 3.9 |
| 0.2 | 0.000 | 0.001 | 0.000 | 0.001 | 0.031 | 0.000 | 0.001 | 0.004 | 0.001 | 0.000 | 0.000 | 0.007 | 0.000 | 0.099 | 112 | 4.67 |
| 0.4 | 0.000 | 0.001 | 0.000 | 0.002 | 0.048 | 0.001 | 0.002 | 0.006 | 0.002 | 0.001 | 0.002 | 0.023 | 0.000 | 0.072 | 113 | 4.32 |
| 0.6 | 0.000 | 0.001 | 0.000 | 0.002 | 0.060 | 0.001 | 0.002 | 0.007 | 0.002 | 0.001 | 0.003 | 0.029 | 0.000 | 0.066 | 104 | 3.61 |
| 0.8 | 0.000 | 0.001 | 0.001 | 0.001 | 0.072 | 0.000 | 0.002 | 0.004 | 0.003 | 0.002 | 0.003 | 0.026 | 0.000 | 0.038 | 97.9 | 2.98 |
| 1.0 | 0.000 | 0.001 | 0.001 | 0.001 | 0.154 | 0.000 | 0.004 | 0.007 | 0.007 | 0.004 | 0.004 | 0.044 | 0.001 | 0.043 | 102 | 2.58 |
| 1.2 | 0.000 | 0.003 | 0.003 | 0.001 | 0.276 | 0.001 | 0.006 | 0.009 | 0.014 | 0.004 | 0.004 | 0.051 | 0.000 | 0.028 | 113 | 2.24 |
| 1.4 | 0.001 | 0.005 | 0.005 | 0.001 | 0.431 | 0.001 | 0.009 | 0.013 | 0.023 | 0.003 | 0.004 | 0.068 | 0.001 | 0.018 | 127 | 1.98 |
| 1.6 | 0.001 | 0.006 | 0.006 | 0.002 | 0.459 | 0.002 | 0.013 | 0.019 | 0.022 | 0.003 | 0.005 | 0.082 | 0.001 | 0.017 | 144 | 1.97 |
| 1.8 | 0.001 | 0.006 | 0.007 | 0.002 | 0.449 | 0.003 | 0.018 | 0.026 | 0.019 | 0.004 | 0.006 | 0.102 | 0.001 | 0.019 | 160 | 2.12 |
| 2.0 | 0.002 | 0.006 | 0.007 | 0.003 | 0.427 | 0.004 | 0.021 | 0.033 | 0.016 | 0.003 | 0.007 | 0.106 | 0.001 | 0.021 | 169 | 2.26 |
| 2.2 | 0.002 | 0.006 | 0.007 | 0.003 | 0.393 | 0.005 | 0.024 | 0.038 | 0.013 | 0.003 | 0.007 | 0.100 | 0.001 | 0.021 | 174 | 2.29 |
| 2.4 | 0.002 | 0.007 | 0.007 | 0.003 | 0.378 | 0.006 | 0.027 | 0.044 | 0.010 | 0.002 | 0.007 | 0.110 | 0.001 | 0.017 | 187 | 2.28 |
| 2.6 | 0.003 | 0.009 | 0.007 | 0.003 | 0.377 | 0.007 | 0.029 | 0.050 | 0.009 | 0.003 | 0.006 | 0.158 | 0.001 | 0.014 | 211 | 2.31 |
| 2.8 | 0.003 | 0.011 | 0.007 | 0.003 | 0.348 | 0.009 | 0.025 | 0.056 | 0.008 | 0.003 | 0.005 | 0.199 | 0.001 | 0.012 | 240 | 2.38 |
| 3.0 | 0.003 | 0.013 | 0.008 | 0.003 | 0.333 | 0.011 | 0.021 | 0.069 | 0.007 | 0.003 | 0.005 | 0.234 | 0.001 | 0.010 | 271 | 2.49 |
| 3.2 | 0.003 | 0.015 | 0.009 | 0.003 | 0.375 | 0.013 | 0.021 | 0.096 | 0.008 | 0.003 | 0.006 | 0.277 | 0.001 | 0.009 | 300 | 2.67 |
| 3.4 | 0.003 | 0.017 | 0.009 | 0.003 | 0.399 | 0.014 | 0.020 | 0.114 | 0.008 | 0.005 | 0.007 | 0.282 | 0.001 | 0.010 | 322 | 2.88 |
| 3.6 | 0.003 | 0.019 | 0.009 | 0.003 | 0.406 | 0.015 | 0.019 | 0.122 | 0.008 | 0.007 | 0.008 | 0.297 | 0.001 | 0.012 | 340 | 3.06 |
| 3.8 | 0.003 | 0.020 | 0.009 | 0.003 | 0.408 | 0.017 | 0.020 | 0.128 | 0.009 | 0.006 | 0.009 | 0.326 | 0.001 | 0.013 | 349 | 3.13 |
| 4.0 | 0.003 | 0.020 | 0.009 | 0.002 | 0.391 | 0.019 | 0.019 | 0.134 | 0.009 | 0.005 | 0.009 | 0.314 | 0.001 | 0.009 | 335 | 2.97 |
| 4.2 | 0.003 | 0.023 | 0.008 | 0.002 | 0.376 | 0.018 | 0.018 | 0.139 | 0.010 | 0.004 | 0.008 | 0.259 | 0.001 | 0.007 | 299 | 2.65 |
| 4.4 | 0.004 | 0.029 | 0.007 | 0.002 | 0.357 | 0.016 | 0.018 | 0.130 | 0.009 | 0.004 | 0.006 | 0.206 | 0.000 | 0.006 | 254 | 2.29 |
| 4.6 | 0.005 | 0.034 | 0.005 | 0.001 | 0.341 | 0.013 | 0.017 | 0.118 | 0.009 | 0.004 | 0.005 | 0.164 | 0.000 | 0.005 | 210 | 1.96 |
| 4.8 | 0.005 | 0.035 | 0.004 | 0.001 | 0.317 | 0.010 | 0.014 | 0.113 | 0.008 | 0.004 | 0.004 | 0.115 | 0.001 | 0.004 | 172 | 1.7 |
| 5.0 | 0.006 | 0.035 | 0.003 | 0.001 | 0.308 | 0.008 | 0.011 | 0.117 | 0.007 | 0.007 | 0.004 | 0.084 | 0.001 | 0.004 | 145 | 1.58 |
| 5.2 | 0.006 | 0.033 | 0.003 | 0.001 | 0.292 | 0.010 | 0.010 | 0.113 | 0.007 | 0.008 | 0.005 | 0.073 | 0.001 | 0.004 | 127 | 1.55 |
| 5.4 | 0.008 | 0.029 | 0.002 | 0.001 | 0.255 | 0.011 | 0.010 | 0.101 | 0.007 | 0.009 | 0.005 | 0.058 | 0.001 | 0.004 | 113 | 1.52 |
| 5.6 | 0.012 | 0.022 | 0.002 | 0.001 | 0.208 | 0.010 | 0.010 | 0.087 | 0.006 | 0.010 | 0.003 | 0.039 | 0.001 | 0.004 | 108 | 1.52 |
| 5.8 | 0.030 | 0.016 | 0.001 | 0.002 | 0.245 | 0.015 | 0.015 | 0.099 | 0.009 | 0.008 | 0.004 | 0.054 | 0.000 | 0.003 | 121 | 1.65 |
| 6.0 | 0.044 | 0.017 | 0.001 | 0.003 | 0.312 | 0.022 | 0.020 | 0.120 | 0.012 | 0.007 | 0.005 | 0.086 | 0.000 | 0.002 | 140 | 1.75 |
| 6.2 | 0.034 | 0.013 | 0.001 | 0.004 | 0.261 | 0.013 | 0.016 | 0.103 | 0.009 | 0.009 | 0.004 | 0.091 | 0.000 | 0.002 | 143 | 1.61 |
| 6.4 | 0.014 | 0.007 | 0.001 | 0.002 | 0.149 | 0.006 | 0.009 | 0.055 | 0.005 | 0.007 | 0.002 | 0.127 | 0.000 | 0.001 | 125 | 1.21 |
| 6.6 | 0.002 | 0.004 | 0.000 | 0.001 | 0.064 | 0.003 | 0.004 | 0.021 | 0.002 | 0.004 | 0.000 | 0.092 | 0.000 | 0.000 | 84.1 | 0.728 |
| 6.8 | 0.000 | 0.001 | 0.000 | 0.000 | 0.012 | 0.001 | 0.001 | 0.004 | 0.000 | 0.001 | 0.000 | 0.017 | 0.000 | 0.000 | 38.3 | 0.313 |
| 7.0 | 0.000 | 0.000 | 0.000 | 0.000 | 0.000 | 0.000 | 0.000 | 0.000 | 0.000 | 0.000 | 0.000 | 0.001 | 0.000 | 0.000 | 10.6 | 0.0857 |
| 11.2 | 0.000 | 0.000 | 0.000 | 0.000 | 0.000 | 0.000 | 0.000 | 0.000 | 0.000 | 0.000 | 0.000 | 0.000 | 0.004 | 0.000 | 25.4 | 1.71 |
| 11.4 | 0.000 | 0.000 | 0.000 | 0.000 | 0.000 | 0.000 | 0.000 | 0.000 | 0.000 | 0.001 | 0.001 | 0.001 | 0.049 | 0.000 | 67.3 | 4.54 |
| 11.6 | 0.000 | 0.000 | 0.000 | 0.000 | 0.000 | 0.000 | 0.000 | 0.000 | 0.000 | 0.002 | 0.002 | 0.002 | 0.118 | 0.000 | 108 | 7.27 |
| 11.8 | 0.000 | 0.000 | 0.000 | 0.000 | 0.000 | 0.000 | 0.000 | 0.000 | 0.000 | 0.002 | 0.002 | 0.002 | 0.118 | 0.000 | 108 | 7.27 |
| 12.0 | 0.000 | 0.000 | 0.000 | 0.000 | 0.000 | 0.000 | 0.000 | 0.000 | 0.000 | 0.001 | 0.001 | 0.001 | 0.049 | 0.000 | 67.5 | 4.55 |
| 12.2 | 0.000 | 0.000 | 0.000 | 0.000 | 0.000 | 0.000 | 0.000 | 0.000 | 0.000 | 0.000 | 0.000 | 0.000 | 0.004 | 0.000 | 25.5 | 1.72 |
| 17.4 | 0.000 | 0.000 | 0.000 | 0.000 | 0.000 | 0.000 | 0.000 | 0.000 | 0.000 | 0.000 | 0.000 | 0.000 | 0.000 | 0.000 | 22.5 | 0.434 |
| 17.6 | 0.000 | 0.001 | 0.000 | 0.022 | 0.000 | 0.000 | 0.002 | 0.003 | 0.000 | 0.000 | 0.000 | 0.000 | 0.000 | 0.000 | 96.9 | 1.87 |
| 17.8 | 0.001 | 0.007 | 0.003 | 0.191 | 0.001 | 0.002 | 0.017 | 0.022 | 0.005 | 0.000 | 0.000 | 0.000 | 0.000 | 0.000 | 257 | 4.98 |
| 18.0 | 0.001 | 0.016 | 0.006 | 0.411 | 0.001 | 0.007 | 0.035 | 0.043 | 0.010 | 0.000 | 0.001 | 0.001 | 0.000 | 0.000 | 472 | 9.17 |
| 18.2 | 0.002 | 0.022 | 0.008 | 0.598 | 0.001 | 0.009 | 0.047 | 0.056 | 0.013 | 0.001 | 0.002 | 0.003 | 0.000 | 0.000 | 673 | 13.1 |
| 18.4 | 0.003 | 0.028 | 0.011 | 0.803 | 0.001 | 0.017 | 0.056 | 0.067 | 0.019 | 0.001 | 0.004 | 0.005 | 0.000 | 0.000 | 760 | 14.9 |
| 18.6 | 0.003 | 0.018 | 0.007 | 0.568 | 0.001 | 0.022 | 0.031 | 0.038 | 0.016 | 0.001 | 0.003 | 0.005 | 0.000 | 0.000 | 685 | 13.6 |
| 18.8 | 0.011 | 0.010 | 0.004 | 0.419 | 0.001 | 0.019 | 0.020 | 0.024 | 0.012 | 0.002 | 0.004 | 0.003 | 0.000 | 0.000 | 566 | 11.3 |
| 19.0 | 0.018 | 0.010 | 0.002 | 0.453 | 0.001 | 0.022 | 0.020 | 0.024 | 0.013 | 0.003 | 0.004 | 0.002 | 0.000 | 0.000 | 474 | 9.57 |
| 19.2 | 0.012 | 0.007 | 0.001 | 0.308 | 0.001 | 0.019 | 0.011 | 0.012 | 0.011 | 0.003 | 0.003 | 0.002 | 0.000 | 0.000 | 363 | 7.4 |
| 19.4 | 0.009 | 0.002 | 0.000 | 0.164 | 0.001 | 0.009 | 0.006 | 0.006 | 0.005 | 0.003 | 0.001 | 0.001 | 0.000 | 0.000 | 245 | 5.02 |
| 19.6 | 0.010 | 0.000 | 0.000 | 0.142 | 0.001 | 0.009 | 0.004 | 0.004 | 0.005 | 0.003 | 0.001 | 0.001 | 0.000 | 0.000 | 156 | 3.22 |
| 19.8 | 0.004 | 0.000 | 0.000 | 0.059 | 0.000 | 0.005 | 0.001 | 0.001 | 0.002 | 0.001 | 0.001 | 0.000 | 0.000 | 0.000 | 84.1 | 1.75 |
| 20.0 | 0.000 | 0.000 | 0.000 | 0.006 | 0.000 | 0.000 | 0.000 | 0.000 | 0.000 | 0.000 | 0.000 | 0.000 | 0.000 | 0.000 | 31.1 | 0.65 |

The peaks at 1.5 keV are below. A peak's place in LAK is the energy that has the same share of the electrons above it.

| Phase | Binding energy (eV) | In LAK (eV) | Height (b/eV per atom) | Made of |
| --- | --- | --- | --- | --- |
| S1 | 3.8 ± 0.1 | 3.9 | 349 | Cu d 71% |
| S1 | 6.1 ± 0.1 | 6.2 | 144 | Cu d 49%, O p 14% |
| S1 | 11.7 ± <0.1 | 11.7 | 114 | I s 96% |
| S1 | 18.4 ± 0.6 | 19.0 | 760 | O s 93% |

### V2CuO6, a competing phase

In r²SCAN+U, on a 8×7×5 mesh, the highest filled level is at 3.6551 eV. The settings and the last cycles are below, and then, as a sample of VASP's projections, those of the highest filled band of spin up at the first k-point. The atoms are 6 O, 2 V, 1 Cu, in that order.

```
ENCUT = 500
ISMEAR = 0
SIGMA = 0.03
ISPIN = 2
LDAU = True
LDAUL = -1 -1 2
LDAUU = 0.0 0.0 3.4
METAGGA = R2SCAN
LORBIT = 1
RWIGS = 0.85 1.45 1.32

       N       E                     dE             d eps       ncg     rms          rms(c)
DAV:  20    -0.972491290954E+02    0.19936E-04   -0.63913E-05 35704   0.266E-01    0.193E-02
DAV:  21    -0.972491364494E+02   -0.73540E-05   -0.43820E-05 31184   0.195E-01
   1 F= -.97249136E+02 E0= -.97249136E+02  d E =-.469756E-41  mag=     1.0000

band    41 # energy    2.93421420 # occ.  1.00000000
ion      s     py     pz     px    dxy    dyz    dz2    dxz  x2-y2  fy3x2   fxyz   fyz2    fz3   fxz2   fzx2    fx3    tot
    1  0.000  0.006  0.123  0.006  0.000  0.000  0.000  0.000  0.000  0.000  0.000  0.000  0.000  0.000  0.000  0.000  0.136
    2  0.000  0.006  0.123  0.006  0.000  0.000  0.000  0.000  0.000  0.000  0.000  0.000  0.000  0.000  0.000  0.000  0.136
    3  0.003  0.000  0.082  0.002  0.000  0.000  0.000  0.000  0.000  0.000  0.000  0.000  0.000  0.000  0.000  0.000  0.087
    4  0.003  0.000  0.082  0.002  0.000  0.000  0.000  0.000  0.000  0.000  0.000  0.000  0.000  0.000  0.000  0.000  0.087
    5  0.001  0.054  0.030  0.000  0.000  0.000  0.000  0.000  0.000  0.000  0.000  0.000  0.000  0.000  0.000  0.000  0.086
    6  0.001  0.054  0.030  0.000  0.000  0.000  0.000  0.000  0.000  0.000  0.000  0.000  0.000  0.000  0.000  0.000  0.086
    7  0.001  0.002  0.013  0.000  0.005  0.001  0.016  0.002  0.001  0.006  0.000  0.000  0.000  0.000  0.012  0.000  0.059
    8  0.001  0.002  0.013  0.000  0.005  0.001  0.016  0.002  0.001  0.006  0.000  0.000  0.000  0.000  0.012  0.000  0.059
    9  0.008  0.000  0.000  0.000  0.002  0.070  0.034  0.002  0.014  0.000  0.000  0.000  0.000  0.000  0.000  0.000  0.130
tot    0.018  0.125  0.497  0.016  0.012  0.073  0.066  0.005  0.017  0.013  0.000  0.000  0.000  0.000  0.025  0.000  0.867
```

In LAK+U, on a 8×7×5 mesh, the highest filled level is at 3.8229 eV. The settings and the last cycles are below, and then, as a sample of VASP's projections, those of the highest filled band of spin up at the first k-point. The atoms are 6 O, 2 V, 1 Cu, in that order.

```
ENCUT = 500
ISMEAR = 0
SIGMA = 0.03
ISPIN = 2
LDAU = True
LDAUL = -1 -1 2
LDAUU = 0.0 0.0 3.4
METAGGA = LAK
LORBIT = 1
RWIGS = 0.85 1.45 1.32

       N       E                     dE             d eps       ncg     rms          rms(c)
DAV:  24    -0.420029921216E+02   -0.91376E-05   -0.38354E-06 22552   0.123E-01    0.135E-02
DAV:  25    -0.420029894585E+02    0.26631E-05   -0.85275E-06 22432   0.115E-01
   1 F= -.42002989E+02 E0= -.42002989E+02  d E =-.177021E-33  mag=     1.0000

band    41 # energy    3.09673128 # occ.  1.00000000
ion      s     py     pz     px    dxy    dyz    dz2    dxz  x2-y2  fy3x2   fxyz   fyz2    fz3   fxz2   fzx2    fx3    tot
    1  0.000  0.007  0.124  0.007  0.000  0.000  0.000  0.000  0.000  0.000  0.000  0.000  0.000  0.000  0.000  0.000  0.138
    2  0.000  0.007  0.124  0.007  0.000  0.000  0.000  0.000  0.000  0.000  0.000  0.000  0.000  0.000  0.000  0.000  0.138
    3  0.003  0.000  0.080  0.002  0.000  0.000  0.000  0.000  0.000  0.000  0.000  0.000  0.000  0.000  0.000  0.000  0.085
    4  0.003  0.000  0.080  0.002  0.000  0.000  0.000  0.000  0.000  0.000  0.000  0.000  0.000  0.000  0.000  0.000  0.085
    5  0.001  0.055  0.030  0.000  0.000  0.000  0.000  0.000  0.000  0.000  0.000  0.000  0.000  0.000  0.000  0.000  0.087
    6  0.001  0.055  0.030  0.000  0.000  0.000  0.000  0.000  0.000  0.000  0.000  0.000  0.000  0.000  0.000  0.000  0.087
    7  0.001  0.002  0.013  0.000  0.005  0.001  0.015  0.002  0.001  0.007  0.000  0.000  0.000  0.000  0.013  0.000  0.059
    8  0.001  0.002  0.013  0.000  0.005  0.001  0.015  0.002  0.001  0.007  0.000  0.000  0.000  0.000  0.013  0.000  0.059
    9  0.008  0.000  0.000  0.000  0.002  0.068  0.033  0.002  0.013  0.000  0.000  0.000  0.000  0.000  0.000  0.000  0.126
tot    0.017  0.126  0.494  0.020  0.013  0.071  0.063  0.005  0.015  0.013  0.000  0.000  0.000  0.000  0.025  0.000  0.864
```

The filled states of r²SCAN+U, per eV and atom, summed from VASP's projections with a Gaussian of standard deviation 0.15 eV, and the two spectra in barns per eV and atom, are below. Rows with next to no filled states are left out.

| Binding energy (eV) | O s | O p | V s | V p | V d | V f | Cu s | Cu p | Cu d | Cu f | At 1.5 keV | At 6 keV |
| --- | --- | --- | --- | --- | --- | --- | --- | --- | --- | --- | --- | --- |
| -0.2 | 0.000 | 0.005 | 0.000 | 0.000 | 0.000 | 0.000 | 0.000 | 0.000 | 0.001 | 0.000 | 5.34 | 0.0353 |
| 0.0 | 0.000 | 0.031 | 0.000 | 0.000 | 0.002 | 0.002 | 0.000 | 0.000 | 0.008 | 0.000 | 17.2 | 0.115 |
| 0.2 | 0.001 | 0.099 | 0.001 | 0.002 | 0.007 | 0.006 | 0.001 | 0.000 | 0.025 | 0.000 | 42 | 0.287 |
| 0.4 | 0.002 | 0.239 | 0.001 | 0.005 | 0.016 | 0.014 | 0.002 | 0.001 | 0.057 | 0.001 | 81.2 | 0.568 |
| 0.6 | 0.003 | 0.445 | 0.003 | 0.012 | 0.032 | 0.028 | 0.003 | 0.002 | 0.099 | 0.001 | 125 | 0.898 |
| 0.8 | 0.004 | 0.593 | 0.005 | 0.020 | 0.048 | 0.039 | 0.003 | 0.004 | 0.113 | 0.002 | 157 | 1.16 |
| 1.0 | 0.004 | 0.591 | 0.005 | 0.024 | 0.055 | 0.037 | 0.003 | 0.005 | 0.111 | 0.002 | 175 | 1.34 |
| 1.2 | 0.004 | 0.575 | 0.007 | 0.027 | 0.068 | 0.032 | 0.004 | 0.005 | 0.127 | 0.002 | 189 | 1.49 |
| 1.4 | 0.005 | 0.548 | 0.010 | 0.028 | 0.083 | 0.029 | 0.005 | 0.005 | 0.143 | 0.002 | 201 | 1.62 |
| 1.6 | 0.005 | 0.466 | 0.011 | 0.028 | 0.089 | 0.022 | 0.004 | 0.004 | 0.143 | 0.002 | 218 | 1.76 |
| 1.8 | 0.005 | 0.460 | 0.013 | 0.031 | 0.107 | 0.020 | 0.004 | 0.004 | 0.194 | 0.002 | 248 | 1.96 |
| 2.0 | 0.006 | 0.470 | 0.014 | 0.034 | 0.122 | 0.020 | 0.005 | 0.005 | 0.247 | 0.003 | 282 | 2.16 |
| 2.2 | 0.005 | 0.442 | 0.013 | 0.036 | 0.128 | 0.018 | 0.004 | 0.005 | 0.265 | 0.003 | 299 | 2.26 |
| 2.4 | 0.005 | 0.426 | 0.015 | 0.039 | 0.134 | 0.016 | 0.003 | 0.005 | 0.261 | 0.003 | 295 | 2.25 |
| 2.6 | 0.005 | 0.385 | 0.017 | 0.037 | 0.128 | 0.015 | 0.003 | 0.005 | 0.219 | 0.003 | 279 | 2.18 |
| 2.8 | 0.004 | 0.333 | 0.017 | 0.030 | 0.117 | 0.012 | 0.003 | 0.006 | 0.217 | 0.002 | 267 | 2.11 |
| 3.0 | 0.004 | 0.296 | 0.018 | 0.023 | 0.109 | 0.011 | 0.003 | 0.006 | 0.251 | 0.002 | 260 | 2.05 |
| 3.2 | 0.003 | 0.278 | 0.016 | 0.021 | 0.104 | 0.011 | 0.003 | 0.008 | 0.208 | 0.002 | 250 | 1.97 |
| 3.4 | 0.003 | 0.302 | 0.015 | 0.023 | 0.118 | 0.012 | 0.002 | 0.011 | 0.193 | 0.002 | 249 | 1.94 |
| 3.6 | 0.003 | 0.321 | 0.014 | 0.023 | 0.129 | 0.012 | 0.002 | 0.013 | 0.228 | 0.002 | 268 | 2.02 |
| 3.8 | 0.003 | 0.354 | 0.014 | 0.023 | 0.144 | 0.012 | 0.002 | 0.014 | 0.273 | 0.002 | 292 | 2.13 |
| 4.0 | 0.003 | 0.395 | 0.014 | 0.025 | 0.167 | 0.012 | 0.002 | 0.017 | 0.281 | 0.002 | 298 | 2.17 |
| 4.2 | 0.003 | 0.389 | 0.014 | 0.025 | 0.173 | 0.012 | 0.002 | 0.017 | 0.223 | 0.002 | 279 | 2.11 |
| 4.4 | 0.003 | 0.375 | 0.015 | 0.025 | 0.169 | 0.011 | 0.003 | 0.015 | 0.195 | 0.001 | 252 | 2.02 |
| 4.6 | 0.003 | 0.362 | 0.016 | 0.024 | 0.164 | 0.010 | 0.005 | 0.012 | 0.169 | 0.001 | 229 | 1.98 |
| 4.8 | 0.002 | 0.377 | 0.015 | 0.027 | 0.180 | 0.009 | 0.008 | 0.010 | 0.139 | 0.001 | 206 | 1.98 |
| 5.0 | 0.002 | 0.365 | 0.014 | 0.030 | 0.188 | 0.009 | 0.011 | 0.007 | 0.104 | 0.000 | 184 | 2.05 |
| 5.2 | 0.002 | 0.354 | 0.021 | 0.030 | 0.192 | 0.010 | 0.017 | 0.004 | 0.065 | 0.000 | 164 | 2.24 |
| 5.4 | 0.002 | 0.344 | 0.026 | 0.025 | 0.188 | 0.011 | 0.028 | 0.002 | 0.052 | 0.000 | 144 | 2.35 |
| 5.6 | 0.002 | 0.286 | 0.027 | 0.018 | 0.161 | 0.008 | 0.024 | 0.001 | 0.037 | 0.000 | 116 | 2.04 |
| 5.8 | 0.001 | 0.153 | 0.020 | 0.010 | 0.088 | 0.004 | 0.007 | 0.000 | 0.016 | 0.000 | 86.6 | 1.38 |
| 6.0 | 0.000 | 0.042 | 0.005 | 0.003 | 0.021 | 0.001 | 0.001 | 0.000 | 0.050 | 0.000 | 82.5 | 0.853 |
| 6.2 | 0.001 | 0.055 | 0.004 | 0.003 | 0.019 | 0.002 | 0.001 | 0.000 | 0.146 | 0.000 | 95.1 | 0.663 |
| 6.4 | 0.001 | 0.046 | 0.003 | 0.003 | 0.014 | 0.001 | 0.001 | 0.000 | 0.118 | 0.000 | 81.8 | 0.512 |
| 6.6 | 0.000 | 0.010 | 0.001 | 0.001 | 0.003 | 0.000 | 0.000 | 0.000 | 0.024 | 0.000 | 42.5 | 0.264 |
| 6.8 | 0.000 | 0.000 | 0.000 | 0.000 | 0.000 | 0.000 | 0.000 | 0.000 | 0.001 | 0.000 | 12.7 | 0.0799 |
| 17.0 | 0.001 | 0.000 | 0.000 | 0.000 | 0.000 | 0.000 | 0.000 | 0.000 | 0.000 | 0.000 | 42.9 | 0.826 |
| 17.2 | 0.037 | 0.000 | 0.000 | 0.004 | 0.004 | 0.001 | 0.000 | 0.000 | 0.001 | 0.000 | 199 | 3.84 |
| 17.4 | 0.352 | 0.001 | 0.005 | 0.033 | 0.035 | 0.011 | 0.000 | 0.004 | 0.006 | 0.001 | 558 | 10.8 |
| 17.6 | 1.016 | 0.003 | 0.018 | 0.092 | 0.101 | 0.033 | 0.002 | 0.013 | 0.014 | 0.004 | 983 | 19.1 |
| 17.8 | 1.194 | 0.004 | 0.025 | 0.099 | 0.126 | 0.039 | 0.004 | 0.013 | 0.011 | 0.004 | 1150 | 22.5 |
| 18.0 | 0.844 | 0.002 | 0.026 | 0.061 | 0.090 | 0.028 | 0.006 | 0.007 | 0.005 | 0.002 | 983 | 19.4 |
| 18.2 | 0.528 | 0.002 | 0.025 | 0.037 | 0.048 | 0.018 | 0.009 | 0.003 | 0.003 | 0.001 | 675 | 13.5 |
| 18.4 | 0.280 | 0.001 | 0.019 | 0.020 | 0.019 | 0.010 | 0.006 | 0.001 | 0.002 | 0.000 | 407 | 8.31 |
| 18.6 | 0.144 | 0.001 | 0.015 | 0.009 | 0.006 | 0.005 | 0.002 | 0.001 | 0.001 | 0.000 | 244 | 5.09 |
| 18.8 | 0.126 | 0.001 | 0.017 | 0.007 | 0.004 | 0.004 | 0.001 | 0.000 | 0.000 | 0.000 | 181 | 3.86 |
| 19.0 | 0.147 | 0.001 | 0.022 | 0.006 | 0.005 | 0.004 | 0.001 | 0.000 | 0.000 | 0.000 | 161 | 3.51 |
| 19.2 | 0.122 | 0.000 | 0.021 | 0.003 | 0.004 | 0.004 | 0.001 | 0.000 | 0.000 | 0.000 | 129 | 2.84 |
| 19.4 | 0.051 | 0.000 | 0.009 | 0.001 | 0.001 | 0.002 | 0.000 | 0.000 | 0.000 | 0.000 | 75.4 | 1.67 |
| 19.6 | 0.007 | 0.000 | 0.001 | 0.000 | 0.000 | 0.000 | 0.000 | 0.000 | 0.000 | 0.000 | 29 | 0.645 |

The peaks at 1.5 keV are below. A peak's place in LAK is the energy that has the same share of the electrons above it.

| Phase | Binding energy (eV) | In LAK (eV) | Height (b/eV per atom) | Made of |
| --- | --- | --- | --- | --- |
| V2CuO6 | 2.3 ± <0.1 | 2.3 | 299 | Cu d 68%, O p 12% |
| V2CuO6 | 3.9 ± <0.1 | 3.9 | 298 | Cu d 70%, O p 10% |
| V2CuO6 | 17.8 ± 0.5 | 18.3 | 1150 | O s 92% |

### BeO, a competing phase

In r²SCAN, on a 12×12×6 mesh, the highest filled level is at 4.1349 eV. The settings and the last cycles are below, and then, as a sample of VASP's projections, those of the highest filled band at the first k-point. The atoms are 2 Be, 2 O, in that order.

```
ENCUT = 500
ISMEAR = 0
SIGMA = 0.03
METAGGA = R2SCAN
LORBIT = 1
RWIGS = 1.1 0.85

       N       E                     dE             d eps       ncg     rms          rms(c)
DAV:   6    -0.326060840216E+02   -0.72256E-05   -0.11703E-05  2672   0.304E-02    0.446E-03
DAV:   7    -0.326060863627E+02   -0.23410E-05   -0.15171E-07  1592   0.867E-03
   1 F= -.32606086E+02 E0= -.32606086E+02  d E =-.189608E-12

band     8 # energy    4.13492909 # occ.  2.00000000
ion      s     py     pz     px    dxy    dyz    dz2    dxz  x2-y2    tot
    1  0.000  0.000  0.022  0.000  0.000  0.000  0.041  0.000  0.000  0.063
    2  0.000  0.000  0.022  0.000  0.000  0.000  0.041  0.000  0.000  0.063
    3  0.000  0.000  0.379  0.000  0.000  0.000  0.000  0.000  0.000  0.380
    4  0.000  0.000  0.379  0.000  0.000  0.000  0.000  0.000  0.000  0.380
tot    0.000  0.000  0.803  0.000  0.000  0.000  0.083  0.000  0.000  0.886
```

In LAK, on a 12×12×6 mesh, the highest filled level is at 4.2162 eV. The settings and the last cycles are below, and then, as a sample of VASP's projections, those of the highest filled band at the first k-point. The atoms are 2 Be, 2 O, in that order.

```
ENCUT = 500
ISMEAR = 0
SIGMA = 0.03
METAGGA = LAK
LORBIT = 1
RWIGS = 1.1 0.85

       N       E                     dE             d eps       ncg     rms          rms(c)
DAV:   7    -0.297293287086E+02   -0.94825E-05   -0.50778E-06  2744   0.497E-02    0.195E-03
DAV:   8    -0.297293284144E+02    0.29420E-06   -0.19688E-06  1608   0.179E-02
   1 F= -.29729328E+02 E0= -.29729328E+02  d E =-.138830E-16

band     8 # energy    4.21616906 # occ.  2.00000000
ion      s     py     pz     px    dxy    dyz    dz2    dxz  x2-y2    tot
    1  0.000  0.000  0.023  0.000  0.000  0.000  0.042  0.000  0.000  0.064
    2  0.000  0.000  0.023  0.000  0.000  0.000  0.042  0.000  0.000  0.064
    3  0.000  0.000  0.378  0.000  0.000  0.000  0.000  0.000  0.000  0.378
    4  0.000  0.000  0.378  0.000  0.000  0.000  0.000  0.000  0.000  0.378
tot    0.000  0.000  0.801  0.000  0.000  0.000  0.084  0.000  0.000  0.885
```

The filled states of r²SCAN, per eV and atom, summed from VASP's projections with a Gaussian of standard deviation 0.15 eV, and the two spectra in barns per eV and atom, are below. Rows with next to no filled states are left out.

| Binding energy (eV) | Be s | Be p | Be d | O s | O p | At 1.5 keV | At 6 keV |
| --- | --- | --- | --- | --- | --- | --- | --- |
| -0.2 | 0.000 | 0.000 | 0.001 | 0.000 | 0.005 | 1.64 | 0.00807 |
| 0.0 | 0.000 | 0.003 | 0.004 | 0.000 | 0.041 | 4.83 | 0.0241 |
| 0.2 | 0.000 | 0.010 | 0.012 | 0.000 | 0.117 | 10.1 | 0.0509 |
| 0.4 | 0.000 | 0.020 | 0.020 | 0.000 | 0.199 | 16.5 | 0.0847 |
| 0.6 | 0.001 | 0.032 | 0.025 | 0.000 | 0.270 | 23.7 | 0.124 |
| 0.8 | 0.002 | 0.050 | 0.031 | 0.001 | 0.365 | 32.2 | 0.17 |
| 1.0 | 0.004 | 0.080 | 0.039 | 0.001 | 0.504 | 41.9 | 0.223 |
| 1.2 | 0.008 | 0.109 | 0.043 | 0.001 | 0.621 | 50.1 | 0.271 |
| 1.4 | 0.013 | 0.123 | 0.043 | 0.002 | 0.664 | 53.3 | 0.299 |
| 1.6 | 0.017 | 0.109 | 0.036 | 0.002 | 0.577 | 51 | 0.298 |
| 1.8 | 0.020 | 0.096 | 0.030 | 0.002 | 0.491 | 45.9 | 0.279 |
| 2.0 | 0.020 | 0.087 | 0.024 | 0.002 | 0.428 | 41.4 | 0.263 |
| 2.2 | 0.022 | 0.080 | 0.022 | 0.003 | 0.386 | 38.8 | 0.259 |
| 2.4 | 0.028 | 0.076 | 0.020 | 0.004 | 0.375 | 37.5 | 0.26 |
| 2.6 | 0.030 | 0.078 | 0.017 | 0.003 | 0.364 | 35.7 | 0.252 |
| 2.8 | 0.031 | 0.068 | 0.015 | 0.003 | 0.319 | 32.8 | 0.239 |
| 3.0 | 0.031 | 0.051 | 0.013 | 0.003 | 0.261 | 29.9 | 0.229 |
| 3.2 | 0.032 | 0.044 | 0.011 | 0.003 | 0.230 | 28.8 | 0.232 |
| 3.4 | 0.040 | 0.051 | 0.013 | 0.004 | 0.267 | 29.2 | 0.248 |
| 3.6 | 0.037 | 0.043 | 0.011 | 0.005 | 0.228 | 28.9 | 0.26 |
| 3.8 | 0.035 | 0.036 | 0.011 | 0.006 | 0.201 | 27.2 | 0.257 |
| 4.0 | 0.034 | 0.030 | 0.010 | 0.005 | 0.176 | 25.7 | 0.247 |
| 4.2 | 0.037 | 0.031 | 0.009 | 0.005 | 0.178 | 25.7 | 0.246 |
| 4.4 | 0.041 | 0.037 | 0.011 | 0.005 | 0.201 | 27.3 | 0.263 |
| 4.6 | 0.044 | 0.039 | 0.011 | 0.006 | 0.206 | 29.6 | 0.285 |
| 4.8 | 0.052 | 0.048 | 0.012 | 0.007 | 0.240 | 31 | 0.293 |
| 5.0 | 0.048 | 0.055 | 0.010 | 0.005 | 0.238 | 30.2 | 0.274 |
| 5.2 | 0.040 | 0.063 | 0.008 | 0.004 | 0.225 | 28.1 | 0.244 |
| 5.4 | 0.039 | 0.066 | 0.007 | 0.003 | 0.222 | 25.4 | 0.215 |
| 5.6 | 0.035 | 0.057 | 0.005 | 0.003 | 0.186 | 21 | 0.176 |
| 5.8 | 0.025 | 0.036 | 0.003 | 0.002 | 0.121 | 14.4 | 0.122 |
| 6.0 | 0.010 | 0.012 | 0.001 | 0.001 | 0.042 | 7.53 | 0.064 |
| 6.2 | 0.003 | 0.003 | 0.000 | 0.000 | 0.011 | 2.93 | 0.0247 |
| 6.4 | 0.001 | 0.001 | 0.000 | 0.000 | 0.004 | 0.908 | 0.00746 |
| 6.6 | 0.000 | 0.000 | 0.000 | 0.000 | 0.000 | 0.24 | 0.00191 |
| 17.0 | 0.000 | 0.000 | 0.000 | 0.003 | 0.000 | 52.8 | 1.03 |
| 17.2 | 0.000 | 0.010 | 0.004 | 0.075 | 0.000 | 193 | 3.77 |
| 17.4 | 0.004 | 0.052 | 0.020 | 0.418 | 0.000 | 428 | 8.35 |
| 17.6 | 0.013 | 0.084 | 0.032 | 0.693 | 0.001 | 616 | 12 |
| 17.8 | 0.023 | 0.072 | 0.027 | 0.636 | 0.001 | 640 | 12.5 |
| 18.0 | 0.028 | 0.051 | 0.018 | 0.494 | 0.001 | 537 | 10.5 |
| 18.2 | 0.026 | 0.032 | 0.011 | 0.337 | 0.001 | 402 | 7.83 |
| 18.4 | 0.024 | 0.021 | 0.007 | 0.246 | 0.001 | 292 | 5.69 |
| 18.6 | 0.022 | 0.014 | 0.004 | 0.182 | 0.001 | 219 | 4.26 |
| 18.8 | 0.022 | 0.009 | 0.003 | 0.151 | 0.001 | 170 | 3.3 |
| 19.0 | 0.019 | 0.006 | 0.002 | 0.114 | 0.000 | 133 | 2.58 |
| 19.2 | 0.017 | 0.004 | 0.001 | 0.091 | 0.000 | 101 | 1.97 |
| 19.4 | 0.013 | 0.002 | 0.000 | 0.064 | 0.000 | 71.7 | 1.39 |
| 19.6 | 0.008 | 0.001 | 0.000 | 0.036 | 0.000 | 42.8 | 0.83 |
| 19.8 | 0.002 | 0.000 | 0.000 | 0.010 | 0.000 | 19.4 | 0.376 |
| 20.0 | 0.000 | 0.000 | 0.000 | 0.001 | 0.000 | 6 | 0.116 |

The peaks at 1.5 keV are below. A peak's place in LAK is the energy that has the same share of the electrons above it.

| Phase | Binding energy (eV) | In LAK (eV) | Height (b/eV per atom) | Made of |
| --- | --- | --- | --- | --- |
| BeO | 1.4 ± <0.1 | 1.4 | 53.3 | O p 93% |
| BeO | 4.8 ± 0.1 | 4.7 | 31 | O p 60%, O s 20%, Be s 20% |
| BeO | 17.7 ± 0.5 | 18.2 | 650 | O s 100% |

### Cu5I6, a competing phase

In r²SCAN, on a 7×6×5 mesh, the Fermi level is at 3.9539 eV. The settings and the last cycles are below, and then, as a sample of VASP's projections, those of the highest filled band at the first k-point. The atoms are 5 Cu, 6 I, in that order.

```
ENCUT = 500
ISMEAR = 0
SIGMA = 0.1
METAGGA = R2SCAN
LORBIT = 1
RWIGS = 1.32 1.39

       N       E                     dE             d eps       ncg     rms          rms(c)
DAV:  10    -0.204167492959E+03    0.91579E-04   -0.22908E-04 18552   0.300E-01    0.574E-02
DAV:  11    -0.204167502137E+03   -0.91776E-05   -0.25585E-05 12872   0.243E-01
   1 F= -.20416750E+03 E0= -.20415436E+03  d E =-.262769E-01

band    66 # energy    3.22124733 # occ.  2.00000000
ion      s     py     pz     px    dxy    dyz    dz2    dxz  x2-y2  fy3x2   fxyz   fyz2    fz3   fxz2   fzx2    fx3    tot
    1  0.000  0.001  0.003  0.004  0.095  0.001  0.013  0.017  0.000  0.000  0.000  0.000  0.000  0.000  0.000  0.000  0.134
    2  0.001  0.001  0.000  0.007  0.061  0.064  0.004  0.005  0.000  0.000  0.000  0.000  0.000  0.000  0.000  0.000  0.143
    3  0.001  0.002  0.000  0.000  0.000  0.000  0.057  0.052  0.001  0.000  0.000  0.000  0.000  0.000  0.000  0.000  0.113
    4  0.001  0.001  0.000  0.007  0.061  0.064  0.004  0.005  0.000  0.000  0.000  0.000  0.000  0.000  0.000  0.000  0.143
    5  0.000  0.001  0.003  0.004  0.096  0.001  0.013  0.017  0.000  0.000  0.000  0.000  0.000  0.000  0.000  0.000  0.134
    6  0.000  0.001  0.002  0.022  0.000  0.000  0.000  0.001  0.000  0.000  0.000  0.000  0.000  0.000  0.000  0.000  0.026
    7  0.000  0.000  0.003  0.040  0.000  0.000  0.000  0.000  0.000  0.000  0.000  0.000  0.000  0.000  0.000  0.000  0.044
    8  0.001  0.003  0.009  0.007  0.000  0.000  0.000  0.000  0.000  0.000  0.000  0.000  0.000  0.000  0.000  0.000  0.020
    9  0.001  0.003  0.009  0.007  0.000  0.000  0.000  0.000  0.000  0.000  0.000  0.000  0.000  0.000  0.000  0.000  0.020
   10  0.000  0.000  0.003  0.040  0.000  0.000  0.000  0.000  0.000  0.000  0.000  0.000  0.000  0.000  0.000  0.000  0.044
   11  0.000  0.001  0.002  0.022  0.000  0.000  0.000  0.001  0.000  0.000  0.000  0.000  0.000  0.000  0.000  0.000  0.026
tot    0.004  0.013  0.032  0.159  0.313  0.130  0.091  0.099  0.002  0.001  0.001  0.000  0.000  0.000  0.000  0.000  0.845
```

In LAK, on a 7×6×5 mesh, the Fermi level is at 4.2667 eV. The settings and the last cycles are below, and then, as a sample of VASP's projections, those of the highest filled band at the first k-point. The atoms are 5 Cu, 6 I, in that order.

```
ENCUT = 500
ISMEAR = 0
SIGMA = 0.1
METAGGA = LAK
LORBIT = 1
RWIGS = 1.32 1.39

       N       E                     dE             d eps       ncg     rms          rms(c)
DAV:  14     0.255650842285E+03    0.22586E-04   -0.31860E-06 11512   0.705E-02    0.429E-03
DAV:  15     0.255650846180E+03    0.38943E-05   -0.24584E-06 11080   0.306E-02
   1 F= 0.25565085E+03 E0= 0.25566407E+03  d E =-.264433E-01

band    66 # energy    3.53925065 # occ.  2.00000000
ion      s     py     pz     px    dxy    dyz    dz2    dxz  x2-y2  fy3x2   fxyz   fyz2    fz3   fxz2   fzx2    fx3    tot
    1  0.000  0.001  0.003  0.004  0.099  0.001  0.013  0.016  0.000  0.000  0.000  0.000  0.000  0.000  0.000  0.000  0.136
    2  0.001  0.001  0.000  0.007  0.062  0.065  0.004  0.005  0.000  0.000  0.000  0.000  0.000  0.000  0.000  0.000  0.145
    3  0.001  0.002  0.000  0.000  0.000  0.000  0.055  0.050  0.001  0.000  0.000  0.000  0.000  0.000  0.000  0.000  0.109
    4  0.001  0.001  0.000  0.007  0.062  0.065  0.004  0.005  0.000  0.000  0.000  0.000  0.000  0.000  0.000  0.000  0.144
    5  0.000  0.001  0.003  0.004  0.099  0.001  0.013  0.016  0.000  0.000  0.000  0.000  0.000  0.000  0.000  0.000  0.136
    6  0.000  0.001  0.002  0.021  0.000  0.000  0.000  0.001  0.000  0.000  0.000  0.000  0.000  0.000  0.000  0.000  0.025
    7  0.000  0.000  0.003  0.040  0.000  0.000  0.000  0.000  0.000  0.000  0.000  0.000  0.000  0.000  0.000  0.000  0.043
    8  0.001  0.003  0.008  0.007  0.000  0.000  0.000  0.000  0.000  0.000  0.000  0.000  0.000  0.000  0.000  0.000  0.019
    9  0.001  0.003  0.008  0.007  0.000  0.000  0.000  0.000  0.000  0.000  0.000  0.000  0.000  0.000  0.000  0.000  0.019
   10  0.000  0.000  0.003  0.040  0.000  0.000  0.000  0.000  0.000  0.000  0.000  0.000  0.000  0.000  0.000  0.000  0.043
   11  0.000  0.001  0.002  0.021  0.000  0.000  0.000  0.001  0.000  0.000  0.000  0.000  0.000  0.000  0.000  0.000  0.025
tot    0.004  0.013  0.032  0.156  0.321  0.132  0.089  0.095  0.002  0.001  0.001  0.000  0.000  0.000  0.000  0.000  0.845
```

The filled states of r²SCAN, per eV and atom, summed from VASP's projections with a Gaussian of standard deviation 0.15 eV, and the two spectra in barns per eV and atom, are below. Rows with next to no filled states are left out.

| Binding energy (eV) | Cu s | Cu p | Cu d | I s | I p | I d | I f | At 1.5 keV | At 6 keV |
| --- | --- | --- | --- | --- | --- | --- | --- | --- | --- |
| -0.4 | 0.000 | 0.000 | 0.002 | 0.000 | 0.001 | 0.000 | 0.000 | 29.7 | 0.696 |
| -0.2 | 0.000 | 0.001 | 0.030 | 0.000 | 0.017 | 0.000 | 0.000 | 116 | 2.67 |
| 0.0 | 0.001 | 0.008 | 0.165 | 0.001 | 0.090 | 0.001 | 0.000 | 304 | 6.8 |
| 0.2 | 0.003 | 0.019 | 0.411 | 0.002 | 0.203 | 0.002 | 0.000 | 571 | 12.3 |
| 0.4 | 0.004 | 0.031 | 0.665 | 0.003 | 0.284 | 0.004 | 0.001 | 838 | 17 |
| 0.6 | 0.006 | 0.038 | 0.865 | 0.004 | 0.307 | 0.005 | 0.001 | 1040 | 19.4 |
| 0.8 | 0.008 | 0.040 | 1.021 | 0.005 | 0.279 | 0.006 | 0.002 | 1190 | 19.8 |
| 1.0 | 0.012 | 0.041 | 1.260 | 0.007 | 0.246 | 0.008 | 0.003 | 1330 | 19 |
| 1.2 | 0.016 | 0.037 | 1.483 | 0.008 | 0.198 | 0.009 | 0.003 | 1510 | 17.6 |
| 1.4 | 0.019 | 0.027 | 1.718 | 0.008 | 0.129 | 0.011 | 0.004 | 1870 | 16.5 |
| 1.6 | 0.018 | 0.016 | 2.919 | 0.009 | 0.073 | 0.019 | 0.007 | 2410 | 16.2 |
| 1.8 | 0.012 | 0.008 | 4.412 | 0.006 | 0.035 | 0.031 | 0.008 | 2540 | 14.5 |
| 2.0 | 0.004 | 0.002 | 2.216 | 0.001 | 0.010 | 0.018 | 0.004 | 1780 | 9.57 |
| 2.2 | 0.000 | 0.000 | 0.257 | 0.000 | 0.002 | 0.002 | 0.000 | 790 | 5.19 |
| 2.4 | 0.000 | 0.001 | 0.035 | 0.001 | 0.030 | 0.000 | 0.000 | 366 | 6.51 |
| 2.6 | 0.004 | 0.009 | 0.229 | 0.005 | 0.227 | 0.002 | 0.000 | 455 | 13 |
| 2.8 | 0.008 | 0.016 | 0.436 | 0.009 | 0.422 | 0.003 | 0.001 | 591 | 17.6 |
| 3.0 | 0.005 | 0.009 | 0.239 | 0.005 | 0.232 | 0.002 | 0.000 | 591 | 17.7 |
| 3.2 | 0.001 | 0.013 | 0.153 | 0.001 | 0.165 | 0.001 | 0.000 | 756 | 23.1 |
| 3.4 | 0.004 | 0.063 | 0.642 | 0.000 | 0.741 | 0.006 | 0.000 | 1210 | 37.8 |
| 3.6 | 0.013 | 0.090 | 0.851 | 0.001 | 1.078 | 0.008 | 0.000 | 1470 | 46.8 |
| 3.8 | 0.020 | 0.057 | 0.437 | 0.002 | 0.680 | 0.005 | 0.000 | 1240 | 41 |
| 4.0 | 0.021 | 0.039 | 0.213 | 0.002 | 0.439 | 0.003 | 0.000 | 860 | 30.1 |
| 4.2 | 0.019 | 0.036 | 0.147 | 0.003 | 0.375 | 0.002 | 0.000 | 610 | 22.6 |
| 4.4 | 0.021 | 0.026 | 0.097 | 0.004 | 0.286 | 0.001 | 0.000 | 464 | 18 |
| 4.6 | 0.034 | 0.012 | 0.055 | 0.006 | 0.193 | 0.001 | 0.000 | 401 | 16.6 |
| 4.8 | 0.073 | 0.010 | 0.044 | 0.008 | 0.243 | 0.002 | 0.000 | 461 | 20.3 |
| 5.0 | 0.154 | 0.017 | 0.049 | 0.009 | 0.439 | 0.004 | 0.000 | 572 | 25.9 |
| 5.2 | 0.169 | 0.018 | 0.041 | 0.007 | 0.471 | 0.004 | 0.000 | 556 | 25.5 |
| 5.4 | 0.081 | 0.009 | 0.016 | 0.003 | 0.229 | 0.002 | 0.000 | 366 | 16.9 |
| 5.6 | 0.015 | 0.002 | 0.003 | 0.000 | 0.042 | 0.000 | 0.000 | 155 | 7.16 |
| 5.8 | 0.001 | 0.000 | 0.000 | 0.000 | 0.002 | 0.000 | 0.000 | 40.9 | 1.89 |
| 12.6 | 0.000 | 0.000 | 0.000 | 0.005 | 0.000 | 0.000 | 0.000 | 92.6 | 6.27 |
| 12.8 | 0.001 | 0.003 | 0.002 | 0.120 | 0.000 | 0.000 | 0.000 | 335 | 22.7 |
| 13.0 | 0.007 | 0.015 | 0.012 | 0.686 | 0.001 | 0.000 | 0.000 | 714 | 48.4 |
| 13.2 | 0.015 | 0.021 | 0.017 | 1.054 | 0.002 | 0.000 | 0.000 | 943 | 63.9 |
| 13.4 | 0.014 | 0.013 | 0.011 | 0.702 | 0.001 | 0.000 | 0.000 | 869 | 58.9 |
| 13.6 | 0.011 | 0.009 | 0.007 | 0.514 | 0.001 | 0.000 | 0.000 | 687 | 46.6 |
| 13.8 | 0.015 | 0.008 | 0.006 | 0.487 | 0.001 | 0.000 | 0.000 | 527 | 35.8 |
| 14.0 | 0.013 | 0.003 | 0.002 | 0.293 | 0.000 | 0.000 | 0.000 | 348 | 23.6 |
| 14.2 | 0.005 | 0.001 | 0.000 | 0.088 | 0.000 | 0.000 | 0.000 | 168 | 11.4 |
| 14.4 | 0.001 | 0.000 | 0.000 | 0.009 | 0.000 | 0.000 | 0.000 | 54.1 | 3.69 |

The peaks at 1.5 keV are below. A peak's place in LAK is the energy that has the same share of the electrons above it.

| Phase | Binding energy (eV) | In LAK (eV) | Height (b/eV per atom) | Made of |
| --- | --- | --- | --- | --- |
| Cu5I6 | 1.7 ± <0.1 | 1.7 | 2580 | Cu d 96% |
| Cu5I6 | 3.6 ± <0.1 | 3.6 | 1470 | I p 63%, Cu d 34% |
| Cu5I6 | 5.1 ± <0.1 | 5.1 | 589 | I p 74%, Cu s 17% |
| Cu5I6 | 13.2 ± <0.1 | 13.2 | 943 | I s 97% |

### I2, a competing phase

In r²SCAN, on a 7×7×3 mesh, the highest filled level is at 2.6434 eV. The settings and the last cycles are below, and then, as a sample of VASP's projections, those of the highest filled band at the first k-point. The atoms are 4 I, in that order.

```
ENCUT = 500
ISMEAR = 0
SIGMA = 0.03
METAGGA = R2SCAN
LORBIT = 1
RWIGS = 1.39

       N       E                     dE             d eps       ncg     rms          rms(c)
DAV:   7    -0.981995886778E+02   -0.44900E-05   -0.48292E-06  1280   0.119E-02    0.305E-03
DAV:   8    -0.981995889660E+02   -0.28820E-06   -0.73145E-07  1048   0.512E-03
   1 F= -.98199589E+02 E0= -.98199589E+02  d E =-.985749E-16

band    14 # energy    2.64337757 # occ.  2.00000000
ion      s     py     pz     px    dxy    dyz    dz2    dxz  x2-y2    tot
    1  0.000  0.000  0.000  0.163  0.000  0.000  0.000  0.000  0.000  0.163
    2  0.000  0.000  0.000  0.163  0.000  0.000  0.000  0.000  0.000  0.163
    3  0.000  0.000  0.000  0.163  0.000  0.000  0.000  0.000  0.000  0.163
    4  0.000  0.000  0.000  0.163  0.000  0.000  0.000  0.000  0.000  0.163
tot    0.000  0.000  0.000  0.652  0.001  0.000  0.000  0.000  0.000  0.653
```

In LAK, on a 7×7×3 mesh, the highest filled level is at 2.8332 eV. The settings and the last cycles are below, and then, as a sample of VASP's projections, those of the highest filled band at the first k-point. The atoms are 4 I, in that order.

```
ENCUT = 500
ISMEAR = 0
SIGMA = 0.03
METAGGA = LAK
LORBIT = 1
RWIGS = 1.39

       N       E                     dE             d eps       ncg     rms          rms(c)
DAV:   6     0.134456345987E+03   -0.18708E-03   -0.46182E-04  1728   0.152E-01    0.426E-02
DAV:   7     0.134456342114E+03   -0.38735E-05   -0.17404E-05  1936   0.254E-02
   1 F= 0.13445634E+03 E0= 0.13445634E+03  d E =-.319286E-14

band    14 # energy    2.83315982 # occ.  2.00000000
ion      s     py     pz     px    dxy    dyz    dz2    dxz  x2-y2    tot
    1  0.000  0.000  0.000  0.162  0.000  0.000  0.000  0.000  0.000  0.162
    2  0.000  0.000  0.000  0.162  0.000  0.000  0.000  0.000  0.000  0.162
    3  0.000  0.000  0.000  0.162  0.000  0.000  0.000  0.000  0.000  0.162
    4  0.000  0.000  0.000  0.162  0.000  0.000  0.000  0.000  0.000  0.162
tot    0.000  0.000  0.000  0.646  0.001  0.000  0.000  0.000  0.000  0.648
```

The filled states of r²SCAN, per eV and atom, summed from VASP's projections with a Gaussian of standard deviation 0.15 eV, and the two spectra in barns per eV and atom, are below. Rows with next to no filled states are left out.

| Binding energy (eV) | I s | I p | I d | At 1.5 keV | At 6 keV |
| --- | --- | --- | --- | --- | --- |
| -0.4 | 0.000 | 0.001 | 0.000 | 28.3 | 1.34 |
| -0.2 | 0.000 | 0.027 | 0.000 | 129 | 6.12 |
| 0.0 | 0.003 | 0.233 | 0.003 | 370 | 17.5 |
| 0.2 | 0.008 | 0.664 | 0.006 | 704 | 33.3 |
| 0.4 | 0.008 | 0.947 | 0.008 | 971 | 45.8 |
| 0.6 | 0.010 | 0.988 | 0.010 | 1070 | 50.5 |
| 0.8 | 0.011 | 0.918 | 0.011 | 1020 | 48.3 |
| 1.0 | 0.011 | 0.741 | 0.010 | 928 | 43.9 |
| 1.2 | 0.013 | 0.714 | 0.010 | 888 | 42.1 |
| 1.4 | 0.016 | 0.800 | 0.012 | 905 | 42.9 |
| 1.6 | 0.013 | 0.807 | 0.011 | 903 | 42.7 |
| 1.8 | 0.011 | 0.759 | 0.009 | 838 | 39.6 |
| 2.0 | 0.008 | 0.588 | 0.008 | 743 | 35.1 |
| 2.2 | 0.011 | 0.574 | 0.009 | 675 | 32 |
| 2.4 | 0.013 | 0.551 | 0.009 | 625 | 29.7 |
| 2.6 | 0.013 | 0.474 | 0.007 | 566 | 26.9 |
| 2.8 | 0.011 | 0.425 | 0.006 | 509 | 24.2 |
| 3.0 | 0.011 | 0.377 | 0.005 | 472 | 22.5 |
| 3.2 | 0.012 | 0.412 | 0.005 | 441 | 21 |
| 3.4 | 0.012 | 0.324 | 0.003 | 384 | 18.3 |
| 3.6 | 0.012 | 0.237 | 0.002 | 322 | 15.5 |
| 3.8 | 0.013 | 0.228 | 0.002 | 303 | 14.6 |
| 4.0 | 0.013 | 0.238 | 0.002 | 355 | 17 |
| 4.2 | 0.016 | 0.382 | 0.004 | 483 | 23.1 |
| 4.4 | 0.019 | 0.600 | 0.007 | 612 | 29.2 |
| 4.6 | 0.015 | 0.649 | 0.007 | 596 | 28.3 |
| 4.8 | 0.006 | 0.339 | 0.004 | 401 | 19 |
| 5.0 | 0.001 | 0.065 | 0.001 | 175 | 8.29 |
| 5.2 | 0.000 | 0.004 | 0.000 | 47.5 | 2.25 |
| 10.6 | 0.015 | 0.000 | 0.000 | 65.3 | 4.51 |
| 10.8 | 0.115 | 0.001 | 0.000 | 190 | 13.1 |
| 11.0 | 0.322 | 0.003 | 0.000 | 389 | 26.8 |
| 11.2 | 0.555 | 0.007 | 0.001 | 603 | 41.5 |
| 11.4 | 0.647 | 0.008 | 0.001 | 784 | 54 |
| 11.6 | 0.881 | 0.013 | 0.001 | 875 | 60.3 |
| 11.8 | 0.780 | 0.013 | 0.001 | 765 | 52.6 |
| 12.0 | 0.344 | 0.006 | 0.000 | 485 | 33.3 |
| 12.2 | 0.128 | 0.002 | 0.000 | 226 | 15.5 |
| 12.4 | 0.028 | 0.001 | 0.000 | 81.8 | 5.63 |
| 12.6 | 0.002 | 0.000 | 0.000 | 43.9 | 3.01 |
| 12.8 | 0.015 | 0.001 | 0.000 | 130 | 8.94 |
| 13.0 | 0.193 | 0.006 | 0.001 | 411 | 28.2 |
| 13.2 | 0.799 | 0.022 | 0.004 | 816 | 56 |
| 13.4 | 1.144 | 0.028 | 0.005 | 1040 | 71.1 |
| 13.6 | 0.808 | 0.017 | 0.004 | 895 | 61.5 |
| 13.8 | 0.440 | 0.007 | 0.002 | 566 | 38.9 |
| 14.0 | 0.161 | 0.002 | 0.001 | 270 | 18.6 |
| 14.2 | 0.024 | 0.000 | 0.000 | 93.4 | 6.43 |
| 14.4 | 0.001 | 0.000 | 0.000 | 21.6 | 1.49 |

The peaks at 1.5 keV are below. A peak's place in LAK is the energy that has the same share of the electrons above it.

| Phase | Binding energy (eV) | In LAK (eV) | Height (b/eV per atom) | Made of |
| --- | --- | --- | --- | --- |
| I2 | 0.6 ± <0.1 | 0.6 | 1070 | I p 99% |
| I2 | 4.5 ± 0.1 | 4.4 | 629 | I p 97% |
| I2 | 11.6 ± 0.1 | 11.5 | 875 | I s 99% |
| I2 | 13.4 ± 0.1 | 13.3 | 1040 | I s 98% |

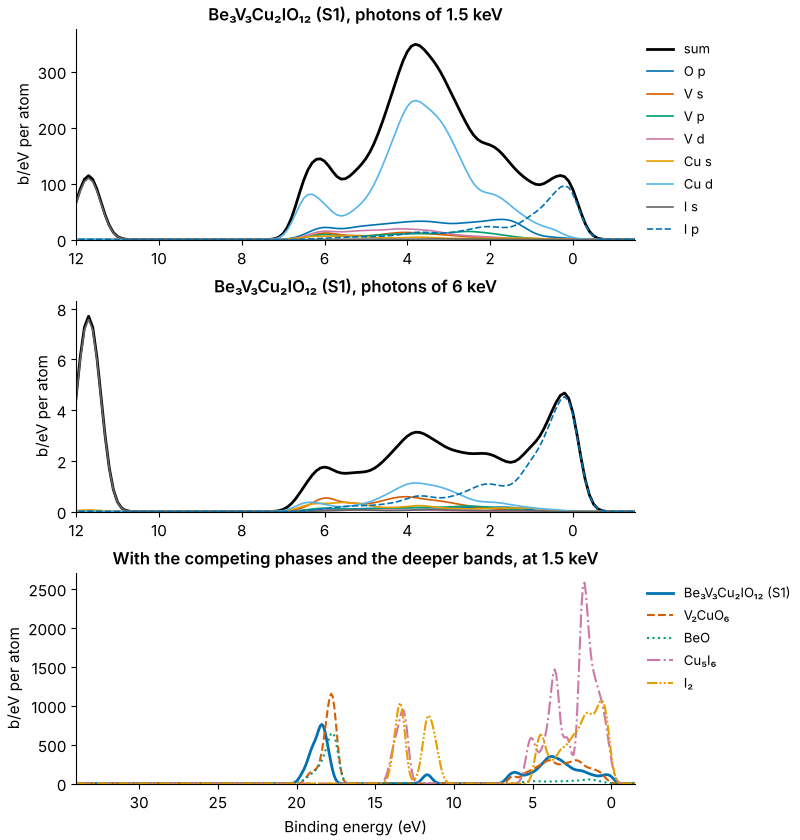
The valence photoemission of Be3V3Cu2IO12 (S1) in r²SCAN+U (with no U in Cu5I6) without spin–orbit coupling, by orbital at two photon energies, and beside its competing phases. Each crystal's energies are counted from its own valence top, or Fermi level if it has no gap, and lines are drawn 0.6 eV wide. The first two panels are scaled to the upper band, so a deeper peak may run off them.


Each is the whole time from the start to the converged result. Like runs can differ several times over from one machine to another.

```
```

